# Simulated properties of FeCuNiO3, polymorph F1 (part 1 of 3)

The nominal charges in FeCuNiO3 are Fe +2, Cu +2, Ni +2 and O -2. A structure search gave the polymorphs and their orderings their names. “The learned potential” is the interatomic potential of that search. PET-MAD and PET-OMat are open learned potentials, and are named wherever they're used. Our DFT code, like VASP, is a plane-wave DFT code. These logs supplement a report on the compound, whose other calculations supply the inputs that aren't derived here.

F1-1, one ordering of polymorph F1, as relaxed in r²SCAN+rVV10 with no U, in fractional coordinates:
P21/m; a 5.162, b 3.002, c 16.336, α 90.0, β 96.0, γ 90.0
Fe 2e 0.032 0.250 0.346
Fe 2e 0.250 0.250 0.999
Cu 2e 0.146 0.750 0.176
Cu 2e 0.360 0.750 0.823
Ni 2e 0.252 0.750 0.501
Ni 2e 0.535 0.750 0.350
O 2e 0.387 0.250 0.428
O 2e 0.178 0.750 0.289
O 2e 0.317 0.750 0.711
O 2e 0.102 0.250 0.573
O 2e 0.106 0.750 0.064
O 2e 0.396 0.750 0.935
Fe has 6 O at 1.93–2.16 Å; Cu has 2 O at 1.82–1.83 Å; Ni has 6 O at 1.99–2.16 Å.
By those neighbours, the Fe polyhedra share edges with one another and form chains and sheets; no two Cu share an anion; the Ni polyhedra share corners and edges with one another and form sheets. All the bonds between cations and anions together form a three-dimensional network.

F1-4, an ordering of polymorph F1, as relaxed in r²SCAN+rVV10 with no U, in fractional coordinates:
C2; a 10.370, b 5.968, c 16.340, α 90.0, β 96.1, γ 90.0
Fe 4c 0.859 0.248 0.654
Fe 4c 0.891 0.999 0.346
Fe 4c 0.749 0.250 0.999
Fe 2a 0.000 0.000 0.000
Fe 2a 0.000 0.501 0.000
Cu 4c 0.803 0.998 0.823
Cu 4c 0.695 0.003 0.177
Cu 4c 0.554 0.752 0.824
Cu 4c 0.553 0.249 0.823
Ni 4c 0.750 0.000 0.501
Ni 4c 0.641 0.251 0.350
Ni 4c 0.609 0.001 0.650
Ni 2b 0.000 0.251 0.500
Ni 2b 0.000 0.748 0.500
O 4c 0.680 0.254 0.573
O 4c 0.786 0.002 0.711
O 4c 0.715 0.998 0.289
O 4c 0.822 0.245 0.428
O 4c 0.822 0.999 0.935
O 4c 0.677 0.001 0.065
O 4c 0.930 0.003 0.573
O 4c 0.927 0.498 0.572
O 4c 0.534 0.749 0.711
O 4c 0.573 0.750 0.936
O 4c 0.536 0.252 0.711
O 4c 0.572 0.250 0.935
Fe has 6 O at 1.93–2.17 Å; Cu has 2 O at 1.82–1.83 Å; Ni has 6 O at 1.99–2.16 Å.
By those neighbours, the Fe polyhedra share edges with one another and form chains and sheets; no two Cu share an anion; the Ni polyhedra share corners and edges with one another and form sheets. All the bonds between cations and anions together form a three-dimensional network.

F1-5, an ordering of polymorph F1, as relaxed in r²SCAN+rVV10 with no U, in fractional coordinates:
P-1; a 3.002, b 5.157, c 16.337, α 87.0, β 84.7, γ 90.0
Fe 2i 0.577 0.359 0.846
Fe 2i 0.250 0.250 0.501
Cu 2i 0.661 0.051 0.677
Cu 2i 0.162 0.558 0.676
Ni 2i 0.925 0.139 0.150
Ni 1d 0.500 0.000 0.000
Ni 1c 0.000 0.500 0.000
O 2i 0.036 0.182 0.927
O 2i 0.605 0.039 0.789
O 2i 0.464 0.325 0.072
O 2i 0.717 0.072 0.565
O 2i 0.105 0.534 0.789
O 2i 0.218 0.574 0.564
Fe has 6 O at 1.93–2.17 Å; Cu has 2 O at 1.82–1.83 Å; Ni has 6 O at 2.00–2.15 Å.
By those neighbours, the Fe polyhedra share edges with one another and form chains and sheets; no two Cu share an anion; the Ni polyhedra share corners and edges with one another and form sheets. All the bonds between cations and anions together form a three-dimensional network.

A calculation below may use another cell or other axes, or relax the structure again.

## The Hubbard U of FeCuNiO3, polymorph F1

Semilocal functionals spread the electrons of a partly filled d or f shell too far, because each electron partly repels itself. DFT+U adds a penalty on fractional occupations of that shell, and its strength U has to come from somewhere. Here it is calculated in two ways, in VASP 6.6.1 with r²SCAN.

The structure is state F1-1 of polymorph F1. These are its lattice vectors in Å, and its atoms with their fractional coordinates:

```
   0.0000   -3.0016    0.0000
  -5.1616    0.0000   -0.0072
   1.7313    0.0000  -16.2440
1 O 0.2500 0.6133 0.5720
2 O 0.7500 0.8220 0.7113
3 O 0.7500 0.6833 0.2894
4 O 0.2500 0.8984 0.4267
5 O 0.7500 0.8938 0.9355
6 O 0.7500 0.6044 0.0652
7 O 0.7500 0.1016 0.5733
8 O 0.7500 0.3867 0.4280
9 O 0.2500 0.3167 0.7106
10 O 0.2500 0.1780 0.2887
11 O 0.2500 0.3956 0.9348
12 O 0.2500 0.1062 0.0645
13 Fe 0.2500 0.9684 0.6539
14 Fe 0.7500 0.0316 0.3461
15 Fe 0.2500 0.7501 0.0006
16 Fe 0.7500 0.2499 0.9994
17 Ni 0.7500 0.7477 0.4993
18 Ni 0.7500 0.4647 0.6500
19 Ni 0.2500 0.5353 0.3500
20 Ni 0.2500 0.2523 0.5007
21 Cu 0.7500 0.8543 0.8237
22 Cu 0.7500 0.6403 0.1774
23 Cu 0.2500 0.3597 0.8226
24 Cu 0.2500 0.1457 0.1763
```

### The U that matches a hybrid functional

A hybrid functional removes part of the same self-interaction error as a U does, with no parameter for each element. So one way to fix U is to ask at which value r²SCAN+U leaves the same moment on the open shell as HSE06 does. That moment measures how far the shell's electrons are shared with its neighbours. All these runs have the cell of 24 atoms, a 4×3×1 k-mesh and a cutoff of 500 eV, so that they can be compared directly. The U has Dudarev's form, in which it stands for U − J, and is the same on every open shell. Every run starts from the orbitals at U = 4 eV, directly or through its neighbours in U, and is restarted if it doesn't settle, sometimes from free atoms. The inputs shown are excerpts, and the cycles shown are the last start's last. HSE06 has PRECFOCK = Fast. In the tables of moments, ion 13 is Fe, ion 14 is Fe, ion 15 is Fe, ion 16 is Fe, ion 17 is Ni, ion 18 is Ni, ion 19 is Ni, ion 20 is Ni, ion 21 is Cu, ion 22 is Cu, ion 23 is Cu, ion 24 is Cu.

#### r²SCAN+U at U = 0 eV

```
DAV:  16    -0.257621847516E+03    0.43139E-04   -0.41986E-05  2952   0.137E-01    0.477E-02
DAV:  17    -0.257621844086E+03    0.34306E-05   -0.16271E-05  2760   0.781E-02
   1 F= -.25762184E+03 E0= -.25762184E+03  d E =-.307757E-12  mag=    27.9983

 magnetization (x)
# of ion       s       p       d       f       tot
   13        0.016   0.025   4.040   0.001   4.082
   14        0.016   0.025   4.040   0.001   4.082
   15        0.016   0.014   4.063   0.000   4.094
   16        0.016   0.014   4.063   0.000   4.094
   17        0.007   0.008   1.690   0.000   1.706
   18        0.006   0.008   1.686   0.000   1.700
   19        0.006   0.008   1.686   0.000   1.700
   20        0.007   0.008   1.690   0.000   1.706
   21        0.014   0.010   0.102   0.001   0.127
   22        0.012   0.010   0.119   0.000   0.140
   23        0.012   0.010   0.119   0.000   0.140
   24        0.014   0.010   0.102   0.001   0.127
```

| Spin | Highest filled level (eV) | Lowest empty level (eV) |
| --- | --- | --- |
| 1 | 6.1010 | 8.2502 |
| 2 | 5.9889 | 6.4590 |

The gap is 6.4590 − (6.1010) = 0.3580 eV.

#### r²SCAN+U at U = 2 eV

```
DAV:  16    -0.248421151017E+03    0.57478E-04   -0.42551E-05  3160   0.129E-01    0.296E-02
DAV:  17    -0.248421147283E+03    0.37339E-05   -0.13829E-05  2808   0.708E-02
   1 F= -.24842115E+03 E0= -.24842115E+03  d E =-.265012E-38  mag=    28.0001

 magnetization (x)
# of ion       s       p       d       f       tot
   13        0.017   0.026   4.144   0.001   4.187
   14        0.017   0.026   4.144   0.001   4.187
   15        0.017   0.015   4.164   0.000   4.196
   16        0.017   0.015   4.164   0.000   4.196
   17        0.008   0.009   1.737   0.000   1.754
   18        0.007   0.009   1.728   0.000   1.745
   19        0.007   0.009   1.728   0.000   1.745
   20        0.008   0.009   1.737   0.000   1.754
   21        0.012   0.009   0.071   0.000   0.092
   22        0.009   0.009   0.087   0.000   0.105
   23        0.009   0.009   0.087   0.000   0.105
   24        0.012   0.009   0.071   0.000   0.092
```

| Spin | Highest filled level (eV) | Lowest empty level (eV) |
| --- | --- | --- |
| 1 | 6.1263 | 8.2756 |
| 2 | 6.0904 | 6.8595 |

The gap is 6.8595 − (6.1263) = 0.7332 eV.

#### r²SCAN+U at U = 4 eV

```
ENCUT = 500
LASPH = True
LMAXMIX = 6
EDIFF = 2.4e-05
ISMEAR = 0
SIGMA = 0.03
ISPIN = 2
LDAU = True
LDAUTYPE = 2
LDAUL = -1 2 2 2
LDAUU = 0 4 4 4
LDAUJ = 0 0 0 0
METAGGA = R2SCAN
ISTART = 0
ICHARG = 2
```

```
DAV:  22    -0.239971812000E+03   -0.93868E-04   -0.80278E-04  7328   0.410E-01    0.467E-02
DAV:  23    -0.239971812269E+03   -0.26851E-06   -0.35678E-05  3672   0.474E-01
   1 F= -.23997181E+03 E0= -.23997181E+03  d E =-.244956E-22  mag=    27.9998

 magnetization (x)
# of ion       s       p       d       f       tot
   13        0.018   0.027   4.236   0.000   4.282
   14        0.018   0.027   4.236   0.000   4.282
   15        0.018   0.016   4.252   0.000   4.287
   16        0.018   0.016   4.252   0.000   4.287
   17        0.008   0.009   1.777   0.000   1.795
   18        0.007   0.010   1.768   0.000   1.785
   19        0.007   0.010   1.768   0.000   1.785
   20        0.008   0.009   1.777   0.000   1.795
   21        0.009   0.008   0.048   0.000   0.067
   22        0.007   0.008   0.061   0.000   0.076
   23        0.007   0.008   0.061   0.000   0.076
   24        0.009   0.008   0.048   0.000   0.067
```

| Spin | Highest filled level (eV) | Lowest empty level (eV) |
| --- | --- | --- |
| 1 | 6.1655 | 8.2731 |
| 2 | 6.1419 | 7.3188 |

The gap is 7.3188 − (6.1655) = 1.1533 eV.

#### r²SCAN+U at U = 6 eV

```
DAV:  10    -0.232177400727E+03   -0.52043E-04   -0.34765E-04  5888   0.292E-01    0.289E-02
DAV:  11    -0.232177421335E+03   -0.20609E-04   -0.80315E-05  4288   0.173E-01
   1 F= -.23217742E+03 E0= -.23217742E+03  d E =-.506865E-23  mag=    28.0000

 magnetization (x)
# of ion       s       p       d       f       tot
   13        0.019   0.029   4.319   0.000   4.367
   14        0.019   0.029   4.319   0.000   4.367
   15        0.019   0.018   4.333   0.000   4.370
   16        0.019   0.018   4.333   0.000   4.370
   17        0.009   0.010   1.810   0.000   1.829
   18        0.008   0.010   1.801   0.000   1.819
   19        0.008   0.010   1.801   0.000   1.819
   20        0.009   0.010   1.810   0.000   1.829
   21        0.008   0.007   0.033   0.000   0.049
   22        0.005   0.007   0.043   0.000   0.056
   23        0.005   0.007   0.043   0.000   0.056
   24        0.008   0.007   0.033   0.000   0.049
```

| Spin | Highest filled level (eV) | Lowest empty level (eV) |
| --- | --- | --- |
| 1 | 6.1546 | 8.2512 |
| 2 | 6.1210 | 7.8011 |

The gap is 7.8011 − (6.1546) = 1.6465 eV.

#### r²SCAN+U at U = 8 eV

```
DAV:  11    -0.224971399129E+03   -0.34649E-04   -0.13344E-04  4672   0.183E-01    0.155E-02
DAV:  12    -0.224971416788E+03   -0.17660E-04   -0.23936E-05  3336   0.115E-01
   1 F= -.22497142E+03 E0= -.22497142E+03  d E =-.809798E-31  mag=    28.0000

 magnetization (x)
# of ion       s       p       d       f       tot
   13        0.020   0.030   4.395   0.000   4.446
   14        0.020   0.030   4.395   0.000   4.446
   15        0.020   0.020   4.408   0.000   4.448
   16        0.020   0.020   4.408   0.000   4.448
   17        0.009   0.010   1.836   0.000   1.856
   18        0.008   0.010   1.828   0.000   1.847
   19        0.008   0.010   1.828   0.000   1.847
   20        0.009   0.010   1.836   0.000   1.856
   21        0.007   0.007   0.022   0.000   0.036
   22        0.004   0.006   0.030   0.000   0.041
   23        0.004   0.006   0.030   0.000   0.041
   24        0.007   0.007   0.022   0.000   0.036
```

| Spin | Highest filled level (eV) | Lowest empty level (eV) |
| --- | --- | --- |
| 1 | 6.0820 | 8.2197 |
| 2 | 6.0284 | 8.2948 |

The gap is 8.2197 − (6.0820) = 2.1377 eV.

#### r²SCAN+U at U = 10 eV

```
DAV:  13    -0.218303932999E+03   -0.25544E-04   -0.17261E-05  3272   0.790E-02    0.501E-03
DAV:  14    -0.218303940073E+03   -0.70745E-05   -0.18127E-05  3112   0.749E-02
   1 F= -.21830394E+03 E0= -.21830394E+03  d E =-.104983E-42  mag=    28.0000

 magnetization (x)
# of ion       s       p       d       f       tot
   13        0.021   0.032   4.465   0.001   4.519
   14        0.021   0.032   4.465   0.001   4.519
   15        0.021   0.023   4.475   0.000   4.519
   16        0.021   0.023   4.475   0.000   4.519
   17        0.009   0.011   1.857   0.000   1.878
   18        0.009   0.011   1.850   0.000   1.870
   19        0.009   0.011   1.850   0.000   1.870
   20        0.009   0.011   1.857   0.000   1.878
   21        0.006   0.006   0.015   0.000   0.027
   22        0.004   0.006   0.021   0.000   0.031
   23        0.004   0.006   0.021   0.000   0.031
   24        0.006   0.006   0.015   0.000   0.027
```

| Spin | Highest filled level (eV) | Lowest empty level (eV) |
| --- | --- | --- |
| 1 | 5.9556 | 8.1825 |
| 2 | 5.8761 | 8.6342 |

The gap is 8.1825 − (5.9556) = 2.2269 eV.

#### HSE06

```
ENCUT = 500
LASPH = True
LMAXMIX = 6
EDIFF = 9.6e-05
ISMEAR = 0
SIGMA = 0.03
ISPIN = 2
GGA = PE
LHFCALC = True
HFSCREEN = 0.20787
PRECFOCK = Fast
ISTART = 1
ICHARG = 0
```

```
DAV:   9    -0.200346112564E+03    0.12522E-03   -0.76176E-04  5360   0.406E-01    0.203E-01
DAV:  10    -0.200346027892E+03    0.84672E-04   -0.34511E-04  4496   0.331E-01
   1 F= -.20034603E+03 E0= -.20034603E+03  d E =-.236603E-17  mag=    28.0000

 magnetization (x)
# of ion       s       p       d       f       tot
   13        0.013   0.028   4.180   0.001   4.221
   14        0.013   0.028   4.180   0.001   4.221
   15        0.013   0.017   4.201   0.000   4.231
   16        0.013   0.017   4.201   0.000   4.231
   17        0.005   0.006   1.746   0.001   1.758
   18        0.004   0.006   1.736   0.001   1.748
   19        0.004   0.006   1.736   0.001   1.748
   20        0.005   0.006   1.746   0.001   1.758
   21        0.010   0.009   0.049   0.001   0.068
   22        0.008   0.008   0.061   0.000   0.077
   23        0.008   0.008   0.061   0.000   0.077
   24        0.010   0.009   0.049   0.001   0.068
```

| Spin | Highest filled level (eV) | Lowest empty level (eV) |
| --- | --- | --- |
| 1 | 5.5526 | 8.6626 |
| 2 | 5.5631 | 7.0872 |

The gap is 7.0872 − (5.5631) = 1.5241 eV.

#### Matching

The gap matches HSE06's at U = 4 + 2 × (1.5241 − 1.1533) / (1.6465 − 1.1533) = 5.50 eV. Between those runs, 0.1 eV of gap is worth 0.41 eV of U.

The gap reaches half of HSE06's at U = 2 + 2 × (0.7621 − 0.7332) / (1.1533 − 0.7332) = 2.14 eV. No shell that gets a U is given a lower one, so that the crystal stays clearly an insulator, as it is in HSE06.

Fe's mean moment is 4.1905 μB in HSE06, and 4.1540 and 4.2440 at U = 2 and 4 eV. So U = 2 + 2 × (4.1905 − 4.1540) / (4.2440 − 4.1540) = 2.81 eV. Atom by atom the same working gives 2.78, 2.78, 2.84, 2.84, and those that match have a standard deviation of 0.03 eV. The moment changes by 0.0450 μB per eV there, so its last printed digit is worth 0.02 eV. In quadrature these give ± 0.04 eV, which is numerical only.

Ni's mean moment is 1.7410 μB in HSE06, and 1.7325 and 1.7725 at U = 2 and 4 eV. So U = 2 + 2 × (1.7410 − 1.7325) / (1.7725 − 1.7325) = 2.43 eV. Atom by atom the same working gives 2.45, 2.40, 2.40, 2.45, and those that match have a standard deviation of 0.02 eV. The moment changes by 0.0200 μB per eV there, so its last printed digit is worth 0.05 eV. In quadrature these give ± 0.06 eV, which is numerical only.

Every Cu has under 0.3 μB in HSE06, which is too little to match.

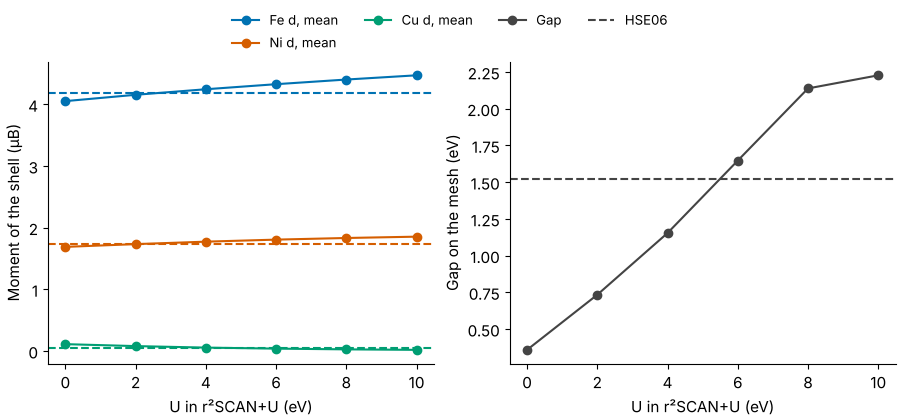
The open shell's moment (left) and the gap (right) in r²SCAN+U against U. The dashed lines are HSE06's values on the same cell and k-mesh.

### Linear response

The exact energy is straight between whole numbers of electrons, and a semilocal functional's is curved. DFT+U assumes that the same should hold for one shell. Linear response measures that curvature. The levels of one atom's shell are lowered by a small amount α, and the shell's electrons N are counted. With the density held the answer is χ₀ = dN/dα, which comes from the orbitals mixing anew, and in a metal also from their refilling. Once the density is self-consistent it is χ, which the electrons' repulsion has made smaller. Then U = 1/χ − 1/χ₀. In VASP the shift is LDAUTYPE = 3, whose LDAUU and LDAUJ lower the two spins' levels. It can't be joined with a U, so the state that answers is plain r²SCAN's. A meta-GGA's potential depends on the kinetic-energy density too, so that is held along with the density. The occupation matrices are held with them, which is why the bare count is read from the table of charges. Only the shifted atom's own answer is inverted, and not the matrix over all sites.

#### Fe (atom 15), in a cell of 24 atoms

The cell is the primitive one, which puts the shifted atom's nearest image 3 Å away, and the k-mesh is 5×3×1. The shifted atom is made a species of its own, so these outputs number the ions anew, with it as ion 1. Of the other Fe, ion 22 lies 5.89 Å from it, ion 23 lies 5.87 Å from it, ion 24 lies 2.98 Å from it.

The main lines of the ground state's input and its cycles, both from its last start if it needed several, the shell's occupation matrix for each spin, and the charges and moments:

```
ENCUT = 500
LASPH = True
LMAXMIX = 6
EDIFF = 4.800000000000001e-07
ISMEAR = 0
SIGMA = 0.03
ISPIN = 2
METAGGA = R2SCAN
LDAU = True
LDAUTYPE = 3
LDAUL = 2 -1 -1 -1 2
LDAUU = 0 0 0 0 0
LDAUJ = 0 0 0 0 0
ISTART = 0
ICHARG = 2
```

```
       N       E                     dE             d eps       ncg     rms          rms(c)
DAV:   1     0.102905315290E+05    0.10291E+05   -0.10547E+05  5776   0.408E+03
DAV:   2     0.325851378916E+04   -0.70320E+04   -0.65375E+04  5240   0.170E+03
DAV:   3     0.516992755500E+03   -0.27415E+04   -0.25807E+04  6844   0.109E+03
DAV:   4    -0.163330965223E+03   -0.68032E+03   -0.59972E+03  8424   0.727E+02
DAV:   5    -0.330075924736E+03   -0.16674E+03   -0.14602E+03  8336   0.455E+02
DAV:   6    -0.378123068744E+03   -0.48047E+02   -0.44597E+02  8640   0.223E+02    0.688E+01
DAV:   7    -0.281412359436E+03    0.96711E+02   -0.34957E+02  7808   0.384E+02    0.709E+01
DAV:   8    -0.256520529204E+03    0.24892E+02   -0.11969E+02  7944   0.247E+02    0.246E+01
DAV:   9    -0.255518044505E+03    0.10025E+01   -0.37820E+01  8480   0.113E+02    0.161E+01
DAV:  10    -0.256677540194E+03   -0.11595E+01   -0.16119E+01  8584   0.464E+01    0.149E+01
DAV:  11    -0.257077978685E+03   -0.40044E+00   -0.37471E+00  7608   0.394E+01    0.123E+01
DAV:  12    -0.257524172419E+03   -0.44619E+00   -0.21396E+00  7448   0.286E+01    0.995E+00
DAV:  13    -0.257586833647E+03   -0.62661E-01   -0.11820E+00  7640   0.218E+01    0.377E+00
DAV:  14    -0.257627596402E+03   -0.40763E-01   -0.53059E-01  8496   0.104E+01    0.177E+00
DAV:  15    -0.257649607841E+03   -0.22011E-01   -0.99336E-02  8512   0.479E+00    0.146E+00
DAV:  16    -0.257652511537E+03   -0.29037E-02   -0.30649E-02  8248   0.457E+00    0.823E-01
DAV:  17    -0.257654081304E+03   -0.15698E-02   -0.13160E-02  8600   0.218E+00    0.685E-01
DAV:  18    -0.257651732122E+03    0.23492E-02   -0.68350E-03  8336   0.224E+00    0.398E-01
DAV:  19    -0.257651544120E+03    0.18800E-03   -0.31712E-03  8584   0.110E+00    0.192E-01
DAV:  20    -0.257651453815E+03    0.90305E-04   -0.86253E-04  7696   0.698E-01    0.111E-01
DAV:  21    -0.257651482446E+03   -0.28631E-04   -0.68663E-04  8616   0.292E-01    0.700E-02
DAV:  22    -0.257651479954E+03    0.24915E-05   -0.16443E-04  8624   0.246E-01    0.321E-02
DAV:  23    -0.257651482338E+03   -0.23843E-05   -0.94460E-05  8144   0.138E-01    0.138E-02
DAV:  24    -0.257651478783E+03    0.35551E-05   -0.29161E-05  7552   0.927E-02    0.103E-02
DAV:  25    -0.257651462129E+03    0.16654E-04   -0.90238E-06  6976   0.662E-02    0.566E-03
DAV:  26    -0.257651460378E+03    0.17505E-05   -0.34961E-06  5760   0.323E-02    0.369E-03
DAV:  27    -0.257651458636E+03    0.17426E-05   -0.37883E-07  3512   0.191E-02    0.171E-03
DAV:  28    -0.257651458686E+03   -0.49971E-07   -0.46176E-07  3312   0.150E-02
   1 F= -.25765146E+03 E0= -.25765146E+03  d E =-.231663E-13  mag=    28.0001
```

```
spin component  1
  0.9509 -0.0157  0.0000  0.0000  0.0000
 -0.0157  0.9603  0.0000  0.0000  0.0000
  0.0000  0.0000  0.9387  0.0001  0.0001
  0.0000  0.0000  0.0001  0.9603  0.0160
  0.0000  0.0000  0.0001  0.0160  0.9511
spin component  2
  0.1352 -0.0689  0.0000  0.0000  0.0000
 -0.0689  0.1799  0.0000  0.0000  0.0000
  0.0000  0.0000  0.0610  0.0009  0.0003
  0.0000  0.0000  0.0009  0.1794  0.0702
  0.0000  0.0000  0.0003  0.0702  0.1357
```

```
 total charge
# of ion       s       p       d       f       tot
    1        2.140   6.412   5.430   0.024  14.006
   22        2.141   6.404   5.439   0.023  14.008
   23        2.141   6.404   5.439   0.023  14.008
   24        2.140   6.412   5.430   0.024  14.006

 magnetization (x)
# of ion       s       p       d       f       tot
    1        0.016   0.014   4.062   0.000   4.093
   22        0.016   0.025   4.040   0.001   4.082
   23        0.016   0.025   4.040   0.001   4.082
   24        0.016   0.014   4.062   0.000   4.093
```

The two traces add to 4.7613 + 0.6912 = 5.4525 d electrons. The table of charges is a slightly different projection, and has 5.430. A run with the density held has this input, and a self-consistent one ICHARG = 1 in place of 11:

```
ENCUT = 500
LASPH = True
LMAXMIX = 6
EDIFF = 4.800000000000001e-07
ISMEAR = 0
SIGMA = 0.03
ISPIN = 2
METAGGA = R2SCAN
LDAU = True
LDAUTYPE = 3
LDAUL = 2 -1 -1 -1 2
LDAUU = 0.1 0.0 0.0 0.0 0.0
LDAUJ = 0.1 0.0 0.0 0.0 0.0
ISTART = 1
ICHARG = 11
```

With the density held, and LDAUU = 0 and LDAUJ = 0, which should give back the ground state:

```
DAV:   5    -0.257651458983E+03   -0.12107E-07   -0.11751E-07  2880   0.662E-03
DAV:   6    -0.257651458994E+03   -0.10259E-07   -0.10309E-07  2880   0.572E-03
   1 F= -.25765146E+03 E0= -.25765146E+03  d E =-.514859E-14  mag=    28.0001

 total charge
# of ion       s       p       d       f       tot
    1        2.140   6.412   5.430   0.024  14.006
   22        2.141   6.404   5.439   0.023  14.008
   23        2.141   6.404   5.439   0.023  14.008
   24        2.140   6.412   5.430   0.024  14.006

 magnetization (x)
# of ion       s       p       d       f       tot
    1        0.016   0.014   4.062   0.000   4.093
   22        0.016   0.025   4.040   0.001   4.082
   23        0.016   0.025   4.040   0.001   4.082
   24        0.016   0.014   4.062   0.000   4.093
```

With the density held, and LDAUU = 0.1 and LDAUJ = 0.1:

```
DAV:   5    -0.258197911688E+03   -0.13415E-06   -0.13407E-06  2984   0.172E-02
DAV:   6    -0.258197911783E+03   -0.94267E-07   -0.94053E-07  2880   0.136E-02
   1 F= -.25819791E+03 E0= -.25819791E+03  d E =-.618668E-12  mag=    28.0001

 total charge
# of ion       s       p       d       f       tot
    1        2.140   6.412   5.454   0.024  14.030
   22        2.141   6.404   5.439   0.023  14.007
   23        2.141   6.404   5.438   0.023  14.007
   24        2.140   6.412   5.430   0.024  14.005

 magnetization (x)
# of ion       s       p       d       f       tot
    1        0.016   0.014   4.042   0.000   4.073
   22        0.016   0.025   4.040   0.001   4.082
   23        0.016   0.025   4.040   0.001   4.082
   24        0.016   0.014   4.063   0.000   4.094
```

With the density held, and LDAUU = -0.1 and LDAUJ = -0.1:

```
DAV:   5    -0.257107359915E+03   -0.14085E-06   -0.14054E-06  3016   0.174E-02
DAV:   6    -0.257107360012E+03   -0.96552E-07   -0.96899E-07  2880   0.139E-02
   1 F= -.25710736E+03 E0= -.25710736E+03  d E =-.133043E-15  mag=    28.0001

 total charge
# of ion       s       p       d       f       tot
    1        2.140   6.412   5.407   0.024  13.984
   22        2.141   6.404   5.439   0.023  14.008
   23        2.141   6.404   5.439   0.023  14.008
   24        2.140   6.413   5.430   0.024  14.007

 magnetization (x)
# of ion       s       p       d       f       tot
    1        0.016   0.014   4.081   0.000   4.112
   22        0.016   0.025   4.040   0.001   4.081
   23        0.016   0.025   4.040   0.001   4.081
   24        0.016   0.014   4.062   0.000   4.092
```

Self-consistent, with LDAUU = 0.1 and LDAUJ = 0.1:

```
DAV:  10    -0.258197099846E+03    0.91419E-06   -0.23734E-07  2896   0.101E-02    0.108E-03
DAV:  11    -0.258197099475E+03    0.37046E-06   -0.16674E-07  2880   0.834E-03
   1 F= -.25819710E+03 E0= -.25819710E+03  d E =-.256123E-15  mag=    28.0000

spin component  1
  0.9509 -0.0157  0.0000  0.0000  0.0000
 -0.0157  0.9603  0.0000  0.0000  0.0000
  0.0000  0.0000  0.9388  0.0001  0.0001
  0.0000  0.0000  0.0001  0.9603  0.0160
  0.0000  0.0000  0.0001  0.0160  0.9511
spin component  2
  0.1366 -0.0692  0.0000  0.0000  0.0000
 -0.0692  0.1817  0.0000  0.0000  0.0000
  0.0000  0.0000  0.0619  0.0008  0.0003
  0.0000  0.0000  0.0008  0.1811  0.0703
  0.0000  0.0000  0.0003  0.0703  0.1372
```

The traces are 4.7614 + 0.6985 = 5.4599.

Self-consistent, with LDAUU = -0.1 and LDAUJ = -0.1:

```
DAV:  12    -0.257106563962E+03   -0.66694E-06   -0.20502E-07  2872   0.885E-03    0.564E-04
DAV:  13    -0.257106564205E+03   -0.24284E-06   -0.16722E-07  2856   0.698E-03
   1 F= -.25710656E+03 E0= -.25710656E+03  d E =-.655207E-13  mag=    28.0000

spin component  1
  0.9509 -0.0158  0.0000  0.0000  0.0000
 -0.0158  0.9603  0.0000  0.0000  0.0000
  0.0000  0.0000  0.9387  0.0001  0.0001
  0.0000  0.0000  0.0001  0.9603  0.0160
  0.0000  0.0000  0.0001  0.0160  0.9510
spin component  2
  0.1338 -0.0685  0.0000  0.0000  0.0000
 -0.0685  0.1781  0.0000  0.0000  0.0000
  0.0000  0.0000  0.0602  0.0009  0.0003
  0.0000  0.0000  0.0009  0.1776  0.0700
  0.0000  0.0000  0.0003  0.0700  0.1343
```

The traces are 4.7612 + 0.6840 = 5.4452.

With the density held, and LDAUU = 0.05 and LDAUJ = 0.05:

```
DAV:   5    -0.257924381469E+03   -0.75561E-07   -0.75426E-07  2880   0.130E-02
DAV:   6    -0.257924381527E+03   -0.57451E-07   -0.57155E-07  2880   0.113E-02
   1 F= -.25792438E+03 E0= -.25792438E+03  d E =-.481711E-13  mag=    28.0001

 total charge
# of ion       s       p       d       f       tot
    1        2.140   6.412   5.442   0.024  14.018
   22        2.141   6.404   5.439   0.023  14.007
   23        2.141   6.404   5.439   0.023  14.007
   24        2.140   6.412   5.430   0.024  14.006

 magnetization (x)
# of ion       s       p       d       f       tot
    1        0.016   0.014   4.052   0.000   4.083
   22        0.016   0.025   4.040   0.001   4.082
   23        0.016   0.025   4.040   0.001   4.082
   24        0.016   0.014   4.062   0.000   4.093
```

With the density held, and LDAUU = -0.05 and LDAUJ = -0.05:

```
DAV:   5    -0.257379124244E+03   -0.71610E-07   -0.71925E-07  2880   0.127E-02
DAV:   6    -0.257379124299E+03   -0.55210E-07   -0.54979E-07  2880   0.113E-02
   1 F= -.25737912E+03 E0= -.25737912E+03  d E =-.725354E-15  mag=    28.0001

 total charge
# of ion       s       p       d       f       tot
    1        2.140   6.412   5.419   0.024  13.995
   22        2.141   6.404   5.439   0.023  14.008
   23        2.141   6.404   5.439   0.023  14.008
   24        2.140   6.412   5.430   0.024  14.006

 magnetization (x)
# of ion       s       p       d       f       tot
    1        0.016   0.014   4.072   0.000   4.103
   22        0.016   0.025   4.040   0.001   4.081
   23        0.016   0.025   4.040   0.001   4.081
   24        0.016   0.014   4.062   0.000   4.093
```

Self-consistent, with LDAUU = 0.05 and LDAUJ = 0.05:

```
DAV:   9    -0.257924184838E+03    0.17854E-06   -0.35400E-07  2968   0.980E-03    0.891E-04
DAV:  10    -0.257924184663E+03    0.17446E-06   -0.22119E-07  2880   0.867E-03
   1 F= -.25792418E+03 E0= -.25792418E+03  d E =-.519075E-16  mag=    28.0000

spin component  1
  0.9509 -0.0157  0.0000  0.0000  0.0000
 -0.0157  0.9603  0.0000  0.0000  0.0000
  0.0000  0.0000  0.9388  0.0001  0.0001
  0.0000  0.0000  0.0001  0.9603  0.0160
  0.0000  0.0000  0.0001  0.0160  0.9511
spin component  2
  0.1359 -0.0690  0.0000  0.0000  0.0000
 -0.0690  0.1808  0.0000  0.0000  0.0000
  0.0000  0.0000  0.0615  0.0009  0.0003
  0.0000  0.0000  0.0009  0.1803  0.0703
  0.0000  0.0000  0.0003  0.0703  0.1364
```

The traces are 4.7614 + 0.6949 = 5.4563.

Self-consistent, with LDAUU = -0.05 and LDAUJ = -0.05:

```
DAV:  10    -0.257378919814E+03   -0.72194E-06   -0.20397E-07  2880   0.808E-03    0.765E-04
DAV:  11    -0.257378920050E+03   -0.23577E-06   -0.15013E-07  2880   0.770E-03
   1 F= -.25737892E+03 E0= -.25737892E+03  d E =-.987081E-15  mag=    28.0000

spin component  1
  0.9509 -0.0158  0.0000  0.0000  0.0000
 -0.0158  0.9603  0.0000  0.0000  0.0000
  0.0000  0.0000  0.9387  0.0001  0.0001
  0.0000  0.0000  0.0001  0.9603  0.0160
  0.0000  0.0000  0.0001  0.0160  0.9511
spin component  2
  0.1345 -0.0687  0.0000  0.0000  0.0000
 -0.0687  0.1790  0.0000  0.0000  0.0000
  0.0000  0.0000  0.0606  0.0009  0.0003
  0.0000  0.0000  0.0009  0.1785  0.0701
  0.0000  0.0000  0.0003  0.0701  0.1350
```

The traces are 4.7613 + 0.6876 = 5.4489.

With the density held, and LDAUU = 0.1 and LDAUJ = -0.1:

```
DAV:   5    -0.258059616885E+03   -0.13677E-06   -0.13636E-06  3016   0.173E-02
DAV:   6    -0.258059616980E+03   -0.95817E-07   -0.95866E-07  2880   0.138E-02
   1 F= -.25805962E+03 E0= -.25805962E+03  d E =-.133033E-15  mag=    28.0001

 total charge
# of ion       s       p       d       f       tot
    1        2.140   6.412   5.411   0.024  13.987
   22        2.141   6.404   5.439   0.023  14.008
   23        2.141   6.404   5.439   0.023  14.008
   24        2.140   6.413   5.430   0.024  14.007

 magnetization (x)
# of ion       s       p       d       f       tot
    1        0.016   0.014   4.085   0.000   4.115
   22        0.016   0.025   4.040   0.001   4.081
   23        0.016   0.025   4.040   0.001   4.081
   24        0.016   0.014   4.062   0.000   4.092
```

With the density held, and LDAUU = -0.1 and LDAUJ = 0.1:

```
DAV:   5    -0.257245654719E+03   -0.13824E-06   -0.13824E-06  2984   0.172E-02
DAV:   6    -0.257245654814E+03   -0.95002E-07   -0.95086E-07  2880   0.137E-02
   1 F= -.25724565E+03 E0= -.25724565E+03  d E =-.618668E-12  mag=    28.0001

 total charge
# of ion       s       p       d       f       tot
    1        2.140   6.412   5.450   0.024  14.026
   22        2.141   6.404   5.439   0.023  14.007
   23        2.141   6.404   5.438   0.023  14.007
   24        2.140   6.412   5.430   0.024  14.005

 magnetization (x)
# of ion       s       p       d       f       tot
    1        0.016   0.014   4.038   0.000   4.069
   22        0.016   0.025   4.040   0.001   4.082
   23        0.016   0.025   4.040   0.001   4.082
   24        0.016   0.014   4.063   0.000   4.094
```

Self-consistent, with LDAUU = 0.1 and LDAUJ = -0.1:

```
DAV:  10    -0.258059132542E+03    0.57040E-06   -0.22393E-07  2896   0.938E-03    0.119E-03
DAV:  11    -0.258059132993E+03   -0.45163E-06   -0.17319E-07  2880   0.890E-03
   1 F= -.25805913E+03 E0= -.25805913E+03  d E =-.111591E-14  mag=    28.0000

spin component  1
  0.9516 -0.0157  0.0000  0.0000  0.0000
 -0.0157  0.9609  0.0000  0.0000  0.0000
  0.0000  0.0000  0.9395  0.0001  0.0001
  0.0000  0.0000  0.0001  0.9609  0.0160
  0.0000  0.0000  0.0001  0.0160  0.9518
spin component  2
  0.1332 -0.0684  0.0000  0.0000  0.0000
 -0.0684  0.1774  0.0000  0.0000  0.0000
  0.0000  0.0000  0.0597  0.0009  0.0003
  0.0000  0.0000  0.0009  0.1768  0.0699
  0.0000  0.0000  0.0003  0.0699  0.1337
```

The traces are 4.7647 + 0.6808 = 5.4455.

Self-consistent, with LDAUU = -0.1 and LDAUJ = 0.1:

```
DAV:  11    -0.257245191924E+03    0.55854E-06   -0.18569E-07  2880   0.944E-03    0.516E-04
DAV:  12    -0.257245191541E+03    0.38312E-06   -0.15740E-07  2856   0.622E-03
   1 F= -.25724519E+03 E0= -.25724519E+03  d E =-.336576E-13  mag=    28.0000

spin component  1
  0.9501 -0.0158  0.0000  0.0000  0.0000
 -0.0158  0.9597  0.0000  0.0000  0.0000
  0.0000  0.0000  0.9379  0.0001  0.0001
  0.0000  0.0000  0.0001  0.9597  0.0161
  0.0000  0.0000  0.0001  0.0161  0.9503
spin component  2
  0.1373 -0.0693  0.0000  0.0000  0.0000
 -0.0693  0.1824  0.0000  0.0000  0.0000
  0.0000  0.0000  0.0624  0.0008  0.0003
  0.0000  0.0000  0.0008  0.1819  0.0704
  0.0000  0.0000  0.0003  0.0704  0.1378
```

The traces are 4.7577 + 0.7018 = 5.4595.

For shifts of ±0.1 eV, χ₀ = (5.454 − 5.407) / 0.2 = 0.23500 and χ = (5.4599 − 5.4452) / 0.2 = 0.07350 electrons per eV. So U = 1/χ − 1/χ₀ = 13.61 − 4.26 = 9.35 eV, which the rounding of the printed numbers leaves uncertain by 0.13.

The energy falls by Nα + χα²/2, so the last cycles' energies give the same quantities by another road: χ₀ = (2 × (-257.6514590) − (-258.1979118) − (-257.1073600)) / 0.1² = 0.23538, and χ = (2 × (-257.6514587) − (-258.1970995) − (-257.1065642)) / 0.1² = 0.07463. From these U = 9.15 eV.

For shifts of ±0.05 eV, χ₀ = (5.442 − 5.419) / 0.1 = 0.23000 and χ = (5.4563 − 5.4489) / 0.1 = 0.07400 electrons per eV. So U = 1/χ − 1/χ₀ = 13.51 − 4.35 = 9.17 eV, which the rounding of the printed numbers leaves uncertain by 0.25.

The energy falls by Nα + χα²/2, so the last cycles' energies give the same quantities by another road: χ₀ = (2 × (-257.6514590) − (-257.9243815) − (-257.3791243)) / 0.05² = 0.23514, and χ = (2 × (-257.6514587) − (-257.9241847) − (-257.3789200)) / 0.05² = 0.07494. From these U = 9.09 eV.

For Hund's J the two spins are counted apart. With the density held they are half the sum and half the difference of the charge and the moment.

| Run | Lowering of ↑ (eV) | Of ↓ (eV) | ↑ electrons | ↓ electrons |
| --- | --- | --- | --- | --- |
| bare | 0.1 | 0.1 | 4.7480 | 0.7060 |
| bare | -0.1 | -0.1 | 4.7440 | 0.6630 |
| bare | 0.1 | -0.1 | 4.7480 | 0.6630 |
| bare | -0.1 | 0.1 | 4.7440 | 0.7060 |
| screened | 0.1 | 0.1 | 4.7614 | 0.6985 |
| screened | -0.1 | -0.1 | 4.7612 | 0.6840 |
| screened | 0.1 | -0.1 | 4.7647 | 0.6808 |
| screened | -0.1 | 0.1 | 4.7577 | 0.7018 |

Half the sum of the two kinds of shift's slopes is the answer to ↑ alone, and half their difference that to ↓ alone. With a row for each spin that answers and a column for each that is shifted, χ₀ = [[0.0200, 0.0000], [0.0000, 0.2150]] and χ = [[0.0180, -0.0170], [-0.0163, 0.0887]]. Moving the printed numbers at random by their rounding moves J by more than 0.3 eV, so these matrices give none.

#### Fe (atom 15), in a cell of 48 atoms

The cell is the primitive one repeated 2×1×1, which puts the shifted atom's nearest image 5.16 Å away, and the k-mesh is 3×3×1. The shifted atom is made a species of its own, so these outputs number the ions anew, with it as ion 1. Of the other Fe, ion 42 lies 5.89 Å from it, ion 43 lies 5.87 Å from it, ion 44 lies 2.98 Å from it, ion 45 lies 6.61 Å from it, ion 46 lies 5.87 Å from it, ion 47 lies 3 Å from it, ion 48 lies 2.98 Å from it.

The main lines of the ground state's input and its cycles, both from its last start if it needed several, the shell's occupation matrix for each spin, and the charges and moments:

```
ENCUT = 500
LASPH = True
LMAXMIX = 6
EDIFF = 9.600000000000001e-07
ISMEAR = 0
SIGMA = 0.03
ISPIN = 2
METAGGA = R2SCAN
LDAU = True
LDAUTYPE = 3
LDAUL = 2 -1 -1 -1 2
LDAUU = 0 0 0 0 0
LDAUJ = 0 0 0 0 0
ISTART = 0
ICHARG = 2
```

```
       N       E                     dE             d eps       ncg     rms          rms(c)
DAV:   1     0.220471922112E+05    0.22047E+05   -0.19148E+05  6992   0.407E+03
DAV:   2     0.727827696932E+04   -0.14769E+05   -0.13644E+05  6888   0.172E+03
DAV:   3     0.134256295711E+04   -0.59357E+04   -0.55727E+04  8728   0.111E+03
DAV:   4    -0.202767785367E+03   -0.15453E+04   -0.13628E+04 11192   0.775E+02
DAV:   5    -0.611567169355E+03   -0.40880E+03   -0.35511E+03 11160   0.512E+02
DAV:   6    -0.738062747459E+03   -0.12650E+03   -0.11685E+03 11520   0.262E+02    0.945E+01
DAV:   7    -0.551984598356E+03    0.18608E+03   -0.63706E+02 10432   0.392E+02    0.978E+01
DAV:   8    -0.512161354580E+03    0.39823E+02   -0.27362E+02 10616   0.254E+02    0.354E+01
DAV:   9    -0.510742609943E+03    0.14187E+01   -0.95287E+01 11288   0.120E+02    0.229E+01
DAV:  10    -0.512938766820E+03   -0.21962E+01   -0.39502E+01 11416   0.504E+01    0.205E+01
DAV:  11    -0.513968745494E+03   -0.10300E+01   -0.94298E+00  9928   0.434E+01    0.166E+01
DAV:  12    -0.515280051695E+03   -0.13113E+01   -0.63170E+00  9960   0.372E+01    0.154E+01
DAV:  13    -0.514973635333E+03    0.30642E+00   -0.37306E+00  9936   0.375E+01    0.577E+00
DAV:  14    -0.515185523655E+03   -0.21189E+00   -0.20494E+00 11152   0.131E+01    0.320E+00
DAV:  15    -0.515252526992E+03   -0.67003E-01   -0.43037E-01 11360   0.696E+00    0.223E+00
DAV:  16    -0.515278013838E+03   -0.25487E-01   -0.13689E-01 11112   0.508E+00    0.116E+00
DAV:  17    -0.515280110730E+03   -0.20969E-02   -0.59045E-02 11464   0.303E+00    0.990E-01
DAV:  18    -0.515275371820E+03    0.47389E-02   -0.24023E-02 11128   0.302E+00    0.632E-01
DAV:  19    -0.515274105405E+03    0.12664E-02   -0.12983E-02 11296   0.165E+00    0.338E-01
DAV:  20    -0.515274194385E+03   -0.88981E-04   -0.68959E-03 10088   0.940E-01    0.202E-01
DAV:  21    -0.515274152385E+03    0.42000E-04   -0.34495E-03 11072   0.482E-01    0.138E-01
DAV:  22    -0.515274140457E+03    0.11928E-04   -0.10168E-03 11000   0.368E-01    0.766E-02
DAV:  23    -0.515274124188E+03    0.16270E-04   -0.54058E-04 10840   0.252E-01    0.348E-02
DAV:  24    -0.515274098838E+03    0.25350E-04   -0.29232E-04  9472   0.178E-01    0.212E-02
DAV:  25    -0.515274065304E+03    0.33534E-04   -0.13861E-04 10568   0.113E-01    0.156E-02
DAV:  26    -0.515274049412E+03    0.15892E-04   -0.33743E-05  9736   0.729E-02    0.111E-02
DAV:  27    -0.515274041192E+03    0.82194E-05   -0.90038E-06  7184   0.441E-02    0.784E-03
DAV:  28    -0.515274034380E+03    0.68126E-05   -0.98662E-06  7584   0.319E-02    0.583E-03
DAV:  29    -0.515274033813E+03    0.56635E-06   -0.14436E-06  4568   0.237E-02
   1 F= -.51527403E+03 E0= -.51527403E+03  d E =-.106260E-11  mag=    56.0001
```

```
spin component  1
  0.9509 -0.0158  0.0000  0.0000  0.0000
 -0.0158  0.9603  0.0000  0.0000  0.0000
  0.0000  0.0000  0.9387  0.0001  0.0001
  0.0000  0.0000  0.0001  0.9603  0.0160
  0.0000  0.0000  0.0001  0.0160  0.9511
spin component  2
  0.1356 -0.0689  0.0000  0.0000  0.0000
 -0.0689  0.1797  0.0000  0.0000  0.0000
  0.0000  0.0000  0.0616  0.0011 -0.0000
  0.0000  0.0000  0.0011  0.1795  0.0698
  0.0000  0.0000 -0.0000  0.0698  0.1353
```

```
 total charge
# of ion       s       p       d       f       tot
    1        2.140   6.412   5.430   0.024  14.006
   42        2.141   6.404   5.439   0.023  14.008
   43        2.141   6.404   5.439   0.023  14.008
   44        2.140   6.412   5.430   0.024  14.006
   45        2.141   6.404   5.439   0.023  14.008
   46        2.141   6.404   5.439   0.023  14.008
   47        2.140   6.412   5.430   0.024  14.006
   48        2.140   6.412   5.430   0.024  14.006

 magnetization (x)
# of ion       s       p       d       f       tot
    1        0.016   0.014   4.062   0.000   4.092
   42        0.016   0.025   4.040   0.001   4.081
   43        0.016   0.025   4.040   0.001   4.081
   44        0.016   0.014   4.062   0.000   4.092
   45        0.016   0.025   4.040   0.001   4.081
   46        0.016   0.025   4.040   0.001   4.081
   47        0.016   0.014   4.062   0.000   4.092
   48        0.016   0.014   4.062   0.000   4.092
```

The two traces add to 4.7613 + 0.6917 = 5.4530 d electrons. The table of charges is a slightly different projection, and has 5.430. A run with the density held has this input, and a self-consistent one ICHARG = 1 in place of 11:

```
ENCUT = 500
LASPH = True
LMAXMIX = 6
EDIFF = 9.600000000000001e-07
ISMEAR = 0
SIGMA = 0.03
ISPIN = 2
METAGGA = R2SCAN
LDAU = True
LDAUTYPE = 3
LDAUL = 2 -1 -1 -1 2
LDAUU = 0.1 0.0 0.0 0.0 0.0
LDAUJ = 0.1 0.0 0.0 0.0 0.0
ISTART = 1
ICHARG = 11
```

With the density held, and LDAUU = 0 and LDAUJ = 0, which should give back the ground state:

```
DAV:   5    -0.515274036282E+03   -0.26659E-07   -0.25924E-07  3864   0.645E-03
DAV:   6    -0.515274036303E+03   -0.21158E-07   -0.22018E-07  3840   0.710E-03
   1 F= -.51527404E+03 E0= -.51527404E+03  d E =-.632491E-11  mag=    56.0001

 total charge
# of ion       s       p       d       f       tot
    1        2.140   6.412   5.431   0.024  14.006
   42        2.141   6.404   5.439   0.023  14.008
   43        2.141   6.404   5.439   0.023  14.008
   44        2.140   6.412   5.431   0.024  14.006
   45        2.141   6.404   5.439   0.023  14.008
   46        2.141   6.404   5.439   0.023  14.008
   47        2.140   6.412   5.431   0.024  14.006
   48        2.140   6.412   5.431   0.024  14.006

 magnetization (x)
# of ion       s       p       d       f       tot
    1        0.016   0.014   4.062   0.000   4.092
   42        0.016   0.025   4.040   0.001   4.081
   43        0.016   0.025   4.040   0.001   4.081
   44        0.016   0.014   4.062   0.000   4.092
   45        0.016   0.025   4.040   0.001   4.081
   46        0.016   0.025   4.040   0.001   4.081
   47        0.016   0.014   4.062   0.000   4.092
   48        0.016   0.014   4.062   0.000   4.092
```

With the density held, and LDAUU = 0.1 and LDAUJ = 0.1:

```
DAV:   5    -0.515820547678E+03   -0.21166E-06   -0.21149E-06  3888   0.163E-02
DAV:   6    -0.515820547837E+03   -0.15897E-06   -0.15920E-06  3840   0.138E-02
   1 F= -.51582055E+03 E0= -.51582055E+03  d E =-.383059E-16  mag=    56.0001

 total charge
# of ion       s       p       d       f       tot
    1        2.140   6.412   5.455   0.024  14.031
   42        2.141   6.404   5.439   0.023  14.008
   43        2.141   6.404   5.439   0.023  14.008
   44        2.140   6.412   5.430   0.024  14.006
   45        2.141   6.404   5.439   0.023  14.008
   46        2.141   6.404   5.439   0.023  14.008
   47        2.140   6.412   5.430   0.024  14.006
   48        2.140   6.412   5.430   0.024  14.006

 magnetization (x)
# of ion       s       p       d       f       tot
    1        0.016   0.014   4.041   0.000   4.072
   42        0.016   0.025   4.040   0.001   4.082
   43        0.016   0.025   4.040   0.001   4.082
   44        0.016   0.014   4.062   0.000   4.093
   45        0.016   0.025   4.040   0.001   4.081
   46        0.016   0.025   4.040   0.001   4.082
   47        0.016   0.014   4.062   0.000   4.093
   48        0.016   0.014   4.062   0.000   4.093
```

With the density held, and LDAUU = -0.1 and LDAUJ = -0.1:

```
DAV:   5    -0.514729900323E+03   -0.22685E-06   -0.22639E-06  3920   0.167E-02
DAV:   6    -0.514729900493E+03   -0.16911E-06   -0.16957E-06  3840   0.141E-02
   1 F= -.51472990E+03 E0= -.51472990E+03  d E =-.117015E-11  mag=    56.0001

 total charge
# of ion       s       p       d       f       tot
    1        2.140   6.412   5.408   0.024  13.984
   42        2.141   6.404   5.439   0.023  14.008
   43        2.141   6.404   5.439   0.023  14.008
   44        2.140   6.412   5.431   0.024  14.007
   45        2.141   6.404   5.439   0.023  14.008
   46        2.141   6.404   5.439   0.023  14.008
   47        2.140   6.412   5.431   0.024  14.007
   48        2.140   6.412   5.431   0.024  14.007

 magnetization (x)
# of ion       s       p       d       f       tot
    1        0.016   0.014   4.081   0.000   4.111
   42        0.016   0.025   4.040   0.001   4.081
   43        0.016   0.025   4.040   0.001   4.081
   44        0.016   0.014   4.061   0.000   4.092
   45        0.016   0.025   4.040   0.001   4.081
   46        0.016   0.025   4.040   0.001   4.081
   47        0.016   0.014   4.061   0.000   4.092
   48        0.016   0.014   4.061   0.000   4.092
```

Self-consistent, with LDAUU = 0.1 and LDAUJ = 0.1:

```
DAV:   9    -0.515819734614E+03    0.13066E-05   -0.86689E-07  4320   0.134E-02    0.186E-03
DAV:  10    -0.515819733786E+03    0.82840E-06   -0.41754E-07  3856   0.911E-03
   1 F= -.51581973E+03 E0= -.51581973E+03  d E =-.959805E-17  mag=    56.0000

spin component  1
  0.9509 -0.0157  0.0000  0.0000  0.0000
 -0.0157  0.9603  0.0000  0.0000  0.0000
  0.0000  0.0000  0.9388  0.0001  0.0001
  0.0000  0.0000  0.0001  0.9603  0.0160
  0.0000  0.0000  0.0001  0.0160  0.9511
spin component  2
  0.1370 -0.0692  0.0000  0.0000  0.0000
 -0.0692  0.1815  0.0000  0.0000  0.0000
  0.0000  0.0000  0.0626  0.0011 -0.0000
  0.0000  0.0000  0.0011  0.1812  0.0701
  0.0000  0.0000 -0.0000  0.0701  0.1368
```

The traces are 4.7614 + 0.6991 = 5.4605.

Self-consistent, with LDAUU = -0.1 and LDAUJ = -0.1:

```
DAV:   9    -0.514729082138E+03    0.63061E-05   -0.35293E-06  5928   0.215E-02    0.231E-02
DAV:  10    -0.514729081281E+03    0.85721E-06   -0.88316E-07  3992   0.135E-02
   1 F= -.51472908E+03 E0= -.51472908E+03  d E =-.918606E-17  mag=    56.0000

spin component  1
  0.9508 -0.0158  0.0000  0.0000  0.0000
 -0.0158  0.9603  0.0000  0.0000  0.0000
  0.0000  0.0000  0.9386  0.0001  0.0001
  0.0000  0.0000  0.0001  0.9602  0.0160
  0.0000  0.0000  0.0001  0.0160  0.9510
spin component  2
  0.1341 -0.0686  0.0000  0.0000  0.0000
 -0.0686  0.1780  0.0000  0.0000  0.0000
  0.0000  0.0000  0.0607  0.0011 -0.0000
  0.0000  0.0000  0.0011  0.1778  0.0696
  0.0000  0.0000 -0.0000  0.0696  0.1339
```

The traces are 4.7609 + 0.6845 = 5.4454.

With the density held, and LDAUU = 0.1 and LDAUJ = -0.1:

```
DAV:   5    -0.515682141370E+03   -0.21249E-06   -0.21219E-06  3920   0.163E-02
DAV:   6    -0.515682141529E+03   -0.15958E-06   -0.15944E-06  3840   0.138E-02
   1 F= -.51568214E+03 E0= -.51568214E+03  d E =-.117015E-11  mag=    56.0001

 total charge
# of ion       s       p       d       f       tot
    1        2.140   6.412   5.411   0.024  13.987
   42        2.141   6.404   5.439   0.023  14.008
   43        2.141   6.404   5.439   0.023  14.008
   44        2.140   6.412   5.431   0.024  14.007
   45        2.141   6.404   5.439   0.023  14.008
   46        2.141   6.404   5.439   0.023  14.008
   47        2.140   6.412   5.431   0.024  14.007
   48        2.140   6.412   5.431   0.024  14.007

 magnetization (x)
# of ion       s       p       d       f       tot
    1        0.016   0.014   4.084   0.000   4.115
   42        0.016   0.025   4.040   0.001   4.081
   43        0.016   0.025   4.040   0.001   4.081
   44        0.016   0.014   4.061   0.000   4.092
   45        0.016   0.025   4.040   0.001   4.081
   46        0.016   0.025   4.040   0.001   4.081
   47        0.016   0.014   4.061   0.000   4.092
   48        0.016   0.014   4.061   0.000   4.092
```

With the density held, and LDAUU = -0.1 and LDAUJ = 0.1:

```
DAV:   5    -0.514868306631E+03   -0.22579E-06   -0.22569E-06  3888   0.167E-02
DAV:   6    -0.514868306800E+03   -0.16954E-06   -0.16934E-06  3840   0.141E-02
   1 F= -.51486831E+03 E0= -.51486831E+03  d E =-.459678E-16  mag=    56.0001

 total charge
# of ion       s       p       d       f       tot
    1        2.140   6.412   5.451   0.024  14.027
   42        2.141   6.404   5.439   0.023  14.008
   43        2.141   6.404   5.439   0.023  14.008
   44        2.140   6.412   5.430   0.024  14.006
   45        2.141   6.404   5.439   0.023  14.008
   46        2.141   6.404   5.439   0.023  14.008
   47        2.140   6.412   5.430   0.024  14.006
   48        2.140   6.412   5.430   0.024  14.006

 magnetization (x)
# of ion       s       p       d       f       tot
    1        0.016   0.014   4.037   0.000   4.068
   42        0.016   0.025   4.040   0.001   4.082
   43        0.016   0.025   4.040   0.001   4.082
   44        0.016   0.014   4.062   0.000   4.093
   45        0.016   0.025   4.040   0.001   4.082
   46        0.016   0.025   4.040   0.001   4.082
   47        0.016   0.014   4.062   0.000   4.093
   48        0.016   0.014   4.062   0.000   4.093
```

Self-consistent, with LDAUU = 0.1 and LDAUJ = -0.1:

```
DAV:   9    -0.515681649410E+03   -0.27256E-07   -0.44654E-07  3880   0.106E-02    0.170E-03
DAV:  10    -0.515681649091E+03    0.31899E-06   -0.32039E-07  3864   0.783E-03
   1 F= -.51568165E+03 E0= -.51568165E+03  d E =-.665176E-17  mag=    56.0000

spin component  1
  0.9516 -0.0157  0.0000  0.0000  0.0000
 -0.0157  0.9609  0.0000  0.0000  0.0000
  0.0000  0.0000  0.9395  0.0001  0.0001
  0.0000  0.0000  0.0001  0.9609  0.0159
  0.0000  0.0000  0.0001  0.0159  0.9518
spin component  2
  0.1335 -0.0685  0.0000  0.0000  0.0000
 -0.0685  0.1772  0.0000  0.0000  0.0000
  0.0000  0.0000  0.0602  0.0011 -0.0000
  0.0000  0.0000  0.0011  0.1770  0.0695
  0.0000  0.0000 -0.0000  0.0695  0.1333
```

The traces are 4.7647 + 0.6812 = 5.4459.

Self-consistent, with LDAUU = -0.1 and LDAUJ = 0.1:

```
DAV:   9    -0.514867848294E+03   -0.39219E-06   -0.49709E-07  3976   0.112E-02    0.235E-03
DAV:  10    -0.514867848845E+03   -0.55133E-06   -0.38082E-07  3864   0.751E-03
   1 F= -.51486785E+03 E0= -.51486785E+03  d E =-.277794E-16  mag=    56.0000

spin component  1
  0.9501 -0.0158  0.0000  0.0000  0.0000
 -0.0158  0.9597  0.0000  0.0000  0.0000
  0.0000  0.0000  0.9379  0.0001  0.0001
  0.0000  0.0000  0.0001  0.9596  0.0161
  0.0000  0.0000  0.0001  0.0161  0.9503
spin component  2
  0.1377 -0.0692  0.0000  0.0000  0.0000
 -0.0692  0.1823  0.0000  0.0000  0.0000
  0.0000  0.0000  0.0630  0.0011 -0.0000
  0.0000  0.0000  0.0011  0.1820  0.0701
  0.0000  0.0000 -0.0000  0.0701  0.1374
```

The traces are 4.7576 + 0.7024 = 5.4600.

For shifts of ±0.1 eV, χ₀ = (5.455 − 5.408) / 0.2 = 0.23500 and χ = (5.4605 − 5.4454) / 0.2 = 0.07550 electrons per eV. So U = 1/χ − 1/χ₀ = 13.25 − 4.26 = 8.99 eV, which the rounding of the printed numbers leaves uncertain by 0.12.

The energy falls by Nα + χα²/2, so the last cycles' energies give the same quantities by another road: χ₀ = (2 × (-515.2740363) − (-515.8205478) − (-514.7299005)) / 0.1² = 0.23757, and χ = (2 × (-515.2740338) − (-515.8197338) − (-514.7290813)) / 0.1² = 0.07474. From these U = 9.17 eV.

For Hund's J the two spins are counted apart. With the density held they are half the sum and half the difference of the charge and the moment.

| Run | Lowering of ↑ (eV) | Of ↓ (eV) | ↑ electrons | ↓ electrons |
| --- | --- | --- | --- | --- |
| bare | 0.1 | 0.1 | 4.7480 | 0.7070 |
| bare | -0.1 | -0.1 | 4.7445 | 0.6635 |
| bare | 0.1 | -0.1 | 4.7475 | 0.6635 |
| bare | -0.1 | 0.1 | 4.7440 | 0.7070 |
| screened | 0.1 | 0.1 | 4.7614 | 0.6991 |
| screened | -0.1 | -0.1 | 4.7609 | 0.6845 |
| screened | 0.1 | -0.1 | 4.7647 | 0.6812 |
| screened | -0.1 | 0.1 | 4.7576 | 0.7024 |

Half the sum of the two kinds of shift's slopes is the answer to ↑ alone, and half their difference that to ↓ alone. With a row for each spin that answers and a column for each that is shifted, χ₀ = [[0.0175, 0.0000], [0.0000, 0.2175]] and χ = [[0.0190, -0.0165], [-0.0165, 0.0895]]. Moving the printed numbers at random by their rounding moves J by more than 0.3 eV, so these matrices give none.

#### Ni (atom 17), in a cell of 24 atoms

The cell is the primitive one, which puts the shifted atom's nearest image 3 Å away, and the k-mesh is 5×3×1. The shifted atom is made a species of its own, so these outputs number the ions anew, with it as ion 1. Of the other Ni, ion 22 lies 2.99 Å from it, ion 23 lies 2.97 Å from it, ion 24 lies 2.97 Å from it.

The main lines of the ground state's input and its cycles, both from its last start if it needed several, the shell's occupation matrix for each spin, and the charges and moments:

```
ENCUT = 500
LASPH = True
LMAXMIX = 6
EDIFF = 4.800000000000001e-07
ISMEAR = 0
SIGMA = 0.03
ISPIN = 2
METAGGA = R2SCAN
LDAU = True
LDAUTYPE = 3
LDAUL = 2 -1 -1 -1 2
LDAUU = 0 0 0 0 0
LDAUJ = 0 0 0 0 0
ISTART = 0
ICHARG = 2
```

```
       N       E                     dE             d eps       ncg     rms          rms(c)
DAV:   1     0.102905315290E+05    0.10291E+05   -0.10547E+05  5776   0.408E+03
DAV:   2     0.325851378916E+04   -0.70320E+04   -0.65375E+04  5240   0.170E+03
DAV:   3     0.516992755468E+03   -0.27415E+04   -0.25807E+04  6844   0.109E+03
DAV:   4    -0.163330965216E+03   -0.68032E+03   -0.59972E+03  8424   0.727E+02
DAV:   5    -0.330075924734E+03   -0.16674E+03   -0.14602E+03  8336   0.455E+02
DAV:   6    -0.378123068751E+03   -0.48047E+02   -0.44597E+02  8640   0.223E+02    0.688E+01
DAV:   7    -0.281412359430E+03    0.96711E+02   -0.34957E+02  7808   0.384E+02    0.709E+01
DAV:   8    -0.256520529205E+03    0.24892E+02   -0.11969E+02  7944   0.247E+02    0.246E+01
DAV:   9    -0.255518044505E+03    0.10025E+01   -0.37820E+01  8480   0.113E+02    0.161E+01
DAV:  10    -0.256677540193E+03   -0.11595E+01   -0.16119E+01  8584   0.464E+01    0.149E+01
DAV:  11    -0.257077978685E+03   -0.40044E+00   -0.37471E+00  7608   0.394E+01    0.123E+01
DAV:  12    -0.257524172422E+03   -0.44619E+00   -0.21396E+00  7448   0.286E+01    0.995E+00
DAV:  13    -0.257586833647E+03   -0.62661E-01   -0.11820E+00  7640   0.218E+01    0.377E+00
DAV:  14    -0.257627596401E+03   -0.40763E-01   -0.53059E-01  8496   0.104E+01    0.177E+00
DAV:  15    -0.257649607841E+03   -0.22011E-01   -0.99336E-02  8512   0.479E+00    0.146E+00
DAV:  16    -0.257652511537E+03   -0.29037E-02   -0.30649E-02  8248   0.457E+00    0.823E-01
DAV:  17    -0.257654081304E+03   -0.15698E-02   -0.13160E-02  8600   0.218E+00    0.685E-01
DAV:  18    -0.257651732122E+03    0.23492E-02   -0.68350E-03  8336   0.224E+00    0.398E-01
DAV:  19    -0.257651544120E+03    0.18800E-03   -0.31712E-03  8584   0.110E+00    0.192E-01
DAV:  20    -0.257651453815E+03    0.90305E-04   -0.86253E-04  7696   0.698E-01    0.111E-01
DAV:  21    -0.257651482446E+03   -0.28632E-04   -0.68663E-04  8616   0.292E-01    0.700E-02
DAV:  22    -0.257651479954E+03    0.24924E-05   -0.16443E-04  8624   0.246E-01    0.321E-02
DAV:  23    -0.257651482338E+03   -0.23847E-05   -0.94460E-05  8144   0.138E-01    0.138E-02
DAV:  24    -0.257651478784E+03    0.35547E-05   -0.29161E-05  7552   0.927E-02    0.103E-02
DAV:  25    -0.257651462129E+03    0.16655E-04   -0.90238E-06  6976   0.662E-02    0.566E-03
DAV:  26    -0.257651460378E+03    0.17508E-05   -0.34961E-06  5760   0.323E-02    0.369E-03
DAV:  27    -0.257651458636E+03    0.17426E-05   -0.37884E-07  3512   0.191E-02    0.171E-03
DAV:  28    -0.257651458686E+03   -0.50117E-07   -0.46172E-07  3312   0.150E-02
   1 F= -.25765146E+03 E0= -.25765146E+03  d E =-.231663E-13  mag=    28.0001
```

```
spin component  1
  0.9444 -0.0165  0.0000  0.0000  0.0000
 -0.0165  0.9548  0.0000  0.0000  0.0000
  0.0000  0.0000  0.9313  0.0002  0.0001
  0.0000  0.0000  0.0002  0.9548  0.0168
  0.0000  0.0000  0.0001  0.0168  0.9445
spin component  2
  0.6593  0.3682  0.0000  0.0000  0.0000
  0.3682  0.4000  0.0000  0.0000  0.0000
  0.0000  0.0000  0.9187  0.0008 -0.0011
  0.0000  0.0000  0.0008  0.4043 -0.3678
  0.0000  0.0000 -0.0011 -0.3678  0.6549
```

```
 total charge
# of ion       s       p       d       f       tot
    1        2.151   6.236   7.740   0.009  16.136
   22        2.154   6.249   7.744   0.010  16.157
   23        2.154   6.249   7.744   0.010  16.157
   24        2.151   6.236   7.740   0.009  16.136

 magnetization (x)
# of ion       s       p       d       f       tot
    1        0.007   0.008   1.691   0.000   1.706
   22        0.006   0.009   1.685   0.000   1.700
   23        0.006   0.009   1.685   0.000   1.700
   24        0.007   0.008   1.691   0.000   1.706
```

The two traces add to 4.7298 + 3.0372 = 7.7670 d electrons. The table of charges is a slightly different projection, and has 7.740. A run with the density held has this input, and a self-consistent one ICHARG = 1 in place of 11:

```
ENCUT = 500
LASPH = True
LMAXMIX = 6
EDIFF = 4.800000000000001e-07
ISMEAR = 0
SIGMA = 0.03
ISPIN = 2
METAGGA = R2SCAN
LDAU = True
LDAUTYPE = 3
LDAUL = 2 -1 -1 -1 2
LDAUU = 0.1 0.0 0.0 0.0 0.0
LDAUJ = 0.1 0.0 0.0 0.0 0.0
ISTART = 1
ICHARG = 11
```

With the density held, and LDAUU = 0 and LDAUJ = 0, which should give back the ground state:

```
DAV:   5    -0.257651458983E+03   -0.11772E-07   -0.11752E-07  2880   0.662E-03
DAV:   6    -0.257651458994E+03   -0.10186E-07   -0.10309E-07  2880   0.572E-03
   1 F= -.25765146E+03 E0= -.25765146E+03  d E =-.514859E-14  mag=    28.0001

 total charge
# of ion       s       p       d       f       tot
    1        2.151   6.236   7.740   0.009  16.136
   22        2.154   6.249   7.744   0.010  16.157
   23        2.154   6.249   7.744   0.010  16.157
   24        2.151   6.236   7.740   0.009  16.136

 magnetization (x)
# of ion       s       p       d       f       tot
    1        0.007   0.008   1.691   0.000   1.706
   22        0.006   0.009   1.685   0.000   1.700
   23        0.006   0.009   1.685   0.000   1.700
   24        0.007   0.008   1.691   0.000   1.706
```

With the density held, and LDAUU = 0.1 and LDAUJ = 0.1:

```
DAV:   5    -0.258428756262E+03   -0.15680E-06   -0.15659E-06  2880   0.186E-02
DAV:   6    -0.258428756366E+03   -0.10454E-06   -0.10426E-06  2880   0.146E-02
   1 F= -.25842876E+03 E0= -.25842876E+03  d E =-.550458E-14  mag=    28.0001

 total charge
# of ion       s       p       d       f       tot
    1        2.151   6.236   7.752   0.009  16.148
   22        2.154   6.249   7.744   0.010  16.157
   23        2.154   6.249   7.744   0.010  16.157
   24        2.151   6.236   7.740   0.009  16.136

 magnetization (x)
# of ion       s       p       d       f       tot
    1        0.007   0.008   1.682   0.000   1.698
   22        0.006   0.009   1.686   0.000   1.701
   23        0.006   0.009   1.686   0.000   1.701
   24        0.007   0.008   1.691   0.000   1.707
```

With the density held, and LDAUU = -0.1 and LDAUJ = -0.1:

```
DAV:   5    -0.256875395864E+03   -0.16058E-06   -0.16026E-06  2880   0.186E-02
DAV:   6    -0.256875395969E+03   -0.10522E-06   -0.10529E-06  2880   0.148E-02
   1 F= -.25687540E+03 E0= -.25687540E+03  d E =-.479409E-14  mag=    28.0001

 total charge
# of ion       s       p       d       f       tot
    1        2.151   6.236   7.728   0.009  16.124
   22        2.154   6.249   7.744   0.010  16.158
   23        2.154   6.249   7.744   0.010  16.157
   24        2.151   6.236   7.741   0.009  16.136

 magnetization (x)
# of ion       s       p       d       f       tot
    1        0.007   0.008   1.699   0.000   1.714
   22        0.006   0.008   1.685   0.000   1.700
   23        0.006   0.009   1.685   0.000   1.700
   24        0.007   0.008   1.690   0.000   1.706
```

Self-consistent, with LDAUU = 0.1 and LDAUJ = 0.1:

```
DAV:   9    -0.258428375508E+03   -0.29686E-06   -0.12444E-07  2880   0.105E-02    0.514E-04
DAV:  10    -0.258428375742E+03   -0.23424E-06   -0.17277E-07  2880   0.707E-03
   1 F= -.25842838E+03 E0= -.25842838E+03  d E =-.585832E-16  mag=    28.0000

spin component  1
  0.9445 -0.0165  0.0000  0.0000  0.0000
 -0.0165  0.9548  0.0000  0.0000  0.0000
  0.0000  0.0000  0.9314  0.0002  0.0001
  0.0000  0.0000  0.0002  0.9549  0.0168
  0.0000  0.0000  0.0001  0.0168  0.9446
spin component  2
  0.6602  0.3675  0.0000  0.0000  0.0000
  0.3675  0.4013  0.0000  0.0000  0.0000
  0.0000  0.0000  0.9190  0.0007 -0.0011
  0.0000  0.0000  0.0007  0.4057 -0.3672
  0.0000  0.0000 -0.0011 -0.3672  0.6557
```

The traces are 4.7302 + 3.0419 = 7.7721.

Self-consistent, with LDAUU = -0.1 and LDAUJ = -0.1:

```
DAV:   9    -0.256875083624E+03    0.29233E-06   -0.13052E-07  2880   0.108E-02    0.543E-04
DAV:  10    -0.256875083394E+03    0.22981E-06   -0.24452E-07  2896   0.647E-03
   1 F= -.25687508E+03 E0= -.25687508E+03  d E =-.115321E-15  mag=    28.0000

spin component  1
  0.9442 -0.0166  0.0000  0.0000  0.0000
 -0.0166  0.9547  0.0000  0.0000  0.0000
  0.0000  0.0000  0.9311  0.0002  0.0001
  0.0000  0.0000  0.0002  0.9547  0.0169
  0.0000  0.0000  0.0001  0.0169  0.9444
spin component  2
  0.6584  0.3690  0.0000  0.0000  0.0000
  0.3690  0.3986  0.0000  0.0000  0.0000
  0.0000  0.0000  0.9183  0.0008 -0.0011
  0.0000  0.0000  0.0008  0.4029 -0.3685
  0.0000  0.0000 -0.0011 -0.3685  0.6541
```

The traces are 4.7291 + 3.0323 = 7.7614.

With the density held, and LDAUU = 0.05 and LDAUJ = 0.05:

```
DAV:   5    -0.258039952453E+03   -0.90855E-07   -0.90270E-07  2880   0.142E-02
DAV:   6    -0.258039952521E+03   -0.67710E-07   -0.67859E-07  2880   0.118E-02
   1 F= -.25803995E+03 E0= -.25803995E+03  d E =-.530758E-14  mag=    28.0001

 total charge
# of ion       s       p       d       f       tot
    1        2.151   6.236   7.746   0.009  16.142
   22        2.154   6.249   7.744   0.010  16.157
   23        2.154   6.249   7.744   0.010  16.157
   24        2.151   6.236   7.740   0.009  16.136

 magnetization (x)
# of ion       s       p       d       f       tot
    1        0.007   0.008   1.687   0.000   1.702
   22        0.006   0.009   1.686   0.000   1.701
   23        0.006   0.009   1.686   0.000   1.701
   24        0.007   0.008   1.691   0.000   1.706
```

With the density held, and LDAUU = -0.05 and LDAUJ = -0.05:

```
DAV:   5    -0.257263273417E+03   -0.96370E-07   -0.96130E-07  2880   0.145E-02
DAV:   6    -0.257263273489E+03   -0.72738E-07   -0.72791E-07  2880   0.121E-02
   1 F= -.25726327E+03 E0= -.25726327E+03  d E =-.497408E-14  mag=    28.0001

 total charge
# of ion       s       p       d       f       tot
    1        2.151   6.236   7.734   0.009  16.130
   22        2.154   6.249   7.744   0.010  16.157
   23        2.154   6.249   7.744   0.010  16.157
   24        2.151   6.236   7.740   0.009  16.136

 magnetization (x)
# of ion       s       p       d       f       tot
    1        0.007   0.008   1.695   0.000   1.710
   22        0.006   0.008   1.685   0.000   1.700
   23        0.006   0.009   1.685   0.000   1.700
   24        0.007   0.008   1.690   0.000   1.706
```

Self-consistent, with LDAUU = 0.05 and LDAUJ = 0.05:

```
DAV:   9    -0.258039849720E+03   -0.22350E-06   -0.92399E-08  2880   0.760E-03    0.336E-04
DAV:  10    -0.258039849882E+03   -0.16135E-06   -0.11766E-07  2880   0.537E-03
   1 F= -.25803985E+03 E0= -.25803985E+03  d E =-.686875E-16  mag=    28.0000

spin component  1
  0.9444 -0.0165  0.0000  0.0000  0.0000
 -0.0165  0.9548  0.0000  0.0000  0.0000
  0.0000  0.0000  0.9314  0.0002  0.0001
  0.0000  0.0000  0.0002  0.9548  0.0168
  0.0000  0.0000  0.0001  0.0168  0.9446
spin component  2
  0.6597  0.3679  0.0000  0.0000  0.0000
  0.3679  0.4006  0.0000  0.0000  0.0000
  0.0000  0.0000  0.9189  0.0007 -0.0011
  0.0000  0.0000  0.0007  0.4050 -0.3675
  0.0000  0.0000 -0.0011 -0.3675  0.6553
```

The traces are 4.7300 + 3.0395 = 7.7695.

Self-consistent, with LDAUU = -0.05 and LDAUJ = -0.05:

```
DAV:   9    -0.257263204236E+03    0.60412E-07   -0.99147E-08  2880   0.790E-03    0.340E-04
DAV:  10    -0.257263204161E+03    0.74717E-07   -0.10511E-07  2880   0.577E-03
   1 F= -.25726320E+03 E0= -.25726320E+03  d E =-.962946E-16  mag=    28.0000

spin component  1
  0.9443 -0.0166  0.0000  0.0000  0.0000
 -0.0166  0.9547  0.0000  0.0000  0.0000
  0.0000  0.0000  0.9312  0.0002  0.0001
  0.0000  0.0000  0.0002  0.9547  0.0169
  0.0000  0.0000  0.0001  0.0169  0.9445
spin component  2
  0.6589  0.3686  0.0000  0.0000  0.0000
  0.3686  0.3993  0.0000  0.0000  0.0000
  0.0000  0.0000  0.9185  0.0008 -0.0011
  0.0000  0.0000  0.0008  0.4036 -0.3682
  0.0000  0.0000 -0.0011 -0.3682  0.6545
```

The traces are 4.7294 + 3.0348 = 7.7642.

With the density held, and LDAUU = 0.1 and LDAUJ = -0.1:

```
DAV:   5    -0.257821335631E+03   -0.16078E-06   -0.16060E-06  2880   0.188E-02
DAV:   6    -0.257821335738E+03   -0.10680E-06   -0.10649E-06  2880   0.146E-02
   1 F= -.25782134E+03 E0= -.25782134E+03  d E =-.479408E-14  mag=    28.0001

 total charge
# of ion       s       p       d       f       tot
    1        2.151   6.236   7.732   0.009  16.128
   22        2.154   6.249   7.744   0.010  16.157
   23        2.154   6.249   7.744   0.010  16.157
   24        2.151   6.236   7.741   0.009  16.136

 magnetization (x)
# of ion       s       p       d       f       tot
    1        0.007   0.008   1.703   0.000   1.718
   22        0.006   0.008   1.685   0.000   1.700
   23        0.006   0.009   1.685   0.000   1.700
   24        0.007   0.008   1.690   0.000   1.706
```

With the density held, and LDAUU = -0.1 and LDAUJ = 0.1:

```
DAV:   5    -0.257482816495E+03   -0.15661E-06   -0.15626E-06  2880   0.185E-02
DAV:   6    -0.257482816598E+03   -0.10297E-06   -0.10306E-06  2880   0.148E-02
   1 F= -.25748282E+03 E0= -.25748282E+03  d E =-.550459E-14  mag=    28.0001

 total charge
# of ion       s       p       d       f       tot
    1        2.151   6.236   7.748   0.009  16.144
   22        2.154   6.249   7.744   0.010  16.157
   23        2.154   6.249   7.744   0.010  16.157
   24        2.151   6.236   7.740   0.009  16.136

 magnetization (x)
# of ion       s       p       d       f       tot
    1        0.007   0.008   1.678   0.000   1.694
   22        0.006   0.009   1.686   0.000   1.701
   23        0.006   0.009   1.686   0.000   1.701
   24        0.007   0.008   1.691   0.000   1.707
```

Self-consistent, with LDAUU = 0.1 and LDAUJ = -0.1:

```
DAV:   9    -0.257821237305E+03    0.38280E-06   -0.20647E-07  2880   0.994E-03    0.666E-04
DAV:  10    -0.257821237106E+03    0.19902E-06   -0.27487E-07  3048   0.634E-03
   1 F= -.25782124E+03 E0= -.25782124E+03  d E =-.763944E-16  mag=    28.0000

spin component  1
  0.9450 -0.0164  0.0000  0.0000  0.0000
 -0.0164  0.9553  0.0000  0.0000  0.0000
  0.0000  0.0000  0.9321  0.0002  0.0001
  0.0000  0.0000  0.0002  0.9553  0.0167
  0.0000  0.0000  0.0001  0.0167  0.9452
spin component  2
  0.6579  0.3692  0.0000  0.0000  0.0000
  0.3692  0.3979  0.0000  0.0000  0.0000
  0.0000  0.0000  0.9180  0.0008 -0.0011
  0.0000  0.0000  0.0008  0.4022 -0.3687
  0.0000  0.0000 -0.0011 -0.3687  0.6536
```

The traces are 4.7329 + 3.0296 = 7.7625.

Self-consistent, with LDAUU = -0.1 and LDAUJ = 0.1:

```
DAV:   9    -0.257482770016E+03   -0.58416E-06   -0.21353E-07  2880   0.990E-03    0.630E-04
DAV:  10    -0.257482770279E+03   -0.26306E-06   -0.23064E-07  2960   0.620E-03
   1 F= -.25748277E+03 E0= -.25748277E+03  d E =-.115924E-15  mag=    28.0000

spin component  1
  0.9437 -0.0167  0.0000  0.0000  0.0000
 -0.0167  0.9542  0.0000  0.0000  0.0000
  0.0000  0.0000  0.9304  0.0002  0.0001
  0.0000  0.0000  0.0002  0.9542  0.0170
  0.0000  0.0000  0.0001  0.0170  0.9438
spin component  2
  0.6607  0.3672  0.0000  0.0000  0.0000
  0.3672  0.4021  0.0000  0.0000  0.0000
  0.0000  0.0000  0.9194  0.0007 -0.0011
  0.0000  0.0000  0.0007  0.4064 -0.3669
  0.0000  0.0000 -0.0011 -0.3669  0.6562
```

The traces are 4.7263 + 3.0448 = 7.7711.

For shifts of ±0.1 eV, χ₀ = (7.752 − 7.728) / 0.2 = 0.12000 and χ = (7.7721 − 7.7614) / 0.2 = 0.05350 electrons per eV. So U = 1/χ − 1/χ₀ = 18.69 − 8.33 = 10.36 eV, which the rounding of the printed numbers leaves uncertain by 0.27.

The energy falls by Nα + χα²/2, so the last cycles' energies give the same quantities by another road: χ₀ = (2 × (-257.6514590) − (-258.4287564) − (-256.8753960)) / 0.1² = 0.12343, and χ = (2 × (-257.6514587) − (-258.4283757) − (-256.8750834)) / 0.1² = 0.05418. From these U = 10.36 eV.

For shifts of ±0.05 eV, χ₀ = (7.746 − 7.734) / 0.1 = 0.12000 and χ = (7.7695 − 7.7642) / 0.1 = 0.05300 electrons per eV. So U = 1/χ − 1/χ₀ = 18.87 − 8.33 = 10.53 eV, which the rounding of the printed numbers leaves uncertain by 0.54.

The energy falls by Nα + χα²/2, so the last cycles' energies give the same quantities by another road: χ₀ = (2 × (-257.6514590) − (-258.0399525) − (-257.2632735)) / 0.05² = 0.12321, and χ = (2 × (-257.6514587) − (-258.0398499) − (-257.2632042)) / 0.05² = 0.05467. From these U = 10.18 eV.

For Hund's J the two spins are counted apart. With the density held they are half the sum and half the difference of the charge and the moment.

| Run | Lowering of ↑ (eV) | Of ↓ (eV) | ↑ electrons | ↓ electrons |
| --- | --- | --- | --- | --- |
| bare | 0.1 | 0.1 | 4.7170 | 3.0350 |
| bare | -0.1 | -0.1 | 4.7135 | 3.0145 |
| bare | 0.1 | -0.1 | 4.7175 | 3.0145 |
| bare | -0.1 | 0.1 | 4.7130 | 3.0350 |
| screened | 0.1 | 0.1 | 4.7302 | 3.0419 |
| screened | -0.1 | -0.1 | 4.7291 | 3.0323 |
| screened | 0.1 | -0.1 | 4.7329 | 3.0296 |
| screened | -0.1 | 0.1 | 4.7263 | 3.0448 |

Half the sum of the two kinds of shift's slopes is the answer to ↑ alone, and half their difference that to ↓ alone. With a row for each spin that answers and a column for each that is shifted, χ₀ = [[0.0200, -0.0025], [0.0000, 0.1025]] and χ = [[0.0192, -0.0137], [-0.0140, 0.0620]]. Moving the printed numbers at random by their rounding moves J by more than 0.3 eV, so these matrices give none.

#### Ni (atom 17), in a cell of 48 atoms

The cell is the primitive one repeated 2×1×1, which puts the shifted atom's nearest image 5.16 Å away, and the k-mesh is 3×3×1. The shifted atom is made a species of its own, so these outputs number the ions anew, with it as ion 1. Of the other Ni, ion 42 lies 2.99 Å from it, ion 43 lies 2.97 Å from it, ion 44 lies 2.97 Å from it, ion 45 lies 3 Å from it, ion 46 lies 4.24 Å from it, ion 47 lies 2.97 Å from it, ion 48 lies 2.97 Å from it.

The main lines of the ground state's input and its cycles, both from its last start if it needed several, the shell's occupation matrix for each spin, and the charges and moments:

```
ENCUT = 500
LASPH = True
LMAXMIX = 6
EDIFF = 9.600000000000001e-07
ISMEAR = 0
SIGMA = 0.03
ISPIN = 2
METAGGA = R2SCAN
LDAU = True
LDAUTYPE = 3
LDAUL = 2 -1 -1 -1 2
LDAUU = 0 0 0 0 0
LDAUJ = 0 0 0 0 0
ISTART = 0
ICHARG = 2
```

```
       N       E                     dE             d eps       ncg     rms          rms(c)
DAV:   1     0.220471922112E+05    0.22047E+05   -0.19148E+05  6992   0.407E+03
DAV:   2     0.727827696942E+04   -0.14769E+05   -0.13644E+05  6888   0.172E+03
DAV:   3     0.134256295743E+04   -0.59357E+04   -0.55727E+04  8728   0.111E+03
DAV:   4    -0.202767785212E+03   -0.15453E+04   -0.13628E+04 11192   0.775E+02
DAV:   5    -0.611567169275E+03   -0.40880E+03   -0.35511E+03 11160   0.512E+02
DAV:   6    -0.738062747367E+03   -0.12650E+03   -0.11685E+03 11520   0.262E+02    0.945E+01
DAV:   7    -0.552050102694E+03    0.18601E+03   -0.63763E+02 10432   0.392E+02    0.978E+01
DAV:   8    -0.512257618767E+03    0.39792E+02   -0.27454E+02 10680   0.255E+02    0.354E+01
DAV:   9    -0.510702146186E+03    0.15555E+01   -0.93945E+01 11240   0.120E+02    0.229E+01
DAV:  10    -0.512942047588E+03   -0.22399E+01   -0.40280E+01 11424   0.512E+01    0.207E+01
DAV:  11    -0.513962260292E+03   -0.10202E+01   -0.95139E+00  9864   0.435E+01    0.168E+01
DAV:  12    -0.515262768791E+03   -0.13005E+01   -0.62906E+00  9960   0.361E+01    0.155E+01
DAV:  13    -0.514994940123E+03    0.26783E+00   -0.35264E+00  9656   0.352E+01    0.593E+00
DAV:  14    -0.515171692144E+03   -0.17675E+00   -0.19501E+00 11104   0.139E+01    0.311E+00
DAV:  15    -0.515249236961E+03   -0.77545E-01   -0.45009E-01 11368   0.674E+00    0.225E+00
DAV:  16    -0.515277161547E+03   -0.27925E-01   -0.14051E-01 11032   0.502E+00    0.118E+00
DAV:  17    -0.515280085061E+03   -0.29235E-02   -0.56515E-02 11472   0.294E+00    0.101E+00
DAV:  18    -0.515275319013E+03    0.47660E-02   -0.25904E-02 11192   0.297E+00    0.665E-01
DAV:  19    -0.515274088654E+03    0.12304E-02   -0.12909E-02 11288   0.172E+00    0.345E-01
DAV:  20    -0.515274125033E+03   -0.36380E-04   -0.67400E-03 10216   0.101E+00    0.210E-01
DAV:  21    -0.515274184957E+03   -0.59923E-04   -0.36119E-03 10856   0.477E-01    0.149E-01
DAV:  22    -0.515274190872E+03   -0.59156E-05   -0.10851E-03 10920   0.372E-01    0.914E-02
DAV:  23    -0.515274152870E+03    0.38002E-04   -0.48778E-04 11216   0.272E-01    0.383E-02
DAV:  24    -0.515274124401E+03    0.28469E-04   -0.30892E-04  8960   0.238E-01    0.250E-02
DAV:  25    -0.515274068069E+03    0.56332E-04   -0.16644E-04 10632   0.163E-01    0.169E-02
DAV:  26    -0.515274042705E+03    0.25364E-04   -0.44051E-05  9904   0.773E-02    0.117E-02
DAV:  27    -0.515274035248E+03    0.74569E-05   -0.60430E-06  6088   0.484E-02    0.117E-02
DAV:  28    -0.515274033749E+03    0.14991E-05   -0.10954E-05  7208   0.483E-02    0.737E-03
DAV:  29    -0.515274034651E+03   -0.90159E-06   -0.53798E-06  6200   0.199E-02
   1 F= -.51527403E+03 E0= -.51527403E+03  d E =-.141375E-11  mag=    56.0001
```

```
spin component  1
  0.9444 -0.0165  0.0000  0.0000  0.0000
 -0.0165  0.9547  0.0000  0.0000  0.0000
  0.0000  0.0000  0.9313  0.0002  0.0001
  0.0000  0.0000  0.0002  0.9548  0.0168
  0.0000  0.0000  0.0001  0.0168  0.9445
spin component  2
  0.6592  0.3683  0.0000  0.0000  0.0000
  0.3683  0.4000  0.0000  0.0000  0.0000
  0.0000  0.0000  0.9187  0.0008 -0.0011
  0.0000  0.0000  0.0008  0.4042 -0.3679
  0.0000  0.0000 -0.0011 -0.3679  0.6550
```

```
 total charge
# of ion       s       p       d       f       tot
    1        2.151   6.236   7.740   0.009  16.136
   42        2.154   6.249   7.744   0.010  16.157
   43        2.154   6.249   7.744   0.010  16.157
   44        2.151   6.236   7.740   0.009  16.136
   45        2.151   6.236   7.740   0.009  16.136
   46        2.154   6.249   7.744   0.010  16.157
   47        2.154   6.249   7.744   0.010  16.157
   48        2.151   6.236   7.740   0.009  16.136

 magnetization (x)
# of ion       s       p       d       f       tot
    1        0.007   0.008   1.691   0.000   1.706
   42        0.006   0.009   1.685   0.000   1.701
   43        0.006   0.009   1.685   0.000   1.700
   44        0.007   0.008   1.691   0.000   1.706
   45        0.007   0.008   1.691   0.000   1.706
   46        0.006   0.009   1.685   0.000   1.701
   47        0.006   0.009   1.685   0.000   1.700
   48        0.007   0.008   1.691   0.000   1.706
```

The two traces add to 4.7297 + 3.0371 = 7.7668 d electrons. The table of charges is a slightly different projection, and has 7.740. A run with the density held has this input, and a self-consistent one ICHARG = 1 in place of 11:

```
ENCUT = 500
LASPH = True
LMAXMIX = 6
EDIFF = 9.600000000000001e-07
ISMEAR = 0
SIGMA = 0.03
ISPIN = 2
METAGGA = R2SCAN
LDAU = True
LDAUTYPE = 3
LDAUL = 2 -1 -1 -1 2
LDAUU = 0.1 0.0 0.0 0.0 0.0
LDAUJ = 0.1 0.0 0.0 0.0 0.0
ISTART = 1
ICHARG = 11
```

With the density held, and LDAUU = 0 and LDAUJ = 0, which should give back the ground state:

```
DAV:   5    -0.515274036562E+03   -0.23312E-07   -0.23584E-07  3864   0.657E-03
DAV:   6    -0.515274036583E+03   -0.20431E-07   -0.20175E-07  3840   0.636E-03
   1 F= -.51527404E+03 E0= -.51527404E+03  d E =-.766920E-11  mag=    56.0001

 total charge
# of ion       s       p       d       f       tot
    1        2.151   6.236   7.740   0.009  16.136
   42        2.154   6.249   7.744   0.010  16.157
   43        2.154   6.249   7.744   0.010  16.157
   44        2.151   6.236   7.740   0.009  16.136
   45        2.151   6.236   7.740   0.009  16.136
   46        2.154   6.249   7.744   0.010  16.157
   47        2.154   6.249   7.744   0.010  16.157
   48        2.151   6.236   7.740   0.009  16.136

 magnetization (x)
# of ion       s       p       d       f       tot
    1        0.007   0.008   1.691   0.000   1.706
   42        0.006   0.009   1.685   0.000   1.700
   43        0.006   0.009   1.685   0.000   1.700
   44        0.007   0.008   1.691   0.000   1.706
   45        0.007   0.008   1.691   0.000   1.706
   46        0.006   0.009   1.685   0.000   1.700
   47        0.006   0.009   1.685   0.000   1.700
   48        0.007   0.008   1.691   0.000   1.706
```

With the density held, and LDAUU = 0.1 and LDAUJ = 0.1:

```
DAV:   5    -0.516051345531E+03   -0.24341E-06   -0.24344E-06  3840   0.167E-02
DAV:   6    -0.516051345715E+03   -0.18386E-06   -0.18384E-06  3840   0.144E-02
   1 F= -.51605135E+03 E0= -.51605135E+03  d E =-.743859E-11  mag=    56.0001

 total charge
# of ion       s       p       d       f       tot
    1        2.151   6.236   7.753   0.009  16.149
   42        2.154   6.249   7.744   0.010  16.157
   43        2.154   6.249   7.744   0.010  16.157
   44        2.151   6.236   7.740   0.009  16.136
   45        2.151   6.236   7.740   0.009  16.136
   46        2.154   6.249   7.744   0.010  16.157
   47        2.154   6.249   7.744   0.010  16.157
   48        2.151   6.236   7.740   0.009  16.136

 magnetization (x)
# of ion       s       p       d       f       tot
    1        0.007   0.008   1.682   0.000   1.698
   42        0.006   0.009   1.686   0.000   1.701
   43        0.006   0.009   1.686   0.000   1.701
   44        0.007   0.008   1.691   0.000   1.707
   45        0.007   0.008   1.691   0.000   1.707
   46        0.006   0.009   1.686   0.000   1.701
   47        0.006   0.009   1.686   0.000   1.701
   48        0.007   0.008   1.691   0.000   1.707
```

With the density held, and LDAUU = -0.1 and LDAUJ = -0.1:

```
DAV:   5    -0.514497987622E+03   -0.24401E-06   -0.24399E-06  3848   0.166E-02
DAV:   6    -0.514497987804E+03   -0.18203E-06   -0.18223E-06  3840   0.145E-02
   1 F= -.51449799E+03 E0= -.51449799E+03  d E =-.802028E-11  mag=    56.0001

 total charge
# of ion       s       p       d       f       tot
    1        2.151   6.236   7.728   0.009  16.124
   42        2.154   6.249   7.744   0.010  16.157
   43        2.154   6.249   7.744   0.010  16.157
   44        2.151   6.236   7.740   0.009  16.136
   45        2.151   6.236   7.740   0.009  16.136
   46        2.154   6.249   7.744   0.010  16.157
   47        2.154   6.249   7.744   0.010  16.157
   48        2.151   6.236   7.740   0.009  16.136

 magnetization (x)
# of ion       s       p       d       f       tot
    1        0.007   0.008   1.699   0.000   1.715
   42        0.006   0.008   1.685   0.000   1.700
   43        0.006   0.009   1.685   0.000   1.700
   44        0.007   0.008   1.690   0.000   1.706
   45        0.007   0.008   1.690   0.000   1.706
   46        0.006   0.008   1.685   0.000   1.700
   47        0.006   0.009   1.685   0.000   1.700
   48        0.007   0.008   1.690   0.000   1.706
```

Self-consistent, with LDAUU = 0.1 and LDAUJ = 0.1:

```
DAV:   9    -0.516050958666E+03   -0.37985E-06   -0.23583E-07  3864   0.836E-03    0.641E-04
DAV:  10    -0.516050959017E+03   -0.35053E-06   -0.29022E-07  3856   0.753E-03
   1 F= -.51605096E+03 E0= -.51605096E+03  d E =-.737498E-17  mag=    56.0000

spin component  1
  0.9445 -0.0165  0.0000  0.0000  0.0000
 -0.0165  0.9548  0.0000  0.0000  0.0000
  0.0000  0.0000  0.9315  0.0002  0.0001
  0.0000  0.0000  0.0002  0.9549  0.0168
  0.0000  0.0000  0.0001  0.0168  0.9446
spin component  2
  0.6600  0.3676  0.0000  0.0000  0.0000
  0.3676  0.4014  0.0000  0.0000  0.0000
  0.0000  0.0000  0.9191  0.0007 -0.0011
  0.0000  0.0000  0.0007  0.4055 -0.3672
  0.0000  0.0000 -0.0011 -0.3672  0.6559
```

The traces are 4.7303 + 3.0419 = 7.7722.

Self-consistent, with LDAUU = -0.1 and LDAUJ = -0.1:

```
DAV:   9    -0.514497666748E+03    0.18105E-06   -0.20370E-07  3864   0.839E-03    0.548E-04
DAV:  10    -0.514497666600E+03    0.14796E-06   -0.27258E-07  3856   0.727E-03
   1 F= -.51449767E+03 E0= -.51449767E+03  d E =-.962312E-17  mag=    56.0000

spin component  1
  0.9442 -0.0166  0.0000  0.0000  0.0000
 -0.0166  0.9547  0.0000  0.0000  0.0000
  0.0000  0.0000  0.9311  0.0002  0.0001
  0.0000  0.0000  0.0002  0.9547  0.0169
  0.0000  0.0000  0.0001  0.0169  0.9444
spin component  2
  0.6583  0.3690  0.0000  0.0000  0.0000
  0.3690  0.3987  0.0000  0.0000  0.0000
  0.0000  0.0000  0.9183  0.0008 -0.0012
  0.0000  0.0000  0.0008  0.4027 -0.3685
  0.0000  0.0000 -0.0012 -0.3685  0.6541
```

The traces are 4.7291 + 3.0321 = 7.7612.

With the density held, and LDAUU = 0.1 and LDAUJ = -0.1:

```
DAV:   5    -0.515443927117E+03   -0.23920E-06   -0.23899E-06  3848   0.166E-02
DAV:   6    -0.515443927298E+03   -0.18104E-06   -0.18086E-06  3840   0.144E-02
   1 F= -.51544393E+03 E0= -.51544393E+03  d E =-.112493E-10  mag=    56.0001

 total charge
# of ion       s       p       d       f       tot
    1        2.151   6.236   7.732   0.009  16.128
   42        2.154   6.249   7.744   0.010  16.157
   43        2.154   6.249   7.744   0.010  16.157
   44        2.151   6.236   7.740   0.009  16.136
   45        2.151   6.236   7.740   0.009  16.136
   46        2.154   6.249   7.744   0.010  16.157
   47        2.154   6.249   7.744   0.010  16.157
   48        2.151   6.236   7.740   0.009  16.136

 magnetization (x)
# of ion       s       p       d       f       tot
    1        0.007   0.008   1.703   0.000   1.719
   42        0.006   0.008   1.685   0.000   1.700
   43        0.006   0.009   1.685   0.000   1.700
   44        0.007   0.008   1.690   0.000   1.706
   45        0.007   0.008   1.690   0.000   1.706
   46        0.006   0.008   1.685   0.000   1.700
   47        0.006   0.009   1.685   0.000   1.700
   48        0.007   0.008   1.690   0.000   1.706
```

With the density held, and LDAUU = -0.1 and LDAUJ = 0.1:

```
DAV:   5    -0.515105406037E+03   -0.24782E-06   -0.24845E-06  3840   0.167E-02
DAV:   6    -0.515105406222E+03   -0.18546E-06   -0.18520E-06  3840   0.146E-02
   1 F= -.51510541E+03 E0= -.51510541E+03  d E =-.743859E-11  mag=    56.0001

 total charge
# of ion       s       p       d       f       tot
    1        2.151   6.236   7.749   0.009  16.144
   42        2.154   6.249   7.744   0.010  16.157
   43        2.154   6.249   7.744   0.010  16.157
   44        2.151   6.236   7.740   0.009  16.136
   45        2.151   6.236   7.740   0.009  16.136
   46        2.154   6.249   7.744   0.010  16.157
   47        2.154   6.249   7.744   0.010  16.157
   48        2.151   6.236   7.740   0.009  16.136

 magnetization (x)
# of ion       s       p       d       f       tot
    1        0.007   0.008   1.678   0.000   1.694
   42        0.006   0.009   1.686   0.000   1.701
   43        0.006   0.009   1.686   0.000   1.701
   44        0.007   0.008   1.691   0.000   1.707
   45        0.007   0.008   1.691   0.000   1.707
   46        0.006   0.009   1.686   0.000   1.701
   47        0.006   0.009   1.686   0.000   1.701
   48        0.007   0.008   1.691   0.000   1.707
```

Self-consistent, with LDAUU = 0.1 and LDAUJ = -0.1:

```
DAV:   9    -0.515443826604E+03    0.23592E-06   -0.34286E-07  3864   0.108E-02    0.732E-04
DAV:  10    -0.515443826336E+03    0.26749E-06   -0.43732E-07  3896   0.709E-03
   1 F= -.51544383E+03 E0= -.51544383E+03  d E =-.799144E-17  mag=    56.0000

spin component  1
  0.9450 -0.0163  0.0000  0.0000  0.0000
 -0.0163  0.9553  0.0000  0.0000  0.0000
  0.0000  0.0000  0.9321  0.0002  0.0001
  0.0000  0.0000  0.0002  0.9554  0.0167
  0.0000  0.0000  0.0001  0.0167  0.9452
spin component  2
  0.6579  0.3692  0.0000  0.0000  0.0000
  0.3692  0.3980  0.0000  0.0000  0.0000
  0.0000  0.0000  0.9180  0.0008 -0.0012
  0.0000  0.0000  0.0008  0.4020 -0.3688
  0.0000  0.0000 -0.0012 -0.3688  0.6536
```

The traces are 4.7330 + 3.0295 = 7.7625.

Self-consistent, with LDAUU = -0.1 and LDAUJ = 0.1:

```
DAV:   9    -0.515105358765E+03   -0.40168E-06   -0.31724E-07  3864   0.108E-02    0.731E-04
DAV:  10    -0.515105359129E+03   -0.36317E-06   -0.37169E-07  3912   0.701E-03
   1 F= -.51510536E+03 E0= -.51510536E+03  d E =-.891165E-17  mag=    56.0000

spin component  1
  0.9437 -0.0167  0.0000  0.0000  0.0000
 -0.0167  0.9542  0.0000  0.0000  0.0000
  0.0000  0.0000  0.9304  0.0002  0.0001
  0.0000  0.0000  0.0002  0.9542  0.0170
  0.0000  0.0000  0.0001  0.0170  0.9438
spin component  2
  0.6605  0.3673  0.0000  0.0000  0.0000
  0.3673  0.4021  0.0000  0.0000  0.0000
  0.0000  0.0000  0.9194  0.0007 -0.0011
  0.0000  0.0000  0.0007  0.4063 -0.3669
  0.0000  0.0000 -0.0011 -0.3669  0.6565
```

The traces are 4.7263 + 3.0448 = 7.7711.

For shifts of ±0.1 eV, χ₀ = (7.753 − 7.728) / 0.2 = 0.12500 and χ = (7.7722 − 7.7612) / 0.2 = 0.05500 electrons per eV. So U = 1/χ − 1/χ₀ = 18.18 − 8.00 = 10.18 eV, which the rounding of the printed numbers leaves uncertain by 0.25.

The energy falls by Nα + χα²/2, so the last cycles' energies give the same quantities by another road: χ₀ = (2 × (-515.2740366) − (-516.0513457) − (-514.4979878)) / 0.1² = 0.12604, and χ = (2 × (-515.2740347) − (-516.0509590) − (-514.4976666)) / 0.1² = 0.05563. From these U = 10.04 eV.

For Hund's J the two spins are counted apart. With the density held they are half the sum and half the difference of the charge and the moment.

| Run | Lowering of ↑ (eV) | Of ↓ (eV) | ↑ electrons | ↓ electrons |
| --- | --- | --- | --- | --- |
| bare | 0.1 | 0.1 | 4.7175 | 3.0355 |
| bare | -0.1 | -0.1 | 4.7135 | 3.0145 |
| bare | 0.1 | -0.1 | 4.7175 | 3.0145 |
| bare | -0.1 | 0.1 | 4.7135 | 3.0355 |
| screened | 0.1 | 0.1 | 4.7303 | 3.0419 |
| screened | -0.1 | -0.1 | 4.7291 | 3.0321 |
| screened | 0.1 | -0.1 | 4.7330 | 3.0295 |
| screened | -0.1 | 0.1 | 4.7263 | 3.0448 |

Half the sum of the two kinds of shift's slopes is the answer to ↑ alone, and half their difference that to ↓ alone. With a row for each spin that answers and a column for each that is shifted, χ₀ = [[0.0200, 0.0000], [0.0000, 0.1050]] and χ = [[0.0197, -0.0137], [-0.0137, 0.0628]]. Moving the printed numbers at random by their rounding moves J by more than 0.3 eV, so these matrices give none.

#### Cu (atom 22), in a cell of 24 atoms

The cell is the primitive one, which puts the shifted atom's nearest image 3 Å away, and the k-mesh is 5×3×1. The shifted atom is made a species of its own, so these outputs number the ions anew, with it as ion 1. Of the other Cu, ion 22 lies 5.99 Å from it, ion 23 lies 6.01 Å from it, ion 24 lies 2.96 Å from it.

The main lines of the ground state's input and its cycles, both from its last start if it needed several, the shell's occupation matrix for each spin, and the charges and moments:

```
ENCUT = 500
LASPH = True
LMAXMIX = 6
EDIFF = 4.800000000000001e-07
ISMEAR = 0
SIGMA = 0.03
ISPIN = 2
METAGGA = R2SCAN
LDAU = True
LDAUTYPE = 3
LDAUL = 2 -1 -1 -1 2
LDAUU = 0 0 0 0 0
LDAUJ = 0 0 0 0 0
ISTART = 0
ICHARG = 2
```

```
       N       E                     dE             d eps       ncg     rms          rms(c)
DAV:   1     0.102905315290E+05    0.10291E+05   -0.10547E+05  5776   0.408E+03
DAV:   2     0.325851378914E+04   -0.70320E+04   -0.65375E+04  5240   0.170E+03
DAV:   3     0.516992755510E+03   -0.27415E+04   -0.25807E+04  6844   0.109E+03
DAV:   4    -0.163330965226E+03   -0.68032E+03   -0.59972E+03  8424   0.727E+02
DAV:   5    -0.330075924729E+03   -0.16674E+03   -0.14602E+03  8336   0.455E+02
DAV:   6    -0.378123068755E+03   -0.48047E+02   -0.44597E+02  8640   0.223E+02    0.688E+01
DAV:   7    -0.281412359421E+03    0.96711E+02   -0.34957E+02  7808   0.384E+02    0.709E+01
DAV:   8    -0.256520529208E+03    0.24892E+02   -0.11969E+02  7944   0.247E+02    0.246E+01
DAV:   9    -0.255518044505E+03    0.10025E+01   -0.37820E+01  8480   0.113E+02    0.161E+01
DAV:  10    -0.256677540192E+03   -0.11595E+01   -0.16119E+01  8584   0.464E+01    0.149E+01
DAV:  11    -0.257077978685E+03   -0.40044E+00   -0.37471E+00  7608   0.394E+01    0.123E+01
DAV:  12    -0.257524172424E+03   -0.44619E+00   -0.21396E+00  7448   0.286E+01    0.995E+00
DAV:  13    -0.257586833648E+03   -0.62661E-01   -0.11820E+00  7640   0.218E+01    0.377E+00
DAV:  14    -0.257627596400E+03   -0.40763E-01   -0.53059E-01  8496   0.104E+01    0.177E+00
DAV:  15    -0.257649607840E+03   -0.22011E-01   -0.99336E-02  8512   0.479E+00    0.146E+00
DAV:  16    -0.257652511536E+03   -0.29037E-02   -0.30649E-02  8248   0.457E+00    0.823E-01
DAV:  17    -0.257654081305E+03   -0.15698E-02   -0.13160E-02  8600   0.218E+00    0.685E-01
DAV:  18    -0.257651732122E+03    0.23492E-02   -0.68350E-03  8336   0.224E+00    0.398E-01
DAV:  19    -0.257651544120E+03    0.18800E-03   -0.31712E-03  8584   0.110E+00    0.192E-01
DAV:  20    -0.257651453815E+03    0.90305E-04   -0.86253E-04  7696   0.698E-01    0.111E-01
DAV:  21    -0.257651482446E+03   -0.28631E-04   -0.68663E-04  8616   0.292E-01    0.700E-02
DAV:  22    -0.257651479954E+03    0.24919E-05   -0.16443E-04  8624   0.246E-01    0.321E-02
DAV:  23    -0.257651482338E+03   -0.23845E-05   -0.94460E-05  8144   0.138E-01    0.138E-02
DAV:  24    -0.257651478784E+03    0.35545E-05   -0.29161E-05  7552   0.927E-02    0.103E-02
DAV:  25    -0.257651462129E+03    0.16655E-04   -0.90238E-06  6976   0.662E-02    0.566E-03
DAV:  26    -0.257651460379E+03    0.17501E-05   -0.34961E-06  5760   0.323E-02    0.369E-03
DAV:  27    -0.257651458636E+03    0.17427E-05   -0.37884E-07  3512   0.191E-02    0.171E-03
DAV:  28    -0.257651458686E+03   -0.50219E-07   -0.46172E-07  3312   0.150E-02
   1 F= -.25765146E+03 E0= -.25765146E+03  d E =-.231663E-13  mag=    28.0001
```

```
spin component  1
  0.9237  0.0003  0.0000  0.0000  0.0000
  0.0003  0.9498  0.0000  0.0000  0.0000
  0.0000  0.0000  0.8104 -0.0006  0.0003
  0.0000  0.0000 -0.0006  0.9497 -0.0004
  0.0000  0.0000  0.0003 -0.0004  0.9235
spin component  2
  0.9192 -0.0023  0.0000  0.0000  0.0000
 -0.0023  0.9245  0.0000  0.0000  0.0000
  0.0000  0.0000  0.7547 -0.0017  0.0023
  0.0000  0.0000 -0.0017  0.9242  0.0025
  0.0000  0.0000  0.0023  0.0025  0.9190
```

```
 total charge
# of ion       s       p       d       f       tot
    1        2.280   6.346   8.971   0.011  17.608
   22        2.276   6.344   8.979   0.011  17.610
   23        2.280   6.346   8.971   0.011  17.608
   24        2.276   6.344   8.979   0.011  17.610

 magnetization (x)
# of ion       s       p       d       f       tot
    1        0.012   0.010   0.116   0.000   0.137
   22        0.014   0.010   0.101   0.001   0.126
   23        0.012   0.010   0.116   0.000   0.137
   24        0.014   0.010   0.101   0.001   0.126
```

The two traces add to 4.5571 + 4.4416 = 8.9987 d electrons. The table of charges is a slightly different projection, and has 8.971. A run with the density held has this input, and a self-consistent one ICHARG = 1 in place of 11:

```
ENCUT = 500
LASPH = True
LMAXMIX = 6
EDIFF = 4.800000000000001e-07
ISMEAR = 0
SIGMA = 0.03
ISPIN = 2
METAGGA = R2SCAN
LDAU = True
LDAUTYPE = 3
LDAUL = 2 -1 -1 -1 2
LDAUU = 0.1 0.0 0.0 0.0 0.0
LDAUJ = 0.1 0.0 0.0 0.0 0.0
ISTART = 1
ICHARG = 11
```

With the density held, and LDAUU = 0 and LDAUJ = 0, which should give back the ground state:

```
DAV:   5    -0.257651458983E+03   -0.11481E-07   -0.11751E-07  2880   0.662E-03
DAV:   6    -0.257651458994E+03   -0.10419E-07   -0.10309E-07  2880   0.572E-03
   1 F= -.25765146E+03 E0= -.25765146E+03  d E =-.514859E-14  mag=    28.0001

 total charge
# of ion       s       p       d       f       tot
    1        2.280   6.346   8.971   0.011  17.608
   22        2.276   6.344   8.979   0.011  17.610
   23        2.280   6.346   8.971   0.011  17.608
   24        2.276   6.344   8.979   0.011  17.610

 magnetization (x)
# of ion       s       p       d       f       tot
    1        0.012   0.010   0.116   0.000   0.137
   22        0.014   0.010   0.101   0.001   0.126
   23        0.012   0.010   0.116   0.000   0.137
   24        0.014   0.010   0.101   0.001   0.126
```

With the density held, and LDAUU = 0.1 and LDAUJ = 0.1:

```
DAV:   5    -0.258552434511E+03   -0.20167E-06   -0.20167E-06  2880   0.201E-02
DAV:   6    -0.258552434650E+03   -0.13881E-06   -0.13847E-06  2880   0.177E-02
   1 F= -.25855243E+03 E0= -.25855243E+03  d E =-.458328E-14  mag=    28.0001

 total charge
# of ion       s       p       d       f       tot
    1        2.279   6.346   8.993   0.011  17.629
   22        2.276   6.344   8.979   0.011  17.610
   23        2.280   6.346   8.971   0.011  17.608
   24        2.276   6.343   8.978   0.011  17.608

 magnetization (x)
# of ion       s       p       d       f       tot
    1        0.011   0.010   0.109   0.000   0.130
   22        0.014   0.010   0.101   0.001   0.126
   23        0.012   0.010   0.116   0.000   0.138
   24        0.014   0.010   0.100   0.001   0.125
```

With the density held, and LDAUU = -0.1 and LDAUJ = -0.1:

```
DAV:   5    -0.256752735577E+03   -0.18965E-06   -0.18918E-06  2880   0.195E-02
DAV:   6    -0.256752735707E+03   -0.12937E-06   -0.12913E-06  2880   0.169E-02
   1 F= -.25675274E+03 E0= -.25675274E+03  d E =-.587478E-14  mag=    28.0001

 total charge
# of ion       s       p       d       f       tot
    1        2.281   6.346   8.948   0.011  17.586
   22        2.276   6.344   8.980   0.011  17.610
   23        2.280   6.346   8.971   0.011  17.608
   24        2.276   6.344   8.980   0.011  17.611

 magnetization (x)
# of ion       s       p       d       f       tot
    1        0.012   0.010   0.123   0.000   0.145
   22        0.014   0.010   0.101   0.001   0.126
   23        0.012   0.010   0.115   0.000   0.137
   24        0.014   0.010   0.102   0.001   0.127
```

Self-consistent, with LDAUU = 0.1 and LDAUJ = 0.1:

```
DAV:  11    -0.258551731104E+03   -0.68066E-06   -0.16092E-07  2880   0.784E-03    0.273E-04
DAV:  12    -0.258551731332E+03   -0.22745E-06   -0.11916E-07  2856   0.477E-03
   1 F= -.25855173E+03 E0= -.25855173E+03  d E =-.103897E-14  mag=    28.0000

spin component  1
  0.9240  0.0003  0.0000  0.0000  0.0000
  0.0003  0.9499  0.0000  0.0000  0.0000
  0.0000  0.0000  0.8119 -0.0006  0.0003
  0.0000  0.0000 -0.0006  0.9498 -0.0004
  0.0000  0.0000  0.0003 -0.0004  0.9238
spin component  2
  0.9196 -0.0023  0.0000  0.0000  0.0000
 -0.0023  0.9250  0.0000  0.0000  0.0000
  0.0000  0.0000  0.7574 -0.0017  0.0023
  0.0000  0.0000 -0.0017  0.9247  0.0025
  0.0000  0.0000  0.0023  0.0025  0.9195
```

The traces are 4.5594 + 4.4462 = 9.0056.

Self-consistent, with LDAUU = -0.1 and LDAUJ = -0.1:

```
DAV:  10    -0.256751887375E+03    0.12154E-05   -0.22977E-07  2880   0.625E-03    0.380E-04
DAV:  11    -0.256751887031E+03    0.34359E-06   -0.14868E-07  2880   0.772E-03
   1 F= -.25675189E+03 E0= -.25675189E+03  d E =-.419262E-13  mag=    28.0000

spin component  1
  0.9234  0.0003  0.0000  0.0000  0.0000
  0.0003  0.9497  0.0000  0.0000  0.0000
  0.0000  0.0000  0.8088 -0.0006  0.0003
  0.0000  0.0000 -0.0006  0.9496 -0.0004
  0.0000  0.0000  0.0003 -0.0004  0.9232
spin component  2
  0.9188 -0.0024  0.0000  0.0000  0.0000
 -0.0024  0.9240  0.0000  0.0000  0.0000
  0.0000  0.0000  0.7518 -0.0018  0.0023
  0.0000  0.0000 -0.0018  0.9238  0.0026
  0.0000  0.0000  0.0023  0.0026  0.9186
```

The traces are 4.5547 + 4.4370 = 8.9917.

With the density held, and LDAUU = 0.05 and LDAUJ = 0.05:

```
DAV:   5    -0.258101671539E+03   -0.11311E-06   -0.11329E-06  2880   0.144E-02
DAV:   6    -0.258101671627E+03   -0.87930E-07   -0.87628E-07  2880   0.128E-02
   1 F= -.25810167E+03 E0= -.25810167E+03  d E =-.489633E-14  mag=    28.0001

 total charge
# of ion       s       p       d       f       tot
    1        2.280   6.346   8.982   0.011  17.619
   22        2.276   6.344   8.979   0.011  17.610
   23        2.280   6.346   8.971   0.011  17.608
   24        2.276   6.343   8.979   0.011  17.609

 magnetization (x)
# of ion       s       p       d       f       tot
    1        0.012   0.010   0.112   0.000   0.134
   22        0.014   0.010   0.101   0.001   0.126
   23        0.012   0.010   0.116   0.000   0.138
   24        0.014   0.010   0.100   0.001   0.126
```

With the density held, and LDAUU = -0.05 and LDAUJ = -0.05:

```
DAV:   5    -0.257201808486E+03   -0.11123E-06   -0.11112E-06  2880   0.142E-02
DAV:   6    -0.257201808572E+03   -0.85667E-07   -0.85339E-07  2880   0.126E-02
   1 F= -.25720181E+03 E0= -.25720181E+03  d E =-.546378E-14  mag=    28.0001

 total charge
# of ion       s       p       d       f       tot
    1        2.280   6.346   8.960   0.011  17.597
   22        2.276   6.344   8.979   0.011  17.610
   23        2.280   6.346   8.971   0.011  17.608
   24        2.276   6.344   8.980   0.011  17.611

 magnetization (x)
# of ion       s       p       d       f       tot
    1        0.012   0.010   0.119   0.000   0.141
   22        0.014   0.010   0.101   0.001   0.126
   23        0.012   0.010   0.115   0.000   0.137
   24        0.014   0.010   0.101   0.001   0.126
```

Self-consistent, with LDAUU = 0.05 and LDAUJ = 0.05:

```
DAV:  10    -0.258101507470E+03   -0.89463E-06   -0.13305E-07  2880   0.558E-03    0.322E-04
DAV:  11    -0.258101507872E+03   -0.40220E-06   -0.10786E-07  2880   0.626E-03
   1 F= -.25810151E+03 E0= -.25810151E+03  d E =-.289103E-15  mag=    28.0000

spin component  1
  0.9239  0.0003  0.0000  0.0000  0.0000
  0.0003  0.9498  0.0000  0.0000  0.0000
  0.0000  0.0000  0.8112 -0.0006  0.0003
  0.0000  0.0000 -0.0006  0.9497 -0.0004
  0.0000  0.0000  0.0003 -0.0004  0.9236
spin component  2
  0.9194 -0.0023  0.0000  0.0000  0.0000
 -0.0023  0.9247  0.0000  0.0000  0.0000
  0.0000  0.0000  0.7560 -0.0017  0.0023
  0.0000  0.0000 -0.0017  0.9245  0.0025
  0.0000  0.0000  0.0023  0.0025  0.9192
```

The traces are 4.5582 + 4.4438 = 9.0020.

Self-consistent, with LDAUU = -0.05 and LDAUJ = -0.05:

```
DAV:  10    -0.257201587071E+03    0.80110E-06   -0.13124E-07  2880   0.574E-03    0.321E-04
DAV:  11    -0.257201586703E+03    0.36773E-06   -0.10743E-07  2872   0.631E-03
   1 F= -.25720159E+03 E0= -.25720159E+03  d E =-.482350E-14  mag=    28.0000

spin component  1
  0.9236  0.0003  0.0000  0.0000  0.0000
  0.0003  0.9498  0.0000  0.0000  0.0000
  0.0000  0.0000  0.8096 -0.0006  0.0003
  0.0000  0.0000 -0.0006  0.9496 -0.0004
  0.0000  0.0000  0.0003 -0.0004  0.9233
spin component  2
  0.9190 -0.0023  0.0000  0.0000  0.0000
 -0.0023  0.9243  0.0000  0.0000  0.0000
  0.0000  0.0000  0.7532 -0.0017  0.0023
  0.0000  0.0000 -0.0017  0.9240  0.0026
  0.0000  0.0000  0.0023  0.0026  0.9188
```

The traces are 4.5559 + 4.4393 = 8.9952.

With the density held, and LDAUU = 0.1 and LDAUJ = -0.1:

```
DAV:   5    -0.257664142911E+03   -0.19636E-06   -0.19620E-06  2880   0.199E-02
DAV:   6    -0.257664143045E+03   -0.13402E-06   -0.13392E-06  2880   0.173E-02
   1 F= -.25766414E+03 E0= -.25766414E+03  d E =-.587285E-14  mag=    28.0001

 total charge
# of ion       s       p       d       f       tot
    1        2.280   6.346   8.963   0.011  17.600
   22        2.276   6.344   8.980   0.011  17.610
   23        2.280   6.346   8.971   0.011  17.608
   24        2.276   6.344   8.979   0.011  17.609

 magnetization (x)
# of ion       s       p       d       f       tot
    1        0.011   0.009   0.138   0.000   0.159
   22        0.014   0.010   0.101   0.001   0.126
   23        0.012   0.010   0.115   0.000   0.137
   24        0.014   0.010   0.100   0.001   0.124
```

With the density held, and LDAUU = -0.1 and LDAUJ = 0.1:

```
DAV:   5    -0.257641027178E+03   -0.19496E-06   -0.19465E-06  2880   0.198E-02
DAV:   6    -0.257641027312E+03   -0.13415E-06   -0.13367E-06  2880   0.173E-02
   1 F= -.25764103E+03 E0= -.25764103E+03  d E =-.458593E-14  mag=    28.0001

 total charge
# of ion       s       p       d       f       tot
    1        2.280   6.346   8.977   0.011  17.615
   22        2.276   6.344   8.979   0.011  17.610
   23        2.280   6.346   8.971   0.011  17.608
   24        2.276   6.343   8.980   0.011  17.611

 magnetization (x)
# of ion       s       p       d       f       tot
    1        0.013   0.010   0.093   0.000   0.117
   22        0.014   0.010   0.101   0.001   0.126
   23        0.012   0.010   0.116   0.000   0.138
   24        0.014   0.011   0.102   0.001   0.128
```

Self-consistent, with LDAUU = 0.1 and LDAUJ = -0.1:

```
DAV:   9    -0.257664593158E+03    0.86964E-06   -0.28544E-07  3008   0.125E-02    0.130E-03
DAV:  10    -0.257664593282E+03   -0.12440E-06   -0.27126E-07  2888   0.100E-02
   1 F= -.25766459E+03 E0= -.25766459E+03  d E =-.101219E-16  mag=    28.0000

spin component  1
  0.9254  0.0003  0.0000  0.0000  0.0000
  0.0003  0.9505  0.0000  0.0000  0.0000
  0.0000  0.0000  0.8201 -0.0006  0.0001
  0.0000  0.0000 -0.0006  0.9504 -0.0004
  0.0000  0.0000  0.0001 -0.0004  0.9251
spin component  2
  0.9177 -0.0024  0.0000  0.0000  0.0000
 -0.0024  0.9230  0.0000  0.0000  0.0000
  0.0000  0.0000  0.7434 -0.0018  0.0024
  0.0000  0.0000 -0.0018  0.9228  0.0027
  0.0000  0.0000  0.0024  0.0027  0.9175
```

The traces are 4.5715 + 4.4244 = 8.9959.

Self-consistent, with LDAUU = -0.1 and LDAUJ = 0.1:

```
DAV:   9    -0.257641537676E+03   -0.24709E-07   -0.36178E-07  3024   0.119E-02    0.100E-03
DAV:  10    -0.257641537495E+03    0.18015E-06   -0.24568E-07  2880   0.926E-03
   1 F= -.25764154E+03 E0= -.25764154E+03  d E =-.139150E-11  mag=    28.0000

spin component  1
  0.9220  0.0003  0.0000  0.0000  0.0000
  0.0003  0.9491  0.0000  0.0000  0.0000
  0.0000  0.0000  0.8002 -0.0007  0.0006
  0.0000  0.0000 -0.0007  0.9489 -0.0004
  0.0000  0.0000  0.0006 -0.0004  0.9218
spin component  2
  0.9207 -0.0022  0.0000  0.0000  0.0000
 -0.0022  0.9260  0.0000  0.0000  0.0000
  0.0000  0.0000  0.7658 -0.0016  0.0022
  0.0000  0.0000 -0.0016  0.9257  0.0024
  0.0000  0.0000  0.0022  0.0024  0.9206
```

The traces are 4.5420 + 4.4588 = 9.0008.

For shifts of ±0.1 eV, χ₀ = (8.993 − 8.948) / 0.2 = 0.22500 and χ = (9.0056 − 8.9917) / 0.2 = 0.06950 electrons per eV. So U = 1/χ − 1/χ₀ = 14.39 − 4.44 = 9.94 eV, which the rounding of the printed numbers leaves uncertain by 0.14.

The energy falls by Nα + χα²/2, so the last cycles' energies give the same quantities by another road: χ₀ = (2 × (-257.6514590) − (-258.5524347) − (-256.7527357)) / 0.1² = 0.22524, and χ = (2 × (-257.6514587) − (-258.5517313) − (-256.7518870)) / 0.1² = 0.07010. From these U = 9.83 eV.

For shifts of ±0.05 eV, χ₀ = (8.982 − 8.960) / 0.1 = 0.22000 and χ = (9.0020 − 8.9952) / 0.1 = 0.06800 electrons per eV. So U = 1/χ − 1/χ₀ = 14.71 − 4.55 = 10.16 eV, which the rounding of the printed numbers leaves uncertain by 0.29.

The energy falls by Nα + χα²/2, so the last cycles' energies give the same quantities by another road: χ₀ = (2 × (-257.6514590) − (-258.1016716) − (-257.2018086)) / 0.05² = 0.22488, and χ = (2 × (-257.6514587) − (-258.1015079) − (-257.2015867)) / 0.05² = 0.07088. From these U = 9.66 eV.

For Hund's J the two spins are counted apart. With the density held they are half the sum and half the difference of the charge and the moment.

| Run | Lowering of ↑ (eV) | Of ↓ (eV) | ↑ electrons | ↓ electrons |
| --- | --- | --- | --- | --- |
| bare | 0.1 | 0.1 | 4.5510 | 4.4420 |
| bare | -0.1 | -0.1 | 4.5355 | 4.4125 |
| bare | 0.1 | -0.1 | 4.5505 | 4.4125 |
| bare | -0.1 | 0.1 | 4.5350 | 4.4420 |
| screened | 0.1 | 0.1 | 4.5594 | 4.4462 |
| screened | -0.1 | -0.1 | 4.5547 | 4.4370 |
| screened | 0.1 | -0.1 | 4.5715 | 4.4244 |
| screened | -0.1 | 0.1 | 4.5420 | 4.4588 |

Half the sum of the two kinds of shift's slopes is the answer to ↑ alone, and half their difference that to ↓ alone. With a row for each spin that answers and a column for each that is shifted, χ₀ = [[0.0775, 0.0000], [0.0000, 0.1475]] and χ = [[0.0855, -0.0620], [-0.0630, 0.1090]]. Then f = χ⁻¹ − χ₀⁻¹ = [[7.23, 11.45], [11.64, 9.01]] eV, and J = (f↑↓ + f↓↑ − f↑↑ − f↓↓) / 4 = 1.71 eV. With no numerical error f↑↓ and f↓↑ would be equal. That formula weighs the two spins equally. Under opposite shifts they really change by a = 0.1475 and b = -0.1720 per eV, and with those weights J = −((f↑↑ − f↓↑)a + (f↑↓ − f↓↓)b) / (2(a − b)) = 1.67 eV. The latter is the one quoted, and moving the printed numbers at random by their rounding moves it by 0.052 eV.

#### Cu (atom 22), in a cell of 48 atoms

The cell is the primitive one repeated 2×1×1, which puts the shifted atom's nearest image 5.16 Å away, and the k-mesh is 3×3×1. The shifted atom is made a species of its own, so these outputs number the ions anew, with it as ion 1. Of the other Cu, ion 42 lies 5.99 Å from it, ion 43 lies 6.01 Å from it, ion 44 lies 2.96 Å from it, ion 45 lies 6.7 Å from it, ion 46 lies 3 Å from it, ion 47 lies 6.01 Å from it, ion 48 lies 2.96 Å from it.

The main lines of the ground state's input and its cycles, both from its last start if it needed several, the shell's occupation matrix for each spin, and the charges and moments:

```
ENCUT = 500
LASPH = True
LMAXMIX = 6
EDIFF = 9.600000000000001e-07
ISMEAR = 0
SIGMA = 0.03
ISPIN = 2
METAGGA = R2SCAN
LDAU = True
LDAUTYPE = 3
LDAUL = 2 -1 -1 -1 2
LDAUU = 0 0 0 0 0
LDAUJ = 0 0 0 0 0
ISTART = 0
ICHARG = 2
```

```
       N       E                     dE             d eps       ncg     rms          rms(c)
DAV:   1     0.220471922112E+05    0.22047E+05   -0.19148E+05  6992   0.407E+03
DAV:   2     0.727827696933E+04   -0.14769E+05   -0.13644E+05  6888   0.172E+03
DAV:   3     0.134256295738E+04   -0.59357E+04   -0.55727E+04  8728   0.111E+03
DAV:   4    -0.202767785219E+03   -0.15453E+04   -0.13628E+04 11192   0.775E+02
DAV:   5    -0.611567169275E+03   -0.40880E+03   -0.35511E+03 11160   0.512E+02
DAV:   6    -0.738062747386E+03   -0.12650E+03   -0.11685E+03 11520   0.262E+02    0.945E+01
DAV:   7    -0.552050102688E+03    0.18601E+03   -0.63763E+02 10432   0.392E+02    0.978E+01
DAV:   8    -0.512257618769E+03    0.39792E+02   -0.27454E+02 10680   0.255E+02    0.354E+01
DAV:   9    -0.510702146190E+03    0.15555E+01   -0.93945E+01 11240   0.120E+02    0.229E+01
DAV:  10    -0.512942047588E+03   -0.22399E+01   -0.40280E+01 11424   0.512E+01    0.207E+01
DAV:  11    -0.513962260293E+03   -0.10202E+01   -0.95139E+00  9864   0.435E+01    0.168E+01
DAV:  12    -0.515262768786E+03   -0.13005E+01   -0.62906E+00  9960   0.361E+01    0.155E+01
DAV:  13    -0.514994940126E+03    0.26783E+00   -0.35264E+00  9656   0.352E+01    0.593E+00
DAV:  14    -0.515171692146E+03   -0.17675E+00   -0.19501E+00 11104   0.139E+01    0.311E+00
DAV:  15    -0.515249236962E+03   -0.77545E-01   -0.45009E-01 11368   0.674E+00    0.225E+00
DAV:  16    -0.515277161548E+03   -0.27925E-01   -0.14051E-01 11032   0.502E+00    0.118E+00
DAV:  17    -0.515280085063E+03   -0.29235E-02   -0.56515E-02 11472   0.294E+00    0.101E+00
DAV:  18    -0.515275319014E+03    0.47660E-02   -0.25904E-02 11192   0.297E+00    0.665E-01
DAV:  19    -0.515274088654E+03    0.12304E-02   -0.12909E-02 11288   0.172E+00    0.345E-01
DAV:  20    -0.515274125034E+03   -0.36380E-04   -0.67400E-03 10216   0.101E+00    0.210E-01
DAV:  21    -0.515274184958E+03   -0.59923E-04   -0.36119E-03 10856   0.477E-01    0.149E-01
DAV:  22    -0.515274190873E+03   -0.59157E-05   -0.10851E-03 10920   0.372E-01    0.914E-02
DAV:  23    -0.515274152871E+03    0.38003E-04   -0.48778E-04 11216   0.272E-01    0.383E-02
DAV:  24    -0.515274124402E+03    0.28469E-04   -0.30892E-04  8960   0.238E-01    0.250E-02
DAV:  25    -0.515274068070E+03    0.56332E-04   -0.16644E-04 10632   0.163E-01    0.169E-02
DAV:  26    -0.515274042707E+03    0.25363E-04   -0.44051E-05  9904   0.773E-02    0.117E-02
DAV:  27    -0.515274035250E+03    0.74566E-05   -0.60431E-06  6088   0.484E-02    0.117E-02
DAV:  28    -0.515274033751E+03    0.14992E-05   -0.10954E-05  7208   0.483E-02    0.737E-03
DAV:  29    -0.515274034652E+03   -0.90079E-06   -0.53799E-06  6200   0.199E-02
   1 F= -.51527403E+03 E0= -.51527403E+03  d E =-.141375E-11  mag=    56.0001
```

```
spin component  1
  0.9237  0.0003  0.0000  0.0000  0.0000
  0.0003  0.9498  0.0000  0.0000  0.0000
  0.0000  0.0000  0.8110 -0.0006  0.0007
  0.0000  0.0000 -0.0006  0.9497 -0.0004
  0.0000  0.0000  0.0007 -0.0004  0.9236
spin component  2
  0.9191 -0.0023  0.0000  0.0000  0.0000
 -0.0023  0.9245  0.0000  0.0000  0.0000
  0.0000  0.0000  0.7540 -0.0017  0.0019
  0.0000  0.0000 -0.0017  0.9243  0.0026
  0.0000  0.0000  0.0019  0.0026  0.9189
```

```
 total charge
# of ion       s       p       d       f       tot
    1        2.280   6.346   8.971   0.011  17.608
   42        2.276   6.343   8.980   0.011  17.610
   43        2.280   6.346   8.971   0.011  17.608
   44        2.276   6.343   8.980   0.011  17.610
   45        2.276   6.343   8.980   0.011  17.610
   46        2.280   6.346   8.971   0.011  17.608
   47        2.280   6.346   8.971   0.011  17.608
   48        2.276   6.343   8.980   0.011  17.610

 magnetization (x)
# of ion       s       p       d       f       tot
    1        0.012   0.010   0.117   0.000   0.139
   42        0.014   0.010   0.101   0.001   0.126
   43        0.012   0.010   0.117   0.000   0.139
   44        0.014   0.010   0.101   0.001   0.126
   45        0.014   0.010   0.101   0.001   0.126
   46        0.012   0.010   0.117   0.000   0.139
   47        0.012   0.010   0.117   0.000   0.139
   48        0.014   0.010   0.101   0.001   0.126
```

The two traces add to 4.5578 + 4.4408 = 8.9986 d electrons. The table of charges is a slightly different projection, and has 8.971. A run with the density held has this input, and a self-consistent one ICHARG = 1 in place of 11:

```
ENCUT = 500
LASPH = True
LMAXMIX = 6
EDIFF = 9.600000000000001e-07
ISMEAR = 0
SIGMA = 0.03
ISPIN = 2
METAGGA = R2SCAN
LDAU = True
LDAUTYPE = 3
LDAUL = 2 -1 -1 -1 2
LDAUU = 0.1 0.0 0.0 0.0 0.0
LDAUJ = 0.1 0.0 0.0 0.0 0.0
ISTART = 1
ICHARG = 11
```

With the density held, and LDAUU = 0 and LDAUJ = 0, which should give back the ground state:

```
DAV:   5    -0.515274036564E+03   -0.24316E-07   -0.23608E-07  3864   0.657E-03
DAV:   6    -0.515274036584E+03   -0.19965E-07   -0.20195E-07  3840   0.636E-03
   1 F= -.51527404E+03 E0= -.51527404E+03  d E =-.766920E-11  mag=    56.0001

 total charge
# of ion       s       p       d       f       tot
    1        2.280   6.346   8.971   0.011  17.608
   42        2.276   6.343   8.980   0.011  17.610
   43        2.280   6.346   8.971   0.011  17.608
   44        2.276   6.343   8.980   0.011  17.610
   45        2.276   6.343   8.980   0.011  17.610
   46        2.280   6.346   8.971   0.011  17.608
   47        2.280   6.346   8.971   0.011  17.608
   48        2.276   6.343   8.980   0.011  17.610

 magnetization (x)
# of ion       s       p       d       f       tot
    1        0.012   0.010   0.117   0.000   0.139
   42        0.014   0.010   0.101   0.001   0.126
   43        0.012   0.010   0.117   0.000   0.139
   44        0.014   0.010   0.101   0.001   0.126
   45        0.014   0.010   0.101   0.001   0.126
   46        0.012   0.010   0.117   0.000   0.139
   47        0.012   0.010   0.117   0.000   0.139
   48        0.014   0.010   0.101   0.001   0.126
```

With the density held, and LDAUU = 0.1 and LDAUJ = 0.1:

```
DAV:   5    -0.516175042413E+03   -0.28078E-06   -0.28026E-06  3840   0.176E-02
DAV:   6    -0.516175042619E+03   -0.20606E-06   -0.20625E-06  3840   0.154E-02
   1 F= -.51617504E+03 E0= -.51617504E+03  d E =-.284284E-11  mag=    56.0001

 total charge
# of ion       s       p       d       f       tot
    1        2.279   6.346   8.993   0.011  17.629
   42        2.276   6.343   8.980   0.011  17.610
   43        2.280   6.346   8.971   0.011  17.608
   44        2.276   6.343   8.979   0.011  17.609
   45        2.276   6.343   8.980   0.011  17.610
   46        2.280   6.345   8.971   0.011  17.607
   47        2.280   6.346   8.971   0.011  17.608
   48        2.276   6.343   8.979   0.011  17.609

 magnetization (x)
# of ion       s       p       d       f       tot
    1        0.011   0.010   0.110   0.000   0.132
   42        0.014   0.010   0.101   0.001   0.126
   43        0.012   0.010   0.117   0.000   0.139
   44        0.014   0.010   0.101   0.001   0.126
   45        0.014   0.010   0.101   0.001   0.126
   46        0.012   0.010   0.117   0.000   0.138
   47        0.012   0.010   0.117   0.000   0.139
   48        0.014   0.010   0.101   0.001   0.126
```

With the density held, and LDAUU = -0.1 and LDAUJ = -0.1:

```
DAV:   5    -0.514375339051E+03   -0.27113E-06   -0.27098E-06  3864   0.171E-02
DAV:   6    -0.514375339250E+03   -0.19924E-06   -0.19927E-06  3840   0.152E-02
   1 F= -.51437534E+03 E0= -.51437534E+03  d E =-.801769E-11  mag=    56.0001

 total charge
# of ion       s       p       d       f       tot
    1        2.281   6.346   8.947   0.011  17.585
   42        2.276   6.343   8.980   0.011  17.610
   43        2.280   6.346   8.971   0.011  17.608
   44        2.276   6.344   8.980   0.011  17.611
   45        2.276   6.343   8.980   0.011  17.610
   46        2.280   6.346   8.971   0.011  17.609
   47        2.280   6.346   8.971   0.011  17.608
   48        2.276   6.344   8.980   0.011  17.611

 magnetization (x)
# of ion       s       p       d       f       tot
    1        0.012   0.010   0.124   0.000   0.146
   42        0.014   0.010   0.101   0.001   0.126
   43        0.012   0.010   0.117   0.000   0.139
   44        0.014   0.010   0.102   0.001   0.127
   45        0.014   0.010   0.101   0.001   0.126
   46        0.012   0.010   0.118   0.000   0.139
   47        0.012   0.010   0.117   0.000   0.139
   48        0.014   0.010   0.102   0.001   0.127
```

Self-consistent, with LDAUU = 0.1 and LDAUJ = 0.1:

```
DAV:  10    -0.516174311955E+03   -0.18538E-05   -0.30549E-07  3840   0.709E-03    0.502E-04
DAV:  11    -0.516174312481E+03   -0.52588E-06   -0.23760E-07  3840   0.690E-03
   1 F= -.51617431E+03 E0= -.51617431E+03  d E =-.129564E-15  mag=    56.0000

spin component  1
  0.9240  0.0003  0.0000  0.0000  0.0000
  0.0003  0.9499  0.0000  0.0000  0.0000
  0.0000  0.0000  0.8125 -0.0006  0.0007
  0.0000  0.0000 -0.0006  0.9498 -0.0004
  0.0000  0.0000  0.0007 -0.0004  0.9239
spin component  2
  0.9195 -0.0023  0.0000  0.0000  0.0000
 -0.0023  0.9250  0.0000  0.0000  0.0000
  0.0000  0.0000  0.7567 -0.0016  0.0018
  0.0000  0.0000 -0.0016  0.9248  0.0025
  0.0000  0.0000  0.0018  0.0025  0.9193
```

The traces are 4.5601 + 4.4453 = 9.0054.

Self-consistent, with LDAUU = -0.1 and LDAUJ = -0.1:

```
DAV:  10    -0.514374459127E+03    0.14189E-05   -0.34146E-07  3840   0.749E-03    0.517E-04
DAV:  11    -0.514374458681E+03    0.44607E-06   -0.26482E-07  3840   0.670E-03
   1 F= -.51437446E+03 E0= -.51437446E+03  d E =-.670210E-14  mag=    56.0000

spin component  1
  0.9235  0.0003  0.0000  0.0000  0.0000
  0.0003  0.9497  0.0000  0.0000  0.0000
  0.0000  0.0000  0.8094 -0.0006  0.0007
  0.0000  0.0000 -0.0006  0.9496 -0.0004
  0.0000  0.0000  0.0007 -0.0004  0.9234
spin component  2
  0.9187 -0.0024  0.0000  0.0000  0.0000
 -0.0024  0.9241  0.0000  0.0000  0.0000
  0.0000  0.0000  0.7512 -0.0017  0.0019
  0.0000  0.0000 -0.0017  0.9239  0.0026
  0.0000  0.0000  0.0019  0.0026  0.9184
```

The traces are 4.5556 + 4.4363 = 8.9919.

With the density held, and LDAUU = 0.1 and LDAUJ = -0.1:

```
DAV:   5    -0.515286900996E+03   -0.27310E-06   -0.27330E-06  3864   0.173E-02
DAV:   6    -0.515286901199E+03   -0.20313E-06   -0.20191E-06  3840   0.153E-02
   1 F= -.51528690E+03 E0= -.51528690E+03  d E =-.256113E-11  mag=    56.0001

 total charge
# of ion       s       p       d       f       tot
    1        2.280   6.346   8.964   0.011  17.600
   42        2.276   6.343   8.980   0.011  17.610
   43        2.280   6.346   8.971   0.011  17.608
   44        2.276   6.343   8.979   0.011  17.609
   45        2.276   6.343   8.980   0.011  17.610
   46        2.280   6.346   8.971   0.011  17.607
   47        2.280   6.346   8.971   0.011  17.608
   48        2.276   6.343   8.979   0.011  17.609

 magnetization (x)
# of ion       s       p       d       f       tot
    1        0.011   0.010   0.140   0.000   0.161
   42        0.014   0.010   0.101   0.001   0.126
   43        0.012   0.010   0.117   0.000   0.139
   44        0.014   0.010   0.101   0.001   0.126
   45        0.014   0.010   0.101   0.001   0.126
   46        0.012   0.009   0.117   0.000   0.138
   47        0.012   0.010   0.117   0.000   0.139
   48        0.014   0.010   0.101   0.001   0.126
```

With the density held, and LDAUU = -0.1 and LDAUJ = 0.1:

```
DAV:   5    -0.515263480468E+03   -0.27941E-06   -0.27795E-06  3840   0.173E-02
DAV:   6    -0.515263480671E+03   -0.20271E-06   -0.20360E-06  3840   0.153E-02
   1 F= -.51526348E+03 E0= -.51526348E+03  d E =-.734853E-11  mag=    56.0001

 total charge
# of ion       s       p       d       f       tot
    1        2.280   6.346   8.977   0.011  17.615
   42        2.276   6.343   8.980   0.011  17.610
   43        2.280   6.346   8.971   0.011  17.608
   44        2.276   6.343   8.980   0.011  17.610
   45        2.276   6.343   8.980   0.011  17.610
   46        2.280   6.346   8.971   0.011  17.608
   47        2.280   6.346   8.971   0.011  17.608
   48        2.276   6.343   8.980   0.011  17.610

 magnetization (x)
# of ion       s       p       d       f       tot
    1        0.013   0.010   0.094   0.000   0.117
   42        0.014   0.010   0.101   0.001   0.126
   43        0.012   0.010   0.117   0.000   0.139
   44        0.014   0.011   0.102   0.001   0.127
   45        0.014   0.010   0.101   0.001   0.126
   46        0.012   0.010   0.118   0.000   0.140
   47        0.012   0.010   0.117   0.000   0.139
   48        0.014   0.011   0.102   0.001   0.127
```

Self-consistent, with LDAUU = 0.1 and LDAUJ = -0.1:

```
DAV:   9    -0.515287407654E+03    0.69916E-06   -0.68855E-07  3984   0.110E-02    0.113E-03
DAV:  10    -0.515287407397E+03    0.25680E-06   -0.36069E-07  3864   0.835E-03
   1 F= -.51528741E+03 E0= -.51528741E+03  d E =-.265457E-17  mag=    56.0000

spin component  1
  0.9255  0.0003  0.0000  0.0000  0.0000
  0.0003  0.9505  0.0000  0.0000  0.0000
  0.0000  0.0000  0.8214 -0.0006  0.0006
  0.0000  0.0000 -0.0006  0.9504 -0.0003
  0.0000  0.0000  0.0006 -0.0003  0.9254
spin component  2
  0.9177 -0.0024  0.0000  0.0000  0.0000
 -0.0024  0.9230  0.0000  0.0000  0.0000
  0.0000  0.0000  0.7421 -0.0019  0.0019
  0.0000  0.0000 -0.0019  0.9228  0.0027
  0.0000  0.0000  0.0019  0.0027  0.9174
```

The traces are 4.5732 + 4.4230 = 8.9962.

Self-consistent, with LDAUU = -0.1 and LDAUJ = 0.1:

```
DAV:   9    -0.515264037874E+03   -0.60929E-06   -0.74936E-07  4000   0.106E-02    0.966E-04
DAV:  10    -0.515264038008E+03   -0.13411E-06   -0.37268E-07  3840   0.808E-03
   1 F= -.51526404E+03 E0= -.51526404E+03  d E =-.163083E-14  mag=    56.0000

spin component  1
  0.9220  0.0003  0.0000  0.0000  0.0000
  0.0003  0.9491  0.0000  0.0000  0.0000
  0.0000  0.0000  0.8001 -0.0007  0.0007
  0.0000  0.0000 -0.0007  0.9490 -0.0004
  0.0000  0.0000  0.0007 -0.0004  0.9219
spin component  2
  0.9206 -0.0022  0.0000  0.0000  0.0000
 -0.0022  0.9261  0.0000  0.0000  0.0000
  0.0000  0.0000  0.7657 -0.0015  0.0018
  0.0000  0.0000 -0.0015  0.9259  0.0025
  0.0000  0.0000  0.0018  0.0025  0.9204
```

The traces are 4.5421 + 4.4587 = 9.0008.

For shifts of ±0.1 eV, χ₀ = (8.993 − 8.947) / 0.2 = 0.23000 and χ = (9.0054 − 8.9919) / 0.2 = 0.06750 electrons per eV. So U = 1/χ − 1/χ₀ = 14.81 − 4.35 = 10.47 eV, which the rounding of the printed numbers leaves uncertain by 0.15.

The energy falls by Nα + χα²/2, so the last cycles' energies give the same quantities by another road: χ₀ = (2 × (-515.2740366) − (-516.1750426) − (-514.3753393)) / 0.1² = 0.23087, and χ = (2 × (-515.2740347) − (-516.1743125) − (-514.3744587)) / 0.1² = 0.07019. From these U = 9.92 eV.

For Hund's J the two spins are counted apart. With the density held they are half the sum and half the difference of the charge and the moment.

| Run | Lowering of ↑ (eV) | Of ↓ (eV) | ↑ electrons | ↓ electrons |
| --- | --- | --- | --- | --- |
| bare | 0.1 | 0.1 | 4.5515 | 4.4415 |
| bare | -0.1 | -0.1 | 4.5355 | 4.4115 |
| bare | 0.1 | -0.1 | 4.5520 | 4.4120 |
| bare | -0.1 | 0.1 | 4.5355 | 4.4415 |
| screened | 0.1 | 0.1 | 4.5601 | 4.4453 |
| screened | -0.1 | -0.1 | 4.5556 | 4.4363 |
| screened | 0.1 | -0.1 | 4.5732 | 4.4230 |
| screened | -0.1 | 0.1 | 4.5421 | 4.4587 |

Half the sum of the two kinds of shift's slopes is the answer to ↑ alone, and half their difference that to ↓ alone. With a row for each spin that answers and a column for each that is shifted, χ₀ = [[0.0813, -0.0013], [0.0013, 0.1488]] and χ = [[0.0890, -0.0665], [-0.0668, 0.1117]]. Then f = χ⁻¹ − χ₀⁻¹ = [[7.99, 11.97], [12.22, 9.44]] eV, and J = (f↑↓ + f↓↑ − f↑↑ − f↓↓) / 4 = 1.69 eV. With no numerical error f↑↓ and f↓↑ would be equal. That formula weighs the two spins equally. Under opposite shifts they really change by a = 0.1555 and b = -0.1785 per eV, and with those weights J = −((f↑↑ − f↓↑)a + (f↑↓ − f↓↓)b) / (2(a − b)) = 1.66 eV. The latter is the one quoted, and moving the printed numbers at random by their rounding moves it by 0.049 eV.

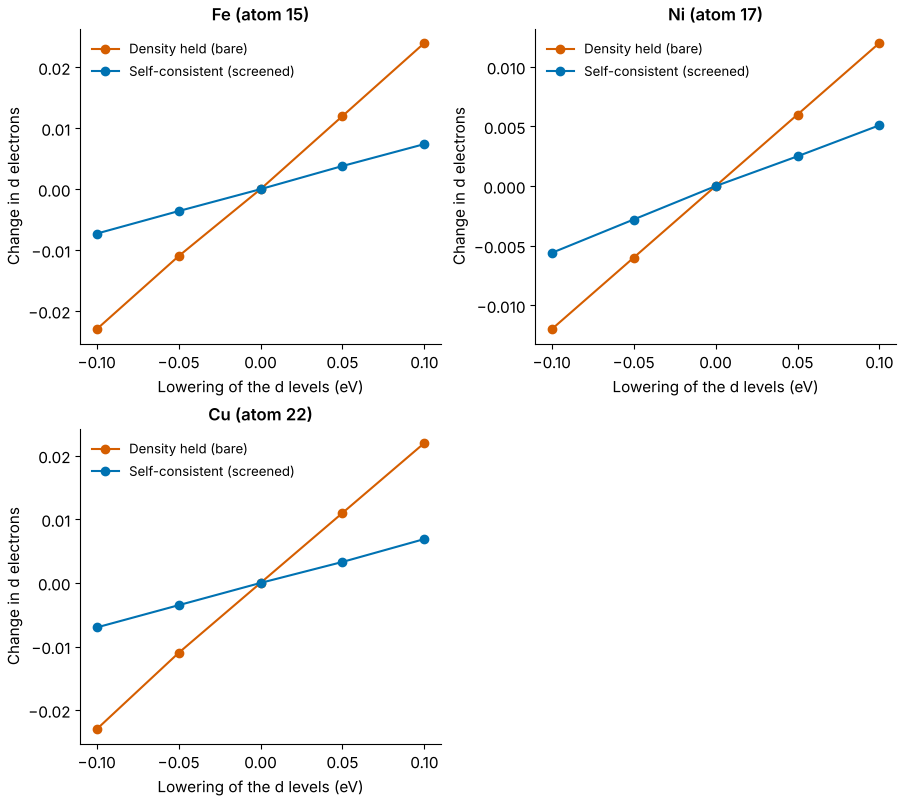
The electrons that one atom's shell gains as its levels are lowered, in the cell of 24 atoms. U is the inverse slope of the screened line less that of the bare one.

#### Results of the linear response

Fe (atom 15) has U = 8.99 eV in the cell of 48 atoms, from the counts. Its errors are 0.12 eV from the printed digits, 0.18 eV from the difference between counts and energies, 0.06 eV from halving the shift (by the energies), 0.36 eV from the change from the smaller cell, or 0.42 eV in quadrature.

Ni (atom 17) has U = 10.04 eV in the cell of 48 atoms, from the energies, since the counts have too few digits. Its errors are 0.14 eV from the difference between counts and energies, 0.18 eV from halving the shift (by the energies), 0.32 eV from the change from the smaller cell, or 0.39 eV in quadrature.

Cu (atom 22) has U = 10.47 eV in the cell of 48 atoms, from the counts. Its errors are 0.15 eV from the printed digits, 0.55 eV from the difference between counts and energies, 0.16 eV from halving the shift (by the energies), 0.52 eV from the change from the smaller cell, or 0.79 eV in quadrature. Its J is 1.66 ± 0.06 eV, with 0.05 from the printed digits, 0.03 from the weighting of the spins, 0.01 from the cell.

### The U that is adopted

All of this crystal's polymorphs share one U for each element, so that their results can be compared. It was fixed on polymorph F1, and is rounded to 0.1 eV. Each of Fe and Ni takes the U that matches HSE06's moment, since a d shell's sharing of electrons with its neighbours sets bond lengths and magnetic couplings. Cu gets none.

| Element | U (eV) | Fixed by |
| --- | --- | --- |
| Fe | 2.8 | HSE06's moment |
| Ni | 2.4 | HSE06's moment |

```
```

### Limits

The open shells' moments start parallel. That need not be the lowest spin order, so gaps in another order or on another k-mesh will differ. There is no spin–orbit coupling, and the atoms are held where r²SCAN+rVV10 put them. The runs leave out rVV10. A U belongs to the projectors on which it acts, here those of VASP's Fe_sv_GW, Ni_sv_GW, Cu_sv_GW, and doesn't carry over to another code or another PAW file. The structure was relaxed with Cu_GW. Only the atoms named were shifted. Any other kind of site may answer differently, which the errors leave out. A matched U is a fit to HSE06, and the linear response's is a curvature of r²SCAN's energy, so the two need not agree, and neither's error covers their difference. The scan gives the same U to every open shell, so its gaps answer to those shells together. The response's U is taken from the energies, as the counts have too few digits, for Ni (atom 17). Every Cu has under 0.3 μB in HSE06, which is too little to match.

## Charges and bonding of FeCuNiO3 in polymorph F1

Values are weighted means over 2 orderings of this polymorph, ordering F1-4 (C2) (65%) and ordering F1-1 (P21/m) (25%), which together stand for 90% of its weight at 300 K. Each one's share includes the orderings that it stands for, which have no DFT of their own. Their spin orders differ, so the means and the spread mix the effect of that with the effect of the atoms' order.

Bader's analysis divides space at the surfaces across which the electron density has no gradient, so that each nucleus has a basin. The basins were found in the density of all electrons, rebuilt from the projector-augmented waves, with the weights of Yu and Trinkle in critic2. The smooth valence density was then added up in them, since a grid can't resolve the cusps at the nuclei.

### Ordering F1-4 (C2)

The cell has 48 atoms, and these vectors in Å, which fix the axes x, y and z and all fractional coordinates: a₁ = (5.9685, 0.0006, -0.0024); a₂ = (2.9844, 5.1851, 0.0019); a₃ = (0.0080, 1.7151, 16.2497). The density is that of r²SCAN+rVV10 in VASP at 600 eV, on a 3×4×1 mesh of k-points, and is tabulated on a grid of 100×100×288 points. A Hubbard U − J of 2.8 eV on the d shell of Fe and 2.4 eV on the d shell of Ni is added, as calculated in VASP for this composition, chosen within the range tried to match HSE06's moment, and the structure is kept as it was relaxed, without a U and with the relaxation's own spins. The spins are parallel, as in the relaxation, which need not be the lowest order.

```
       N       E                     dE             d eps       ncg     rms          rms(c)
DAV:   1     0.189631452492E+05    0.18963E+05   -0.17213E+05 11768   0.492E+03
DAV:   2     0.698479074899E+04   -0.11978E+05   -0.10635E+05 10768   0.183E+03
DAV:   3     0.154020531485E+04   -0.54446E+04   -0.50867E+04 13312   0.111E+03
DAV:   4    -0.493546172109E+02   -0.15896E+04   -0.14332E+04 17032   0.808E+02
DAV:   5    -0.489204721610E+03   -0.43985E+03   -0.37347E+03 17448   0.565E+02
DAV:   6    -0.652162991647E+03   -0.16296E+03   -0.14679E+03 17712   0.362E+02    0.848E+01
DAV:   7    -0.478201819800E+03    0.17396E+03   -0.72477E+02 17280   0.411E+02    0.570E+01
DAV:   8    -0.481755460339E+03   -0.35536E+01   -0.24519E+02 16048   0.284E+02    0.576E+01
DAV:   9    -0.480389922441E+03    0.13655E+01   -0.99439E+01 17784   0.130E+02    0.307E+01
DAV:  10    -0.481615777320E+03   -0.12259E+01   -0.33994E+01 17072   0.103E+02    0.203E+01
DAV:  11    -0.484451623447E+03   -0.28358E+01   -0.22223E+01 16632   0.553E+01    0.192E+01
DAV:  12    -0.485612053477E+03   -0.11604E+01   -0.65881E+00 17640   0.277E+01    0.150E+01
DAV:  13    -0.486225524952E+03   -0.61347E+00   -0.25476E+00 15408   0.334E+01    0.835E+00
DAV:  14    -0.486443390508E+03   -0.21787E+00   -0.12989E+00 17840   0.167E+01    0.354E+00
DAV:  15    -0.486470214620E+03   -0.26824E-01   -0.53664E-01 17784   0.879E+00    0.260E+00
DAV:  16    -0.486470773991E+03   -0.55937E-03   -0.11952E-01 17224   0.421E+00    0.220E+00
DAV:  17    -0.486466923993E+03    0.38500E-02   -0.39139E-02 17864   0.364E+00    0.141E+00
DAV:  18    -0.486457609325E+03    0.93147E-02   -0.35306E-02 16888   0.608E+00    0.511E-01
DAV:  19    -0.486457099790E+03    0.50953E-03   -0.31192E-02 17752   0.246E+00    0.318E-01
DAV:  20    -0.486457282665E+03   -0.18287E-03   -0.93935E-03 16000   0.129E+00    0.192E-01
DAV:  21    -0.486457408015E+03   -0.12535E-03   -0.45557E-03 16696   0.915E-01    0.130E-01
DAV:  22    -0.486457328842E+03    0.79174E-04   -0.11321E-03 16672   0.392E-01    0.866E-02
DAV:  23    -0.486457273114E+03    0.55727E-04   -0.41732E-04 14552   0.324E-01    0.686E-02
DAV:  24    -0.486457410975E+03   -0.13786E-03   -0.53102E-04 14120   0.398E-01    0.677E-02
DAV:  25    -0.486457410104E+03    0.87112E-06   -0.69339E-05  8784   0.293E-01
   1 F= -.48645741E+03 E0= -.48645741E+03  d E =-.158136E-33  mag=    55.9996
```

This is critic2's table, with the atoms in order of atomic number. Volumes are in bohr³, each of 0.14818 Å³. The last column has the valence electrons in each basin, and the columns cp, ncp and mult, which label the sites, aren't used. Nor are Pop and Lap, the sums of the whole density and its Laplacian, which the cusps spoil.

```
* Integrated atomic properties
# Integrable properties 1 to 4
# Id   cp   ncp   Name  Z   mult     Volume            Pop             Lap          electrons
  1    1    1      O    8   --   7.02139464E+01  9.34381351E+00  5.14414690E-01  7.34512435E+00
  2    2    2      O    8   --   7.43733018E+01  9.19524510E+00 -6.16083740E-01  7.20448613E+00
  3    3    3      O    8   --   7.50753995E+01  9.25752373E+00 -9.68438968E-01  7.23122011E+00
  4    4    4      O    8   --   6.97376977E+01  9.32573629E+00  2.35484179E+00  7.33130779E+00
  5    5    5      O    8   --   7.73098917E+01  9.26249542E+00 -1.21466823E+00  7.25698234E+00
  6    6    6      O    8   --   7.70353546E+01  9.23636795E+00  1.41413169E+00  7.25630193E+00
  7    7    7      O    8   --   7.02898576E+01  9.36449735E+00 -4.07726286E-01  7.34627396E+00
  8    8    8      O    8   --   7.51139824E+01  9.24097731E+00 -4.63989209E-01  7.23101487E+00
  9    9    9      O    8   --   7.44051286E+01  9.21292152E+00  2.42821491E-03  7.20475956E+00
  10   10   10     O    8   --   7.02936442E+01  9.34946618E+00 -5.28851008E-01  7.34626599E+00
  11   11   11     O    8   --   7.70110011E+01  9.24969486E+00 -2.00255707E+00  7.25619067E+00
  12   12   12     O    8   --   7.72808609E+01  9.23938493E+00 -4.43983447E-01  7.25662398E+00
  13   13   13     O    8   --   6.96749751E+01  9.31064040E+00  6.21297041E-01  7.32966226E+00
  14   14   14     O    8   --   7.51337914E+01  9.23190770E+00  1.45403089E-01  7.23099362E+00
  15   15   15     O    8   --   7.50876490E+01  9.24269450E+00 -8.20404774E-01  7.23113344E+00
  16   16   16     O    8   --   6.96812257E+01  9.32070269E+00  1.55265656E+00  7.32966347E+00
  17   17   17     O    8   --   7.70618141E+01  9.24266517E+00 -5.31900961E-01  7.25583945E+00
  18   18   18     O    8   --   7.70966506E+01  9.23480650E+00  9.44798534E-01  7.25593918E+00
  19   19   19     O    8   --   6.97410696E+01  9.31813986E+00 -7.64116293E-01  7.33137920E+00
  20   20   20     O    8   --   7.43542956E+01  9.19487726E+00 -6.24243353E-01  7.20536879E+00
  21   21   21     O    8   --   7.43966379E+01  9.20945303E+00  3.02862886E-01  7.20560085E+00
  22   22   22     O    8   --   7.02168573E+01  9.34414312E+00  2.06018090E-02  7.34516855E+00
  23   23   23     O    8   --   7.73044409E+01  9.28403134E+00 -2.41097315E+00  7.25742605E+00
  24   24   24     O    8   --   7.72344899E+01  9.24472832E+00 -1.96090359E-01  7.25710035E+00
  25   25   25     Fe   26  --   5.10027664E+01  2.37643168E+01 -1.62297173E-01  1.41077565E+01
  26   26   26     Fe   26  --   5.08165686E+01  2.37266200E+01 -3.20497589E-01  1.41043368E+01
  27   27   27     Fe   26  --   5.00466488E+01  2.48749374E+01  1.98908837E-01  1.40859084E+01
  28   28   28     Fe   26  --   5.08211270E+01  2.44295546E+01 -6.78330475E-01  1.41042912E+01
  29   29   29     Fe   26  --   5.00613557E+01  2.97866987E+01  1.57673694E+00  1.40853757E+01
  30   30   30     Fe   26  --   5.10137747E+01  2.34338907E+01 -2.98849865E-01  1.41079245E+01
  31   31   31     Fe   26  --   4.99905231E+01  3.00898732E+01  1.03526707E+00  1.40859653E+01
  32   32   32     Fe   26  --   5.00422787E+01  2.91942121E+01  1.29831371E+00  1.40857031E+01
  33   33   33     Ni   28  --   5.61814586E+01  3.22295004E+01  1.73461270E+00  1.66919002E+01
  34   34   34     Ni   28  --   5.61304234E+01  2.70247901E+01  1.76839994E-01  1.66851084E+01
  35   35   35     Ni   28  --   5.61798161E+01  2.80191440E+01 -3.57725723E+00  1.66921406E+01
  36   36   36     Ni   28  --   5.62667733E+01  2.78119638E+01  7.26104732E-01  1.66859473E+01
  37   37   37     Ni   28  --   5.55276440E+01  3.16603116E+01  1.76461850E+00  1.66971803E+01
  38   38   38     Ni   28  --   5.61288560E+01  2.81164587E+01  5.07074608E-01  1.66851439E+01
  39   39   39     Ni   28  --   5.62614296E+01  2.68332565E+01  3.07977377E-02  1.66858446E+01
  40   40   40     Ni   28  --   5.68011666E+01  2.88642863E+01 -3.18463705E+00  1.66866218E+01
  41   41   41     Cu   29  --   9.57523062E+01  2.79163346E+01  1.55814544E+00  1.04026666E+01
  42   42   42     Cu   29  --   9.54377150E+01  2.88485280E+01  7.17095084E-01  1.04024384E+01
  43   43   43     Cu   29  --   9.54493741E+01  2.93334783E+01  2.78439738E+00  1.04027535E+01
  44   44   44     Cu   29  --   9.57413436E+01  2.84912534E+01  5.21898670E+00  1.04026397E+01
  45   45   45     Cu   29  --   9.54795435E+01  2.87732552E+01 -3.47820644E+00  1.04025271E+01
  46   46   46     Cu   29  --   9.54673932E+01  2.81192445E+01 -4.62221698E+00  1.04021794E+01
  47   47   47     Cu   29  --   9.57445604E+01  2.76538563E+01  9.31313598E-01  1.04028431E+01
  48   48   48     Cu   29  --   9.57313744E+01  2.79285341E+01  1.83670301E-01  1.04029762E+01
------------------------------------------------------------------------------------------------
  Sum                            3.39320018E+03  8.89381213E+02 -2.73544520E-11  5.03999999E+02
```

critic2 took 11.6 s, reading the grids included, with 16 threads (AMD EPYC).

The basins hold 504.000 of the cell's 504 valence electrons, and fill 502.82 of its 502.82 Å³. An atom's charge is the valence count that the calculation gives it, less the electrons N in its basin. Its radius is that of a sphere of the basin's volume.

The moments are sums of VASP's spin density in soft-edged spheres round the atoms, as large as can be without overlapping (radii O 0.82 Å, Fe 0.88 Å, Ni 0.90 Å). They miss the spin between the spheres, so they can lie below VASP's projected moments.

| Site | Atoms | Fractional position | Valence | N | Charge (e) | Volume (Å³) | Radius (Å) | Moment in a sphere (μB) |
| --- | --- | --- | --- | --- | --- | --- | --- | --- |
| Fe1 | 2 | 0.106 0.283 0.654 | 16 | 14.108 | +1.892 | 7.56 | 1.22 | +3.95, +3.95 |
| Fe2 | 2 | 0.890 0.218 0.346 | 16 | 14.104 | +1.896 | 7.53 | 1.22 | +3.96, +3.96 |
| Fe3 | 2 | 0.999 0.502 0.999 | 16 | 14.086 | +1.914 | 7.42 | 1.21 | +3.97, +3.97 |
| Fe4 | 1 | 0.999 0.001 0.000 | 16 | 14.085 | +1.915 | 7.42 | 1.21 | +3.97 |
| Fe5 | 1 | 0.500 0.001 0.000 | 16 | 14.086 | +1.914 | 7.41 | 1.21 | +3.97 |
| Cu1 | 2 | 0.801 0.394 0.822 | 11 | 10.403 | +0.597 | 14.19 | 1.50 | +0.08, +0.08 |
| Cu2 | 2 | 0.698 0.610 0.176 | 11 | 10.403 | +0.597 | 14.14 | 1.50 | +0.07, +0.07 |
| Cu3 | 2 | 0.306 0.891 0.823 | 11 | 10.402 | +0.598 | 14.15 | 1.50 | +0.07, +0.07 |
| Cu4 | 2 | 0.801 0.895 0.822 | 11 | 10.403 | +0.597 | 14.19 | 1.50 | +0.08, +0.08 |
| Ni1 | 2 | 0.749 0.501 0.500 | 18 | 16.692 | +1.308 | 8.33 | 1.26 | +1.71, +1.71 |
| Ni2 | 2 | 0.892 0.717 0.350 | 18 | 16.685 | +1.315 | 8.32 | 1.26 | +1.70, +1.70 |
| Ni3 | 2 | 0.609 0.783 0.650 | 18 | 16.686 | +1.314 | 8.34 | 1.26 | +1.70, +1.70 |
| Ni4 | 1 | 0.251 0.000 0.500 | 18 | 16.697 | +1.303 | 8.23 | 1.25 | +1.71 |
| Ni5 | 1 | 0.748 0.000 0.500 | 18 | 16.687 | +1.313 | 8.42 | 1.26 | +1.71 |
| O1 | 2 | 0.934 0.641 0.573 | 6 | 7.345 | -1.345 | 10.40 | 1.35 | +0.26, +0.26 |
| O2 | 2 | 0.787 0.429 0.710 | 6 | 7.205 | -1.205 | 11.02 | 1.38 | +0.24, +0.24 |
| O3 | 2 | 0.713 0.570 0.288 | 6 | 7.231 | -1.231 | 11.13 | 1.38 | +0.27, +0.27 |
| O4 | 2 | 0.068 0.356 0.427 | 6 | 7.331 | -1.331 | 10.33 | 1.35 | +0.23, +0.23 |
| O5 | 2 | 0.821 0.356 0.935 | 6 | 7.257 | -1.257 | 11.45 | 1.40 | +0.27, +0.27 |
| O6 | 2 | 0.678 0.646 0.064 | 6 | 7.256 | -1.256 | 11.41 | 1.40 | +0.27, +0.27 |
| O7 | 2 | 0.933 0.140 0.573 | 6 | 7.346 | -1.346 | 10.42 | 1.35 | +0.26, +0.26 |
| O8 | 2 | 0.424 0.146 0.572 | 6 | 7.330 | -1.330 | 10.33 | 1.35 | +0.23, +0.23 |
| O9 | 2 | 0.283 0.931 0.711 | 6 | 7.231 | -1.231 | 11.13 | 1.39 | +0.27, +0.27 |
| O10 | 2 | 0.323 0.855 0.935 | 6 | 7.256 | -1.256 | 11.42 | 1.40 | +0.27, +0.27 |
| O11 | 2 | 0.788 0.928 0.710 | 6 | 7.205 | -1.205 | 11.02 | 1.38 | +0.23, +0.24 |
| O12 | 2 | 0.822 0.857 0.934 | 6 | 7.257 | -1.257 | 11.45 | 1.40 | +0.27, +0.27 |

For an error bar the charges were found again in r²SCAN+U with lighter settings: 500 eV, a 2×2×1 mesh, a grid of 90×90×240 points and no rVV10.

```
* Integrated atomic properties
# Integrable properties 1 to 4
# Id   cp   ncp   Name  Z   mult     Volume            Pop             Lap          electrons
  1    1    1      O    8   --   7.02461663E+01  9.32096634E+00 -1.22823235E-01  7.34791879E+00
  2    2    2      O    8   --   7.42254782E+01  9.16460965E+00 -3.65756489E-01  7.20166324E+00
  3    3    3      O    8   --   7.49064670E+01  9.22106194E+00 -7.02945657E-01  7.22803857E+00
  4    4    4      O    8   --   6.97830857E+01  9.32432502E+00 -5.41272623E-02  7.33400899E+00
  5    5    5      O    8   --   7.71619716E+01  9.28132066E+00 -9.91029110E-01  7.25590309E+00
  6    6    6      O    8   --   7.68861049E+01  9.24142485E+00  8.66747781E-01  7.25481895E+00
  7    7    7      O    8   --   7.03220060E+01  9.30949738E+00  5.56827582E-01  7.34910970E+00
  8    8    8      O    8   --   7.49458834E+01  9.20427991E+00  4.45849625E-01  7.22786209E+00
  9    9    9      O    8   --   7.42601216E+01  9.17628942E+00  2.71351648E-01  7.20217892E+00
  10   10   10     O    8   --   7.03277351E+01  9.32077122E+00  3.22420547E-01  7.34913343E+00
  11   11   11     O    8   --   7.68582550E+01  9.25325519E+00 -2.83597927E+00  7.25488285E+00
  12   12   12     O    8   --   7.71401668E+01  9.24330108E+00 -1.18669444E+00  7.25551863E+00
  13   13   13     O    8   --   6.97164920E+01  9.34743510E+00  3.13951302E-01  7.33229245E+00
  14   14   14     O    8   --   7.49638803E+01  9.20268661E+00  4.93574873E-01  7.22778223E+00
  15   15   15     O    8   --   7.49158515E+01  9.21821575E+00 -6.30952099E-01  7.22783071E+00
  16   16   16     O    8   --   6.97240486E+01  9.31719659E+00  8.41964816E-01  7.33223168E+00
  17   17   17     O    8   --   7.69133385E+01  9.24995956E+00 -7.42801456E-01  7.25453993E+00
  18   18   18     O    8   --   7.69495591E+01  9.24103973E+00  2.22718387E-02  7.25443849E+00
  19   19   19     O    8   --   6.97850004E+01  9.35811441E+00  1.00247261E-01  7.33410798E+00
  20   20   20     O    8   --   7.42040520E+01  9.16618753E+00 -4.15943455E-01  7.20240575E+00
  21   21   21     O    8   --   7.42499094E+01  9.17361548E+00  5.87334620E-01  7.20291860E+00
  22   22   22     O    8   --   7.02512122E+01  9.31615691E+00  9.98262460E-01  7.34795685E+00
  23   23   23     O    8   --   7.71497318E+01  9.30151678E+00 -2.17189894E+00  7.25621243E+00
  24   24   24     O    8   --   7.70892960E+01  9.25667662E+00 -1.13030036E+00  7.25592869E+00
  25   25   25     Fe   26  --   5.11284956E+01  2.37814002E+01 -6.84674925E-01  1.41102310E+01
  26   26   26     Fe   26  --   5.09429142E+01  2.43447283E+01 -4.91487914E-01  1.41068106E+01
  27   27   27     Fe   26  --   5.02642327E+01  2.57763947E+01  1.81340779E+00  1.40878315E+01
  28   28   28     Fe   26  --   5.09478851E+01  2.38531231E+01 -7.55739463E-01  1.41067647E+01
  29   29   29     Fe   26  --   5.02820948E+01  3.31800757E+01  3.00581587E+00  1.40874618E+01
  30   30   30     Fe   26  --   5.11387789E+01  2.39902506E+01 -2.34690927E-01  1.41103892E+01
  31   31   31     Fe   26  --   5.02098459E+01  3.36309798E+01  2.32243789E+00  1.40881206E+01
  32   32   32     Fe   26  --   5.02630098E+01  3.22919967E+01  2.73614895E+00  1.40878314E+01
  33   33   33     Ni   28  --   5.61528633E+01  2.61656676E+01 -4.47755900E-01  1.66904161E+01
  34   34   34     Ni   28  --   5.62288420E+01  2.67242527E+01 -9.73772931E-02  1.66850677E+01
  35   35   35     Ni   28  --   5.61509805E+01  2.58289045E+01  7.59170254E-02  1.66904845E+01
  36   36   36     Ni   28  --   5.63625703E+01  2.64358009E+01  1.82361704E-01  1.66857729E+01
  37   37   37     Ni   28  --   5.55040764E+01  2.67239389E+01  5.21369101E-02  1.66961222E+01
  38   38   38     Ni   28  --   5.62291215E+01  2.64668413E+01  2.31089312E-02  1.66850998E+01
  39   39   39     Ni   28  --   5.63554853E+01  2.66124578E+01 -1.26424605E-01  1.66856986E+01
  40   40   40     Ni   28  --   5.67709095E+01  2.79338072E+01 -9.14471945E-01  1.66846787E+01
  41   41   41     Cu   29  --   9.58006676E+01  2.71305385E+01 -1.02233023E-01  1.04024923E+01
  42   42   42     Cu   29  --   9.55092718E+01  2.80270763E+01 -4.99126284E-01  1.04027428E+01
  43   43   43     Cu   29  --   9.55247349E+01  2.72839471E+01 -1.47548103E-01  1.04028970E+01
  44   44   44     Cu   29  --   9.57845693E+01  2.71220952E+01  3.72058502E-01  1.04023312E+01
  45   45   45     Cu   29  --   9.55487063E+01  2.73313264E+01 -1.69238149E-01  1.04026429E+01
  46   46   46     Cu   29  --   9.55402867E+01  2.79383696E+01 -6.22130655E-01  1.04026840E+01
  47   47   47     Cu   29  --   9.58063366E+01  2.73183531E+01 -1.44470375E-01  1.04029825E+01
  48   48   48     Cu   29  --   9.57776923E+01  2.70315283E+01  3.84423402E-01  1.04027494E+01
------------------------------------------------------------------------------------------------
  Sum                            3.39320018E+03  8.75133758E+02 -4.51472748E-11  5.03999986E+02
```

critic2 took 3.4 s, reading the grids included, with 16 threads (AMD EPYC).

Then they were found with those settings in the hybrid HSE06, with no U.

```
       N       E                     dE             d eps       ncg     rms          rms(c)
DAV:   1    -0.400559009195E+03   -0.40056E+03   -0.51730E+00  8000   0.391E+01    0.358E+00
DAV:   2    -0.400670791658E+03   -0.11178E+00   -0.33578E+00  8784   0.207E+01    0.474E+00
DAV:   3    -0.400704395545E+03   -0.33604E-01   -0.45269E-01  9072   0.736E+00    0.417E+00
DAV:   4    -0.400707627655E+03   -0.32321E-02   -0.16346E-01  7784   0.328E+00    0.245E+00
DAV:   5    -0.400705995931E+03    0.16317E-02   -0.42249E-02  7472   0.177E+00    0.191E+00
DAV:   6    -0.400705205944E+03    0.78999E-03   -0.15518E-02  5920   0.129E+00    0.131E+00
DAV:   7    -0.400704475466E+03    0.73048E-03   -0.63035E-03  4456   0.804E-01    0.945E-01
DAV:   8    -0.400703738860E+03    0.73661E-03   -0.11809E-03  2992   0.638E-01    0.701E-01
DAV:   9    -0.400703336476E+03    0.40238E-03   -0.15504E-03  2896   0.438E-01    0.519E-01
DAV:  10    -0.400703088614E+03    0.24786E-03   -0.90348E-04  2768   0.628E-01    0.390E-01
DAV:  11    -0.400703027412E+03    0.61202E-04   -0.14881E-03  2768   0.367E-01    0.287E-01
DAV:  12    -0.400702993977E+03    0.33435E-04   -0.83201E-04  2640   0.601E-01    0.215E-01
DAV:  13    -0.400703005725E+03   -0.11748E-04   -0.88023E-04  2624   0.338E-01    0.158E-01
DAV:  14    -0.400703027793E+03   -0.22068E-04   -0.65877E-04  2544   0.518E-01
   1 F= -.40070303E+03 E0= -.40070303E+03  d E =-.370688E-25  mag=    56.0000
```

```
* Integrated atomic properties
# Integrable properties 1 to 4
# Id   cp   ncp   Name  Z   mult     Volume            Pop             Lap          electrons
  1    1    1      O    8   --   7.01636697E+01  9.32287433E+00 -1.38300487E-01  7.34898966E+00
  2    2    2      O    8   --   7.44070945E+01  9.16520995E+00 -3.33734166E-01  7.20198338E+00
  3    3    3      O    8   --   7.50799748E+01  9.22095057E+00 -6.86544679E-01  7.22764094E+00
  4    4    4      O    8   --   6.97306852E+01  9.32759040E+00 -2.33182296E-02  7.33633276E+00
  5    5    5      O    8   --   7.73745877E+01  9.28321025E+00 -1.16408986E+00  7.25861302E+00
  6    6    6      O    8   --   7.70841046E+01  9.24289165E+00  6.39000604E-01  7.25712745E+00
  7    7    7      O    8   --   7.02406711E+01  9.31152851E+00  5.64248761E-01  7.35029102E+00
  8    8    8      O    8   --   7.51211963E+01  9.20415455E+00  3.93197026E-01  7.22743006E+00
  9    9    9      O    8   --   7.44421978E+01  9.17695213E+00  2.87783089E-01  7.20256010E+00
  10   10   10     O    8   --   7.02469702E+01  9.32282232E+00  3.27803948E-01  7.35034167E+00
  11   11   11     O    8   --   7.70567839E+01  9.25476839E+00 -2.76342489E+00  7.25725569E+00
  12   12   12     O    8   --   7.73492400E+01  9.24503889E+00 -1.28493777E+00  7.25807628E+00
  13   13   13     O    8   --   6.96600797E+01  9.35042181E+00  3.23368014E-01  7.33436970E+00
  14   14   14     O    8   --   7.51388791E+01  9.20248991E+00  4.41803428E-01  7.22727766E+00
  15   15   15     O    8   --   7.50912596E+01  9.21807995E+00 -6.16608653E-01  7.22740551E+00
  16   16   16     O    8   --   6.96684940E+01  9.32021996E+00  9.17008043E-01  7.33435451E+00
  17   17   17     O    8   --   7.71098398E+01  9.25150666E+00 -7.12845243E-01  7.25693182E+00
  18   18   18     O    8   --   7.71474544E+01  9.24257050E+00 -1.59884956E-02  7.25682384E+00
  19   19   19     O    8   --   6.97317143E+01  9.36133484E+00  1.25034847E-01  7.33638004E+00
  20   20   20     O    8   --   7.43871097E+01  9.16700018E+00 -4.05962820E-01  7.20291941E+00
  21   21   21     O    8   --   7.44336493E+01  9.17447833E+00  5.86718264E-01  7.20350341E+00
  22   22   22     O    8   --   7.01696206E+01  9.31811026E+00  1.05236088E+00  7.34907639E+00
  23   23   23     O    8   --   7.73650311E+01  9.30341231E+00 -2.60160865E+00  7.25894280E+00
  24   24   24     O    8   --   7.73008628E+01  9.25843026E+00 -1.37196165E+00  7.25851731E+00
  25   25   25     Fe   26  --   5.12815191E+01  2.37748593E+01 -5.99765529E-01  1.41038389E+01
  26   26   26     Fe   26  --   5.10975647E+01  2.43384791E+01 -4.31585991E-01  1.41006573E+01
  27   27   27     Fe   26  --   5.04128364E+01  2.57688911E+01  1.69922882E+00  1.40804690E+01
  28   28   28     Fe   26  --   5.11029170E+01  2.38468916E+01 -6.81258146E-01  1.41006463E+01
  29   29   29     Fe   26  --   5.04291437E+01  3.31725960E+01  2.84227439E+00  1.40799791E+01
  30   30   30     Fe   26  --   5.12916949E+01  2.39836957E+01 -2.15376279E-01  1.41039531E+01
  31   31   31     Fe   26  --   5.03575712E+01  3.36235658E+01  1.93303037E+00  1.40807138E+01
  32   32   32     Fe   26  --   5.04102176E+01  3.22845033E+01  2.39625238E+00  1.40803623E+01
  33   33   33     Ni   28  --   5.61843886E+01  2.61648098E+01 -4.84225814E-01  1.66884742E+01
  34   34   34     Ni   28  --   5.63558810E+01  2.67257470E+01 -6.04865940E-02  1.66861218E+01
  35   35   35     Ni   28  --   5.61823333E+01  2.58280801E+01  3.18161655E-02  1.66885518E+01
  36   36   36     Ni   28  --   5.64859650E+01  2.64370507E+01  2.09835019E-01  1.66866454E+01
  37   37   37     Ni   28  --   5.55492400E+01  2.67239075E+01  2.80550300E-02  1.66951140E+01
  38   38   38     Ni   28  --   5.63558681E+01  2.64683398E+01  5.82334221E-02  1.66861459E+01
  39   39   39     Ni   28  --   5.64788246E+01  2.66137177E+01 -9.44789126E-02  1.66865742E+01
  40   40   40     Ni   28  --   5.67881543E+01  2.79319194E+01 -1.04071784E+00  1.66817383E+01
  41   41   41     Cu   29  --   9.52798855E+01  2.71330229E+01  1.60369446E-01  1.04059653E+01
  42   42   42     Cu   29  --   9.49407578E+01  2.80289257E+01 -4.57597566E-01  1.04056370E+01
  43   43   43     Cu   29  --   9.49532455E+01  2.72858113E+01 -8.87352347E-02  1.04057008E+01
  44   44   44     Cu   29  --   9.52641542E+01  2.71247257E+01  6.46909400E-01  1.04058677E+01
  45   45   45     Cu   29  --   9.49818943E+01  2.73332299E+01  4.73312307E-02  1.04055286E+01
  46   46   46     Cu   29  --   9.49698718E+01  2.79400971E+01 -4.32657945E-01  1.04054612E+01
  47   47   47     Cu   29  --   9.52840619E+01  2.73208947E+01  2.53549975E-01  1.04064201E+01
  48   48   48     Cu   29  --   9.52610241E+01  2.70340233E+01  7.40998897E-01  1.04062762E+01
------------------------------------------------------------------------------------------------
  Sum                            3.39320018E+03  8.75133832E+02 -8.58617621E-11  5.03999987E+02
```

The error bar is the root of the sum of the squares of the two changes in each element's mean. It covers the settings and the choice between these two functionals, and not the choice of how to divide space.

| Element | First run (e) | Lighter settings (e) | HSE06 (e) | ± |
| --- | --- | --- | --- | --- |
| Fe | +1.904 | +1.902 | +1.909 | 0.007 |
| Cu | +0.597 | +0.597 | +0.594 | 0.003 |
| Ni | +1.311 | +1.312 | +1.313 | 0.001 |
| O | -1.271 | -1.270 | -1.272 | 0.001 |

Hirshfeld's rule divides space otherwise. It shares the density at each point among the atoms in proportion to their free, neutral densities, and usually gives smaller charges. Here it was applied to the smooth valence density of the first run.

```
* Integrated atomic properties
# Integrable properties 1 to 4
# Id   cp   ncp   Name  Z   mult     Volume            Pop             Lap          electrons
  1    1    1      O    8   --   4.41093823E+01  8.27650529E+00 -2.59034672E+00  6.28543602E+00
  2    2    2      O    8   --   4.83224577E+01  8.29637909E+00 -2.03504546E+00  6.30950849E+00
  3    3    3      O    8   --   4.82124642E+01  8.33483485E+00 -2.11122210E+00  6.31237374E+00
  4    4    4      O    8   --   4.41421555E+01  8.27307402E+00 -2.54337585E+00  6.28626774E+00
  5    5    5      O    8   --   4.94063582E+01  8.33532649E+00 -2.17006440E+00  6.33274234E+00
  6    6    6      O    8   --   4.92380848E+01  8.30889662E+00 -2.16468115E+00  6.33182418E+00
  7    7    7      O    8   --   4.41697380E+01  8.29783223E+00 -2.58678168E+00  6.28714274E+00
  8    8    8      O    8   --   4.82353660E+01  8.31858485E+00 -2.10941382E+00  6.31245821E+00
  9    9    9      O    8   --   4.83380669E+01  8.31384321E+00 -2.03449609E+00  6.30953887E+00
  10   10   10     O    8   --   4.41713592E+01  8.28277460E+00 -2.58983304E+00  6.28711973E+00
  11   11   11     O    8   --   4.92241115E+01  8.32229696E+00 -2.16149060E+00  6.33177386E+00
  12   12   12     O    8   --   4.93952181E+01  8.31255245E+00 -2.16804302E+00  6.33273008E+00
  13   13   13     O    8   --   4.40824589E+01  8.25740177E+00 -2.53995092E+00  6.28414600E+00
  14   14   14     O    8   --   4.82385375E+01  8.30902396E+00 -2.11216266E+00  6.31196942E+00
  15   15   15     O    8   --   4.82134738E+01  8.31958795E+00 -2.11434846E+00  6.31188719E+00
  16   16   16     O    8   --   4.40865735E+01  8.26754355E+00 -2.54149213E+00  6.28420306E+00
  17   17   17     O    8   --   4.92604979E+01  8.31582700E+00 -2.16253581E+00  6.33196696E+00
  18   18   18     O    8   --   4.92800473E+01  8.30793648E+00 -2.16593880E+00  6.33203833E+00
  19   19   19     O    8   --   4.41416993E+01  8.26536702E+00 -2.54133549E+00  6.28623454E+00
  20   20   20     O    8   --   4.83138360E+01  8.29600120E+00 -2.03529742E+00  6.31036401E+00
  21   21   21     O    8   --   4.83356455E+01  8.31042592E+00 -2.03548189E+00  6.31041540E+00
  22   22   22     O    8   --   4.41100825E+01  8.27678043E+00 -2.59024003E+00  6.28542475E+00
  23   23   23     O    8   --   4.93983224E+01  8.35634698E+00 -2.17006847E+00  6.33267816E+00
  24   24   24     O    8   --   4.93610498E+01  8.31723548E+00 -2.16776326E+00  6.33256051E+00
  25   25   25     Fe   26  --   9.05002703E+01  2.51793961E+01  3.55656296E+00  1.55109499E+01
  26   26   26     Fe   26  --   9.03608278E+01  2.51466010E+01  3.56644894E+00  1.55123839E+01
  27   27   27     Fe   26  --   9.48723941E+01  2.63415028E+01  3.65025863E+00  1.55377462E+01
  28   28   28     Fe   26  --   9.03757539E+01  2.58494880E+01  3.56654833E+00  1.55123001E+01
  29   29   29     Fe   26  --   9.49935823E+01  3.12533244E+01  3.63273411E+00  1.55373266E+01
  30   30   30     Fe   26  --   9.05197291E+01  2.48487956E+01  3.55305716E+00  1.55109438E+01
  31   31   31     Fe   26  --   9.46990813E+01  3.15569518E+01  3.63056614E+00  1.55382400E+01
  32   32   32     Fe   26  --   9.48770830E+01  3.06608196E+01  3.63521654E+00  1.55375785E+01
  33   33   33     Ni   28  --   8.15178461E+01  3.32869722E+01  2.45314156E+00  1.77405316E+01
  34   34   34     Ni   28  --   8.59294117E+01  2.81152091E+01  2.57587921E+00  1.77640067E+01
  35   35   35     Ni   28  --   8.15124205E+01  2.90765958E+01  2.48105356E+00  1.77407459E+01
  36   36   36     Ni   28  --   8.60153941E+01  2.88986837E+01  2.56125468E+00  1.77611897E+01
  37   37   37     Ni   28  --   8.09625838E+01  3.27311314E+01  2.45310651E+00  1.77586961E+01
  38   38   38     Ni   28  --   8.59292007E+01  2.92068698E+01  2.56742523E+00  1.77640277E+01
  39   39   39     Ni   28  --   8.60078342E+01  2.79200600E+01  2.56845638E+00  1.77611799E+01
  40   40   40     Ni   28  --   8.20442762E+01  2.99088500E+01  2.47347029E+00  1.77227976E+01
  41   41   41     Cu   29  --   1.06161996E+02  2.83000964E+01  7.02672015E-01  1.07954088E+01
  42   42   42     Cu   29  --   1.05900660E+02  2.92305813E+01  6.75999712E-01  1.07936225E+01
  43   43   43     Cu   29  --   1.05913809E+02  2.97152277E+01  6.71958920E-01  1.07936410E+01
  44   44   44     Cu   29  --   1.06150248E+02  2.88750871E+01  6.96758331E-01  1.07954569E+01
  45   45   45     Cu   29  --   1.05966343E+02  2.91550870E+01  6.78980122E-01  1.07934767E+01
  46   46   46     Cu   29  --   1.05951761E+02  2.85014320E+01  6.84251118E-01  1.07934744E+01
  47   47   47     Cu   29  --   1.06134487E+02  2.80377553E+01  7.04362799E-01  1.07957191E+01
  48   48   48     Cu   29  --   1.06116205E+02  2.83123168E+01  7.01246030E-01  1.07957512E+01
------------------------------------------------------------------------------------------------
  Sum                            3.39320018E+03  8.89381213E+02 -1.85374383E-10  5.03999999E+02
```

critic2 took 26.6 s, reading the grids included, with 16 threads (AMD EPYC).

| Element | Valence | Mean N | Hirshfeld charge (e) | Bader charge (e) |
| --- | --- | --- | --- | --- |
| Fe | 16 | 15.525 | +0.475 | +1.904 |
| Cu | 11 | 10.795 | +0.205 | +0.597 |
| Ni | 18 | 17.752 | +0.248 | +1.311 |
| O | 6 | 6.310 | -0.310 | -1.271 |

The nominal charges are oxidation states that were assumed with the composition, and not calculated, so they need not be this structure's. Against them the mean Bader charges are Fe +1.90 for +2 (95%), Cu +0.60 for +2 (30%), Ni +1.31 for +2 (66%) and O -1.27 for -2 (64%).

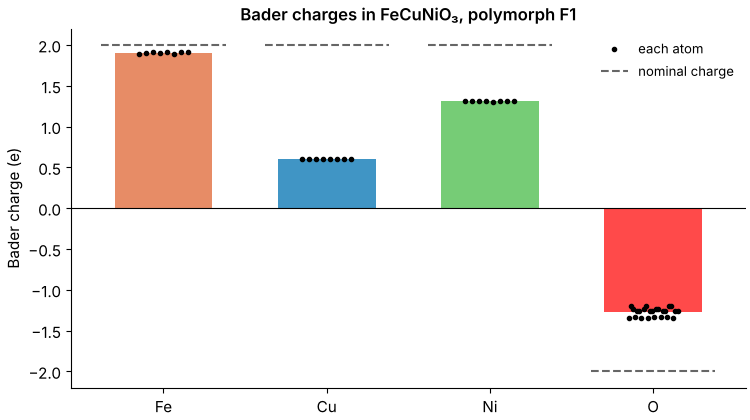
Ordering F1-4 (C2). The Bader charge of each atom (dots) and each element's mean (bars), with the assumed nominal charges (dashed).

Neighbours are pairs with no third atom in the sphere that they span, and within 1.2 times either atom's nearest distance, with each distance scaled by the two covalent radii. A contact with under a fifth of the density of the densest one between the same elements is left out, as is one whose line dips twice. Along each pair's straight line the density of all electrons was interpolated, and its least value found. That lies close to the bond critical point of an unbent bond. It is low where closed shells touch, and higher where electrons are shared. Its place divides the distance into two radii.

| Pair | Distance (Å) | In the cell | Least density (e/Å³) | First radius (Å) | Second radius (Å) |
| --- | --- | --- | --- | --- | --- |
| Cu2–O6 | 1.817 | 2 | 0.845 | 0.89 | 0.93 |
| Cu3–O10 | 1.818 | 2 | 0.844 | 0.89 | 0.93 |
| Cu4–O11 | 1.819 | 2 | 0.845 | 0.89 | 0.93 |
| Cu1–O2 | 1.820 | 2 | 0.843 | 0.89 | 0.93 |
| Cu1–O5 | 1.822 | 1 | 0.832 | 0.89 | 0.93 |
| Cu4–O12 | 1.822 | 1 | 0.833 | 0.89 | 0.93 |
| Cu1–O5 | 1.823 | 1 | 0.831 | 0.89 | 0.93 |
| Cu4–O12 | 1.823 | 1 | 0.831 | 0.89 | 0.93 |
| Cu2–O3 | 1.824 | 1 | 0.828 | 0.89 | 0.93 |
| Cu2–O3 | 1.825 | 1 | 0.827 | 0.89 | 0.93 |
| Cu3–O9 | 1.825 | 1 | 0.826 | 0.89 | 0.93 |
| Cu3–O9 | 1.826 | 1 | 0.825 | 0.89 | 0.93 |
| Fe1–O2 | 1.933 | 2 | 0.730 | 0.96 | 0.98 |
| Fe2–O11 | 1.936 | 2 | 0.724 | 0.95 | 0.99 |
| Fe1–O9 | 1.959 | 1 | 0.673 | 0.96 | 1.00 |
| Fe1–O3 | 1.960 | 2 | 0.672 | 0.96 | 1.00 |
| Fe1–O9 | 1.960 | 1 | 0.672 | 0.96 | 1.00 |
| Fe2–O3 | 1.962 | 2 | 0.668 | 0.96 | 1.00 |
| Fe2–O9 | 1.962 | 2 | 0.669 | 0.96 | 1.00 |
| Fe3–O6 | 2.017 | 1 | 0.582 | 0.99 | 1.03 |
| Fe3–O6 | 2.018 | 1 | 0.581 | 0.99 | 1.03 |
| Fe4–O10 | 2.019 | 1 | 0.579 | 0.99 | 1.03 |
| Fe4–O10 | 2.020 | 1 | 0.578 | 0.99 | 1.03 |
| Fe5–O10 | 2.021 | 2 | 0.577 | 0.99 | 1.03 |
| Fe5–O6 | 2.021 | 1 | 0.576 | 0.99 | 1.03 |
| Fe3–O6 | 2.022 | 2 | 0.576 | 0.99 | 1.03 |
| Fe3–O5 | 2.022 | 2 | 0.577 | 0.99 | 1.03 |
| Fe4–O12 | 2.022 | 1 | 0.575 | 0.99 | 1.03 |
| Fe5–O12 | 2.022 | 1 | 0.577 | 0.99 | 1.03 |
| Fe5–O6 | 2.022 | 1 | 0.575 | 0.99 | 1.03 |
| Fe3–O12 | 2.023 | 2 | 0.574 | 0.99 | 1.03 |
| Fe4–O12 | 2.023 | 1 | 0.574 | 0.99 | 1.03 |
| Fe5–O12 | 2.023 | 1 | 0.575 | 0.99 | 1.03 |
| Fe3–O5 | 2.024 | 2 | 0.573 | 0.99 | 1.03 |
| Fe3–O10 | 2.024 | 1 | 0.573 | 0.99 | 1.03 |
| Fe3–O10 | 2.025 | 1 | 0.571 | 0.99 | 1.03 |
| Fe4–O5 | 2.025 | 2 | 0.572 | 0.99 | 1.03 |
| Fe2–O1 | 2.151 | 1 | 0.418 | 1.05 | 1.10 |
| Fe1–O7 | 2.151 | 1 | 0.417 | 1.05 | 1.10 |
| Fe1–O7 | 2.152 | 1 | 0.416 | 1.05 | 1.10 |
| Fe2–O1 | 2.152 | 1 | 0.416 | 1.05 | 1.10 |
| Fe2–O7 | 2.153 | 1 | 0.416 | 1.05 | 1.10 |
| Fe2–O7 | 2.154 | 1 | 0.415 | 1.06 | 1.10 |
| Fe2–O4 | 2.154 | 1 | 0.417 | 1.06 | 1.10 |
| Fe2–O4 | 2.155 | 1 | 0.416 | 1.06 | 1.10 |
| Fe1–O1 | 2.163 | 1 | 0.405 | 1.06 | 1.10 |
| Fe1–O1 | 2.164 | 1 | 0.404 | 1.06 | 1.10 |
| Fe1–O8 | 2.173 | 1 | 0.399 | 1.06 | 1.11 |
| Fe1–O8 | 2.174 | 1 | 0.398 | 1.07 | 1.11 |
| Ni3–O11 | 1.991 | 1 | 0.545 | 0.96 | 1.04 |
| Ni3–O11 | 1.992 | 1 | 0.544 | 0.96 | 1.04 |
| Ni3–O2 | 1.993 | 1 | 0.542 | 0.96 | 1.04 |
| Ni2–O2 | 1.994 | 2 | 0.541 | 0.96 | 1.04 |
| Ni2–O11 | 1.994 | 1 | 0.541 | 0.96 | 1.04 |
| Ni3–O2 | 1.994 | 1 | 0.541 | 0.96 | 1.04 |
| Ni2–O11 | 1.995 | 1 | 0.539 | 0.96 | 1.04 |
| Ni3–O9 | 2.006 | 1 | 0.518 | 0.96 | 1.04 |
| Ni3–O9 | 2.007 | 1 | 0.517 | 0.96 | 1.04 |
| Ni2–O3 | 2.008 | 2 | 0.515 | 0.96 | 1.04 |
| Ni4–O8 | 2.073 | 2 | 0.441 | 1.00 | 1.08 |
| Ni1–O8 | 2.074 | 2 | 0.442 | 1.00 | 1.08 |
| Ni1–O1 | 2.076 | 2 | 0.436 | 1.00 | 1.08 |
| Ni1–O4 | 2.082 | 2 | 0.433 | 1.00 | 1.08 |
| Ni4–O4 | 2.082 | 2 | 0.432 | 1.00 | 1.08 |
| Ni4–O7 | 2.082 | 1 | 0.429 | 1.00 | 1.08 |
| Ni4–O7 | 2.083 | 1 | 0.428 | 1.00 | 1.08 |
| Ni5–O8 | 2.091 | 2 | 0.424 | 1.00 | 1.09 |
| Ni1–O1 | 2.100 | 2 | 0.409 | 1.01 | 1.09 |
| Ni1–O4 | 2.102 | 2 | 0.411 | 1.01 | 1.09 |
| Ni5–O1 | 2.103 | 1 | 0.407 | 1.01 | 1.09 |
| Ni5–O1 | 2.104 | 1 | 0.407 | 1.01 | 1.09 |
| Ni1–O7 | 2.111 | 1 | 0.399 | 1.01 | 1.10 |
| Ni1–O7 | 2.112 | 1 | 0.399 | 1.01 | 1.10 |
| Ni5–O7 | 2.113 | 2 | 0.398 | 1.01 | 1.10 |
| Ni2–O7 | 2.141 | 2 | 0.370 | 1.03 | 1.11 |
| Ni2–O8 | 2.144 | 2 | 0.369 | 1.03 | 1.11 |
| Ni3–O1 | 2.148 | 2 | 0.363 | 1.03 | 1.12 |
| Ni2–O4 | 2.150 | 2 | 0.364 | 1.03 | 1.12 |
| Ni3–O4 | 2.152 | 1 | 0.362 | 1.01 | 1.14 |
| Ni3–O4 | 2.153 | 1 | 0.362 | 1.01 | 1.14 |
| Ni3–O8 | 2.159 | 2 | 0.356 | 1.01 | 1.14 |
| Ni1–Ni3 | 2.972 | 1 | 0.133 | 1.49 | 1.49 |
| Ni1–Ni3 | 2.973 | 1 | 0.133 | 1.49 | 1.49 |
| Ni1–Ni2 | 2.975 | 2 | 0.133 | 1.49 | 1.49 |
| Ni3–Ni5 | 2.976 | 1 | 0.133 | 1.49 | 1.49 |
| Ni3–Ni5 | 2.977 | 1 | 0.132 | 1.49 | 1.49 |
| Ni3–Ni4 | 2.983 | 2 | 0.136 | 1.49 | 1.49 |
| Ni2–Ni5 | 2.984 | 2 | 0.133 | 1.49 | 1.49 |

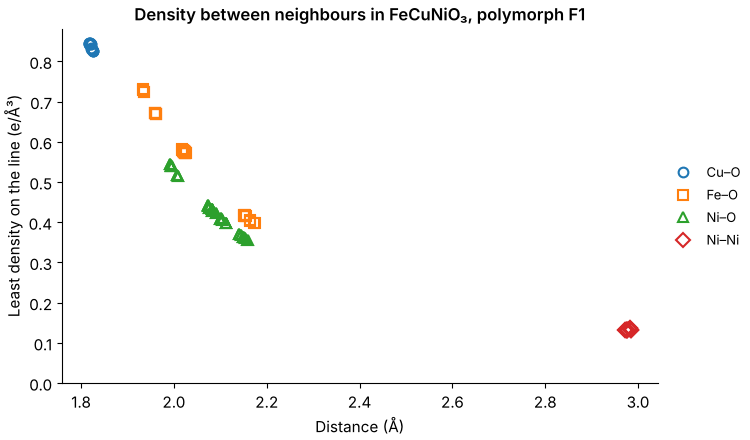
Ordering F1-4 (C2). The least electron density on the straight line between each pair of neighbours, against their distance.

This is the density in e/Å³ along the densest contact of each pair of elements, against the share of the way from the first atom to the second.

| Share | Cu–O, 1.82 Å | Fe–O, 1.93 Å | Ni–O, 1.99 Å | Ni–Ni, 2.98 Å |
| --- | --- | --- | --- | --- |
| 0.15 | 41.7 | 27.1 | 29.9 | 12.6 |
| 0.20 | 23.3 | 17.1 | 15.8 | 3.8 |
| 0.25 | 11 | 8.88 | 7 | 1.27 |
| 0.30 | 4.93 | 4.29 | 3.04 | 0.515 |
| 0.35 | 2.34 | 2.12 | 1.42 | 0.271 |
| 0.40 | 1.29 | 1.17 | 0.784 | 0.182 |
| 0.45 | 0.916 | 0.809 | 0.57 | 0.147 |
| 0.50 | 0.852 | 0.731 | 0.556 | 0.136 |
| 0.55 | 0.979 | 0.827 | 0.67 | 0.144 |
| 0.60 | 1.28 | 1.09 | 0.92 | 0.178 |
| 0.65 | 1.8 | 1.55 | 1.36 | 0.267 |
| 0.70 | 2.58 | 2.27 | 2.05 | 0.515 |
| 0.75 | 3.71 | 3.37 | 3.13 | 1.27 |
| 0.80 | 5.19 | 4.89 | 4.68 | 3.83 |
| 0.85 | 7.1 | 6.81 | 6.64 | 12.6 |

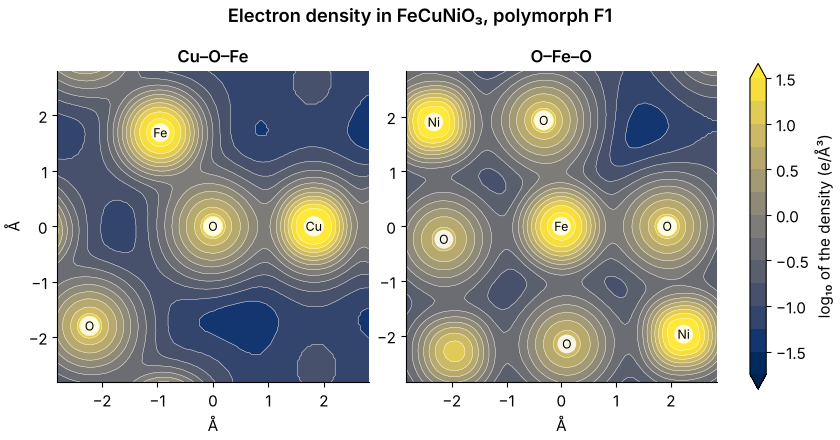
Ordering F1-4 (C2). The density of all electrons in planes through Cu–O–Fe and O–Fe–O, with contours a quarter of a decade apart. Atoms within 0.35 Å of a plane are labelled.

The electron localisation function, ELF, is near 1 where electrons pair, 0.5 in a uniform gas, and near 0 between closed shells. It was found from the smooth valence orbitals, as the mean of the two spins', on a grid of 36×36×98 points, so it is only qualitative near a nucleus, and means nothing inside the cores. These are its values along the same lines.

| Share | Cu–O | Fe–O | Ni–O | Ni–Ni |
| --- | --- | --- | --- | --- |
| 0.25 | 0.02 | 0.65 | 0.39 | 0.27 |
| 0.30 | 0.05 | 0.54 | 0.25 | 0.16 |
| 0.35 | 0.09 | 0.36 | 0.15 | 0.10 |
| 0.40 | 0.12 | 0.21 | 0.09 | 0.08 |
| 0.45 | 0.16 | 0.18 | 0.08 | 0.07 |
| 0.50 | 0.28 | 0.28 | 0.20 | 0.07 |
| 0.55 | 0.52 | 0.48 | 0.46 | 0.07 |
| 0.60 | 0.76 | 0.69 | 0.71 | 0.08 |
| 0.65 | 0.85 | 0.81 | 0.83 | 0.10 |
| 0.70 | 0.84 | 0.85 | 0.86 | 0.17 |
| 0.75 | 0.81 | 0.82 | 0.84 | 0.28 |

| Pair | Mean ELF where the density is least |
| --- | --- |
| Cu–O | 0.24 |
| Fe–O | 0.21 |
| Ni–O | 0.12 |
| Ni–Ni | 0.07 |

Its maxima above 0.6 that lie over 0.45 Å from every nucleus mark bonding pairs, lone pairs, or the closed outer shell of an anion or a cation. One this close to a heavy atom can lie inside its core. In a void with almost no density the function is unreliable. Those over 0.5 Å beyond the nearest atom's covalent radius aren't listed. This is the highest beside each site.

| Nearest site | ELF | Fractional position | Distance (Å) | Next nearest | Its distance (Å) |
| --- | --- | --- | --- | --- | --- |
| O3 | 0.86 | 0.778 0.611 0.296 | 0.57 | Ni2 | 1.48 |
| O9 | 0.86 | 0.278 0.111 0.296 | 0.57 | Ni3 | 1.48 |
| O2 | 0.86 | 0.722 0.389 0.694 | 0.62 | Ni2 | 1.38 |
| O11 | 0.86 | 0.722 0.889 0.694 | 0.62 | Ni3 | 1.37 |
| O10 | 0.85 | 0.111 0.111 0.051 | 0.58 | Fe4 | 1.46 |
| O6 | 0.85 | 0.611 0.611 0.051 | 0.59 | Fe3 | 1.45 |
| O5 | 0.85 | 0.111 0.611 0.051 | 0.58 | Fe3 | 1.46 |
| O12 | 0.85 | 0.611 0.111 0.051 | 0.58 | Fe5 | 1.45 |
| O1 | 0.84 | 0.028 0.611 0.551 | 0.62 | Ni1 | 1.46 |
| O7 | 0.84 | 0.028 0.111 0.551 | 0.63 | Ni4 | 1.46 |
| O4 | 0.84 | 0.361 0.611 0.551 | 0.62 | Ni1 | 1.47 |
| O8 | 0.84 | 0.361 0.250 0.551 | 0.61 | Ni1 | 1.47 |

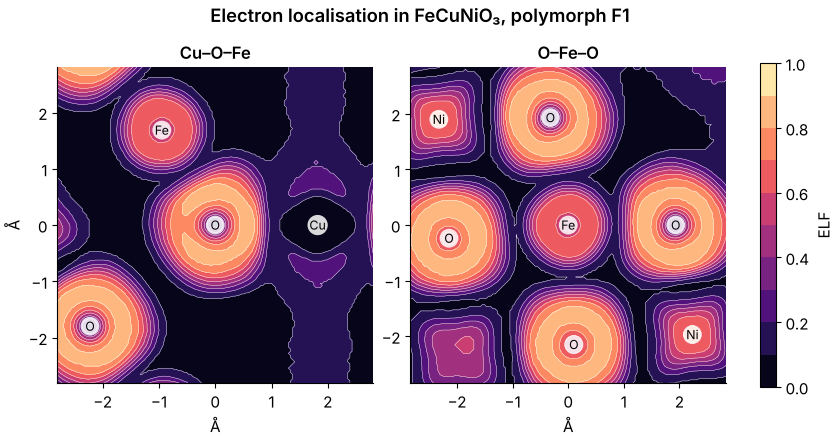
Ordering F1-4 (C2). The electron localisation function of the valence electrons in planes through Cu–O–Fe and O–Fe–O. Atoms within 0.35 Å of a plane are labelled, and values inside their cores mean nothing. Any specks or ragged edges where the density is low are numerical noise.

VASP averages an electron's electrostatic energy in the smooth density over a small sphere round each nucleus. Between atoms of one element, a lower energy tends to bind the core electrons more tightly. It isn't a core level, which also feels exchange and correlation, and the true shape of the atom's own shells inside its sphere. So calculated core levels can split by more or less. These are VASP's values in eV, with the atoms in order of atomic number.

```
 average (electrostatic) potential at core
       1-118.7654       2-118.2994       3-118.6823       4-118.4297       5-118.4293
       6-118.4602       7-118.7292       8-118.6802       9-118.2982      10-118.7293
      11-118.4607      12-118.4292      13-118.4679      14-118.6938      15-118.6959
      16-118.4665      17-118.4521      18-118.4497      19-118.4319      20-118.2787
      21-118.2771      22-118.7662      23-118.4336      24-118.4379      25 -93.0565
      26 -93.0410      27 -92.6748      28 -93.0425      29 -92.6758      30 -93.0560
      31 -92.6725      32 -92.6762      33 -88.2643      34 -87.7535      35 -88.2611
      36 -87.7879      37 -88.1102      38 -87.7539      39 -87.7874      40 -88.4147
      41 -58.0555      42 -58.1132      43 -58.1131      44 -58.0552      45 -58.1122
      46 -58.1124      47 -58.0546      48 -58.0548
```

| Site | Energy at the core (eV) | Below the element's mean (eV) | Madelung potential of the Bader charges (V) | Of the nominal charges (V) |
| --- | --- | --- | --- | --- |
| Fe1 | -93.056 | +0.19 | -20.56 | -29.51 |
| Fe2 | -93.042 | +0.18 | -20.65 | -29.63 |
| Fe3 | -92.675 | -0.19 | -21.36 | -26.61 |
| Fe4 | -92.676 | -0.19 | -21.37 | -26.65 |
| Fe5 | -92.672 | -0.19 | -21.37 | -26.59 |
| Cu1 | -58.055 | -0.03 | -8.90 | -14.02 |
| Cu2 | -58.113 | +0.03 | -8.79 | -14.02 |
| Cu3 | -58.112 | +0.03 | -8.79 | -14.01 |
| Cu4 | -58.055 | -0.03 | -8.91 | -14.03 |
| Ni1 | -88.263 | +0.25 | -15.30 | -32.44 |
| Ni2 | -87.754 | -0.26 | -16.09 | -29.03 |
| Ni3 | -87.788 | -0.23 | -16.03 | -28.93 |
| Ni4 | -88.110 | +0.09 | -15.31 | -32.87 |
| Ni5 | -88.415 | +0.40 | -15.29 | -32.00 |
| O1 | -118.766 | +0.26 | +17.19 | +15.95 |
| O2 | -118.299 | -0.21 | +14.11 | +24.59 |
| O3 | -118.681 | +0.17 | +15.13 | +24.41 |
| O4 | -118.431 | -0.08 | +16.44 | +15.98 |
| O5 | -118.429 | -0.08 | +15.41 | +25.00 |
| O6 | -118.460 | -0.05 | +15.46 | +25.06 |
| O7 | -118.729 | +0.22 | +17.20 | +15.77 |
| O8 | -118.467 | -0.04 | +16.42 | +16.17 |
| O9 | -118.695 | +0.18 | +15.16 | +24.44 |
| O10 | -118.451 | -0.06 | +15.44 | +25.01 |
| O11 | -118.278 | -0.23 | +14.09 | +24.54 |
| O12 | -118.436 | -0.07 | +15.42 | +25.05 |

The Madelung potentials are Ewald sums over point charges at the other nuclei. A higher one binds electrons more tightly, but it leaves out the atom's own charge and the shapes of its neighbours, so it need not follow small shifts. Their energy, E = ½ Σ qV, is -10.46 eV per atom with the Bader charges and -23.05 with the nominal ones.

### Ordering F1-1 (P21/m)

The cell has 24 atoms, and these vectors in Å, which fix the axes x, y and z and all fractional coordinates: a₁ = (0.0000, -3.0016, 0.0000); a₂ = (-5.1616, 0.0000, -0.0072); a₃ = (1.7313, 0.0000, -16.2440). The density is that of r²SCAN+rVV10 in VASP at 600 eV, on an 8×5×2 mesh of k-points, and is tabulated on a grid of 54×90×288 points. A Hubbard U − J of 2.8 eV on the d shell of Fe and 2.4 eV on the d shell of Ni is added, as calculated in VASP for this composition, chosen within the range tried to match HSE06's moment, and the structure is kept as it was relaxed, without a U and with the relaxation's own spins. The spins are in the lowest collinear order that was found for a cell of 24 atoms, with opposed sublattices.

```
       N       E                     dE             d eps       ncg     rms          rms(c)
DAV:   1     0.881277458677E+04    0.88128E+04   -0.10137E+05 37080   0.516E+03
DAV:   2     0.318788371881E+04   -0.56249E+04   -0.51297E+04 33368   0.195E+03
DAV:   3     0.647043594094E+03   -0.25408E+04   -0.23894E+04 43448   0.121E+03
DAV:   4    -0.667894353169E+02   -0.71383E+03   -0.65869E+03 48832   0.833E+02
DAV:   5    -0.260560650331E+03   -0.19377E+03   -0.16992E+03 49672   0.547E+02
DAV:   6    -0.329122169834E+03   -0.68562E+02   -0.62105E+02 50776   0.350E+02    0.588E+01
DAV:   7    -0.237105015368E+03    0.92017E+02   -0.36748E+02 49960   0.406E+02    0.311E+01
DAV:   8    -0.238851370722E+03   -0.17464E+01   -0.11969E+02 50920   0.226E+02    0.207E+01
DAV:   9    -0.241213386434E+03   -0.23620E+01   -0.48944E+01 51056   0.124E+02    0.159E+01
DAV:  10    -0.242488298601E+03   -0.12749E+01   -0.15250E+01 49592   0.856E+01    0.136E+01
DAV:  11    -0.243167407454E+03   -0.67911E+00   -0.54141E+00 50968   0.329E+01    0.100E+01
DAV:  12    -0.243581264818E+03   -0.41386E+00   -0.24007E+00 50992   0.264E+01    0.612E+00
DAV:  13    -0.243643214903E+03   -0.61950E-01   -0.82734E-01 49120   0.159E+01    0.349E+00
DAV:  14    -0.243682572946E+03   -0.39358E-01   -0.38257E-01 51024   0.949E+00    0.196E+00
DAV:  15    -0.243697305366E+03   -0.14732E-01   -0.15403E-01 50096   0.769E+00    0.118E+00
DAV:  16    -0.243697776587E+03   -0.47122E-03   -0.61562E-02 51064   0.359E+00    0.771E-01
DAV:  17    -0.243697678673E+03    0.97913E-04   -0.26281E-02 50832   0.247E+00    0.274E-01
DAV:  18    -0.243698465589E+03   -0.78692E-03   -0.10613E-02 50280   0.164E+00    0.184E-01
DAV:  19    -0.243698830186E+03   -0.36460E-03   -0.42264E-03 50456   0.893E-01    0.108E-01
DAV:  20    -0.243698949358E+03   -0.11917E-03   -0.16207E-03 47704   0.470E-01    0.836E-02
DAV:  21    -0.243699018240E+03   -0.68882E-04   -0.68126E-04 46744   0.295E-01    0.532E-02
DAV:  22    -0.243699007821E+03    0.10418E-04   -0.32406E-04 44088   0.327E-01    0.239E-02
DAV:  23    -0.243699027493E+03   -0.19672E-04   -0.12686E-04 34264   0.157E-01    0.155E-02
DAV:  24    -0.243699023967E+03    0.35261E-05   -0.43613E-05 24536   0.925E-02
   1 F= -.24369902E+03 E0= -.24369902E+03  d E =-.698597E-89  mag=    10.0003
```

This is critic2's table, with the atoms in order of atomic number. Volumes are in bohr³, each of 0.14818 Å³. The last column has the valence electrons in each basin, and the columns cp, ncp and mult, which label the sites, aren't used. Nor are Pop and Lap, the sums of the whole density and its Laplacian, which the cusps spoil.

```
* Integrated atomic properties
# Integrable properties 1 to 4
# Id   cp   ncp   Name  Z   mult     Volume            Pop             Lap          electrons
  1    1    1      O    8   --   6.96404186E+01  9.30045189E+00  5.56055735E-03  7.31560223E+00
  2    2    2      O    8   --   7.50765651E+01  9.23488529E+00 -3.10887168E-01  7.22803811E+00
  3    3    3      O    8   --   7.42997994E+01  9.17304381E+00 -5.59105539E-02  7.19993524E+00
  4    4    4      O    8   --   7.01264657E+01  9.33063502E+00 -4.91042900E-02  7.33008195E+00
  5    5    5      O    8   --   7.69809124E+01  9.22684527E+00 -8.11535306E-03  7.25492402E+00
  6    6    6      O    8   --   7.72569124E+01  9.23666272E+00 -1.75282956E-01  7.25591017E+00
  7    7    4      O    8   --   7.01265574E+01  9.33062735E+00 -4.90040968E-02  7.33006246E+00
  8    8    1      O    8   --   6.96403860E+01  9.30047951E+00  5.65126196E-03  7.31563398E+00
  9    9    3      O    8   --   7.42990305E+01  9.17304714E+00 -5.61533333E-02  7.19991332E+00
  10   10   2      O    8   --   7.50725643E+01  9.23444293E+00 -3.10313239E-01  7.22762092E+00
  11   11   6      O    8   --   7.72581224E+01  9.23690464E+00 -1.75863432E-01  7.25615732E+00
  12   12   5      O    8   --   7.69769965E+01  9.22647818E+00 -8.01044188E-03  7.25455101E+00
  13   13   7      Fe   26  --   5.11107543E+01  2.34389595E+01  1.36093279E-02  1.41189426E+01
  14   14   7      Fe   26  --   5.11169904E+01  2.34396283E+01  1.35626983E-02  1.41196220E+01
  15   15   8      Fe   26  --   5.02531045E+01  2.31629939E+01  1.21499070E-02  1.40874361E+01
  16   16   8      Fe   26  --   5.02507584E+01  2.31626568E+01  1.21495268E-02  1.40870928E+01
  17   17   9      Ni   28  --   5.63992312E+01  2.58335298E+01 -5.98318761E-02  1.67091501E+01
  18   18   10     Ni   28  --   5.64768083E+01  2.60615123E+01  2.42051725E-02  1.66927724E+01
  19   19   10     Ni   28  --   5.64733599E+01  2.60611488E+01  2.40950192E-02  1.66924230E+01
  20   20   9      Ni   28  --   5.63989408E+01  2.58334922E+01 -5.97422144E-02  1.67091006E+01
  21   21   11     Cu   29  --   9.57165767E+01  2.77627908E+01  3.17908129E-01  1.04037593E+01
  22   22   12     Cu   29  --   9.59541720E+01  2.74540753E+01  2.85782851E-01  1.04039059E+01
  23   23   12     Cu   29  --   9.59524571E+01  2.74539133E+01  2.86324718E-01  1.04037224E+01
  24   24   11     Cu   29  --   9.57175069E+01  2.77627102E+01  3.17219786E-01  1.04036412E+01
------------------------------------------------------------------------------------------------
  Sum                            1.69857539E+03  4.18431915E+02 -2.47362131E-11  2.51999999E+02
```

critic2 took 4.4 s, reading the grids included, with 16 threads (Intel(R) Xeon(R) Processor).

The basins hold 252.000 of the cell's 252 valence electrons, and fill 251.70 of its 251.70 Å³. An atom's charge is the valence count that the calculation gives it, less the electrons N in its basin. Its radius is that of a sphere of the basin's volume.

The moments are sums of VASP's spin density in soft-edged spheres round the atoms, as large as can be without overlapping (radii O 0.82 Å, Fe 0.88 Å, Ni 0.90 Å). They miss the spin between the spheres, so they can lie below VASP's projected moments.

| Site | Atoms | Fractional position | Valence | N | Charge (e) | Volume (Å³) | Radius (Å) | Moment in a sphere (μB) |
| --- | --- | --- | --- | --- | --- | --- | --- | --- |
| Fe1 | 2 | 0.250 0.968 0.654 | 16 | 14.119 | +1.881 | 7.57 | 1.22 | +3.93, -3.93 |
| Fe2 | 2 | 0.250 0.750 0.001 | 16 | 14.087 | +1.913 | 7.45 | 1.21 | +3.97, +3.97 |
| Cu1 | 2 | 0.750 0.854 0.824 | 11 | 10.404 | +0.596 | 14.18 | 1.50 | +0.06, +0.01 |
| Cu2 | 2 | 0.750 0.640 0.177 | 11 | 10.404 | +0.596 | 14.22 | 1.50 | +0.02, +0.06 |
| Ni1 | 2 | 0.750 0.748 0.499 | 18 | 16.709 | +1.291 | 8.36 | 1.26 | +1.66, -1.66 |
| Ni2 | 2 | 0.750 0.465 0.650 | 18 | 16.693 | +1.307 | 8.37 | 1.26 | -1.65, +1.65 |
| O1 | 2 | 0.250 0.613 0.572 | 6 | 7.316 | -1.316 | 10.32 | 1.35 | +0.04, -0.04 |
| O2 | 2 | 0.750 0.822 0.711 | 6 | 7.228 | -1.228 | 11.12 | 1.38 | +0.18, -0.17 |
| O3 | 2 | 0.750 0.683 0.289 | 6 | 7.200 | -1.200 | 11.01 | 1.38 | -0.05, +0.05 |
| O4 | 2 | 0.250 0.898 0.427 | 6 | 7.330 | -1.330 | 10.39 | 1.35 | -0.06, +0.06 |
| O5 | 2 | 0.750 0.894 0.936 | 6 | 7.255 | -1.255 | 11.41 | 1.40 | +0.27, +0.26 |
| O6 | 2 | 0.750 0.604 0.065 | 6 | 7.256 | -1.256 | 11.45 | 1.40 | +0.26, +0.27 |

For an error bar the charges were found again in r²SCAN+U with lighter settings: 500 eV, a 3×2×1 mesh, a grid of 48×72×240 points and no rVV10.

```
* Integrated atomic properties
# Integrable properties 1 to 4
# Id   cp   ncp   Name  Z   mult     Volume            Pop             Lap          electrons
  1    1    1      O    8   --   6.96449886E+01  9.36444906E+00 -2.42089898E-01  7.31743984E+00
  2    2    2      O    8   --   7.48923205E+01  9.25028427E+00 -3.14087935E-01  7.22405721E+00
  3    3    3      O    8   --   7.41432171E+01  9.18998122E+00 -1.74634417E-02  7.19607134E+00
  4    4    4      O    8   --   7.00750978E+01  9.30154470E+00  4.27314553E-01  7.33155943E+00
  5    5    5      O    8   --   7.67991972E+01  9.21843551E+00 -4.97302392E-01  7.25159318E+00
  6    6    6      O    8   --   7.70586244E+01  9.21825494E+00  2.01468028E-01  7.25268154E+00
  7    7    4      O    8   --   7.00766968E+01  9.30155867E+00  4.26725787E-01  7.33166216E+00
  8    8    1      O    8   --   6.96441668E+01  9.36448806E+00 -2.45661673E-01  7.31740812E+00
  9    9    3      O    8   --   7.41448571E+01  9.18996912E+00 -1.51417986E-02  7.19627739E+00
  10   10   2      O    8   --   7.48847455E+01  9.24976502E+00 -3.12760216E-01  7.22344420E+00
  11   11   6      O    8   --   7.70610038E+01  9.21861581E+00  2.00457795E-01  7.25308732E+00
  12   12   5      O    8   --   7.67953351E+01  9.21812625E+00 -4.96123904E-01  7.25123762E+00
  13   13   7      Fe   26  --   5.12443861E+01  2.58191960E+01 -1.14121049E-01  1.41193134E+01
  14   14   7      Fe   26  --   5.12526755E+01  2.58201146E+01 -1.15845407E-01  1.41201960E+01
  15   15   8      Fe   26  --   5.05174483E+01  3.13056576E+01  7.90753810E-01  1.40893336E+01
  16   16   8      Fe   26  --   5.05139815E+01  3.13052608E+01  7.89792666E-01  1.40889470E+01
  17   17   9      Ni   28  --   5.64685973E+01  3.07494008E+01  1.98491186E-01  1.67095203E+01
  18   18   10     Ni   28  --   5.65749407E+01  2.60817121E+01 -8.54537427E-02  1.66934051E+01
  19   19   10     Ni   28  --   5.65716838E+01  2.60814187E+01 -8.48408743E-02  1.66930316E+01
  20   20   9      Ni   28  --   5.64681468E+01  3.07492961E+01  1.96179582E-01  1.67094461E+01
  21   21   11     Cu   29  --   9.58051400E+01  2.72104492E+01 -2.78275011E-02  1.04074711E+01
  22   22   12     Cu   29  --   9.60620196E+01  2.79227732E+01 -3.15653429E-01  1.04079585E+01
  23   23   12     Cu   29  --   9.60657822E+01  2.79225137E+01 -3.18838524E-01  1.04077105E+01
  24   24   11     Cu   29  --   9.58103387E+01  2.72103126E+01 -2.79716227E-02  1.04071367E+01
------------------------------------------------------------------------------------------------
  Sum                            1.69857539E+03  4.49263578E+02 -7.42394306E-11  2.51999989E+02
```

critic2 took 2.3 s, reading the grids included, with 16 threads (AMD EPYC).

Then they were found with those settings in the hybrid HSE06, with no U.

```
       N       E                     dE             d eps       ncg     rms          rms(c)
DAV:   1    -0.200834829063E+03   -0.20083E+03   -0.24562E+00  3932   0.396E+01    0.241E+00
DAV:   2    -0.200905871813E+03   -0.71043E-01   -0.18233E+00  4504   0.217E+01    0.340E+00
DAV:   3    -0.200928100817E+03   -0.22229E-01   -0.27173E-01  4536   0.767E+00    0.295E+00
DAV:   4    -0.200929458005E+03   -0.13572E-02   -0.85104E-02  3940   0.328E+00    0.170E+00
DAV:   5    -0.200927875862E+03    0.15821E-02   -0.19852E-02  3680   0.188E+00    0.137E+00
DAV:   6    -0.200927615292E+03    0.26057E-03   -0.11914E-02  3672   0.130E+00    0.891E-01
DAV:   7    -0.200927175575E+03    0.43972E-03   -0.22172E-03  2040   0.958E-01    0.703E-01
DAV:   8    -0.200926810723E+03    0.36485E-03   -0.75911E-04  1576   0.608E-01    0.516E-01
DAV:   9    -0.200926618668E+03    0.19205E-03   -0.80300E-04  1440   0.517E-01    0.384E-01
DAV:  10    -0.200926504439E+03    0.11423E-03   -0.48532E-04  1328   0.666E-01    0.286E-01
DAV:  11    -0.200926515774E+03   -0.11335E-04   -0.10751E-03  1408   0.391E-01    0.194E-01
DAV:  12    -0.200926518907E+03   -0.31332E-05   -0.48146E-04  1284   0.653E-01    0.145E-01
DAV:  13    -0.200926539703E+03   -0.20796E-04   -0.49580E-04  1296   0.350E-01    0.103E-01
DAV:  14    -0.200926561532E+03   -0.21829E-04   -0.37739E-04  1248   0.563E-01
   1 F= -.20092656E+03 E0= -.20092656E+03  d E =-.132674E-14  mag=    10.0000
```

```
* Integrated atomic properties
# Integrable properties 1 to 4
# Id   cp   ncp   Name  Z   mult     Volume            Pop             Lap          electrons
  1    1    1      O    8   --   6.96001791E+01  9.36850413E+00 -2.44803775E-01  7.32077883E+00
  2    2    2      O    8   --   7.50860038E+01  9.25114123E+00 -1.28059601E-01  7.22464938E+00
  3    3    3      O    8   --   7.43534804E+01  9.19262729E+00 -3.93008015E-02  7.19857670E+00
  4    4    4      O    8   --   7.00036190E+01  9.30473221E+00  4.82548980E-01  7.33421619E+00
  5    5    5      O    8   --   7.69906220E+01  9.22027599E+00 -6.88430652E-01  7.25396453E+00
  6    6    6      O    8   --   7.72642400E+01  9.22046364E+00  3.21343410E-02  7.25540690E+00
  7    7    4      O    8   --   7.00037861E+01  9.30478296E+00  4.80905338E-01  7.33423317E+00
  8    8    1      O    8   --   6.95997662E+01  9.36850822E+00 -2.44136671E-01  7.32080589E+00
  9    9    3      O    8   --   7.43544150E+01  9.19269433E+00 -3.85951344E-02  7.19859091E+00
  10   10   2      O    8   --   7.50820588E+01  9.25074533E+00 -1.29762291E-01  7.22430741E+00
  11   11   6      O    8   --   7.72683774E+01  9.22078319E+00  3.20399694E-02  7.25571712E+00
  12   12   5      O    8   --   7.69883516E+01  9.22011539E+00 -6.88468319E-01  7.25381132E+00
  13   13   7      Fe   26  --   5.13866387E+01  2.58114137E+01 -9.74010115E-02  1.41113674E+01
  14   14   7      Fe   26  --   5.13879461E+01  2.58115323E+01 -9.71676850E-02  1.41115077E+01
  15   15   8      Fe   26  --   5.06790202E+01  3.12989426E+01  7.58836951E-01  1.40823837E+01
  16   16   8      Fe   26  --   5.06762821E+01  3.12986314E+01  7.58259899E-01  1.40820745E+01
  17   17   9      Ni   28  --   5.65038948E+01  3.07472222E+01  1.91949261E-01  1.67070207E+01
  18   18   10     Ni   28  --   5.66809268E+01  2.60813829E+01 -6.19189140E-02  1.66928189E+01
  19   19   10     Ni   28  --   5.66800645E+01  2.60812243E+01 -6.21950952E-02  1.66926925E+01
  20   20   9      Ni   28  --   5.65036008E+01  3.07472143E+01  1.93032817E-01  1.67070067E+01
  21   21   11     Cu   29  --   9.52163196E+01  2.72109981E+01 -5.79593764E-02  1.04087599E+01
  22   22   12     Cu   29  --   9.55289051E+01  2.79244994E+01 -1.46932878E-01  1.04105136E+01
  23   23   12     Cu   29  --   9.55178825E+01  2.79238823E+01 -1.44665248E-01  1.04098815E+01
  24   24   11     Cu   29  --   9.52190104E+01  2.72111019E+01 -5.99101030E-02  1.04089036E+01
------------------------------------------------------------------------------------------------
  Sum                            1.69857539E+03  4.49263419E+02 -8.53601703E-11  2.51999989E+02
```

The error bar is the root of the sum of the squares of the two changes in each element's mean. It covers the settings and the choice between these two functionals, and not the choice of how to divide space.

| Element | First run (e) | Lighter settings (e) | HSE06 (e) | ± |
| --- | --- | --- | --- | --- |
| Fe | +1.897 | +1.896 | +1.903 | 0.008 |
| Cu | +0.596 | +0.592 | +0.590 | 0.004 |
| Ni | +1.299 | +1.299 | +1.300 | 0.002 |
| O | -1.264 | -1.262 | -1.265 | 0.003 |

Hirshfeld's rule divides space otherwise. It shares the density at each point among the atoms in proportion to their free, neutral densities, and usually gives smaller charges. Here it was applied to the smooth valence density of the first run.

```
* Integrated atomic properties
# Integrable properties 1 to 4
# Id   cp   ncp   Name  Z   mult     Volume            Pop             Lap          electrons
  1    1    1      O    8   --   4.41413895E+01  8.25345850E+00 -2.53556937E+00  6.27634592E+00
  2    2    2      O    8   --   4.82746122E+01  8.31371024E+00 -2.11466266E+00  6.31070638E+00
  3    3    3      O    8   --   4.83421578E+01  8.27522416E+00 -2.03587902E+00  6.30602623E+00
  4    4    4      O    8   --   4.42081942E+01  8.27237778E+00 -2.58028853E+00  6.27940221E+00
  5    5    5      O    8   --   4.92791414E+01  8.30099749E+00 -2.17037480E+00  6.33190269E+00
  6    6    6      O    8   --   4.94263801E+01  8.31041323E+00 -2.17494701E+00  6.33244264E+00
  7    7    4      O    8   --   4.42081942E+01  8.27237673E+00 -2.58030237E+00  6.27938851E+00
  8    8    1      O    8   --   4.41413895E+01  8.25347419E+00 -2.53558086E+00  6.27636615E+00
  9    9    3      O    8   --   4.83421578E+01  8.27524320E+00 -2.03594891E+00  6.30601882E+00
  10   10   2      O    8   --   4.82746122E+01  8.31345303E+00 -2.11424175E+00  6.31047513E+00
  11   11   6      O    8   --   4.94263801E+01  8.31056046E+00 -2.17526164E+00  6.33259327E+00
  12   12   5      O    8   --   4.92791414E+01  8.30077615E+00 -2.17008694E+00  6.33167760E+00
  13   13   7      Fe   26  --   9.05270393E+01  2.48530474E+01  3.54852319E+00  1.55210770E+01
  14   14   7      Fe   26  --   9.05270393E+01  2.48534506E+01  3.54785270E+00  1.55214903E+01
  15   15   8      Fe   26  --   9.50017913E+01  2.46278496E+01  3.64625070E+00  1.55377635E+01
  16   16   8      Fe   26  --   9.50017913E+01  2.46276438E+01  3.64672211E+00  1.55375512E+01
  17   17   9      Ni   28  --   8.16088718E+01  2.68839810E+01  2.46979728E+00  1.77507474E+01
  18   18   10     Ni   28  --   8.61279715E+01  2.71445611E+01  2.55902332E+00  1.77643238E+01
  19   19   10     Ni   28  --   8.61279715E+01  2.71443303E+01  2.55932991E+00  1.77641065E+01
  20   20   9      Ni   28  --   8.16088718E+01  2.68839489E+01  2.46982323E+00  1.77507025E+01
  21   21   11     Cu   29  --   1.06079360E+02  2.81440234E+01  6.85188858E-01  1.07941327E+01
  22   22   12     Cu   29  --   1.06270787E+02  2.78365882E+01  7.02654327E-01  1.07954312E+01
  23   23   12     Cu   29  --   1.06270787E+02  2.78364974E+01  7.02863285E-01  1.07953266E+01
  24   24   11     Cu   29  --   1.06079360E+02  2.81439282E+01  6.85114942E-01  1.07940011E+01
------------------------------------------------------------------------------------------------
  Sum                            1.69857539E+03  4.18431915E+02 -4.62724303E-11  2.51999999E+02
```

critic2 took 12.3 s, reading the grids included, with 16 threads (Intel(R) Xeon(R) Processor).

| Element | Valence | Mean N | Hirshfeld charge (e) | Bader charge (e) |
| --- | --- | --- | --- | --- |
| Fe | 16 | 15.529 | +0.470 | +1.897 |
| Cu | 11 | 10.795 | +0.205 | +0.596 |
| Ni | 18 | 17.757 | +0.243 | +1.299 |
| O | 6 | 6.306 | -0.306 | -1.264 |

The nominal charges are oxidation states that were assumed with the composition, and not calculated, so they need not be this structure's. Against them the mean Bader charges are Fe +1.90 for +2 (95%), Cu +0.60 for +2 (30%), Ni +1.30 for +2 (65%) and O -1.26 for -2 (63%).

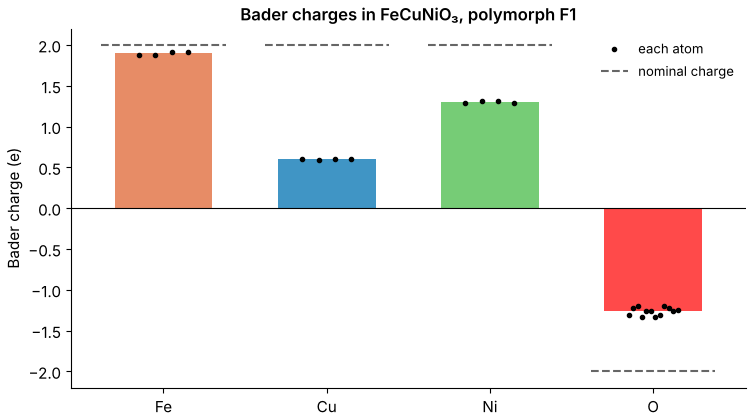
Ordering F1-1 (P21/m). The Bader charge of each atom (dots) and each element's mean (bars), with the assumed nominal charges (dashed).

Neighbours are pairs with no third atom in the sphere that they span, and within 1.2 times either atom's nearest distance, with each distance scaled by the two covalent radii. A contact with under a fifth of the density of the densest one between the same elements is left out, as is one whose line dips twice. Along each pair's straight line the density of all electrons was interpolated, and its least value found. That lies close to the bond critical point of an unbent bond. It is low where closed shells touch, and higher where electrons are shared. Its place divides the distance into two radii.

| Pair | Distance (Å) | In the cell | Least density (e/Å³) | First radius (Å) | Second radius (Å) |
| --- | --- | --- | --- | --- | --- |
| Cu1–O5 | 1.817 | 2 | 0.846 | 0.89 | 0.93 |
| Cu2–O3 | 1.821 | 2 | 0.841 | 0.89 | 0.93 |
| Cu2–O6 | 1.822 | 2 | 0.833 | 0.89 | 0.93 |
| Cu1–O2 | 1.826 | 2 | 0.824 | 0.89 | 0.93 |
| Fe1–O3 | 1.934 | 2 | 0.722 | 0.95 | 0.99 |
| Fe1–O2 | 1.963 | 4 | 0.664 | 0.96 | 1.00 |
| Fe2–O5 | 2.017 | 2 | 0.583 | 0.99 | 1.03 |
| Fe2–O6 | 2.023 | 2 | 0.574 | 0.99 | 1.03 |
| Fe2–O6 | 2.024 | 4 | 0.573 | 0.99 | 1.03 |
| Fe2–O5 | 2.024 | 4 | 0.572 | 0.99 | 1.03 |
| Fe1–O1 | 2.154 | 2 | 0.420 | 1.06 | 1.10 |
| Fe1–O4 | 2.156 | 4 | 0.417 | 1.06 | 1.10 |
| Ni2–O3 | 1.993 | 4 | 0.545 | 0.96 | 1.04 |
| Ni2–O2 | 2.005 | 2 | 0.523 | 0.96 | 1.04 |
| Ni1–O1 | 2.077 | 4 | 0.442 | 1.00 | 1.08 |
| Ni1–O4 | 2.082 | 2 | 0.435 | 1.00 | 1.08 |
| Ni1–O1 | 2.091 | 2 | 0.425 | 1.00 | 1.09 |
| Ni1–O4 | 2.111 | 4 | 0.403 | 1.01 | 1.10 |
| Ni2–O4 | 2.143 | 2 | 0.371 | 1.03 | 1.11 |
| Ni2–O1 | 2.161 | 4 | 0.358 | 1.04 | 1.12 |
| Ni1–Ni2 | 2.974 | 4 | 0.133 | 1.49 | 1.49 |
| Ni1–Ni2 | 2.991 | 2 | 0.134 | 1.50 | 1.50 |

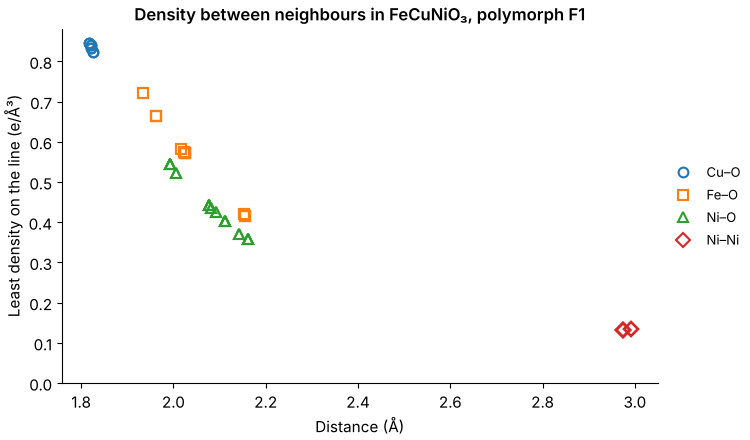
Ordering F1-1 (P21/m). The least electron density on the straight line between each pair of neighbours, against their distance.

This is the density in e/Å³ along the densest contact of each pair of elements, against the share of the way from the first atom to the second.

| Share | Cu–O, 1.82 Å | Fe–O, 1.93 Å | Ni–O, 1.99 Å | Ni–Ni, 2.99 Å |
| --- | --- | --- | --- | --- |
| 0.15 | 42 | 27.1 | 29.9 | 12.5 |
| 0.20 | 23.5 | 17 | 15.7 | 3.76 |
| 0.25 | 11.1 | 8.85 | 6.97 | 1.25 |
| 0.30 | 4.99 | 4.27 | 3.02 | 0.511 |
| 0.35 | 2.37 | 2.1 | 1.41 | 0.268 |
| 0.40 | 1.3 | 1.16 | 0.783 | 0.18 |
| 0.45 | 0.918 | 0.799 | 0.569 | 0.145 |
| 0.50 | 0.852 | 0.723 | 0.555 | 0.134 |
| 0.55 | 0.978 | 0.821 | 0.668 | 0.142 |
| 0.60 | 1.28 | 1.08 | 0.916 | 0.176 |
| 0.65 | 1.79 | 1.55 | 1.35 | 0.264 |
| 0.70 | 2.58 | 2.28 | 2.04 | 0.509 |
| 0.75 | 3.71 | 3.38 | 3.12 | 1.26 |
| 0.80 | 5.19 | 4.91 | 4.66 | 3.79 |
| 0.85 | 7.1 | 6.85 | 6.61 | 12.5 |

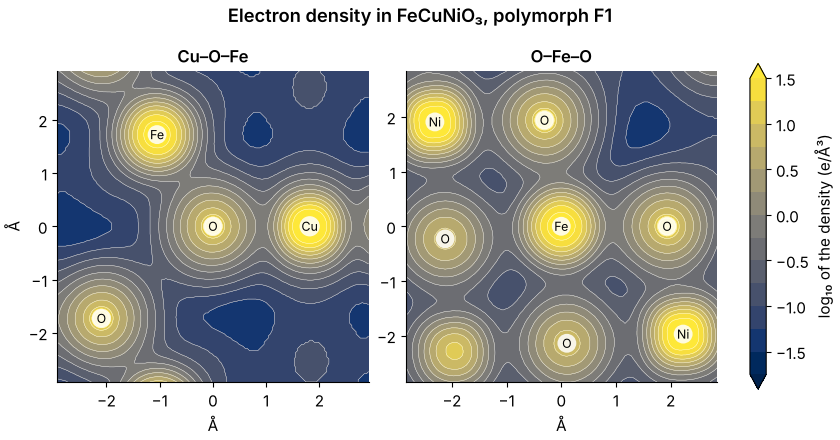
Ordering F1-1 (P21/m). The density of all electrons in planes through Cu–O–Fe and O–Fe–O, with contours a quarter of a decade apart. Atoms within 0.35 Å of a plane are labelled.

The electron localisation function, ELF, is near 1 where electrons pair, 0.5 in a uniform gas, and near 0 between closed shells. It was found from the smooth valence orbitals, as the mean of the two spins', on a grid of 18×32×98 points, so it is only qualitative near a nucleus, and means nothing inside the cores. These are its values along the same lines.

| Share | Cu–O | Fe–O | Ni–O | Ni–Ni |
| --- | --- | --- | --- | --- |
| 0.25 | 0.02 | 0.66 | 0.39 | 0.27 |
| 0.30 | 0.05 | 0.54 | 0.25 | 0.16 |
| 0.35 | 0.09 | 0.35 | 0.15 | 0.10 |
| 0.40 | 0.12 | 0.21 | 0.09 | 0.08 |
| 0.45 | 0.14 | 0.17 | 0.09 | 0.07 |
| 0.50 | 0.28 | 0.26 | 0.20 | 0.07 |
| 0.55 | 0.53 | 0.47 | 0.46 | 0.07 |
| 0.60 | 0.74 | 0.69 | 0.70 | 0.08 |
| 0.65 | 0.83 | 0.82 | 0.83 | 0.10 |
| 0.70 | 0.85 | 0.85 | 0.85 | 0.16 |
| 0.75 | 0.81 | 0.83 | 0.84 | 0.28 |

| Pair | Mean ELF where the density is least |
| --- | --- |
| Cu–O | 0.24 |
| Fe–O | 0.22 |
| Ni–O | 0.12 |
| Ni–Ni | 0.07 |

Its maxima above 0.6 that lie over 0.45 Å from every nucleus mark bonding pairs, lone pairs, or the closed outer shell of an anion or a cation. One this close to a heavy atom can lie inside its core. In a void with almost no density the function is unreliable. Those over 0.5 Å beyond the nearest atom's covalent radius aren't listed. This is the highest beside each site.

| Nearest site | ELF | Fractional position | Distance (Å) | Next nearest | Its distance (Å) |
| --- | --- | --- | --- | --- | --- |
| O3 | 0.85 | 0.889 0.625 0.306 | 0.60 | Ni2 | 1.40 |
| O2 | 0.85 | 0.278 0.281 0.306 | 0.58 | Ni2 | 1.43 |
| O5 | 0.85 | 0.778 0.000 0.949 | 0.58 | Fe2 | 1.46 |
| O6 | 0.85 | 0.778 0.500 0.051 | 0.57 | Fe2 | 1.47 |
| O1 | 0.84 | 0.111 0.656 0.551 | 0.60 | Ni1 | 1.48 |
| O4 | 0.84 | 0.722 0.000 0.551 | 0.61 | Ni1 | 1.48 |

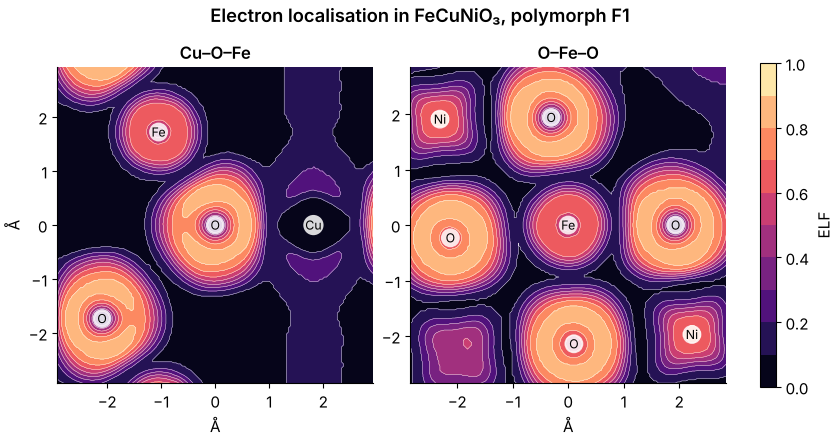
Ordering F1-1 (P21/m). The electron localisation function of the valence electrons in planes through Cu–O–Fe and O–Fe–O. Atoms within 0.35 Å of a plane are labelled, and values inside their cores mean nothing. Any specks or ragged edges where the density is low are numerical noise.

VASP averages an electron's electrostatic energy in the smooth density over a small sphere round each nucleus. Between atoms of one element, a lower energy tends to bind the core electrons more tightly. It isn't a core level, which also feels exchange and correlation, and the true shape of the atom's own shells inside its sphere. So calculated core levels can split by more or less. These are VASP's values in eV, with the atoms in order of atomic number.

```
 average (electrostatic) potential at core
       1-118.5936       2-118.7122       3-118.3761       4-118.8314       5-118.4822
       6-118.4694       7-118.8318       8-118.5940       9-118.3741      10-118.7186
      11-118.4652      12-118.4885      13 -92.9395      14 -92.9362      15 -92.7046
      16 -92.7068      17 -88.1707      18 -87.7915      19 -87.7954      20 -88.1712
      21 -58.1267      22 -58.0867      23 -58.0836      24 -58.1340
```

| Site | Energy at the core (eV) | Below the element's mean (eV) | Madelung potential of the Bader charges (V) | Of the nominal charges (V) |
| --- | --- | --- | --- | --- |
| Fe1 | -92.938 | +0.12 | -20.50 | -29.63 |
| Fe2 | -92.706 | -0.12 | -21.33 | -26.56 |
| Cu1 | -58.130 | +0.02 | -8.77 | -14.00 |
| Cu2 | -58.085 | -0.02 | -8.88 | -14.00 |
| Ni1 | -88.171 | +0.19 | -15.11 | -32.47 |
| Ni2 | -87.793 | -0.19 | -15.93 | -28.94 |
| O1 | -118.594 | +0.02 | +16.26 | +16.11 |
| O2 | -118.715 | +0.14 | +15.07 | +24.40 |
| O3 | -118.375 | -0.20 | +14.05 | +24.56 |
| O4 | -118.832 | +0.25 | +16.98 | +15.71 |
| O5 | -118.485 | -0.09 | +15.44 | +25.06 |
| O6 | -118.467 | -0.11 | +15.41 | +25.07 |

The Madelung potentials are Ewald sums over point charges at the other nuclei. A higher one binds electrons more tightly, but it leaves out the atom's own charge and the shapes of its neighbours, so it need not follow small shifts. Their energy, E = ½ Σ qV, is -10.34 eV per atom with the Bader charges and -23.04 with the nominal ones.

### Means over the orderings

The weights are scaled to add to one: 0.721 and 0.279. The spread is the weighted standard deviation.

| Element | Bader charge (e) | Spread between orderings (e) | Volume (Å³) |
| --- | --- | --- | --- |
| Fe | +1.902 | 0.003 | 7.49 |
| Cu | +0.597 | 0.001 | 14.18 |
| Ni | +1.308 | 0.005 | 8.34 |
| O | -1.269 | 0.003 | 10.96 |

| Pair | Distance (Å) | Least density (e/Å³) | Orderings that have it |
| --- | --- | --- | --- |
| Cu–O | 1.821 | 0.836 | F1-4 (C2) and F1-1 (P21/m) |
| Fe–O | 2.038 | 0.563 | F1-4 (C2) and F1-1 (P21/m) |
| Ni–O | 2.083 | 0.436 | F1-4 (C2) and F1-1 (P21/m) |
| Ni–Ni | 2.979 | 0.133 | F1-4 (C2) and F1-1 (P21/m) |

## Elastic constants of FeCuNiO3, polymorph F1

The elastic tensor says how hard the crystal is to deform in each way, and so whether it is mechanically stable, how stiff a polycrystal or a film of it would be, and how fast sound travels in it. It is found here by straining the cell a little, relaxing the atoms and reading the stress.

### Ordering 1 of polymorph F1, which stands for 65% of the weight at 300 K

The calculations are in VASP, with the projector augmented-wave method, plane waves up to 600 eV and r²SCAN+rVV10 with a Hubbard U of 2.8 eV on Fe's d shell (fitted to HSE06's moment) and 2.4 eV on Ni's d shell (fitted to HSE06's moment). The cell has 48 atoms, and its k-mesh is 4×4×2, centred on Γ. There is no spin–orbit coupling. Every distorted cell keeps that mesh and the same Fourier grids, of which the finer is 120×120×360, so that the errors of the grids cancel between cells. VASP calculates one fixed geometry at a time, which is called a point, and a quasi-Newton optimiser outside it moves the atoms between points, with a first guess at the curvatures that it corrects as it goes. The U comes from a separate calculation on this compound, and is held fixed as the cell is strained. No error bar here covers its uncertainty. The spins are parallel, since no other order had been established for this structure in a cell of this size. The cell's moment is 56.00 μB, and the moments within the atoms' spheres are 3.95, 3.96, 3.97, 3.96, 3.97, 3.95, 3.97, 3.97 μB on Fe and 1.71, 1.70, 1.71, 1.70, 1.71, 1.70, 1.70, 1.72 μB on Ni.

The U and these settings move the minimum a little, so the cell was relaxed again, from where an earlier relaxation had ended, and then the atoms alone. The points' volumes were 502.82, 506.70, 512.66, 506.84, 506.84, 506.54, 506.54, 506.91, 506.91, 506.78, 506.71, 506.71, 506.71, 506.71, 506.71, 506.71, 506.71, 506.71, 506.71, 506.71, 506.71, 506.71, 506.71, 506.71, 506.71, 506.71, 506.71, 506.71, 506.71, 506.71, 506.71 and 506.71 Å³. A soft crystal's stress depends strongly on where its atoms sit, so the limit on forces is 3 meV/Å, or 6 after eight points. A relaxation that never meets its limits ends by calculating its best geometry again. VASP's input for the last of these points was:

```
ENCUT = 600
PREC = Normal
LASPH = True
GGA_COMPAT = False
LMAXMIX = 6
LREAL = False
ISIF = 2
ALGO = Normal
EDIFF = 2.4e-06
NELM = 100
NELMIN = 14
NBANDS = 319
ISMEAR = 0
SIGMA = 0.03
NGXF = 120
NGYF = 120
NGZF = 360
NGX = 40
NGY = 40
NGZ = 108
AMIX = 0.2
AMIX_MAG = 0.6
BMIX_MAG = 0.3
AMIN = 0.03
ISPIN = 2
MAGMOM = 0.0 0.0 0.0 0.0 0.0 0.0 0.0 0.0 0.0 0.0 0.0 0.0 0.0 0.0 0.0 0.0 0.0 0.0 0.0 0.0 0.0 0.0 0.0 0.0 4.073 4.078 4.088 4.078 4.089 4.073 4.087 4.088 1.705 1.701 1.705 1.7 1.704 1.701 1.7 1.706 0.134 0.124 0.124 0.134 0.124 0.124 0.134 0.134
LDAU = True
LDAUTYPE = 2
LDAUL = -1 2 2 -1
LDAUU = 0.0 2.8 2.4 0.0
LDAUJ = 0 0 0 0
METAGGA = R2SCAN
LUSE_VDW = True
IVDW_NL = 2
BPARAM = 11.95
CPARAM = 0.0093
```

The run was last resumed at point 30, which starts the electrons afresh. There they settled in these cycles, whose columns are the step, the energy in eV, its change, the change of the band energy, the number of evaluations, and the residuals of the orbitals and of the density:

```
DAV:   1     0.189067497751E+05    0.18907E+05   -0.17237E+05 23712   0.491E+03
DAV:   2     0.695691425200E+04   -0.11950E+05   -0.10612E+05 21424   0.182E+03
DAV:   3     0.153339318448E+04   -0.54235E+04   -0.50683E+04 26656   0.111E+03
DAV:   4    -0.498658363881E+02   -0.15833E+04   -0.14288E+04 34040   0.806E+02
DAV:   5    -0.489286312108E+03   -0.43942E+03   -0.37497E+03 34784   0.564E+02
DAV:   6    -0.652600339712E+03   -0.16331E+03   -0.14633E+03 35584   0.361E+02    0.858E+01
DAV:   7    -0.478721286741E+03    0.17388E+03   -0.73804E+02 34408   0.419E+02    0.613E+01
DAV:   8    -0.481824723425E+03   -0.31034E+01   -0.28201E+02 31808   0.298E+02    0.554E+01
DAV:   9    -0.480702378640E+03    0.11223E+01   -0.99809E+01 35592   0.132E+02    0.304E+01
DAV:  10    -0.481792809252E+03   -0.10904E+01   -0.35156E+01 34064   0.105E+02    0.204E+01
DAV:  11    -0.484678990760E+03   -0.28862E+01   -0.23930E+01 33288   0.570E+01    0.188E+01
DAV:  12    -0.485771769607E+03   -0.10928E+01   -0.62171E+00 34784   0.287E+01    0.144E+01
DAV:  13    -0.486339302084E+03   -0.56753E+00   -0.26377E+00 33888   0.332E+01    0.784E+00
DAV:  14    -0.486509561779E+03   -0.17026E+00   -0.10980E+00 35840   0.156E+01    0.312E+00
DAV:  15    -0.486522392735E+03   -0.12831E-01   -0.57871E-01 34584   0.917E+00    0.225E+00
DAV:  16    -0.486517647002E+03    0.47457E-02   -0.14244E-01 35480   0.464E+00    0.173E+00
DAV:  17    -0.486515509954E+03    0.21370E-02   -0.46100E-02 35792   0.395E+00    0.118E+00
DAV:  18    -0.486505334024E+03    0.10176E-01   -0.35780E-02 34976   0.520E+00    0.473E-01
DAV:  19    -0.486504269894E+03    0.10641E-02   -0.28912E-02 35168   0.236E+00    0.275E-01
DAV:  20    -0.486504507364E+03   -0.23747E-03   -0.11018E-02 32560   0.131E+00    0.151E-01
DAV:  21    -0.486504694781E+03   -0.18742E-03   -0.47848E-03 33848   0.732E-01    0.129E-01
DAV:  22    -0.486504691589E+03    0.31918E-05   -0.11873E-03 35240   0.396E-01    0.975E-02
DAV:  23    -0.486504606784E+03    0.84806E-04   -0.44353E-04 34528   0.644E-01    0.658E-02
DAV:  24    -0.486504743942E+03   -0.13716E-03   -0.61025E-04 32376   0.410E-01    0.666E-02
DAV:  25    -0.486504738849E+03    0.50929E-05   -0.18540E-04 31704   0.371E-01    0.269E-02
DAV:  26    -0.486504744910E+03   -0.60610E-05   -0.13866E-04 29288   0.123E-01    0.284E-02
DAV:  27    -0.486504751100E+03   -0.61902E-05   -0.33037E-05 25328   0.771E-02    0.145E-02
DAV:  28    -0.486504746329E+03    0.47716E-05   -0.24504E-06 13528   0.651E-02    0.890E-03
DAV:  29    -0.486504744603E+03    0.17262E-05   -0.31310E-06 13584   0.465E-02
```

For each point the next listing has VASP's last cycle, its energy in eV and its stress, and then the largest force. The stress is in kbar, in the order xx, yy, zz, xy, yz, zx, and is positive in compression. Below, stresses are multiplied by −0.1, to be in GPa and positive in tension, and are put in the order xx, yy, zz, yz, xz, xy.

```
point 1
DAV:  29    -0.486470997639E+03    0.23732E-05   -0.28014E-06 13472   0.509E-02
   1 F= -.48647100E+03 E0= -.48647100E+03  d E =-.889679E-34  mag=    56.0000
  in kB     -12.97913   -11.76927   -11.83353     0.00000    -0.00000     0.24262
  largest force 216.7 meV/Å
point 2
DAV:  18    -0.486489713810E+03   -0.34993E-06   -0.22254E-06 11672   0.241E-02
   1 F= -.48648971E+03 E0= -.48648971E+03  d E =-.622830E-26  mag=    56.0000
  in kB     -22.25014   -23.45764   -21.50477    -0.00000     0.00000    -0.41036
  largest force 206.1 meV/Å
point 3
DAV:  20    -0.486264062449E+03    0.85095E-06   -0.26479E-06 12280   0.261E-02
   1 F= -.48626406E+03 E0= -.48626406E+03  d E =-.684669E-13  mag=    56.0000
  in kB     -38.87485   -36.34706   -43.89409     0.00000    -0.00000     0.86251
  largest force 927.2 meV/Å
point 4
DAV:  18    -0.486504170860E+03    0.14059E-05   -0.42377E-06 13336   0.312E-02
   1 F= -.48650417E+03 E0= -.48650417E+03  d E =-.828350E-13  mag=    56.0000
  in kB     -23.73587   -23.58883   -23.14870     0.00000    -0.00000     0.05834
  largest force 26.3 meV/Å
point 5
DAV:  29    -0.486504182271E+03    0.10781E-05   -0.23400E-06 13056   0.477E-02
   1 F= -.48650418E+03 E0= -.48650418E+03  d E =-.351792E-18  mag=    56.0000
  in kB     -23.83993   -23.72006   -23.29250     0.00000    -0.00000     0.06591
  largest force 28.2 meV/Å
point 6
DAV:  11    -0.486504192574E+03   -0.47163E-06   -0.87574E-06 17360   0.373E-02
   1 F= -.48650419E+03 E0= -.48650419E+03  d E =-.773472E-38  mag=    56.0000
  in kB     -22.84637   -22.94934   -23.27315     0.00000     0.00000    -0.05999
  largest force 30.9 meV/Å
point 7
DAV:  27    -0.486504203115E+03   -0.82936E-06   -0.22412E-05 23576   0.865E-02
   1 F= -.48650420E+03 E0= -.48650420E+03  d E =-.132364E-12  mag=    55.9995
  in kB     -22.27147   -22.28164   -22.56115     0.00000    -0.00000    -0.02771
  largest force 26.8 meV/Å
point 8
DAV:  12    -0.486503807091E+03   -0.87573E-06   -0.49288E-06 13952   0.318E-02
   1 F= -.48650381E+03 E0= -.48650381E+03  d E =-.656702E-31  mag=    56.0000
  in kB     -23.52647   -23.50829   -23.01378     0.00000    -0.00000     0.00727
  largest force 49.6 meV/Å
point 9
DAV:  27    -0.486503804669E+03   -0.90290E-06   -0.15798E-05 21280   0.692E-02
   1 F= -.48650380E+03 E0= -.48650380E+03  d E =-.459840E-12  mag=    56.0000
  in kB     -23.32252   -23.32399   -22.91439     0.00000    -0.00000    -0.01492
  largest force 45.1 meV/Å
point 10
DAV:  13    -0.486503584081E+03   -0.18827E-05   -0.17955E-06 11816   0.246E-02
   1 F= -.48650358E+03 E0= -.48650358E+03  d E =-.872315E-28  mag=    56.0000
  in kB     -23.20102   -23.15342   -23.57032     0.00000    -0.00000     0.01976
  largest force 40.9 meV/Å
point 11
DAV:  14    -0.486504694700E+03    0.15291E-05   -0.13184E-06 11568   0.189E-02
   1 F= -.48650469E+03 E0= -.48650469E+03  d E =-.284667E-25  mag=    56.0000
  in kB     -23.03356   -23.06497   -23.15059     0.00000    -0.00000    -0.02258
  largest force 11.0 meV/Å
point 12
DAV:   5    -0.486504691711E+03   -0.18350E-06   -0.15063E-06 11288   0.165E-02
   1 F= -.48650469E+03 E0= -.48650469E+03  d E =-.172228E-20  mag=    56.0000
  in kB     -23.15450   -23.18198   -23.28096     0.00000    -0.00000    -0.01748
  largest force 11.5 meV/Å
point 13
DAV:  12    -0.486503909968E+03   -0.50943E-06   -0.89308E-06 16344   0.360E-02
   1 F= -.48650391E+03 E0= -.48650391E+03  d E =-.105719E-13  mag=    56.0000
  in kB     -23.01456   -23.03145   -23.00189     0.00000    -0.00000    -0.09381
  largest force 19.1 meV/Å
point 14
DAV:  29    -0.486504699662E+03    0.10859E-05   -0.22715E-06 13080   0.415E-02
   1 F= -.48650470E+03 E0= -.48650470E+03  d E =-.145755E-76  mag=    56.0000
  in kB     -22.83286   -22.85264   -22.94047    -0.00000     0.00000    -0.01986
  largest force 10.3 meV/Å
point 15
DAV:  12    -0.486504594690E+03   -0.11353E-05   -0.22451E-06 11616   0.243E-02
   1 F= -.48650459E+03 E0= -.48650459E+03  d E =-.547946E-32  mag=    56.0000
  in kB     -23.16829   -23.16910   -23.14168     0.00000     0.00000    -0.03577
  largest force 16.6 meV/Å
point 16
DAV:  11    -0.486504691933E+03    0.65631E-06   -0.36736E-06 13096   0.294E-02
   1 F= -.48650469E+03 E0= -.48650469E+03  d E =-.242731E-16  mag=    56.0000
  in kB     -23.02745   -23.02771   -23.01565     0.00000     0.00000    -0.03014
  largest force 10.4 meV/Å
point 17
DAV:  11    -0.486504569806E+03   -0.17479E-05   -0.98636E-06 16432   0.393E-02
   1 F= -.48650457E+03 E0= -.48650457E+03  d E =-.165247E-13  mag=    56.0000
  in kB     -22.84978   -22.89946   -23.00307    -0.00000     0.00000    -0.00310
  largest force 14.2 meV/Å
point 18
DAV:  14    -0.486504743779E+03   -0.49855E-07   -0.11517E-06 11376   0.183E-02
   1 F= -.48650474E+03 E0= -.48650474E+03  d E =-.101690E-11  mag=    56.0000
  in kB     -23.00116   -23.01844   -23.09196    -0.00000     0.00000    -0.05076
  largest force 7.1 meV/Å
point 19
DAV:  29    -0.486504744602E+03    0.17266E-05   -0.31310E-06 13584   0.465E-02
   1 F= -.48650474E+03 E0= -.48650474E+03  d E =-.141279E-14  mag=    56.0000
  in kB     -22.84869   -22.86246   -22.90034    -0.00000     0.00000    -0.05461
  largest force 4.8 meV/Å
point 20
DAV:  14    -0.486504677497E+03   -0.37655E-06   -0.11988E-06 11528   0.183E-02
   1 F= -.48650468E+03 E0= -.48650468E+03  d E =-.195360E-27  mag=    56.0000
  in kB     -23.16888   -23.19039   -23.17221    -0.00000     0.00000    -0.02650
  largest force 14.3 meV/Å
point 21
DAV:  14    -0.486504745103E+03   -0.56351E-06   -0.11399E-06 11224   0.163E-02
   1 F= -.48650475E+03 E0= -.48650475E+03  d E =-.198047E-25  mag=    56.0000
  in kB     -23.09410   -23.10696   -23.08495    -0.00000     0.00000    -0.04646
  largest force 9.9 meV/Å
point 22
DAV:  14    -0.486504717903E+03    0.59808E-07   -0.11339E-06 11136   0.181E-02
   1 F= -.48650472E+03 E0= -.48650472E+03  d E =-.535742E-16  mag=    56.0000
  in kB     -23.04214   -23.04364   -23.11481     0.00000     0.00000    -0.04894
  largest force 10.1 meV/Å
point 23
DAV:  14    -0.486504692319E+03    0.24239E-06   -0.10920E-06 11304   0.179E-02
   1 F= -.48650469E+03 E0= -.48650469E+03  d E =-.627902E-15  mag=    56.0000
  in kB     -23.09235   -23.13249   -23.19748    -0.00000     0.00000    -0.00964
  largest force 7.0 meV/Å
point 24
DAV:  29    -0.486504744602E+03    0.17268E-05   -0.31309E-06 13584   0.465E-02
   1 F= -.48650474E+03 E0= -.48650474E+03  d E =-.141279E-14  mag=    56.0000
  in kB     -22.84869   -22.86246   -22.90034    -0.00000     0.00000    -0.05461
  largest force 4.8 meV/Å
point 25
DAV:  14    -0.486504677505E+03   -0.37662E-06   -0.11991E-06 11528   0.183E-02
   1 F= -.48650468E+03 E0= -.48650468E+03  d E =-.195363E-27  mag=    56.0000
  in kB     -23.16888   -23.19037   -23.17221    -0.00000     0.00000    -0.02650
  largest force 14.3 meV/Å
point 26
DAV:  14    -0.486504745093E+03   -0.57524E-06   -0.11393E-06 11224   0.163E-02
   1 F= -.48650475E+03 E0= -.48650475E+03  d E =-.198000E-25  mag=    56.0000
  in kB     -23.09617   -23.10901   -23.08717    -0.00000     0.00000    -0.04652
  largest force 9.9 meV/Å
point 27
DAV:  14    -0.486504709982E+03    0.69544E-07   -0.11424E-06 11136   0.182E-02
   1 F= -.48650471E+03 E0= -.48650471E+03  d E =-.536860E-16  mag=    56.0000
  in kB     -23.04231   -23.04443   -23.11598     0.00000     0.00000    -0.04866
  largest force 10.1 meV/Å
point 28
DAV:  14    -0.486504694456E+03    0.20402E-06   -0.11037E-06 11280   0.178E-02
   1 F= -.48650469E+03 E0= -.48650469E+03  d E =-.632653E-15  mag=    56.0000
  in kB     -23.08071   -23.12012   -23.18486    -0.00000     0.00000    -0.00952
  largest force 7.0 meV/Å
point 29
DAV:  14    -0.486504753274E+03   -0.17733E-06   -0.10275E-06 10920   0.151E-02
   1 F= -.48650475E+03 E0= -.48650475E+03  d E =-.740730E-14  mag=    56.0000
  in kB     -23.16577   -23.17718   -23.19131    -0.00000     0.00000    -0.02719
  largest force 6.2 meV/Å
point 30
DAV:  29    -0.486504744603E+03    0.17262E-05   -0.31310E-06 13584   0.465E-02
   1 F= -.48650474E+03 E0= -.48650474E+03  d E =-.141279E-14  mag=    56.0000
  in kB     -22.84869   -22.86245   -22.90034    -0.00000     0.00000    -0.05461
  largest force 4.8 meV/Å
point 31
DAV:  14    -0.486504747031E+03   -0.78711E-07   -0.74111E-07 11744   0.121E-02
   1 F= -.48650475E+03 E0= -.48650475E+03  d E =-.200572E-27  mag=    56.0000
  in kB     -22.96016   -22.97600   -23.03793    -0.00000     0.00000    -0.05160
  largest force 6.0 meV/Å
point 32
DAV:  14    -0.486504746845E+03   -0.25873E-06   -0.21748E-07 10888   0.640E-03
   1 F= -.48650475E+03 E0= -.48650475E+03  d E =-.207078E-25  mag=    56.0000
  in kB     -23.01847   -23.03479   -23.10201    -0.00000     0.00000    -0.05158
  largest force 6.1 meV/Å
```

The last point's cell, and its atoms' positions in Å and forces in eV/Å, follow. The atoms are in the order 24 O, 8 Fe, 8 Ni and 8 Cu.

```
  volume of cell :      506.71
      direct lattice vectors                 reciprocal lattice vectors
     0.000000029  5.996014900  0.000000003     0.096112413  0.166777437  0.010211060
    -5.202080386  2.998007475 -0.001518398    -0.192224824  0.000000001 -0.020422120
    -1.725827200  0.000000000 16.244485400    -0.000017968 -0.000000000  0.061557443

 POSITION                                       TOTAL-FORCE (eV/Angst)
 -----------------------------------------------------------------------------------
     -4.31877      7.52051      9.30555        -0.000155     -0.000676      0.001102
     -3.45470      6.00982     11.53791         0.000231     -0.000745     -0.000701
     -3.45691      5.97197      4.68740         0.000938      0.001193      0.000501
     -2.58422      1.45330      6.93270         0.000447      0.000494     -0.000863
     -3.46041      6.00554     15.19372        -0.000186      0.000595     -0.006083
     -3.47016      6.01313      1.03307         0.000303      0.000147      0.005792
     -1.71040      6.01171      9.31629         0.000160      0.000257      0.000594
     -3.47301      2.97396     11.54519        -0.000938      0.001193     -0.000501
     -3.47522      3.01182      4.69467        -0.000231     -0.000745      0.000701
     -5.21952      3.01370      6.91629        -0.000160      0.000257     -0.000594
     -3.45976      3.01512     15.19951        -0.000303      0.000147     -0.005792
     -3.46950      3.00753      1.03887         0.000186      0.000595      0.006083
     -1.75171      2.96796      9.29140         0.000742     -0.000685      0.001217
     -6.07585      4.47811     11.54474         0.000699     -0.000340     -0.000689
     -0.85407      1.48010      4.68784        -0.000699     -0.000340      0.000689
     -5.17821      5.96597      6.94118        -0.000742     -0.000685     -0.001217
     -6.05903      4.51099     15.20086         0.000785     -0.000487     -0.004990
     -0.87088      1.51298      1.03173        -0.000785     -0.000487      0.004990
     -4.34569      4.45131      9.29989        -0.000447      0.000494      0.000863
     -6.05248      7.50853     11.53609        -0.000327     -0.000258     -0.000003
     -0.87744      4.51052      4.69650         0.000327     -0.000258      0.000003
     -2.61114      4.52250      6.92704         0.000155     -0.000676     -0.001102
     -6.06333      7.50786     15.19052         0.000239      0.000338     -0.005797
     -0.86658      4.50985      1.04207        -0.000239      0.000338      0.005797
     -2.60075      1.48336     10.62782        -0.000202      0.000981     -0.000128
     -1.72805      5.98478      5.60893         0.000363      0.001637     -0.000019
     -4.32894      1.51343     16.23171         0.000307      0.000256     -0.000110
     -5.20187      2.98677     10.62366        -0.000363      0.001637      0.000019
     -1.72683      0.01279     16.23929         0.000000      0.000068      0.000000
     -4.32916      4.48137      5.60476         0.000202      0.000981      0.000128
     -1.72683      3.01442     16.23929        -0.000000     -0.000846     -0.000000
     -2.60097      4.51143      0.00088        -0.000307      0.000256      0.000110
     -3.47210      5.98479      8.13018        -0.000085     -0.000920      0.001913
     -4.33550      7.49109      5.67337         0.000750      0.000687     -0.000981
     -3.45782      2.98678      8.10240         0.000085     -0.000920     -0.001913
     -5.19586      5.99322     10.55838        -0.000192     -0.000482     -0.002962
     -0.86392      1.50068      8.11705        -0.000000     -0.000803     -0.000000
     -2.59442      4.49308     10.55921        -0.000750      0.000687      0.000981
     -1.73406      2.99521      5.67420         0.000192     -0.000482      0.002962
     -0.86392      4.47333      8.11705        -0.000000     -0.001195     -0.000000
     -3.46481      5.99749     13.36347         0.000163     -0.002672      0.000463
     -3.47067      6.00300      2.85702         0.000675      0.002522     -0.000674
     -3.45925      3.00499     13.37556        -0.000675      0.002522      0.000674
     -3.46511      2.99948      2.86911        -0.000163     -0.002672     -0.000463
     -6.06085      4.50702     13.37625         0.001665     -0.000784      0.000746
     -0.86906      1.50901      2.85634        -0.001665     -0.000784     -0.000746
     -6.06323      7.49585     13.36072        -0.001533      0.000332      0.000620
     -0.86668      4.49784      2.87186         0.001533      0.000332     -0.000620
 -----------------------------------------------------------------------------------
    total drift:                               -0.000084      0.049259      0.002418
```

This is the unstrained structure of ordering 1 of polymorph F1. Reduced by its symmetry, with the conventional cell in Å and degrees and one atom of each site, it is:

```
C2; a 10.404, b 5.996, c 16.336, α 90.0, β 96.0, γ 90.0
Fe 4c 0.859 0.248 0.655
Fe 4c 0.891 0.998 0.346
Fe 4c 0.750 0.253 0.000
Fe 2a 0.000 0.002 0.000
Fe 2a 0.000 0.503 0.000
Cu 4c 0.804 0.000 0.823
Cu 4c 0.696 0.001 0.176
Cu 4c 0.554 0.752 0.824
Cu 4c 0.554 0.250 0.823
Ni 4c 0.749 0.998 0.501
Ni 4c 0.641 0.249 0.350
Ni 4c 0.609 0.000 0.650
Ni 2b 0.000 0.250 0.500
Ni 2b 0.000 0.746 0.500
O 4c 0.680 0.254 0.573
O 4c 0.786 0.002 0.711
O 4c 0.716 0.996 0.289
O 4c 0.823 0.243 0.427
O 4c 0.823 0.002 0.936
O 4c 0.677 0.003 0.064
O 4c 0.931 0.003 0.574
O 4c 0.927 0.495 0.572
O 4c 0.534 0.747 0.711
O 4c 0.573 0.752 0.936
O 4c 0.536 0.252 0.711
O 4c 0.572 0.252 0.936
Fe has 6 O at 1.93–2.17 Å; Cu has 2 O at 1.82–1.83 Å; Ni has 6 O at 2.00–2.17 Å.
```

Tensors and directions refer to the frame that has x along a and y along b. In it the conventional cell's vectors, in Å, are:

```
a = 10.4042 0.0000 0.0030
b = 0.0000 5.9960 0.0000
c = -1.7258 0.0000 16.2445
```

### The strained cells

Hooke's law in Voigt's notation is σ = C ε, where the indices 1 to 6 stand for xx, yy, zz, yz, xz and xy, and a shear is the engineering strain, twice the tensor's entry. The symmetry of this cell leaves 13 independent constants. Each strain gives six stresses, and 4 strains fix them all. Each is taken with both signs, and half the difference of the two stresses is used, which cancels the stress at rest and the term of second order. In each run the first point has the atoms carried along by the strain, and the later ones relax them at a fixed cell. The last geometry is calculated again, from its own orbitals, since the stress settles later than the energy. The forces' change between such repeats is their noise, and can take them a little over the limit.

Strain 1 is ε₁ = 1%.

```
point 1
DAV:  27    -0.486464301043E+03    0.16061E-05   -0.14010E-05 20352   0.636E-02
   1 F= -.48646430E+03 E0= -.48646430E+03  d E =-.105789E-12  mag=    55.9996
  in kB     -50.14497   -33.45359   -33.57503     0.00000     0.00000    -1.21200
  largest force 115.7 meV/Å
point 2
DAV:  11    -0.486468845970E+03   -0.16385E-05   -0.98400E-06 17560   0.371E-02
   1 F= -.48646885E+03 E0= -.48646885E+03  d E =-.106528E-46  mag=    56.0000
  in kB     -47.44476   -33.05186   -35.67335     0.00000     0.00000     0.24404
  largest force 21.4 meV/Å
point 3
DAV:  12    -0.486468295937E+03   -0.85242E-06   -0.24367E-06 11832   0.243E-02
   1 F= -.48646830E+03 E0= -.48646830E+03  d E =-.235145E-14  mag=    56.0000
  in kB     -47.59954   -33.33825   -35.98547     0.00000     0.00000     0.03696
  largest force 21.8 meV/Å
point 4
DAV:  11    -0.486468927423E+03    0.69718E-06   -0.41043E-06 13248   0.273E-02
   1 F= -.48646893E+03 E0= -.48646893E+03  d E =-.650314E-26  mag=    56.0000
  in kB     -47.64364   -33.21287   -35.55705     0.00000     0.00000    -0.04372
  largest force 11.9 meV/Å
point 5
DAV:  14    -0.486468706282E+03   -0.46160E-06   -0.14516E-06 11304   0.184E-02
   1 F= -.48646871E+03 E0= -.48646871E+03  d E =-.164525E-18  mag=    56.0000
  in kB     -47.91206   -33.54952   -35.70515     0.00000     0.00000    -0.25642
  largest force 31.3 meV/Å
point 6
DAV:  14    -0.486468982532E+03    0.14246E-07   -0.11608E-06 11104   0.168E-02
   1 F= -.48646898E+03 E0= -.48646898E+03  d E =-.771113E-14  mag=    56.0000
  in kB     -47.72334   -33.41522   -35.81189     0.00000     0.00000     0.01318
  largest force 7.4 meV/Å
point 7
DAV:  14    -0.486468959729E+03   -0.53468E-06   -0.11880E-06 11112   0.169E-02
   1 F= -.48646896E+03 E0= -.48646896E+03  d E =-.259872E-73  mag=    56.0000
  in kB     -47.46608   -33.28471   -35.76915     0.00000     0.00000    -0.15560
  largest force 12.7 meV/Å
point 8
DAV:  14    -0.486468986843E+03   -0.24389E-06   -0.88460E-07 10464   0.145E-02
   1 F= -.48646899E+03 E0= -.48646899E+03  d E =-.296084E-84  mag=    56.0000
  in kB     -47.60446   -33.36997   -35.75538     0.00000     0.00000    -0.10157
  largest force 5.2 meV/Å
point 9
DAV:  27    -0.486468995832E+03   -0.47036E-06   -0.21032E-05 23824   0.759E-02
   1 F= -.48646900E+03 E0= -.48646900E+03  d E =-.857024E-80  mag=    55.9996
  in kB     -47.23973   -32.99972   -35.39747     0.00000     0.00000    -0.10050
  largest force 4.0 meV/Å
point 10
DAV:  14    -0.486468887825E+03   -0.19182E-06   -0.13761E-06 11552   0.179E-02
   1 F= -.48646889E+03 E0= -.48646889E+03  d E =-.982933E-14  mag=    56.0000
  in kB     -47.59826   -33.40707   -35.78457     0.00000     0.00000    -0.15294
  largest force 19.5 meV/Å
point 11
DAV:  14    -0.486469008612E+03   -0.21436E-06   -0.13400E-06 11336   0.178E-02
   1 F= -.48646901E+03 E0= -.48646901E+03  d E =-.512731E-14  mag=    56.0000
  in kB     -47.56751   -33.35941   -35.71654     0.00000     0.00000    -0.14856
  largest force 10.1 meV/Å
point 12
DAV:  14    -0.486468982875E+03    0.53828E-07   -0.10982E-06 11232   0.173E-02
   1 F= -.48646898E+03 E0= -.48646898E+03  d E =-.324846E-80  mag=    56.0000
  in kB     -47.60630   -33.40830   -35.76782     0.00000     0.00000    -0.12617
  largest force 10.0 meV/Å
point 13
DAV:  14    -0.486468911961E+03    0.39910E-06   -0.11870E-06 11416   0.186E-02
   1 F= -.48646891E+03 E0= -.48646891E+03  d E =-.298958E-85  mag=    56.0000
  in kB     -47.59421   -33.44237   -35.84105     0.00000     0.00000    -0.16681
  largest force 12.7 meV/Å
point 14
DAV:  14    -0.486468966619E+03   -0.36714E-06   -0.11524E-06 11328   0.189E-02
   1 F= -.48646897E+03 E0= -.48646897E+03  d E =-.279388E-80  mag=    56.0000
  in kB     -47.48523   -33.32052   -35.68076     0.00000     0.00000    -0.22079
  largest force 8.8 meV/Å
point 15
DAV:  14    -0.486468975924E+03   -0.65760E-07   -0.13813E-06 11224   0.184E-02
   1 F= -.48646898E+03 E0= -.48646898E+03  d E =-.240711E-78  mag=    56.0000
  in kB     -47.56273   -33.39663   -35.75766     0.00000     0.00000    -0.16301
  largest force 13.2 meV/Å
point 16
DAV:  14    -0.486469001182E+03   -0.34804E-06   -0.10796E-06 11016   0.168E-02
   1 F= -.48646900E+03 E0= -.48646900E+03  d E =-.174616E-75  mag=    56.0000
  in kB     -47.57451   -33.44141   -35.79538     0.00000     0.00000    -0.23207
  largest force 8.6 meV/Å
point 17
DAV:  14    -0.486469021897E+03   -0.97134E-07   -0.87407E-07 10480   0.141E-02
   1 F= -.48646902E+03 E0= -.48646902E+03  d E =-.123310E-74  mag=    56.0000
  in kB     -47.57368   -33.41142   -35.76370     0.00000     0.00000    -0.17500
  largest force 6.1 meV/Å
point 18
DAV:  28    -0.486468989021E+03    0.11261E-05   -0.15502E-05 19792   0.457E-02
   1 F= -.48646899E+03 E0= -.48646899E+03  d E =-.489173E-12  mag=    55.9998
  in kB     -47.42853   -33.18460   -35.54929     0.00000     0.00000    -0.10694
  largest force 4.4 meV/Å
point 19
DAV:  14    -0.486468847753E+03   -0.11199E-06   -0.13850E-06 11552   0.176E-02
   1 F= -.48646885E+03 E0= -.48646885E+03  d E =-.766930E-20  mag=    56.0000
  in kB     -47.64075   -33.45719   -35.79670     0.00000     0.00000    -0.14511
  largest force 20.6 meV/Å
point 20
DAV:  14    -0.486468991976E+03   -0.35050E-06   -0.14562E-06 11368   0.185E-02
   1 F= -.48646899E+03 E0= -.48646899E+03  d E =-.353408E-19  mag=    56.0000
  in kB     -47.51949   -33.31255   -35.62783     0.00000     0.00000    -0.14837
  largest force 10.9 meV/Å
point 21
DAV:  14    -0.486468985824E+03   -0.10157E-07   -0.81415E-07 10672   0.130E-02
   1 F= -.48646899E+03 E0= -.48646899E+03  d E =-.123197E-10  mag=    56.0000
  in kB     -47.55900   -33.32186   -35.72065     0.00000     0.00000    -0.10372
  largest force 5.7 meV/Å
point 22
DAV:  14    -0.486468986589E+03   -0.80981E-07   -0.19833E-07 10328   0.703E-03
   1 F= -.48646899E+03 E0= -.48646899E+03  d E =-.743761E-84  mag=    56.0000
  in kB     -47.63141   -33.39249   -35.78816     0.00000     0.00000    -0.10097
  largest force 4.3 meV/Å
```

The last point's cell, positions and forces are:

```
  volume of cell :      511.78
      direct lattice vectors                 reciprocal lattice vectors
     0.000000029  5.996014900  0.000000003     0.095160805  0.166777437  0.010211060
    -5.254101186  2.998007475 -0.001518398    -0.190321608  0.000000001 -0.020422120
    -1.743085500  0.000000000 16.244485400    -0.000017790 -0.000000000  0.061557443

 POSITION                                       TOTAL-FORCE (eV/Angst)
 -----------------------------------------------------------------------------------
     -4.36351      7.52047      9.30351         0.000325      0.000106      0.000537
     -3.48599      6.01153     11.53335         0.001009      0.000056      0.000341
     -3.49205      5.97085      4.69119         0.000397      0.001187     -0.000725
     -2.60754      1.45238      6.93217        -0.000137      0.000428     -0.000280
     -3.49274      6.00585     15.19591         0.000583     -0.001240      0.001823
     -3.50728      6.01305      1.03053         0.000493      0.000527     -0.001630
     -1.72830      6.01197      9.31555         0.000379      0.000657      0.000246
     -3.50716      2.97284     11.54140        -0.000397      0.001187      0.000725
     -3.51322      3.01352      4.69923        -0.001009      0.000056     -0.000341
     -5.27091      3.01397      6.91703        -0.000379      0.000657     -0.000246
     -3.49194      3.01504     15.20206        -0.000493      0.000527      0.001630
     -3.50647      3.00784      1.03668        -0.000583     -0.001240     -0.001823
     -1.77191      2.96659      9.29104         0.000161     -0.000325      0.000306
     -6.13592      4.47739     11.54126         0.003473     -0.001420      0.001176
     -0.86330      1.47939      4.69132        -0.003473     -0.001420     -0.001176
     -5.22730      5.96459      6.94155        -0.000161     -0.000325     -0.000306
     -6.11743      4.51117     15.20342         0.002270     -0.002043      0.002197
     -0.88178      1.51316      1.02916        -0.002270     -0.002043     -0.002197
     -4.39167      4.45039      9.30041         0.000137      0.000428      0.000280
     -6.11005      7.50982     11.53152         0.001114      0.001816      0.000345
     -0.88917      4.51181      4.70107        -0.001114      0.001816     -0.000345
     -2.63570      4.52246      6.92908        -0.000325      0.000106     -0.000537
     -6.12156      7.50801     15.19279         0.000662      0.000229      0.001599
     -0.87765      4.51000      1.03979        -0.000662      0.000229     -0.001599
     -2.61698      1.48389     10.62759         0.002750     -0.000087      0.003307
     -1.75440      5.98519      5.60934        -0.002160     -0.000433      0.000149
     -4.37228      1.51356     16.23211        -0.000889      0.000546      0.000151
     -5.24482      2.98718     10.62325         0.002160     -0.000433     -0.000149
     -1.74410      0.01286     16.23929         0.000000      0.000396      0.000000
     -4.38223      4.48189      5.60500        -0.002750     -0.000087     -0.003307
     -1.74410      3.01470     16.23929        -0.000000     -0.000298     -0.000000
     -2.62693      4.51157      0.00047         0.000889      0.000546     -0.000151
     -3.50799      5.98432      8.12970         0.000101     -0.000651     -0.000177
     -4.38626      7.49119      5.67240        -0.000628      0.000788     -0.001553
     -3.49122      2.98631      8.10289        -0.000101     -0.000651      0.000177
     -5.23990      5.99337     10.55959         0.002417     -0.000040      0.001079
     -0.87256      1.49963      8.11705        -0.000000     -0.000202     -0.000000
     -2.61295      4.49318     10.56019         0.000628      0.000788      0.001553
     -1.75932      2.99536      5.67299        -0.002417     -0.000040     -0.001079
     -0.87256      4.47351      8.11705        -0.000000     -0.001192     -0.000000
     -3.49608      5.99889     13.36235         0.000224     -0.000770     -0.001080
     -3.50618      6.00137      2.85753         0.002440      0.001534      0.000960
     -3.49304      3.00336     13.37505        -0.002440      0.001534     -0.000960
     -3.50313      3.00088      2.87024        -0.000224     -0.000770      0.001080
     -6.12198      4.50583     13.37592         0.002472     -0.002205     -0.000908
     -0.87723      1.50782      2.85667        -0.002472     -0.002205      0.000908
     -6.12160      7.49706     13.35960         0.000807      0.001989     -0.000677
     -0.87761      4.49906      2.87298        -0.000807      0.001989      0.000677
 -----------------------------------------------------------------------------------
    total drift:                                0.000089      0.068010      0.005557
```

Strain 1 reversed is ε₁ = −1%.

```
point 1
DAV:  27    -0.486460595772E+03    0.15086E-05   -0.19742E-05 22872   0.101E-01
   1 F= -.48646060E+03 E0= -.48646060E+03  d E =-.691142E-23  mag=    55.9997
  in kB       6.58550   -11.47149   -11.42238    -0.00000    -0.00000     1.81637
  largest force 128.1 meV/Å
point 2
DAV:  18    -0.486324151016E+03   -0.84826E-06   -0.14005E-06 11728   0.220E-02
   1 F= -.48632415E+03 E0= -.48632415E+03  d E =-.286434E-46  mag=    56.0000
  in kB      -1.92433   -15.33537    -9.21132    -0.00000     0.00000    -3.68110
  largest force 785.9 meV/Å
point 3
DAV:  18    -0.486460179217E+03    0.10798E-05   -0.14016E-06 11696   0.194E-02
   1 F= -.48646018E+03 E0= -.48646018E+03  d E =-.197089E-13  mag=    56.0000
  in kB       2.18980   -12.56299    -8.75689    -0.00000     0.00000    -0.74905
  largest force 145.4 meV/Å
point 4
DAV:  12    -0.486464580265E+03   -0.20375E-05   -0.22710E-06 12760   0.257E-02
   1 F= -.48646458E+03 E0= -.48646458E+03  d E =-.381912E-12  mag=    56.0000
  in kB       3.61654   -12.39738    -9.77870    -0.00000    -0.00000     0.38739
  largest force 55.2 meV/Å
point 5
DAV:  14    -0.486464090410E+03   -0.10196E-05   -0.10255E-06 11648   0.176E-02
   1 F= -.48646409E+03 E0= -.48646409E+03  d E =-.156132E-28  mag=    56.0000
  in kB       2.86604   -12.56427    -9.30925    -0.00000    -0.00000    -0.07563
  largest force 79.1 meV/Å
point 6
DAV:  14    -0.486465163082E+03    0.39022E-06   -0.14198E-06 11568   0.171E-02
   1 F= -.48646516E+03 E0= -.48646516E+03  d E =-.155560E-27  mag=    56.0000
  in kB       3.28936   -12.36777    -9.79773    -0.00000    -0.00000     0.09110
  largest force 20.3 meV/Å
point 7
DAV:  14    -0.486464667478E+03   -0.33666E-06   -0.11649E-06 11552   0.177E-02
   1 F= -.48646467E+03 E0= -.48646467E+03  d E =-.356987E-27  mag=    56.0000
  in kB       3.12572   -12.29088    -9.68235    -0.00000    -0.00000    -0.17712
  largest force 63.2 meV/Å
point 8
DAV:  14    -0.486465167443E+03   -0.13164E-05   -0.10959E-06 11424   0.140E-02
   1 F= -.48646517E+03 E0= -.48646517E+03  d E =-.127745E-24  mag=    56.0000
  in kB       3.27659   -12.27478    -9.63234    -0.00000    -0.00000    -0.03353
  largest force 17.7 meV/Å
point 9
DAV:  14    -0.486464919994E+03    0.38432E-07   -0.11687E-06 11344   0.190E-02
   1 F= -.48646492E+03 E0= -.48646492E+03  d E =-.287400E-24  mag=    56.0000
  in kB       3.08242   -12.31664    -9.56437    -0.00000    -0.00000    -0.26620
  largest force 46.2 meV/Å
point 10
DAV:  14    -0.486465194841E+03   -0.87483E-06   -0.78400E-07 11248   0.151E-02
   1 F= -.48646519E+03 E0= -.48646519E+03  d E =-.519057E-23  mag=    56.0000
  in kB       3.26387   -12.25481    -9.63118    -0.00000    -0.00000    -0.12344
  largest force 7.7 meV/Å
point 11
DAV:  29    -0.486465206622E+03    0.35916E-06   -0.24847E-06 13104   0.474E-02
   1 F= -.48646521E+03 E0= -.48646521E+03  d E =-.109345E-57  mag=    56.0000
  in kB       3.38819   -12.15041    -9.50767    -0.00000    -0.00000    -0.11552
  largest force 4.2 meV/Å
point 12
DAV:  14    -0.486464855905E+03   -0.18414E-06   -0.14040E-06 11552   0.183E-02
   1 F= -.48646486E+03 E0= -.48646486E+03  d E =-.602874E-37  mag=    56.0000
  in kB       3.39807   -12.16995    -9.56398    -0.00000    -0.00000    -0.06024
  largest force 43.1 meV/Å
point 13
DAV:  14    -0.486465179967E+03   -0.35668E-06   -0.11301E-06 11472   0.157E-02
   1 F= -.48646518E+03 E0= -.48646518E+03  d E =-.352436E-21  mag=    56.0000
  in kB       3.28211   -12.28874    -9.66505    -0.00000    -0.00000    -0.07565
  largest force 21.0 meV/Å
point 14
DAV:  14    -0.486465067967E+03   -0.51674E-07   -0.80308E-07 11152   0.144E-02
   1 F= -.48646507E+03 E0= -.48646507E+03  d E =-.237686E-14  mag=    56.0000
  in kB       3.37975   -12.24816    -9.63438    -0.00000    -0.00000    -0.02645
  largest force 15.4 meV/Å
point 15
DAV:  14    -0.486464862551E+03   -0.29286E-06   -0.12122E-06 11384   0.171E-02
   1 F= -.48646486E+03 E0= -.48646486E+03  d E =-.945926E-30  mag=    56.0000
  in kB       3.28918   -12.34123    -9.69794    -0.00000    -0.00000    -0.03965
  largest force 44.5 meV/Å
point 16
DAV:  14    -0.486465096252E+03   -0.30670E-06   -0.12159E-06 11576   0.183E-02
   1 F= -.48646510E+03 E0= -.48646510E+03  d E =-.372981E-24  mag=    56.0000
  in kB       3.27340   -12.20063    -9.54848    -0.00000    -0.00000    -0.18167
  largest force 34.5 meV/Å
point 17
DAV:  14    -0.486465218020E+03   -0.31125E-06   -0.90981E-07 11128   0.159E-02
   1 F= -.48646522E+03 E0= -.48646522E+03  d E =-.112553E-21  mag=    56.0000
  in kB       3.37936   -12.17711    -9.52204    -0.00000    -0.00000    -0.07072
  largest force 10.0 meV/Å
point 18
DAV:  14    -0.486465026460E+03    0.60546E-06   -0.11679E-06 11504   0.191E-02
   1 F= -.48646503E+03 E0= -.48646503E+03  d E =-.135059E-20  mag=    56.0000
  in kB       3.28605   -12.31322    -9.75405    -0.00000    -0.00000    -0.05458
  largest force 35.4 meV/Å
point 19
DAV:  14    -0.486465164430E+03   -0.41634E-06   -0.10340E-06 11272   0.171E-02
   1 F= -.48646516E+03 E0= -.48646516E+03  d E =-.934791E-20  mag=    56.0000
  in kB       3.19686   -12.34317    -9.68740    -0.00000    -0.00000    -0.15182
  largest force 16.9 meV/Å
point 20
DAV:  14    -0.486465198109E+03   -0.29130E-06   -0.89769E-07 10712   0.140E-02
   1 F= -.48646520E+03 E0= -.48646520E+03  d E =-.212861E-19  mag=    56.0000
  in kB       3.23601   -12.29715    -9.65759    -0.00000    -0.00000    -0.11213
  largest force 9.0 meV/Å
point 21
DAV:  29    -0.486465204890E+03    0.19718E-05   -0.24931E-06 13120   0.488E-02
   1 F= -.48646520E+03 E0= -.48646520E+03  d E =-.997461E-58  mag=    56.0000
  in kB       3.39487   -12.14103    -9.49238    -0.00000    -0.00000    -0.11580
  largest force 4.3 meV/Å
point 22
DAV:  14    -0.486465202573E+03   -0.48123E-07   -0.80669E-07 11504   0.162E-02
   1 F= -.48646520E+03 E0= -.48646520E+03  d E =-.100072E-33  mag=    56.0000
  in kB       3.24122   -12.29381    -9.65463    -0.00000    -0.00000    -0.11394
  largest force 4.1 meV/Å
point 23
DAV:  14    -0.486465201547E+03   -0.38781E-07   -0.23444E-07 10848   0.592E-03
   1 F= -.48646520E+03 E0= -.48646520E+03  d E =-.139978E-17  mag=    56.0000
  in kB       3.32904   -12.20552    -9.56842    -0.00000    -0.00000    -0.11263
  largest force 4.1 meV/Å
```

The last point's cell, positions and forces are:

```
  volume of cell :      501.64
      direct lattice vectors                 reciprocal lattice vectors
     0.000000029  5.996014900  0.000000003     0.097083245  0.166777437  0.010211060
    -5.150059585  2.998007475 -0.001518398    -0.194166489  0.000000001 -0.020422120
    -1.708568900 -0.000000000 16.244485400    -0.000018149 -0.000000000  0.061557443

 POSITION                                       TOTAL-FORCE (eV/Angst)
 -----------------------------------------------------------------------------------
     -4.27316      7.52067      9.30741         0.000109      0.000315      0.000525
     -3.41697      6.00830     11.54218        -0.001133      0.000021     -0.000267
     -3.42744      5.97384      4.68375        -0.000143     -0.000479      0.000716
     -2.56225      1.45412      6.93328         0.000188      0.000086     -0.000244
     -3.42860      6.00470     15.19061        -0.001733     -0.000094      0.002023
     -3.43234      6.01324      1.03618         0.000902     -0.000038     -0.000751
     -1.69145      6.01174      9.31674         0.000149      0.000141      0.000755
     -3.43318      2.97584     11.54884         0.000143     -0.000479     -0.000716
     -3.44365      3.01029      4.69040         0.001133      0.000021      0.000267
     -5.16916      3.01373      6.91585        -0.000149      0.000141     -0.000755
     -3.42827      3.01523     15.19640        -0.000902     -0.000038      0.000751
     -3.43202      3.00670      1.04198         0.001733     -0.000094     -0.002023
     -1.72995      2.96881      9.29197        -0.000216      0.000238      0.000277
     -6.00965      4.47875     11.54830        -0.000711      0.001485     -0.000256
     -0.85096      1.48074      4.68428         0.000711      0.001485      0.000256
     -5.13066      5.96681      6.94062         0.000216      0.000238     -0.000277
     -6.00107      4.51041     15.19798         0.001387     -0.000375     -0.001010
     -0.85954      1.51241      1.03460        -0.001387     -0.000375      0.001010
     -4.29837      4.45213      9.29931        -0.000188      0.000086      0.000244
     -5.98906      7.50769     11.54026         0.000157     -0.001263      0.000007
     -0.87155      4.50968      4.69233        -0.000157     -0.001263     -0.000007
     -2.58746      4.52267      6.92518        -0.000109      0.000315     -0.000525
     -6.00625      7.50741     15.18735         0.002632      0.000266     -0.000767
     -0.85437      4.50940      1.04523        -0.002632      0.000266      0.000767
     -2.57792      1.48365     10.62847         0.001033      0.000149     -0.000912
     -1.70801      5.98475      5.60920        -0.000592      0.000197      0.000015
     -4.28576      1.51294     16.23059         0.002142     -0.000236     -0.000631
     -5.15260      2.98674     10.62338         0.000592      0.000197     -0.000015
     -1.70956      0.01233     16.23929        -0.000000     -0.000187     -0.000000
     -4.28269      4.48166      5.60412        -0.001033      0.000149      0.000912
     -1.70956      3.01354     16.23929         0.000000      0.000665      0.000000
     -2.57486      4.51095      0.00200        -0.002142     -0.000236      0.000631
     -3.43706      5.98523      8.13079         0.000650     -0.000283      0.001076
     -4.29069      7.49146      5.67447         0.000110     -0.000703      0.001603
     -3.42356      2.98723      8.10180        -0.000650     -0.000283     -0.001076
     -5.14567      5.99328     10.55786        -0.000370      0.000603     -0.003143
     -0.85528      1.50130      8.11705        -0.000000     -0.000537     -0.000000
     -2.56993      4.49345     10.55812        -0.000110     -0.000703     -0.001603
     -1.71494      2.99527      5.67472         0.000370      0.000603      0.003143
     -0.85528      4.47334      8.11705        -0.000000     -0.000028     -0.000000
     -3.42915      5.99202     13.36413        -0.001981      0.001837     -0.001541
     -3.43610      6.00894      2.85677        -0.002074     -0.002058      0.002267
     -3.42452      3.01093     13.37582         0.002074     -0.002058     -0.002267
     -3.43147      2.99401      2.86845         0.001981      0.001837      0.001541
     -5.99522      4.50498     13.37660        -0.001398      0.003782     -0.000480
     -0.86540      1.50697      2.85599         0.001398      0.003782      0.000480
     -6.00512      7.49687     13.36129         0.000826     -0.003548     -0.000214
     -0.85550      4.49886      2.87130        -0.000826     -0.003548      0.000214
 -----------------------------------------------------------------------------------
    total drift:                               -0.000110      0.041080      0.009061
```

Strain 2 is ε₂ = 1%.

```
point 1
DAV:  29    -0.486464422020E+03   -0.14277E-05   -0.23746E-06 13328   0.393E-02
   1 F= -.48646442E+03 E0= -.48646442E+03  d E =-.269130E-67  mag=    56.0000
  in kB     -33.74537   -50.32740   -33.88505     0.00000    -0.00000     1.39338
  largest force 121.9 meV/Å
point 2
DAV:  11    -0.486469263416E+03   -0.19081E-05   -0.85988E-06 16216   0.404E-02
   1 F= -.48646926E+03 E0= -.48646926E+03  d E =-.110550E-23  mag=    56.0000
  in kB     -32.97210   -47.04088   -35.59149     0.00000    -0.00000    -0.28127
  largest force 20.0 meV/Å
point 3
DAV:  12    -0.486468934288E+03    0.12255E-05   -0.25085E-06 11592   0.276E-02
   1 F= -.48646893E+03 E0= -.48646893E+03  d E =-.451493E-28  mag=    56.0000
  in kB     -33.46286   -47.62467   -36.08375     0.00000    -0.00000    -0.13148
  largest force 21.4 meV/Å
point 4
DAV:  12    -0.486469316481E+03   -0.17086E-05   -0.24073E-06 11552   0.269E-02
   1 F= -.48646932E+03 E0= -.48646932E+03  d E =-.147291E-19  mag=    56.0000
  in kB     -33.26599   -47.57651   -35.62863     0.00000    -0.00000    -0.04833
  largest force 11.6 meV/Å
point 5
DAV:  14    -0.486469046650E+03   -0.32871E-06   -0.12779E-06 11184   0.178E-02
   1 F= -.48646905E+03 E0= -.48646905E+03  d E =-.791927E-15  mag=    56.0000
  in kB     -33.61356   -48.05526   -35.71981     0.00000    -0.00000     0.18187
  largest force 31.7 meV/Å
point 6
DAV:  14    -0.486469328305E+03   -0.15458E-06   -0.97240E-07 10840   0.154E-02
   1 F= -.48646933E+03 E0= -.48646933E+03  d E =-.278040E-12  mag=    56.0000
  in kB     -33.41999   -47.64294   -35.82545     0.00000    -0.00000    -0.12444
  largest force 7.6 meV/Å
point 7
DAV:  14    -0.486469235185E+03    0.81011E-07   -0.11274E-06 11056   0.181E-02
   1 F= -.48646924E+03 E0= -.48646924E+03  d E =-.625340E-68  mag=    56.0000
  in kB     -33.35039   -47.58258   -35.84263     0.00000    -0.00000    -0.00474
  largest force 9.5 meV/Å
point 8
DAV:  14    -0.486469302022E+03   -0.32761E-06   -0.10059E-06 10768   0.174E-02
   1 F= -.48646930E+03 E0= -.48646930E+03  d E =-.884572E-73  mag=    56.0000
  in kB     -33.32640   -47.59937   -35.77548     0.00000    -0.00000    -0.01806
  largest force 7.3 meV/Å
point 9
DAV:  14    -0.486469184712E+03   -0.28033E-06   -0.12450E-06 11336   0.185E-02
   1 F= -.48646918E+03 E0= -.48646918E+03  d E =-.153216E-76  mag=    56.0000
  in kB     -33.33531   -47.51408   -35.71359     0.00000    -0.00000    -0.19313
  largest force 12.9 meV/Å
point 10
DAV:  14    -0.486469328197E+03   -0.25929E-06   -0.13423E-06 11208   0.177E-02
   1 F= -.48646933E+03 E0= -.48646933E+03  d E =-.725470E-80  mag=    56.0000
  in kB     -33.39526   -47.62876   -35.83260     0.00000    -0.00000    -0.04217
  largest force 11.1 meV/Å
point 11
DAV:  30    -0.486469304993E+03   -0.12481E-05   -0.20756E-06 12720   0.415E-02
   1 F= -.48646930E+03 E0= -.48646930E+03  d E =-.173145E-42  mag=    56.0001
  in kB     -33.42609   -47.70415   -35.84636     0.00000    -0.00000    -0.01981
  largest force 4.6 meV/Å
point 12
DAV:  14    -0.486469135499E+03   -0.44399E-06   -0.14998E-06 11552   0.186E-02
   1 F= -.48646914E+03 E0= -.48646914E+03  d E =-.822805E-21  mag=    56.0000
  in kB     -33.26691   -47.45479   -35.70621     0.00000    -0.00000    -0.16923
  largest force 18.4 meV/Å
point 13
DAV:  14    -0.486469300902E+03   -0.31345E-07   -0.12014E-06 11336   0.161E-02
   1 F= -.48646930E+03 E0= -.48646930E+03  d E =-.126287E-68  mag=    56.0000
  in kB     -33.40872   -47.66950   -35.86442     0.00000    -0.00000    -0.01482
  largest force 22.8 meV/Å
point 14
DAV:  14    -0.486469197929E+03   -0.20512E-06   -0.88805E-07 11032   0.145E-02
   1 F= -.48646920E+03 E0= -.48646920E+03  d E =-.147339E-79  mag=    56.0000
  in kB     -33.34073   -47.47831   -35.82719     0.00000    -0.00000    -0.18791
  largest force 19.3 meV/Å
point 15
DAV:  14    -0.486468904784E+03   -0.15095E-06   -0.11204E-06 11320   0.165E-02
   1 F= -.48646890E+03 E0= -.48646890E+03  d E =-.308359E-84  mag=    56.0000
  in kB     -33.36304   -47.38898   -35.91954     0.00000    -0.00000    -0.42615
  largest force 54.0 meV/Å
point 16
DAV:  14    -0.486469320751E+03   -0.19430E-06   -0.10316E-06 11360   0.172E-02
   1 F= -.48646932E+03 E0= -.48646932E+03  d E =-.940307E-82  mag=    56.0000
  in kB     -33.32004   -47.62397   -35.67049     0.00000    -0.00000     0.03191
  largest force 19.3 meV/Å
point 17
DAV:  14    -0.486469309480E+03   -0.28528E-06   -0.82279E-07 10704   0.139E-02
   1 F= -.48646931E+03 E0= -.48646931E+03  d E =-.231685E-79  mag=    56.0000
  in kB     -33.40896   -47.63616   -35.76581     0.00000    -0.00000    -0.19112
  largest force 11.2 meV/Å
point 18
DAV:  14    -0.486469341014E+03   -0.28260E-06   -0.80746E-07 10664   0.141E-02
   1 F= -.48646934E+03 E0= -.48646934E+03  d E =-.997839E-78  mag=    56.0000
  in kB     -33.35986   -47.55912   -35.80877     0.00000    -0.00000    -0.07378
  largest force 7.8 meV/Å
point 19
DAV:  14    -0.486469307490E+03   -0.79468E-07   -0.10730E-06 10880   0.163E-02
   1 F= -.48646931E+03 E0= -.48646931E+03  d E =-.277532E-76  mag=    56.0000
  in kB     -33.31846   -47.54340   -35.80237     0.00000    -0.00000    -0.11424
  largest force 12.7 meV/Å
point 20
DAV:  28    -0.486469308761E+03   -0.11756E-05   -0.18202E-05 23400   0.711E-02
   1 F= -.48646931E+03 E0= -.48646931E+03  d E =-.109204E-56  mag=    55.9997
  in kB     -33.42480   -47.70358   -35.84260     0.00000     0.00000    -0.02261
  largest force 5.0 meV/Å
point 21
DAV:  14    -0.486469304300E+03   -0.32430E-06   -0.55466E-07 11544   0.120E-02
   1 F= -.48646930E+03 E0= -.48646930E+03  d E =-.681856E-24  mag=    56.0000
  in kB     -33.40308   -47.67827   -35.85142     0.00000     0.00000    -0.02055
  largest force 4.2 meV/Å
```

The last point's cell, positions and forces are:

```
  volume of cell :      511.78
      direct lattice vectors                 reciprocal lattice vectors
     0.000000000  6.055975000  0.000000000     0.096112412  0.165126177  0.010211060
    -5.202080400  3.027987500 -0.001518400    -0.192224824  0.000000000 -0.020422120
    -1.725827200  0.000000000 16.244485400    -0.000017968  0.000000000  0.061557443

 POSITION                                       TOTAL-FORCE (eV/Angst)
 -----------------------------------------------------------------------------------
     -4.31599      7.59596      9.30461         0.000263     -0.000197      0.001808
     -3.45234      6.07085     11.53387         0.001279      0.000548      0.000468
     -3.45796      6.03006      4.69157        -0.000718     -0.001373     -0.000253
     -2.58630      1.46474      6.93297         0.000168     -0.000428     -0.001229
     -3.46280      6.06595     15.19605        -0.001010      0.002046      0.002344
     -3.46781      6.07521      1.03079         0.001802     -0.001652     -0.003421
     -1.70800      6.07200      9.31578         0.000699      0.000541      0.000804
     -3.47195      3.00207     11.54102         0.000718     -0.001373      0.000253
     -3.47757      3.04286      4.69872        -0.001279      0.000548     -0.000468
     -5.22191      3.04401      6.91681        -0.000699      0.000541     -0.000804
     -3.46211      3.04722     15.20179        -0.001802     -0.001652      0.003421
     -3.46711      3.03796      1.03654         0.001010      0.002046     -0.002344
     -1.74918      2.99585      9.29051         0.001092     -0.001052      0.000775
     -6.07470      4.52096     11.54095        -0.000959     -0.000894     -0.000333
     -0.85521      1.49297      4.69164         0.000959     -0.000894      0.000333
     -5.18073      6.02383      6.94208        -0.001092     -0.001052     -0.000775
     -6.06091      4.55710     15.20371        -0.002336      0.000532      0.002132
     -0.86900      1.52912      1.02887         0.002336      0.000532     -0.002132
     -4.34362      4.49273      9.29961        -0.000168     -0.000428      0.001229
     -6.04994      7.58524     11.53153         0.001687      0.000373      0.000454
     -0.87998      4.55726      4.70106        -0.001687      0.000373     -0.000454
     -2.61393      4.56797      6.92797        -0.000263     -0.000197     -0.001808
     -6.06604      7.58399     15.19233        -0.000908     -0.000030      0.003748
     -0.86387      4.55601      1.04026         0.000908     -0.000030     -0.003748
     -2.60637      1.49787     10.62847        -0.000930     -0.000267      0.000406
     -1.72279      6.04497      5.60998         0.000810     -0.000434     -0.001256
     -4.32894      1.52973     16.23042         0.000769      0.000245      0.000740
     -5.20712      3.01698     10.62261        -0.000810     -0.000434      0.001256
     -1.72683      0.01382     16.23929        -0.000000      0.001542     -0.000000
     -4.32355      4.52586      5.60412         0.000930     -0.000267     -0.000406
     -1.72683      3.04573     16.23929        -0.000000     -0.000416      0.000000
     -2.60097      4.55772      0.00217        -0.000769      0.000245     -0.000740
     -3.47209      6.04306      8.12985         0.000328      0.000663      0.000515
     -4.33221      7.56553      5.67325        -0.000216      0.000614     -0.001336
     -3.45783      3.01507      8.10274        -0.000328      0.000663     -0.000515
     -5.19957      6.05259     10.55941         0.000203      0.000589      0.001281
     -0.86392      1.51533      8.11705        -0.000000     -0.000209      0.000000
     -2.59770      4.53754     10.55934         0.000216      0.000614      0.001336
     -1.73034      3.02461      5.67318        -0.000203      0.000589     -0.001281
     -0.86392      4.51549      8.11705        -0.000000      0.001422     -0.000000
     -3.46414      6.05544     13.36261         0.000655      0.003388     -0.000947
     -3.46965      6.06685      2.85790         0.000646     -0.003940      0.000865
     -3.46026      3.03886     13.37469        -0.000646     -0.003940     -0.000865
     -3.46578      3.02745      2.86998        -0.000655      0.003388      0.000947
     -6.05831      4.55045     13.37592        -0.002197     -0.001536     -0.001023
     -0.87160      1.52246      2.85667         0.002197     -0.001536      0.001023
     -6.06478      7.57361     13.35932         0.002290      0.001096     -0.000812
     -0.86513      4.54563      2.87327        -0.002290      0.001096      0.000812
 -----------------------------------------------------------------------------------
    total drift:                               -0.000492      0.028756     -0.002028
```

Strain 2 reversed is ε₂ = −1%.

```
point 1
DAV:  28    -0.486462259498E+03    0.63429E-06   -0.10623E-05 17776   0.441E-02
   1 F= -.48646226E+03 E0= -.48646226E+03  d E =-.837155E-32  mag=    55.9998
  in kB     -11.41641     6.51157   -11.16672     0.00000     0.00000    -2.02814
  largest force 132.1 meV/Å
point 2
DAV:  17    -0.486229147392E+03   -0.14721E-05   -0.23930E-06 12264   0.243E-02
   1 F= -.48622915E+03 E0= -.48622915E+03  d E =-.603714E-33  mag=    56.0000
  in kB     -15.92873    -1.63583    -6.57435     0.00000     0.00000     1.45237
  largest force 1165.0 meV/Å
point 3
DAV:  17    -0.486453846251E+03    0.45216E-06   -0.24747E-06 12232   0.253E-02
   1 F= -.48645385E+03 E0= -.48645385E+03  d E =-.213032E-22  mag=    56.0000
  in kB     -13.62722     0.02818    -8.53712     0.00000     0.00000     1.25577
  largest force 272.7 meV/Å
point 4
DAV:  12    -0.486466782837E+03    0.23763E-05   -0.31783E-06 13568   0.301E-02
   1 F= -.48646678E+03 E0= -.48646678E+03  d E =-.321458E-21  mag=    56.0000
  in kB     -12.34938     3.40025    -9.78852     0.00000     0.00000    -0.61123
  largest force 49.9 meV/Å
point 5
DAV:  14    -0.486466904662E+03    0.33629E-07   -0.13057E-06 11552   0.172E-02
   1 F= -.48646690E+03 E0= -.48646690E+03  d E =-.126790E-19  mag=    56.0000
  in kB     -12.52388     2.49963    -9.60623     0.00000     0.00000    -0.05882
  largest force 46.4 meV/Å
point 6
DAV:  14    -0.486462485989E+03    0.59821E-06   -0.13087E-06 11648   0.179E-02
   1 F= -.48646249E+03 E0= -.48646249E+03  d E =-.638521E-19  mag=    56.0000
  in kB     -12.25862     2.59593    -9.64014     0.00000     0.00000     0.14072
  largest force 173.4 meV/Å
point 7
DAV:  14    -0.486467217775E+03    0.77212E-07   -0.13495E-06 11664   0.175E-02
   1 F= -.48646722E+03 E0= -.48646722E+03  d E =-.141713E-19  mag=    56.0000
  in kB     -12.20990     3.03799    -9.88787     0.00000     0.00000    -0.18329
  largest force 35.7 meV/Å
point 8
DAV:  27    -0.486467230069E+03   -0.18427E-05   -0.13318E-05 19640   0.740E-02
   1 F= -.48646723E+03 E0= -.48646723E+03  d E =-.104811E-12  mag=    55.9997
  in kB     -11.27119     3.97900    -8.89377     0.00000     0.00000    -0.18861
  largest force 30.5 meV/Å
point 9
DAV:  14    -0.486459706155E+03    0.38245E-06   -0.16309E-06 11704   0.233E-02
   1 F= -.48645971E+03 E0= -.48645971E+03  d E =-.572422E-78  mag=    56.0000
  in kB     -12.29352     2.82709    -9.69012     0.00000     0.00000    -0.15591
  largest force 189.3 meV/Å
point 10
DAV:  14    -0.486466542603E+03   -0.18705E-05   -0.13422E-06 11648   0.216E-02
   1 F= -.48646654E+03 E0= -.48646654E+03  d E =-.329447E-47  mag=    56.0000
  in kB     -12.73278     2.29847    -9.46774     0.00000     0.00000     0.10047
  largest force 63.8 meV/Å
point 11
DAV:  14    -0.486467272992E+03    0.41735E-06   -0.13186E-06 11304   0.161E-02
   1 F= -.48646727E+03 E0= -.48646727E+03  d E =-.240541E-30  mag=    56.0000
  in kB     -12.49997     2.63544    -9.67080     0.00000     0.00000    -0.09566
  largest force 21.2 meV/Å
point 12
DAV:  14    -0.486466996471E+03   -0.47909E-06   -0.11778E-06 11352   0.184E-02
   1 F= -.48646700E+03 E0= -.48646700E+03  d E =-.325814E-19  mag=    56.0000
  in kB     -12.54174     2.49502    -9.48963     0.00000     0.00000     0.02096
  largest force 47.3 meV/Å
point 13
DAV:  14    -0.486467270072E+03   -0.19903E-06   -0.10758E-06 11296   0.167E-02
   1 F= -.48646727E+03 E0= -.48646727E+03  d E =-.294263E-32  mag=    56.0000
  in kB     -12.26600     2.86358    -9.67963     0.00000     0.00000    -0.02164
  largest force 10.7 meV/Å
point 14
DAV:  14    -0.486467278900E+03   -0.17941E-06   -0.93143E-07 10832   0.146E-02
   1 F= -.48646728E+03 E0= -.48646728E+03  d E =-.175934E-20  mag=    56.0000
  in kB     -12.29242     2.84180    -9.70718     0.00000     0.00000    -0.03593
  largest force 17.9 meV/Å
point 15
DAV:  27    -0.486467286276E+03   -0.60510E-06   -0.17170E-05 22088   0.698E-02
   1 F= -.48646729E+03 E0= -.48646729E+03  d E =-.105509E-21  mag=    55.9997
  in kB     -11.70578     3.42591    -9.10244     0.00000    -0.00000    -0.02751
  largest force 10.1 meV/Å
point 16
DAV:  15    -0.486462164449E+03    0.78647E-06   -0.14023E-06 11648   0.201E-02
   1 F= -.48646216E+03 E0= -.48646216E+03  d E =-.809884E-46  mag=    56.0000
  in kB     -11.75719     3.52315    -9.69970     0.00000    -0.00000    -0.33151
  largest force 160.5 meV/Å
point 17
DAV:  14    -0.486467132994E+03   -0.13844E-05   -0.13269E-06 11648   0.198E-02
   1 F= -.48646713E+03 E0= -.48646713E+03  d E =-.639903E-25  mag=    56.0000
  in kB     -12.21339     2.94874    -9.58047     0.00000    -0.00000    -0.12818
  largest force 34.4 meV/Å
point 18
DAV:  14    -0.486467326421E+03   -0.26498E-06   -0.85313E-07 11136   0.131E-02
   1 F= -.48646733E+03 E0= -.48646733E+03  d E =-.490295E-20  mag=    56.0000
  in kB     -12.26865     2.87277    -9.51410     0.00000    -0.00000    -0.07571
  largest force 10.2 meV/Å
point 19
DAV:  14    -0.486467268265E+03   -0.43325E-06   -0.92902E-07 11056   0.153E-02
   1 F= -.48646727E+03 E0= -.48646727E+03  d E =-.354527E-19  mag=    56.0000
  in kB     -12.28425     2.86093    -9.44918     0.00000    -0.00000    -0.11805
  largest force 18.2 meV/Å
point 20
DAV:  14    -0.486467318319E+03   -0.25623E-06   -0.10238E-06 10960   0.180E-02
   1 F= -.48646732E+03 E0= -.48646732E+03  d E =-.232526E-18  mag=    56.0000
  in kB     -12.37980     2.75788    -9.71991     0.00000    -0.00000    -0.07967
  largest force 10.4 meV/Å
point 21
DAV:  14    -0.486467271766E+03   -0.18114E-06   -0.89453E-07 10696   0.171E-02
   1 F= -.48646727E+03 E0= -.48646727E+03  d E =-.646425E-18  mag=    56.0000
  in kB     -12.39995     2.72794    -9.80281     0.00000    -0.00000    -0.02530
  largest force 10.8 meV/Å
point 22
DAV:  14    -0.486467272725E+03   -0.13292E-06   -0.22809E-07 10016   0.757E-03
   1 F= -.48646727E+03 E0= -.48646727E+03  d E =-.123550E-17  mag=    56.0000
  in kB     -12.29970     2.82995    -9.69737     0.00000    -0.00000    -0.02434
  largest force 9.4 meV/Å
point 23
DAV:  14    -0.486467272887E+03   -0.10326E-06   -0.94522E-08  9752   0.504E-03
   1 F= -.48646727E+03 E0= -.48646727E+03  d E =-.202819E-17  mag=    56.0000
  in kB     -12.31535     2.81373    -9.71236     0.00000    -0.00000    -0.02447
  largest force 9.2 meV/Å
```

The last point's cell, positions and forces are:

```
  volume of cell :      501.64
      direct lattice vectors                 reciprocal lattice vectors
     0.000000000  5.936054800  0.000000000     0.096112412  0.168462057  0.010211060
    -5.202080400  2.968027400 -0.001518400    -0.192224824  0.000000000 -0.020422120
    -1.725827200  0.000000000 16.244485400    -0.000017968 -0.000000000  0.061557443

 POSITION                                       TOTAL-FORCE (eV/Angst)
 -----------------------------------------------------------------------------------
     -4.32192      7.44630      9.30613        -0.000184      0.000340      0.001058
     -3.45966      5.94928     11.54094         0.000337      0.000586      0.003458
     -3.45359      5.91581      4.68411        -0.001056      0.000239     -0.003131
     -2.58138      1.44298      6.93312         0.000468      0.000676     -0.000848
     -3.45718      5.94108     15.19004        -0.004568      0.001643      0.005496
     -3.47327      5.95012      1.03671         0.000339      0.000324     -0.009157
     -1.71334      5.95283      9.31644        -0.000143      0.000745      0.000446
     -3.47633      2.94778     11.54847         0.001056      0.000239      0.003131
     -3.47026      2.98125      4.69164        -0.000337      0.000586     -0.003458
     -5.21658      2.98480      6.91614         0.000143      0.000745     -0.000446
     -3.45664      2.98209     15.19588        -0.000339      0.000324      0.009157
     -3.47273      2.97305      1.04255         0.004568      0.001643     -0.005496
     -1.75482      2.94109      9.29196         0.000253      0.000208      0.000999
     -6.07790      4.43623     11.54830        -0.000891      0.000543      0.003126
     -0.85201      1.46821      4.68428         0.000891      0.000543     -0.003126
     -5.17510      5.90912      6.94062        -0.000253      0.000208     -0.000999
     -6.05495      4.46207     15.19797        -0.002418      0.004171      0.004648
     -0.87497      1.49405      1.03461         0.002418      0.004171     -0.004648
     -4.34854      4.41101      9.29947        -0.000468      0.000676      0.000848
     -6.05776      7.43302     11.53895        -0.000541     -0.000449      0.003886
     -0.87215      4.46499      4.69364         0.000541     -0.000449     -0.003886
     -2.60799      4.47827      6.92646         0.000184      0.000340     -0.001058
     -6.06096      7.42975     15.18644         0.000929     -0.005218      0.006762
     -0.86896      4.46172      1.04615        -0.000929     -0.005218     -0.006762
     -2.59655      1.46977     10.62854         0.000651      0.002035      0.000230
     -1.73159      5.92538      5.60920        -0.000502      0.002110     -0.001495
     -4.32925      1.49432     16.22956         0.001523     -0.003377      0.001307
     -5.19833      2.95735     10.62338         0.000502      0.002110      0.001495
     -1.72683      0.00916     16.23929        -0.000000     -0.004181     -0.000000
     -4.33336      4.43779      5.60405        -0.000651      0.002035     -0.000230
     -1.72683      2.98034     16.23929        -0.000000     -0.006102     -0.000000
     -2.60066      4.46235      0.00303        -0.001523     -0.003377     -0.001307
     -3.47194      5.92779      8.13064        -0.000732      0.000243     -0.000503
     -4.33670      7.41782      5.67523        -0.000656     -0.000337     -0.001567
     -3.45798      2.95976      8.10195         0.000732      0.000243      0.000503
     -5.19421      5.93490     10.55618         0.000844     -0.000094      0.001198
     -0.86392      1.48725      8.11705        -0.000000      0.000286      0.000000
     -2.59322      4.44979     10.55735         0.000656     -0.000337      0.001567
     -1.73570      2.96687      5.67640        -0.000844     -0.000094     -0.001198
     -0.86392      4.43201      8.11705        -0.000000      0.000311      0.000000
     -3.46821      5.93032     13.36324         0.002346      0.002300     -0.000194
     -3.46856      5.94881      2.85724        -0.001982     -0.001749      0.000710
     -3.46136      2.98078     13.37534         0.001982     -0.001749     -0.000710
     -3.46170      2.96229      2.86935        -0.002346      0.002300      0.000194
     -6.05538      4.46286     13.37646        -0.003879     -0.000389      0.000053
     -0.87453      1.49483      2.85613         0.003879     -0.000389     -0.000053
     -6.06609      7.41806     13.36024        -0.001110      0.000293     -0.000317
     -0.86382      4.45003      2.87234         0.001110      0.000293      0.000317
 -----------------------------------------------------------------------------------
    total drift:                               -0.000051      0.024369      0.008558
```

Strain 3 is ε₃ = 1%, ε₄ = 1.5%.

```
point 1
DAV:  28    -0.486405235591E+03    0.20515E-05   -0.26310E-06 19696   0.640E-02
   1 F= -.48640524E+03 E0= -.48640524E+03  d E =-.690140E-67  mag=    55.9996
  in kB     -33.52971   -33.47394   -66.55861     2.20102   -12.33720    -0.13489
  largest force 183.7 meV/Å
point 2
DAV:  25    -0.486425745363E+03   -0.56493E-06   -0.97685E-06 26145   0.109E-01
   1 F= -.48642575E+03 E0= -.48642575E+03  d E =-.509097E-27  mag=    55.9998
  in kB     -35.44706   -35.41226   -64.21362     0.02338    -4.64803    -0.33205
  largest force 43.4 meV/Å
point 3
DAV:  11    -0.486425018448E+03   -0.41032E-06   -0.19434E-05 37095   0.426E-02
   1 F= -.48642502E+03 E0= -.48642502E+03  d E =-.458313E-15  mag=    56.0000
  in kB     -35.57287   -35.55329   -63.97184     0.05795    -4.95442    -0.45697
  largest force 87.3 meV/Å
point 4
DAV:  11    -0.486426329087E+03   -0.11246E-06   -0.12236E-05 32790   0.356E-02
   1 F= -.48642633E+03 E0= -.48642633E+03  d E =-.288300E-66  mag=    56.0000
  in kB     -35.54163   -35.65684   -64.35241     0.13615    -5.12414    -0.06703
  largest force 24.9 meV/Å
point 5
DAV:  10    -0.486426399929E+03    0.17144E-06   -0.12858E-05 32865   0.423E-02
   1 F= -.48642640E+03 E0= -.48642640E+03  d E =-.665026E-79  mag=    56.0000
  in kB     -35.52892   -35.66558   -64.36925     0.17099    -5.48242    -0.10396
  largest force 28.5 meV/Å
point 6
DAV:  14    -0.486426420977E+03   -0.43190E-07   -0.97700E-07 17865   0.137E-02
   1 F= -.48642642E+03 E0= -.48642642E+03  d E =-.439884E-72  mag=    56.0000
  in kB     -35.60556   -35.67794   -64.42976     0.07947    -5.21983    -0.10171
  largest force 37.8 meV/Å
point 7
DAV:  14    -0.486426326760E+03    0.27113E-06   -0.89044E-07 17835   0.144E-02
   1 F= -.48642633E+03 E0= -.48642633E+03  d E =-.666499E-59  mag=    56.0000
  in kB     -35.62796   -35.63401   -64.36206     0.07568    -5.12122    -0.23550
  largest force 37.9 meV/Å
point 8
DAV:  14    -0.486426526687E+03   -0.29584E-07   -0.12335E-06 17970   0.180E-02
   1 F= -.48642653E+03 E0= -.48642653E+03  d E =-.393009E-49  mag=    56.0000
  in kB     -35.58748   -35.64656   -64.43599     0.10163    -5.44022    -0.09348
  largest force 22.9 meV/Å
point 9
DAV:  14    -0.486426346897E+03    0.64567E-07   -0.98646E-07 18000   0.167E-02
   1 F= -.48642635E+03 E0= -.48642635E+03  d E =-.222961E-42  mag=    56.0000
  in kB     -35.55224   -35.65500   -64.40088     0.10015    -5.24361    -0.17294
  largest force 33.1 meV/Å
point 10
DAV:  14    -0.486426600894E+03    0.33663E-06   -0.93330E-07 17805   0.162E-02
   1 F= -.48642660E+03 E0= -.48642660E+03  d E =-.331633E-37  mag=    56.0000
  in kB     -35.59123   -35.62434   -64.37466     0.07743    -5.26505    -0.14803
  largest force 13.2 meV/Å
point 11
DAV:  14    -0.486426591674E+03   -0.25757E-08   -0.85261E-07 17055   0.124E-02
   1 F= -.48642659E+03 E0= -.48642659E+03  d E =-.205450E-33  mag=    56.0000
  in kB     -35.57647   -35.62322   -64.38409     0.07382    -5.21711    -0.20397
  largest force 21.3 meV/Å
point 12
DAV:  14    -0.486426596984E+03    0.51281E-07   -0.61171E-07 16935   0.108E-02
   1 F= -.48642660E+03 E0= -.48642660E+03  d E =-.704496E-31  mag=    56.0000
  in kB     -35.54578   -35.59999   -64.37827     0.09681    -5.27122    -0.17951
  largest force 13.4 meV/Å
point 13
DAV:  14    -0.486426562131E+03    0.17521E-07   -0.98158E-07 17475   0.151E-02
   1 F= -.48642656E+03 E0= -.48642656E+03  d E =-.319566E-29  mag=    56.0000
  in kB     -35.56559   -35.60464   -64.36190     0.07103    -5.31101    -0.06187
  largest force 23.1 meV/Å
point 14
DAV:  14    -0.486426585911E+03    0.17537E-06   -0.88132E-07 17445   0.148E-02
   1 F= -.48642659E+03 E0= -.48642659E+03  d E =-.205147E-27  mag=    56.0000
  in kB     -35.58887   -35.61910   -64.42638     0.07813    -5.32733    -0.16830
  largest force 16.9 meV/Å
point 15
DAV:  14    -0.486426383328E+03    0.37864E-07   -0.92240E-07 17880   0.166E-02
   1 F= -.48642638E+03 E0= -.48642638E+03  d E =-.883601E-27  mag=    56.0000
  in kB     -35.59472   -35.64137   -64.37525     0.08088    -5.21604    -0.28288
  largest force 39.7 meV/Å
point 16
DAV:  14    -0.486426643149E+03    0.25473E-06   -0.10663E-06 17550   0.161E-02
   1 F= -.48642664E+03 E0= -.48642664E+03  d E =-.541117E-26  mag=    56.0000
  in kB     -35.56720   -35.59837   -64.39058     0.07898    -5.30924    -0.08458
  largest force 12.2 meV/Å
point 17
DAV:  14    -0.486426554833E+03   -0.16057E-06   -0.70073E-07 17205   0.119E-02
   1 F= -.48642655E+03 E0= -.48642655E+03  d E =-.190461E-25  mag=    56.0000
  in kB     -35.61365   -35.65024   -64.39381     0.07956    -5.28088    -0.19201
  largest force 22.2 meV/Å
point 18
DAV:  14    -0.486426642263E+03    0.43816E-07   -0.60565E-07 16800   0.112E-02
   1 F= -.48642664E+03 E0= -.48642664E+03  d E =-.679492E-25  mag=    56.0000
  in kB     -35.56603   -35.59686   -64.37067     0.07801    -5.31437    -0.15345
  largest force 4.2 meV/Å
point 19
DAV:  14    -0.486426642392E+03   -0.94151E-08   -0.13236E-07 15000   0.553E-03
   1 F= -.48642664E+03 E0= -.48642664E+03  d E =-.176143E-24  mag=    56.0000
  in kB     -35.56171   -35.59157   -64.36653     0.07760    -5.31462    -0.15299
  largest force 1.9 meV/Å
```

The last point's cell, positions and forces are:

```
  volume of cell :      511.75
      direct lattice vectors                 reciprocal lattice vectors
     0.000000000  5.996014900  0.044970100     0.096112413  0.166710897  0.008872009
    -5.202080400  2.997996100  0.020951500    -0.192224824  0.000151658 -0.020221047
    -1.725827200  0.121833600 16.406930300    -0.000017967 -0.000457135  0.060951358

 POSITION                                       TOTAL-FORCE (eV/Angst)
 -----------------------------------------------------------------------------------
     -4.31758      7.57965      9.46057         0.000039      0.000049      0.000014
     -3.45280      6.06414     11.70961         0.000763      0.000519     -0.000027
     -3.45760      6.04138      4.77144         0.000764      0.000315     -0.000365
     -2.58481      1.52003      7.00925         0.000400      0.000174      0.000189
     -3.46049      6.13070     15.39038         0.000994     -0.000965      0.000661
     -3.46996      6.00377      1.09047        -0.000315     -0.000330      0.000316
     -1.70962      6.07172      9.45980         0.000360      0.000107     -0.000039
     -3.47442      3.02720     11.69126         0.000999      0.000232     -0.000163
     -3.47673      3.08384      4.75337         0.000290      0.000084     -0.000061
     -5.21892      3.07960      7.00238         0.000415      0.000227      0.000070
     -3.45991      3.13955     15.37204         0.000935     -0.001569      0.000321
     -3.46934      2.99941      1.07359        -0.000071     -0.000206     -0.000202
     -1.75073      3.02803      9.40913         0.000310      0.000317     -0.000138
     -6.07610      4.53069     11.70215        -0.000129      0.000810     -0.000287
     -0.85489      1.54918      4.73772        -0.000523      0.000257      0.000321
     -5.17933      6.03268      7.05181         0.000030      0.000150      0.000096
     -6.05894      4.63501     15.38453        -0.001382      0.001074     -0.000649
     -0.87037      1.50405      1.05528        -0.001228     -0.000308      0.000437
     -4.34520      4.51189      9.42795         0.000564      0.000372      0.000264
     -6.05076      7.56340     11.71885         0.000139      0.000313     -0.000156
     -0.87863      4.58311      4.76619         0.000107      0.000291      0.000220
     -2.61048      4.58769      7.02433         0.000175      0.000446      0.000215
     -6.06291      7.63217     15.39862        -0.000334      0.000217     -0.000240
     -0.86663      4.50070      1.08756        -0.000443      0.000318     -0.000112
     -2.60160      1.54208     10.75223         0.001655      0.000420      0.000779
     -1.72916      6.04837      5.70374        -0.000620      0.001176     -0.000189
     -4.32878      1.63248     16.40695        -0.000074     -0.000818     -0.000573
     -5.20326      3.04536     10.75681         0.001089      0.000899     -0.000017
     -1.72664      0.13128     16.40232        -0.001575     -0.000825      0.000128
     -4.33049      4.54461      5.68766        -0.000475      0.001010      0.000484
     -1.72664      3.13265     16.42434        -0.001256     -0.000764     -0.000727
     -2.60092      4.50840      0.03387        -0.000295     -0.000438     -0.000363
     -3.47156      6.04765      8.25369         0.000446     -0.001041     -0.000569
     -4.33638      7.55754      5.78020         0.000176     -0.000935     -0.000313
     -3.45718      3.04953      8.20712        -0.000275     -0.000606     -0.000103
     -5.19410      6.05208     10.71510        -0.000826      0.000101      0.000141
     -0.86439      1.56360      8.20860        -0.000278     -0.001064      0.000513
     -2.59294      4.55184     10.70417        -0.000174     -0.000076     -0.000557
     -1.73481      3.06170      5.74678         0.000272     -0.000853      0.000937
     -0.86254      4.53611      8.23154        -0.000400     -0.000669      0.000895
     -3.46434      6.08535     13.54788         0.000373      0.000379     -0.000575
     -3.46980      6.03291      2.92755         0.000431      0.000366      0.000174
     -3.46133      3.09566     13.53501         0.000275     -0.000298     -0.000264
     -3.46734      3.03183      2.91661         0.000474     -0.000005      0.000123
     -6.05947      4.59462     13.54693        -0.000502      0.000155     -0.000125
     -0.86879      1.53704      2.89285        -0.000856      0.000036     -0.000114
     -6.06284      7.58579     13.55635         0.000132      0.000327     -0.000275
     -0.86716      4.53170      2.93018        -0.000577      0.000628     -0.000092
 -----------------------------------------------------------------------------------
    total drift:                                0.001904      0.030734      0.093251
```

Strain 3 reversed is ε₃ = −1%, ε₄ = −1.5%.

```
point 1
DAV:  29    -0.486400249036E+03    0.84932E-06   -0.94328E-06 25992   0.694E-02
   1 F= -.48640025E+03 E0= -.48640025E+03  d E =-.723462E-16  mag=    55.9999
  in kB     -10.90667   -10.58391    24.77119    -2.77440    13.22984    -0.16647
  largest force 207.6 meV/Å
point 2
DAV:  20    -0.486427952847E+03   -0.20593E-05   -0.10062E-05 19184   0.397E-02
   1 F= -.48642795E+03 E0= -.48642795E+03  d E =-.958291E-33  mag=    56.0000
  in kB      -9.14278    -9.04816    18.86894     0.17184     2.86983    -0.14308
  largest force 47.8 meV/Å
point 3
DAV:  12    -0.486428102130E+03   -0.13802E-05   -0.51499E-06 20776   0.312E-02
   1 F= -.48642810E+03 E0= -.48642810E+03  d E =-.147245E-22  mag=    56.0000
  in kB      -9.59599    -9.56700    19.17615    -0.04873     4.08106    -0.00770
  largest force 55.3 meV/Å
point 4
DAV:  30    -0.486428108915E+03    0.22789E-05   -0.57106E-06 19968   0.384E-02
   1 F= -.48642811E+03 E0= -.48642811E+03  d E =-.422605E-22  mag=    56.0000
  in kB      -9.52493    -9.49225    19.28691    -0.04276     4.08349    -0.01138
  largest force 55.8 meV/Å
point 5
DAV:  12    -0.486427724615E+03    0.20577E-05   -0.45860E-06 20672   0.302E-02
   1 F= -.48642772E+03 E0= -.48642772E+03  d E =-.412119E-48  mag=    56.0000
  in kB      -9.21273    -9.20987    18.70936    -0.14977     4.08870    -0.13169
  largest force 86.3 meV/Å
point 6
DAV:  14    -0.486428763126E+03    0.70213E-07   -0.12883E-06 16616   0.193E-02
   1 F= -.48642876E+03 E0= -.48642876E+03  d E =-.793859E-15  mag=    56.0000
  in kB      -9.36755    -9.33023    19.01581    -0.13028     4.19374    -0.05744
  largest force 10.9 meV/Å
point 7
DAV:  14    -0.486428756150E+03    0.84835E-06   -0.11681E-06 16408   0.173E-02
   1 F= -.48642876E+03 E0= -.48642876E+03  d E =-.206121E-26  mag=    56.0000
  in kB      -9.40110    -9.41001    19.03434    -0.18983     4.10531    -0.11532
  largest force 22.9 meV/Å
point 8
DAV:  14    -0.486428864000E+03    0.10003E-06   -0.10481E-06 16064   0.164E-02
   1 F= -.48642886E+03 E0= -.48642886E+03  d E =-.111554E-22  mag=    56.0000
  in kB      -9.36502    -9.35310    19.17382    -0.13670     4.11285    -0.07586
  largest force 8.7 meV/Å
point 9
DAV:  14    -0.486428797705E+03   -0.49491E-07   -0.11235E-06 16016   0.183E-02
   1 F= -.48642880E+03 E0= -.48642880E+03  d E =-.231949E-21  mag=    56.0000
  in kB      -9.35550    -9.35154    19.08167    -0.12665     4.12521    -0.05479
  largest force 19.3 meV/Å
point 10
DAV:  14    -0.486428862919E+03    0.47431E-06   -0.11607E-06 16240   0.187E-02
   1 F= -.48642886E+03 E0= -.48642886E+03  d E =-.143920E-20  mag=    56.0000
  in kB      -9.41694    -9.41967    19.06499    -0.15044     4.07933    -0.09928
  largest force 8.4 meV/Å
point 11
DAV:  14    -0.486428760943E+03    0.43238E-06   -0.10364E-06 16272   0.172E-02
   1 F= -.48642876E+03 E0= -.48642876E+03  d E =-.698558E-20  mag=    56.0000
  in kB      -9.51361    -9.50709    19.12135    -0.13774     4.07401    -0.07706
  largest force 22.8 meV/Å
point 12
DAV:  28    -0.486428874878E+03    0.20648E-05   -0.22646E-06 19312   0.486E-02
   1 F= -.48642887E+03 E0= -.48642887E+03  d E =-.242075E-29  mag=    55.9998
  in kB      -9.29536    -9.30389    19.20203    -0.14926     4.07779    -0.10639
  largest force 5.3 meV/Å
point 13
DAV:  14    -0.486428865688E+03    0.90935E-07   -0.69532E-07 16624   0.147E-02
   1 F= -.48642887E+03 E0= -.48642887E+03  d E =-.937052E-63  mag=    56.0000
  in kB      -9.41215    -9.42094    19.08076    -0.15033     4.07887    -0.10189
  largest force 5.6 meV/Å
point 14
DAV:  14    -0.486428865058E+03   -0.21158E-07   -0.19085E-07 15768   0.658E-03
   1 F= -.48642887E+03 E0= -.48642887E+03  d E =-.461984E-15  mag=    56.0000
  in kB      -9.42947    -9.43707    19.05760    -0.15051     4.07829    -0.10113
  largest force 5.7 meV/Å
```

The last point's cell, positions and forces are:

```
  volume of cell :      501.61
      direct lattice vectors                 reciprocal lattice vectors
     0.000000000  5.996014900 -0.044970100     0.096112414  0.166864275  0.011578325
    -5.202080400  2.998018900 -0.023988300    -0.192224824 -0.000154722 -0.020629576
    -1.725827200 -0.121833600 16.082040500    -0.000017968  0.000466371  0.062182769

 POSITION                                       TOTAL-FORCE (eV/Angst)
 -----------------------------------------------------------------------------------
     -4.31572      7.46498      9.14994         0.000304     -0.000465     -0.000284
     -3.45195      5.96264     11.36543         0.000121     -0.000049      0.000641
     -3.45492      5.89595      4.60459         0.000071     -0.000925     -0.000197
     -2.58087      1.38546      6.85592         0.000079     -0.000033     -0.000036
     -3.46684      5.87671     14.99699         0.000850      0.002583     -0.001503
     -3.47682      6.02303      0.97698         0.003470      0.001601      0.003154
     -1.70701      5.95542      9.17224         0.000084     -0.000597     -0.000295
     -3.46853      2.93030     11.39790        -0.000393     -0.001215      0.000040
     -3.47199      2.93251      4.63734         0.000240      0.000083      0.000195
     -5.21720      2.94695      6.82941         0.000287     -0.000321     -0.000044
     -3.46611      2.88951     15.02699        -0.001887     -0.001018     -0.003344
     -3.47610      3.01414      1.00610         0.000681      0.000166      0.001509
     -1.74900      2.91117      9.17296        -0.000314     -0.000619      0.000174
     -6.07111      4.43443     11.38662        -0.000989     -0.000892     -0.000016
     -0.85238      1.40422      4.63813         0.000240     -0.000645     -0.000040
     -5.17471      5.89806      6.83047         0.000133     -0.000341     -0.000244
     -6.06411      4.38360     15.01772         0.001349     -0.001645     -0.003699
     -0.87795      1.52103      1.00812        -0.001478     -0.001243      0.002558
     -4.34244      4.39418      9.17031        -0.000007     -0.001008     -0.000111
     -6.04971      7.46122     11.35204         0.000151     -0.000285      0.000265
     -0.87397      4.43078      4.62793        -0.000087     -0.000433      0.000282
     -2.60837      4.45624      6.82897         0.000250     -0.000303     -0.000154
     -6.07048      7.38038     14.98170         0.003494      0.003177     -0.003142
     -0.87178      4.51785      0.99848        -0.000493      0.003342      0.003936
     -2.59651      1.43254     10.50467        -0.000143     -0.001193      0.001329
     -1.72548      5.91410      5.51369         0.000168      0.001016     -0.000726
     -4.33553      1.39263     16.05490        -0.000535     -0.001213     -0.000134
     -5.19784      2.93589     10.48911         0.000260     -0.000956      0.001086
     -1.73346     -0.10824     16.07638        -0.001719     -0.000490      0.000333
     -4.32725      4.41097      5.52118         0.000215      0.001110     -0.000818
     -1.73331      2.89358     16.05410        -0.001038     -0.000691      0.000269
     -2.60743      4.51278     -0.02827        -0.001790     -0.000068      0.000065
     -3.46907      5.92318      8.00596         0.000403      0.000553      0.001161
     -4.33271      7.41856      5.56742         0.000056      0.000682     -0.000634
     -3.45467      2.92499      7.99599         0.000181      0.000888      0.000884
     -5.19204      5.94126     10.40011        -0.000638      0.000195      0.001460
     -6.06267      4.43706      8.00138        -0.000706      0.000208     -0.000050
     -2.59072      4.44117     10.41250        -0.000210     -0.000478      0.000446
     -1.73151      2.92269      5.60223         0.000153      0.001343     -0.001752
     -6.06316      7.40951      7.97789        -0.000176      0.001497     -0.000897
     -3.46642      5.90656     13.17861        -0.000210      0.000818     -0.000505
     -3.47445      5.97560      2.78841         0.000535     -0.000172     -0.000783
     -3.46027      2.92511     13.21565        -0.000649     -0.001492      0.000821
     -3.46518      2.95873      2.82368        -0.000255      0.000031     -0.000552
     -6.05793      4.42199     13.20565        -0.000544     -0.000932      0.001233
     -0.87469      1.47772      2.82036         0.000089     -0.000529     -0.001094
     -6.06690      7.40929     13.16407         0.000618      0.000402     -0.000107
     -0.86450      4.45990      2.81543        -0.000220      0.000555     -0.000680
 -----------------------------------------------------------------------------------
    total drift:                               -0.013416      0.017248      0.019894
```

Strain 4 is ε₅ = 1.5%, ε₆ = 1.5%.

```
point 1
DAV:  27    -0.486445137129E+03   -0.66460E-06   -0.22539E-05 34400   0.733E-02
   1 F= -.48644514E+03 E0= -.48644514E+03  d E =-.240445E-60  mag=    55.9995
  in kB     -24.11500   -19.64288   -22.27463   -13.36139     2.70009   -12.71448
  largest force 175.8 meV/Å
point 2
DAV:  16    -0.486384638386E+03    0.34322E-06   -0.71476E-06 22344   0.483E-02
   1 F= -.48638464E+03 E0= -.48638464E+03  d E =-.755387E-31  mag=    56.0000
  in kB     -21.96610   -24.38458   -23.13716   -10.89360    -1.60530    -0.58968
  largest force 840.1 meV/Å
point 3
DAV:  19    -0.486460766270E+03   -0.16431E-06   -0.20362E-06 17112   0.191E-02
   1 F= -.48646077E+03 E0= -.48646077E+03  d E =-.381550E-14  mag=    56.0000
  in kB     -21.71413   -23.71863   -23.25941   -10.71274    -0.84595    -4.87473
  largest force 158.0 meV/Å
point 4
DAV:  15    -0.486459170560E+03    0.10193E-05   -0.31374E-06 18392   0.304E-02
   1 F= -.48645917E+03 E0= -.48645917E+03  d E =-.446101E-11  mag=    56.0000
  in kB     -22.03965   -23.35776   -22.93786   -11.09171     0.41688    -4.56211
  largest force 180.7 meV/Å
point 5
DAV:  15    -0.486466279492E+03   -0.33677E-06   -0.20798E-06 17376   0.235E-02
   1 F= -.48646628E+03 E0= -.48646628E+03  d E =-.111832E-59  mag=    56.0000
  in kB     -22.49921   -22.82299   -23.30107   -11.31218    -0.10508    -6.04271
  largest force 61.8 meV/Å
point 6
DAV:  14    -0.486467462037E+03    0.23782E-05   -0.16591E-06 17192   0.307E-02
   1 F= -.48646746E+03 E0= -.48646746E+03  d E =-.293230E-62  mag=    56.0000
  in kB     -22.73316   -22.37142   -23.18075   -11.51348     0.56068    -5.32182
  largest force 47.0 meV/Å
point 7
DAV:  14    -0.486467659044E+03    0.64231E-06   -0.11368E-06 16584   0.195E-02
   1 F= -.48646766E+03 E0= -.48646766E+03  d E =-.559937E-64  mag=    56.0000
  in kB     -22.63828   -22.94398   -23.59530   -11.16588     0.04263    -4.54678
  largest force 54.2 meV/Å
point 8
DAV:  29    -0.486467663338E+03    0.21417E-05   -0.19434E-06 18640   0.498E-02
   1 F= -.48646766E+03 E0= -.48646766E+03  d E =-.121034E-21  mag=    56.0001
  in kB     -22.39399   -22.70420   -23.33293   -11.16918     0.04087    -4.54110
  largest force 49.2 meV/Å
point 9
DAV:  14    -0.486467608982E+03    0.30315E-06   -0.13372E-06 16584   0.195E-02
   1 F= -.48646761E+03 E0= -.48646761E+03  d E =-.142491E-26  mag=    56.0000
  in kB     -22.55318   -22.85744   -23.54069   -11.21852    -0.10832    -4.77690
  largest force 93.6 meV/Å
point 10
DAV:  14    -0.486467026125E+03    0.80050E-07   -0.13404E-06 16744   0.187E-02
   1 F= -.48646703E+03 E0= -.48646703E+03  d E =-.127097E-16  mag=    56.0000
  in kB     -22.74686   -22.84386   -23.13754   -11.44719     0.39722    -5.20975
  largest force 86.7 meV/Å
point 11
DAV:  14    -0.486468166532E+03    0.11390E-06   -0.12011E-06 16584   0.185E-02
   1 F= -.48646817E+03 E0= -.48646817E+03  d E =-.236823E-59  mag=    56.0000
  in kB     -22.67413   -22.90791   -23.39174   -11.23738     0.02544    -4.83399
  largest force 18.9 meV/Å
point 12
DAV:  14    -0.486468137600E+03    0.53576E-06   -0.13618E-06 16416   0.185E-02
   1 F= -.48646814E+03 E0= -.48646814E+03  d E =-.195760E-64  mag=    56.0000
  in kB     -22.57116   -22.89229   -23.33901   -11.32162     0.10759    -5.10715
  largest force 16.6 meV/Å
point 13
DAV:  30    -0.486468137238E+03    0.18332E-05   -0.21763E-06 17704   0.496E-02
   1 F= -.48646814E+03 E0= -.48646814E+03  d E =-.962905E-14  mag=    56.0001
  in kB     -22.46815   -22.78514   -23.19327   -11.32264     0.10870    -5.11371
  largest force 14.5 meV/Å
point 14
DAV:  14    -0.486468001319E+03    0.72632E-06   -0.11247E-06 16616   0.187E-02
   1 F= -.48646800E+03 E0= -.48646800E+03  d E =-.339200E-21  mag=    56.0000
  in kB     -22.56720   -22.86377   -23.44094   -11.24157     0.01327    -4.85426
  largest force 40.4 meV/Å
point 15
DAV:  14    -0.486468241747E+03    0.89341E-06   -0.11622E-06 16432   0.175E-02
   1 F= -.48646824E+03 E0= -.48646824E+03  d E =-.489340E-18  mag=    56.0000
  in kB     -22.63082   -22.88891   -23.42704   -11.29369     0.13348    -4.89660
  largest force 10.0 meV/Å
point 16
DAV:  14    -0.486468211992E+03   -0.49331E-07   -0.10621E-06 16088   0.164E-02
   1 F= -.48646821E+03 E0= -.48646821E+03  d E =-.192578E-11  mag=    56.0000
  in kB     -22.65992   -22.94417   -23.36820   -11.27419     0.11658    -4.92590
  largest force 20.4 meV/Å
point 17
DAV:  14    -0.486468248987E+03    0.21746E-06   -0.98897E-07 15624   0.149E-02
   1 F= -.48646825E+03 E0= -.48646825E+03  d E =-.759880E-63  mag=    56.0000
  in kB     -22.61749   -22.88267   -23.39797   -11.27370     0.07934    -4.89636
  largest force 16.4 meV/Å
point 18
DAV:  14    -0.486468231004E+03    0.11441E-06   -0.10603E-06 15824   0.172E-02
   1 F= -.48646823E+03 E0= -.48646823E+03  d E =-.122275E-65  mag=    56.0000
  in kB     -22.55715   -22.81147   -23.33001   -11.27592     0.15065    -4.90185
  largest force 8.8 meV/Å
point 19
DAV:  14    -0.486468223011E+03    0.51057E-06   -0.10004E-06 16184   0.168E-02
   1 F= -.48646822E+03 E0= -.48646822E+03  d E =-.295759E-67  mag=    56.0000
  in kB     -22.64734   -22.91493   -23.40067   -11.28024     0.11156    -4.92574
  largest force 15.4 meV/Å
point 20
DAV:  29    -0.486468237002E+03   -0.41020E-06   -0.31460E-06 19000   0.450E-02
   1 F= -.48646824E+03 E0= -.48646824E+03  d E =-.452249E-56  mag=    56.0000
  in kB     -22.54850   -22.80676   -23.30047   -11.27607     0.15334    -4.90719
  largest force 3.7 meV/Å
point 21
DAV:  14    -0.486468233603E+03    0.97862E-07   -0.66275E-07 16480   0.120E-02
   1 F= -.48646823E+03 E0= -.48646823E+03  d E =-.389797E-14  mag=    56.0000
  in kB     -22.59424   -22.84957   -23.36775   -11.27402     0.15169    -4.90206
  largest force 3.6 meV/Å
```

The last point's cell, positions and forces are:

```
  volume of cell :      506.65
      direct lattice vectors                 reciprocal lattice vectors
     0.044970100  5.996014900 -0.000000000     0.094795665  0.166066470  0.009500093
    -5.179606700  2.958991900 -0.040534000    -0.192093270  0.001440699 -0.018981421
    -1.603993600 -0.012943700 16.231541700    -0.000479702  0.000003598  0.061561041

 POSITION                                       TOTAL-FORCE (eV/Angst)
 -----------------------------------------------------------------------------------
     -4.20327      7.49368      9.27327        -0.000002      0.000110      0.000592
     -3.35926      5.98900     11.51240         0.000315     -0.002099      0.000726
     -3.34146      5.94439      4.66098        -0.000107      0.000024     -0.000274
     -2.50960      1.43211      6.91315         0.000050     -0.000207     -0.000092
     -3.28920      5.97217     15.16780         0.001104      0.001479     -0.001432
     -3.43334      5.98809      1.00774         0.001825      0.003135      0.000386
     -1.60694      6.00489      9.30406         0.000092     -0.000286      0.000065
     -3.39881      2.95134     11.51873        -0.000480      0.000082     -0.000406
     -3.37904      2.98486      4.66930         0.000488     -0.001636      0.000146
     -5.13141      2.97312      6.87735         0.001227     -0.000607      0.000575
     -3.31048      2.98175     15.17326        -0.000575      0.001286     -0.002810
     -3.45513      2.98268      1.01370         0.002214      0.000411      0.001161
     -1.67116      2.95986      9.27693         0.000513     -0.000411      0.000349
     -5.99035      4.43535     11.49893         0.001251      0.000410     -0.000311
     -0.77328      1.47189      4.68067        -0.000267     -0.000290      0.000155
     -5.06886      5.92524      6.90121        -0.000082     -0.000446      0.000541
     -5.89851      4.45837     15.15503         0.001105     -0.000718     -0.001580
     -0.86798      1.50762      1.02567         0.000733      0.000377      0.000054
     -4.25484      4.42393      9.26640        -0.000645      0.000082      0.000956
     -5.94581      7.46818     11.49072        -0.000058     -0.000190      0.001365
     -0.76954      4.50245      4.69018         0.001102     -0.000564      0.000752
     -2.51021      4.50206      6.90769        -0.000135     -0.000628     -0.000386
     -5.88093      7.45554     15.14501         0.002013     -0.001631     -0.001902
     -0.84077      4.50456      1.03618         0.001092      0.001013      0.001408
     -2.53041      1.45623     10.60809        -0.000221     -0.000349      0.000124
     -1.61834      5.97919      5.59555         0.000586      0.000753     -0.001956
     -4.19777      1.47749     16.19923        -0.002367      0.001825      0.000363
     -5.12012      2.94000     10.58413        -0.000530      0.000588      0.000552
     -1.60674     -0.00321     16.22674        -0.001961     -0.001919      0.001294
     -4.23185      4.45729      5.57098         0.000523     -0.000519     -0.000896
     -1.58400      2.99802     16.22660        -0.002618      0.001678      0.000144
     -2.56878      4.48848     -0.01829        -0.000740      0.000149      0.000241
     -3.36652      5.95981      8.10422        -0.000794      0.001725     -0.002835
     -4.21102      7.46609      5.64153        -0.000712     -0.000429     -0.000059
     -3.37288      2.96365      8.07559        -0.001817      0.000455      0.001894
     -5.09538      5.95040     10.51960         0.000283     -0.000049     -0.001696
     -0.79023      1.49542      8.11059        -0.001062      0.001392     -0.000596
     -2.50516      4.47024     10.54007        -0.001047     -0.000760      0.001454
     -1.64373      2.98989      5.66183        -0.000117     -0.000963      0.001444
     -0.76960      4.46941      8.11066        -0.000156      0.000435      0.000303
     -3.33144      5.96951     13.33785         0.000834     -0.001041      0.000348
     -3.39336      5.97757      2.83154        -0.001256      0.002055      0.000309
     -3.34753      2.97966     13.34932        -0.000511      0.001299     -0.001266
     -3.40959      2.97213      2.84364         0.001215     -0.002878      0.000252
     -5.93669      4.46037     13.33050         0.000339     -0.000512     -0.000933
     -0.82762      1.50087      2.85007        -0.001455      0.001274      0.000202
     -5.91943      7.45071     13.31535        -0.000033     -0.001241      0.000263
     -0.79861      4.49136      2.86554         0.000845     -0.001664      0.001014
 -----------------------------------------------------------------------------------
    total drift:                               -0.021219      0.019014      0.052217
```

Strain 4 reversed is ε₅ = −1.5%, ε₆ = −1.5%.

```
point 1
DAV:  29    -0.486446827438E+03   -0.42040E-06   -0.20887E-06 18584   0.419E-02
   1 F= -.48644683E+03 E0= -.48644683E+03  d E =-.999633E-13  mag=    56.0001
  in kB     -19.72962   -24.96235   -22.42479    12.88457    -2.27997    12.58351
  largest force 164.8 meV/Å
point 2
DAV:  22    -0.486469512614E+03   -0.53880E-06   -0.34126E-06 19520   0.237E-02
   1 F= -.48646951E+03 E0= -.48646951E+03  d E =-.806204E-22  mag=    56.0000
  in kB     -22.58134   -22.87595   -23.47839    11.08848     0.30174     3.94818
  largest force 21.6 meV/Å
point 3
DAV:  12    -0.486469731614E+03   -0.11566E-05   -0.29992E-06 16864   0.290E-02
   1 F= -.48646973E+03 E0= -.48646973E+03  d E =-.566158E-13  mag=    56.0000
  in kB     -22.63219   -23.21658   -23.36940    11.13735    -0.18185     4.50284
  largest force 16.9 meV/Å
point 4
DAV:  29    -0.486469738903E+03    0.12081E-05   -0.22927E-06 18784   0.485E-02
   1 F= -.48646974E+03 E0= -.48646974E+03  d E =-.139399E-72  mag=    56.0000
  in kB     -22.39286   -22.96734   -23.10529    11.13749    -0.18607     4.49659
  largest force 9.1 meV/Å
point 5
DAV:  11    -0.486469762494E+03    0.14128E-05   -0.84434E-06 23072   0.314E-02
   1 F= -.48646976E+03 E0= -.48646976E+03  d E =-.154687E-19  mag=    56.0000
  in kB     -22.42050   -23.10305   -23.18213    11.15079    -0.23009     4.29880
  largest force 23.4 meV/Å
point 6
DAV:  14    -0.486469828168E+03    0.83848E-06   -0.14120E-06 16480   0.196E-02
   1 F= -.48646983E+03 E0= -.48646983E+03  d E =-.236891E-20  mag=    56.0000
  in kB     -22.39789   -23.16417   -23.26181    11.14515    -0.08666     4.56458
  largest force 25.6 meV/Å
point 7
DAV:  14    -0.486469480527E+03    0.10439E-05   -0.15709E-06 16608   0.208E-02
   1 F= -.48646948E+03 E0= -.48646948E+03  d E =-.687924E-13  mag=    56.0000
  in kB     -22.44173   -23.08593   -23.19155    11.13027    -0.31725     4.45090
  largest force 21.8 meV/Å
point 8
DAV:  14    -0.486469946594E+03    0.16524E-05   -0.11828E-06 16568   0.199E-02
   1 F= -.48646995E+03 E0= -.48646995E+03  d E =-.218076E-59  mag=    56.0000
  in kB     -22.44284   -23.18015   -23.25862    11.14580    -0.16810     4.45201
  largest force 6.7 meV/Å
point 9
DAV:  27    -0.486469955212E+03    0.47863E-06   -0.17441E-05 30968   0.646E-02
   1 F= -.48646996E+03 E0= -.48646996E+03  d E =-.871626E-70  mag=    55.9997
  in kB     -21.84351   -22.57672   -22.65457    11.14547    -0.16743     4.44689
  largest force 4.4 meV/Å
point 10
DAV:  14    -0.486469962783E+03   -0.98997E-07   -0.10290E-06 16592   0.160E-02
   1 F= -.48646996E+03 E0= -.48646996E+03  d E =-.570857E-27  mag=    56.0000
  in kB     -22.44787   -23.18356   -23.26968    11.13446    -0.18505     4.41551
  largest force 13.3 meV/Å
point 11
DAV:  14    -0.486469931053E+03    0.20921E-06   -0.99792E-07 16112   0.145E-02
   1 F= -.48646993E+03 E0= -.48646993E+03  d E =-.166944E-26  mag=    56.0000
  in kB     -22.43275   -23.15603   -23.24430    11.14916    -0.19880     4.41096
  largest force 11.2 meV/Å
point 12
DAV:  14    -0.486469897649E+03   -0.36566E-06   -0.10492E-06 15784   0.171E-02
   1 F= -.48646990E+03 E0= -.48646990E+03  d E =-.389253E-16  mag=    56.0000
  in kB     -22.56708   -23.31372   -23.38919    11.13291    -0.13774     4.46519
  largest force 14.8 meV/Å
point 13
DAV:  27    -0.486469955206E+03    0.48289E-06   -0.17442E-05 30968   0.646E-02
   1 F= -.48646996E+03 E0= -.48646996E+03  d E =-.871560E-70  mag=    55.9997
  in kB     -21.84339   -22.57659   -22.65444    11.14546    -0.16744     4.44689
  largest force 4.4 meV/Å
point 14
DAV:  14    -0.486469946264E+03    0.19427E-06   -0.62075E-07 16560   0.116E-02
   1 F= -.48646995E+03 E0= -.48646995E+03  d E =-.179765E-26  mag=    56.0000
  in kB     -22.50902   -23.24348   -23.31661    11.14417    -0.16571     4.45001
  largest force 3.6 meV/Å
point 15
DAV:  14    -0.486469946185E+03    0.14820E-06   -0.17472E-07 15792   0.701E-03
   1 F= -.48646995E+03 E0= -.48646995E+03  d E =-.528646E-26  mag=    56.0000
  in kB     -22.47603   -23.21200   -23.28579    11.14401    -0.16590     4.45109
  largest force 3.0 meV/Å
```

The last point's cell, positions and forces are:

```
  volume of cell :      506.65
      direct lattice vectors                 reciprocal lattice vectors
    -0.044970100  5.996014900 -0.000000000     0.097450790  0.167508318  0.010941941
    -5.224554100  3.037023100  0.037497200    -0.192399634 -0.001442997 -0.021865117
    -1.847660800  0.012943700 16.257429100     0.000443763  0.000003328  0.061560772

 POSITION                                       TOTAL-FORCE (eV/Angst)
 -----------------------------------------------------------------------------------
     -4.42670      7.55065      9.33703         0.000236      0.000621      0.000286
     -3.54217      6.03453     11.56269         0.000929     -0.000141     -0.000204
     -3.57235      6.00235      4.71421        -0.000704      0.001138      0.000260
     -2.65535      1.47832      6.95201         0.000213      0.000237     -0.000781
     -3.64153      6.03160     15.21851        -0.000509     -0.001629      0.001280
     -3.51696      6.03164      1.05990        -0.000105      0.000116     -0.001109
     -1.80629      6.02157      9.32759         0.000633      0.000770      0.000228
     -3.53886      3.00057     11.57250         0.000864      0.001634      0.000053
     -3.56925      3.04233      4.72002        -0.000036     -0.000669     -0.000166
     -5.30405      3.05831      6.95479        -0.000285      0.001098     -0.000095
     -3.61853      3.04173     15.22593        -0.000340     -0.000319      0.001375
     -3.49426      3.02567      1.06551         0.000453     -0.002343     -0.001293
     -1.82532      2.97916      9.30564         0.000516      0.000305      0.000835
     -6.15255      4.52393     11.59135         0.001505      0.000628     -0.000337
     -0.93560      1.49052      4.69480        -0.000649      0.000865      0.000158
     -5.28444      6.01004      6.98092         0.000076      0.000065     -0.000248
     -6.22907      4.55678     15.24676         0.000864     -0.000738      0.000736
     -0.88434      1.51133      1.03867        -0.001286     -0.000141     -0.001020
     -4.42944      4.48202      9.33261         0.000256      0.000369      0.000661
     -6.15126      7.55242     11.58054         0.000080      0.000446     -0.000489
     -0.98296      4.52219      4.70259         0.000598     -0.000228      0.000399
     -2.70790      4.54681      6.94603        -0.000083      0.000525     -0.000202
     -6.25580      7.55344     15.23482        -0.000488     -0.001097      0.001615
     -0.90232      4.50883      1.04952        -0.000110     -0.001397     -0.002661
     -2.66175      1.51449     10.64844         0.000314      0.001473     -0.000653
     -1.83880      5.99207      5.62205        -0.000675      0.000907      0.000608
     -4.47099      1.54159     16.26364        -0.000089      0.000995      0.000882
     -5.27437      3.03667     10.66301        -0.000319      0.002119     -0.001253
     -1.85769      0.02130     16.25207        -0.000400     -0.000374      0.000923
     -4.42819      4.50748      5.63691        -0.000502      0.000816      0.000415
     -1.88012      3.02329     16.25313        -0.001186     -0.000013      0.001270
     -2.64378      4.52700      0.02108        -0.000361     -0.000481     -0.000229
     -3.57240      6.01356      8.15540        -0.000173     -0.000576     -0.001694
     -4.45765      7.52005      5.70564         0.000744     -0.000778     -0.002210
     -3.53700      3.01365      8.12805        -0.000260      0.000100      0.001559
     -5.28798      6.03947     10.59634         0.000083     -0.000530     -0.000607
     -6.15702      4.54602      8.16145        -0.000918      0.000537     -0.000432
     -2.67544      4.51977     10.57754         0.000131     -0.000691      0.000138
     -1.82195      3.00436      5.68675         0.000780     -0.000871     -0.000222
     -6.17719      7.51795      8.16071         0.000238     -0.001303     -0.001537
     -3.59851      6.02122     13.38818        -0.000113     -0.000573     -0.000086
     -3.55062      6.02900      2.88371        -0.000352      0.000472      0.001202
     -3.57145      3.03242     13.40272        -0.000248      0.000099      0.000685
     -3.52530      3.02421      2.89538         0.000456     -0.001120      0.000141
     -6.18325      4.55117     13.42287         0.001501      0.000813      0.000415
     -0.91644      1.51305      2.86313        -0.001739     -0.000571      0.000884
     -6.20922      7.54077     13.40492        -0.000231     -0.000651      0.000229
     -0.93698      4.50505      2.87883         0.000692      0.000085      0.000294
 -----------------------------------------------------------------------------------
    total drift:                               -0.035550      0.047199      0.025032
```

### From the stresses to their changes

With a finite basis, VASP's normal stresses carry an offset, which its energies don't, and which falls as one over the volume. It can be read from any strain that changes the volume, provided that both its cells settled and stayed in the same state. Between the two signs, Simpson's rule gives the work per volume as (σ₊ + 4σ₀ + σ₋)·ε/3, and the excess of that over the rise in energy per volume, divided by the change in relative volume, is the offset.

| strain | work (MPa) | rise in energy (MPa) | change in relative volume | offset (GPa) |
| --- | --- | --- | --- | --- |
| 1 | 45.46 | -1.20 | 0.020 | 2.333 |
| 2 | 45.67 | -0.64 | 0.020 | 2.316 |
| 3 | 46.52 | 0.70 | 0.020 | 2.291 |

Their median, 2.316 GPa, times the unstrained volume over the cell's own, is taken off every normal stress from here on. The values span 0.042 GPa. That leaves the unstrained cell with a stress of -0.014 -0.012 -0.005 0.000 0.005 0.000 GPa.

Strain 1. Less the offset, the relaxed stress is 2.471 1.047 1.286 0.000 0.010 0.000 GPa, and the opposite strain's -2.672 -1.118 -1.382 0.000 0.011 0.000. Half their difference is 2.571 1.083 1.334 0.000 -0.001 0.000 GPa. From the first points, with the atoms clamped, it is 2.860 1.122 1.131 0.000 0.151 0.000 GPa. The atoms relaxed away from where the strain put them. Taking half the difference between the two signs, the root mean square and the largest shift of each element are, in mÅ: O 3.8 and 4.7; Fe 4.4 and 6.5; Ni 3.4 and 4.9; Cu 3.3 and 3.8.

Strain 2. Less the offset, the relaxed stress is 1.048 2.475 1.293 0.000 0.002 0.000 GPa, and the opposite strain's -1.107 -2.620 -1.368 0.000 0.002 0.000. Half their difference is 1.078 2.548 1.330 0.000 0.000 0.000 GPa. From the first points, with the atoms clamped, it is 1.140 2.865 1.159 0.000 -0.171 0.000 GPa. The atoms relaxed away from where the strain put them. Taking half the difference between the two signs, the root mean square and the largest shift of each element are, in mÅ: O 4.5 and 5.5; Fe 3.8 and 5.0; Ni 2.6 and 3.3; Cu 2.5 and 3.3.

Strain 3. Less the offset, the relaxed stress is 1.263 1.266 4.144 0.531 0.015 -0.008 GPa, and the opposite strain's -1.396 -1.395 -4.245 -0.408 0.010 0.015. Half their difference is 1.330 1.331 4.194 0.470 0.003 -0.011 GPa. From the first points, with the atoms clamped, it is 1.154 1.168 4.590 1.278 -0.002 -0.249 GPa. The atoms relaxed away from where the strain put them. Taking half the difference between the two signs, the root mean square and the largest shift of each element are, in mÅ: O 25.6 and 42.6; Fe 18.5 and 25.9; Ni 18.7 and 27.9; Cu 13.4 and 15.8.

Strain 4. Less the offset, the relaxed stress is -0.056 -0.031 0.021 -0.015 0.490 1.127 GPa, and the opposite strain's -0.068 0.005 0.013 0.017 -0.445 -1.114. Half their difference is 0.006 -0.018 0.004 -0.016 0.468 1.121 GPa. From the first points, with the atoms clamped, it is 0.219 -0.266 -0.008 -0.249 1.265 1.312 GPa. The atoms relaxed away from where the strain put them. Taking half the difference between the two signs, the root mean square and the largest shift of each element are, in mÅ: O 25.0 and 40.3; Fe 18.2 and 27.0; Ni 19.0 and 28.4; Cu 12.1 and 13.9.

### Checks

The energies give a second estimate of each strain's stiffness, ε·Cε/|ε|², which owes nothing to the stresses. It can be much noisier, since the number of plane waves changes in steps with the cell, and so is only a check against gross errors. The sag is the work done on a cell, by the trapezoid rule, less its rise in energy, as a mean over the two signs. It is near zero if the response is linear, and large if the atoms or electrons fell into another state.

| strain | stiffness from the stresses (GPa) | from the energies (GPa) | mean sag (meV/atom) | largest shift of an atom (mÅ) | largest stress that the fit misses (GPa) |
| --- | --- | --- | --- | --- | --- |
| 1 | 257.1 | 238.1 | 0.063 | 9.8 | 0.003 |
| 2 | 254.8 | 230.6 | 0.080 | 8.0 | 0.008 |
| 3 | 150.7 | 149.8 | 0.010 | 46.3 | 0.002 |
| 4 | 53.0 | 50.1 | 0.042 | 44.2 | 0.005 |

To test the k-mesh, strain 1's relaxed cells were calculated again on a 5×5×2 mesh, without relaxing further. Less the offset, the stress came out, in GPa, as:

```
strain 1          2.4833 1.0573 1.2940 0.0000 0.0082 0.0000
strain 1 reversed -2.6821 -1.1317 -1.4006 0.0000 0.0117 0.0000
```

Divided by the strain's smallest component, 1%, the change in half their difference moves a constant by at most 1.32 GPa.

To test the strain's size, strain 4 was repeated at half of it.

For ε₅ = 0.75%, ε₆ = 0.75%, the points were:

```
point 1
DAV:  27    -0.486491366836E+03   -0.13220E-05   -0.20171E-05 32232   0.649E-02
   1 F= -.48649137E+03 E0= -.48649137E+03  d E =-.906289E-15  mag=    55.9997
  in kB     -23.61095   -21.31599   -22.68522    -6.62522     1.28952    -6.37958
  largest force 86.8 meV/Å
point 2
DAV:  12    -0.486495938590E+03   -0.17373E-05   -0.22808E-05 32624   0.539E-02
   1 F= -.48649594E+03 E0= -.48649594E+03  d E =-.894779E-24  mag=    56.0000
  in kB     -22.48462   -23.05714   -23.18755    -5.55209    -0.34704    -1.59764
  largest force 93.0 meV/Å
point 3
DAV:  12    -0.486494919790E+03    0.36006E-06   -0.96071E-06 25688   0.430E-02
   1 F= -.48649492E+03 E0= -.48649492E+03  d E =-.282628E-18  mag=    56.0000
  in kB     -22.53606   -23.21280   -22.91725    -5.53422     0.13407    -1.94482
  largest force 132.5 meV/Å
point 4
DAV:  12    -0.486496985187E+03    0.49680E-06   -0.73418E-06 23520   0.395E-02
   1 F= -.48649699E+03 E0= -.48649699E+03  d E =-.280584E-12  mag=    56.0000
  in kB     -22.73097   -22.95206   -23.08661    -5.62774    -0.01733    -2.33288
  largest force 12.2 meV/Å
point 5
DAV:  27    -0.486496990499E+03    0.50478E-06   -0.18103E-05 29824   0.676E-02
   1 F= -.48649699E+03 E0= -.48649699E+03  d E =-.859614E-24  mag=    55.9994
  in kB     -22.77984   -23.00095   -23.11386    -5.63121    -0.01761    -2.33735
  largest force 8.3 meV/Å
point 6
DAV:  14    -0.486496876681E+03    0.31873E-06   -0.13400E-06 16640   0.201E-02
   1 F= -.48649688E+03 E0= -.48649688E+03  d E =-.253224E-71  mag=    56.0000
  in kB     -22.89372   -23.07625   -23.17112    -5.65229     0.15201    -2.55995
  largest force 24.0 meV/Å
point 7
DAV:  14    -0.486496920763E+03   -0.82378E-07   -0.12717E-06 16440   0.189E-02
   1 F= -.48649692E+03 E0= -.48649692E+03  d E =-.287338E-15  mag=    56.0000
  in kB     -22.86203   -23.10366   -23.25728    -5.59899     0.00726    -2.41573
  largest force 39.8 meV/Å
point 8
DAV:  27    -0.486496990499E+03    0.50482E-06   -0.18103E-05 29824   0.676E-02
   1 F= -.48649699E+03 E0= -.48649699E+03  d E =-.860459E-24  mag=    55.9994
  in kB     -22.77984   -23.00094   -23.11386    -5.63121    -0.01760    -2.33734
  largest force 8.3 meV/Å
point 9
DAV:  14    -0.486496100009E+03    0.66715E-06   -0.14613E-06 16640   0.211E-02
   1 F= -.48649610E+03 E0= -.48649610E+03  d E =-.370156E-72  mag=    56.0000
  in kB     -22.84377   -22.98028   -23.11232    -5.67464     0.28355    -2.60382
  largest force 86.7 meV/Å
point 10
DAV:  14    -0.486497055218E+03   -0.19271E-06   -0.12151E-06 16584   0.192E-02
   1 F= -.48649706E+03 E0= -.48649706E+03  d E =-.170852E-15  mag=    56.0000
  in kB     -22.83056   -23.06109   -23.18093    -5.61561     0.01117    -2.39871
  largest force 25.6 meV/Å
point 11
DAV:  14    -0.486496840180E+03    0.51048E-06   -0.13004E-06 16392   0.199E-02
   1 F= -.48649684E+03 E0= -.48649684E+03  d E =-.539992E-20  mag=    56.0000
  in kB     -22.77858   -23.01362   -23.17488    -5.57463     0.09166    -2.57534
  largest force 29.8 meV/Å
point 12
DAV:  14    -0.486497107837E+03   -0.15218E-06   -0.11913E-06 16312   0.192E-02
   1 F= -.48649711E+03 E0= -.48649711E+03  d E =-.156026E-16  mag=    56.0000
  in kB     -22.89428   -23.10461   -23.19814    -5.61751     0.06313    -2.46882
  largest force 9.6 meV/Å
point 13
DAV:  27    -0.486496990499E+03    0.50453E-06   -0.18103E-05 29824   0.676E-02
   1 F= -.48649699E+03 E0= -.48649699E+03  d E =-.859614E-24  mag=    55.9994
  in kB     -22.77984   -23.00095   -23.11386    -5.63121    -0.01761    -2.33735
  largest force 8.3 meV/Å
point 14
DAV:  14    -0.486496876681E+03    0.31876E-06   -0.13400E-06 16640   0.201E-02
   1 F= -.48649688E+03 E0= -.48649688E+03  d E =-.253223E-71  mag=    56.0000
  in kB     -22.89371   -23.07625   -23.17112    -5.65229     0.15201    -2.55996
  largest force 24.0 meV/Å
point 15
DAV:  27    -0.486496990499E+03    0.50470E-06   -0.18103E-05 29824   0.676E-02
   1 F= -.48649699E+03 E0= -.48649699E+03  d E =-.860459E-24  mag=    55.9994
  in kB     -22.77984   -23.00094   -23.11386    -5.63122    -0.01760    -2.33734
  largest force 8.3 meV/Å
point 16
DAV:  14    -0.486496100007E+03    0.66723E-06   -0.14613E-06 16640   0.211E-02
   1 F= -.48649610E+03 E0= -.48649610E+03  d E =-.370155E-72  mag=    56.0000
  in kB     -22.84376   -22.98028   -23.11232    -5.67464     0.28355    -2.60382
  largest force 86.7 meV/Å
point 17
DAV:  14    -0.486497055213E+03   -0.19376E-06   -0.12183E-06 16584   0.191E-02
   1 F= -.48649706E+03 E0= -.48649706E+03  d E =-.170854E-15  mag=    56.0000
  in kB     -22.83085   -23.06137   -23.18122    -5.61560     0.01117    -2.39872
  largest force 25.7 meV/Å
point 18
DAV:  14    -0.486496835200E+03    0.51608E-06   -0.13020E-06 16392   0.199E-02
   1 F= -.48649684E+03 E0= -.48649684E+03  d E =-.546995E-20  mag=    56.0000
  in kB     -22.77888   -23.01410   -23.17531    -5.57435     0.09227    -2.57627
  largest force 30.1 meV/Å
point 19
DAV:  27    -0.486496990499E+03    0.50497E-06   -0.18103E-05 29824   0.676E-02
   1 F= -.48649699E+03 E0= -.48649699E+03  d E =-.859614E-24  mag=    55.9994
  in kB     -22.77984   -23.00095   -23.11386    -5.63121    -0.01761    -2.33735
  largest force 8.3 meV/Å
point 20
DAV:  14    -0.486496876681E+03    0.31847E-06   -0.13400E-06 16640   0.201E-02
   1 F= -.48649688E+03 E0= -.48649688E+03  d E =-.253226E-71  mag=    56.0000
  in kB     -22.89371   -23.07625   -23.17113    -5.65229     0.15201    -2.55995
  largest force 24.0 meV/Å
point 21
DAV:  14    -0.486496920762E+03   -0.82553E-07   -0.12717E-06 16440   0.189E-02
   1 F= -.48649692E+03 E0= -.48649692E+03  d E =-.287339E-15  mag=    56.0000
  in kB     -22.86203   -23.10366   -23.25728    -5.59900     0.00726    -2.41574
  largest force 39.8 meV/Å
point 22
DAV:  14    -0.486494990443E+03    0.15576E-05   -0.13153E-06 16728   0.201E-02
   1 F= -.48649499E+03 E0= -.48649499E+03  d E =-.288406E-21  mag=    56.0000
  in kB     -22.94229   -23.11867   -23.31165    -5.62690    -0.09156    -2.37230
  largest force 96.2 meV/Å
point 23
DAV:  14    -0.486497087703E+03    0.65559E-06   -0.14802E-06 16632   0.205E-02
   1 F= -.48649709E+03 E0= -.48649709E+03  d E =-.133638E-16  mag=    56.0000
  in kB     -22.90219   -23.08348   -23.20402    -5.64253     0.11780    -2.51167
  largest force 18.0 meV/Å
point 24
DAV:  27    -0.486496990499E+03    0.50430E-06   -0.18103E-05 29824   0.676E-02
   1 F= -.48649699E+03 E0= -.48649699E+03  d E =-.860459E-24  mag=    55.9994
  in kB     -22.77984   -23.00094   -23.11386    -5.63122    -0.01760    -2.33734
  largest force 8.3 meV/Å
point 25
DAV:  14    -0.486496983936E+03   -0.15835E-06   -0.92781E-07 16752   0.134E-02
   1 F= -.48649698E+03 E0= -.48649698E+03  d E =-.812529E-71  mag=    56.0000
  in kB     -22.84603   -23.07101   -23.19212    -5.63017    -0.01979    -2.33152
  largest force 8.5 meV/Å
```

For ε₅ = −0.75%, ε₆ = −0.75%, the points were:

```
point 1
DAV:  29    -0.486491281325E+03   -0.18913E-06   -0.27961E-06 18872   0.426E-02
   1 F= -.48649128E+03 E0= -.48649128E+03  d E =-.907924E-26  mag=    56.0001
  in kB     -21.50125   -24.03147   -22.79503     6.50570    -1.19795     6.25988
  largest force 83.2 meV/Å
point 2
DAV:  15    -0.486496714938E+03   -0.23977E-05   -0.33096E-06 18168   0.317E-02
   1 F= -.48649671E+03 E0= -.48649671E+03  d E =-.175506E-28  mag=    56.0000
  in kB     -22.98829   -23.01171   -23.12561     5.61387     0.09640     1.81484
  largest force 22.3 meV/Å
point 3
DAV:  11    -0.486496165817E+03   -0.10729E-05   -0.18143E-05 31120   0.337E-02
   1 F= -.48649617E+03 E0= -.48649617E+03  d E =-.175636E-25  mag=    56.0000
  in kB     -22.86667   -22.94095   -23.09620     5.51858     0.17346     2.22222
  largest force 67.7 meV/Å
point 4
DAV:  11    -0.486496895234E+03    0.11536E-05   -0.83942E-06 23624   0.273E-02
   1 F= -.48649690E+03 E0= -.48649690E+03  d E =-.329059E-18  mag=    56.0000
  in kB     -22.79934   -22.98797   -22.99735     5.60660     0.01851     2.41313
  largest force 14.1 meV/Å
point 5
DAV:  14    -0.486496764523E+03   -0.15175E-06   -0.12439E-06 15968   0.172E-02
   1 F= -.48649676E+03 E0= -.48649676E+03  d E =-.927535E-16  mag=    56.0000
  in kB     -22.86317   -23.26696   -23.23060     5.61122    -0.06268     2.79737
  largest force 30.8 meV/Å
point 6
DAV:  29    -0.486496898847E+03    0.15208E-05   -0.23918E-06 18952   0.512E-02
   1 F= -.48649690E+03 E0= -.48649690E+03  d E =-.574040E-73  mag=    56.0000
  in kB     -22.70110   -22.88363   -22.87423     5.60510     0.02104     2.40814
  largest force 8.0 meV/Å
point 7
DAV:  14    -0.486496915607E+03    0.23186E-06   -0.12686E-06 16544   0.175E-02
   1 F= -.48649692E+03 E0= -.48649692E+03  d E =-.381171E-32  mag=    56.0000
  in kB     -22.87884   -23.09515   -23.16552     5.61619    -0.01260     2.31250
  largest force 14.1 meV/Å
point 8
DAV:  14    -0.486496919964E+03    0.81476E-07   -0.11453E-06 16160   0.181E-02
   1 F= -.48649692E+03 E0= -.48649692E+03  d E =-.745375E-17  mag=    56.0000
  in kB     -22.85809   -23.08008   -23.12591     5.62567    -0.01474     2.32981
  largest force 12.8 meV/Å
point 9
DAV:  14    -0.486496710807E+03    0.10792E-05   -0.12079E-06 16520   0.181E-02
   1 F= -.48649671E+03 E0= -.48649671E+03  d E =-.113763E-12  mag=    56.0000
  in kB     -22.90007   -23.14847   -23.15325     5.60933     0.04468     2.41614
  largest force 20.5 meV/Å
point 10
DAV:  14    -0.486496967088E+03    0.54300E-06   -0.12368E-06 16392   0.184E-02
   1 F= -.48649697E+03 E0= -.48649697E+03  d E =-.403557E-11  mag=    56.0000
  in kB     -22.90828   -23.13606   -23.15142     5.61390     0.00958     2.35187
  largest force 7.7 meV/Å
point 11
DAV:  14    -0.486496977839E+03    0.10802E-06   -0.11714E-06 15640   0.192E-02
   1 F= -.48649698E+03 E0= -.48649698E+03  d E =-.368421E-64  mag=    56.0000
  in kB     -22.77303   -23.01742   -23.06456     5.60973     0.01813     2.35788
  largest force 7.1 meV/Å
point 12
DAV:  14    -0.486496995266E+03   -0.48574E-07   -0.75831E-07 15080   0.140E-02
   1 F= -.48649700E+03 E0= -.48649700E+03  d E =-.160740E-65  mag=    56.0000
  in kB     -22.87900   -23.11820   -23.16206     5.61722    -0.00914     2.33206
  largest force 8.0 meV/Å
point 13
DAV:  29    -0.486496980418E+03    0.10738E-06   -0.24022E-06 18528   0.443E-02
   1 F= -.48649698E+03 E0= -.48649698E+03  d E =-.656335E-24  mag=    56.0001
  in kB     -22.56047   -22.80927   -22.80493     5.60892     0.01706     2.35486
  largest force 7.8 meV/Å
point 14
DAV:  14    -0.486496996652E+03   -0.60390E-07   -0.11617E-06 16544   0.182E-02
   1 F= -.48649700E+03 E0= -.48649700E+03  d E =-.260503E-73  mag=    56.0000
  in kB     -22.87803   -23.11869   -23.16068     5.62304    -0.04450     2.31219
  largest force 11.6 meV/Å
point 15
DAV:  14    -0.486496960305E+03    0.42593E-06   -0.10523E-06 16072   0.174E-02
   1 F= -.48649696E+03 E0= -.48649696E+03  d E =-.124573E-18  mag=    56.0000
  in kB     -22.77678   -23.03274   -23.10374     5.61395    -0.01257     2.32263
  largest force 12.1 meV/Å
point 16
DAV:  14    -0.486496927128E+03   -0.19339E-06   -0.11494E-06 16120   0.180E-02
   1 F= -.48649693E+03 E0= -.48649693E+03  d E =-.146839E-16  mag=    56.0000
  in kB     -22.91101   -23.16776   -23.15187     5.60886     0.03659     2.35295
  largest force 15.9 meV/Å
point 17
DAV:  14    -0.486496958387E+03    0.10453E-06   -0.13735E-06 16096   0.169E-02
   1 F= -.48649696E+03 E0= -.48649696E+03  d E =-.206017E-63  mag=    56.0000
  in kB     -22.90735   -23.17273   -23.20497     5.60701    -0.02114     2.32836
  largest force 15.5 meV/Å
point 18
DAV:  14    -0.486496944131E+03    0.23632E-07   -0.15385E-06 16112   0.210E-02
   1 F= -.48649694E+03 E0= -.48649694E+03  d E =-.100178E-64  mag=    56.0000
  in kB     -22.81566   -23.06971   -23.16832     5.61819    -0.02772     2.29824
  largest force 17.4 meV/Å
point 19
DAV:  14    -0.486496948848E+03   -0.25544E-06   -0.12610E-06 16024   0.200E-02
   1 F= -.48649695E+03 E0= -.48649695E+03  d E =-.630188E-66  mag=    56.0000
  in kB     -22.87497   -23.13880   -23.20177     5.61057     0.03329     2.35203
  largest force 18.1 meV/Å
point 20
DAV:  29    -0.486496980418E+03    0.10731E-06   -0.24022E-06 18528   0.443E-02
   1 F= -.48649698E+03 E0= -.48649698E+03  d E =-.656335E-24  mag=    56.0001
  in kB     -22.56047   -22.80927   -22.80493     5.60892     0.01706     2.35487
  largest force 7.8 meV/Å
point 21
DAV:  14    -0.486496996652E+03   -0.60420E-07   -0.11617E-06 16544   0.182E-02
   1 F= -.48649700E+03 E0= -.48649700E+03  d E =-.260508E-73  mag=    56.0000
  in kB     -22.87803   -23.11869   -23.16069     5.62304    -0.04450     2.31219
  largest force 11.6 meV/Å
point 22
DAV:  14    -0.486496977255E+03    0.42131E-06   -0.11175E-06 16120   0.179E-02
   1 F= -.48649698E+03 E0= -.48649698E+03  d E =-.697414E-19  mag=    56.0000
  in kB     -22.86263   -23.10896   -23.15713     5.60988     0.01790     2.35786
  largest force 10.0 meV/Å
point 23
DAV:  14    -0.486496977568E+03   -0.15367E-07   -0.33369E-07 15136   0.831E-03
   1 F= -.48649698E+03 E0= -.48649698E+03  d E =-.181481E-16  mag=    56.0000
  in kB     -22.85981   -23.10522   -23.15091     5.61013     0.01795     2.35783
  largest force 8.1 meV/Å
```

Less the offset, the relaxed stress is -0.031 -0.008 0.004 0.002 0.233 0.563 GPa, and the opposite strain's -0.030 -0.005 0.000 -0.002 -0.236 -0.561. Half their difference is -0.001 -0.002 0.002 0.002 0.234 0.562 GPa. Doubled, that is -0.001 -0.003 0.004 0.004 0.469 1.124 GPa, against the whole strain's 0.006 -0.018 0.004 -0.016 0.468 1.121. The difference has a part of 0.0025 GPa that is common to the three normal stresses, and at most 0.0197 GPa besides. The first is read as noise in the pressure, which any strain would have, and over a normal strain of 1% it is 0.25 GPa in a constant. The second holds noise as well as any curvature, and over the whole strain's smallest component, 1.5%, it is 1.31 GPa.

### The tensor

A least-squares fit of a tensor with the crystal's symmetry to all these stresses has 7 to spare. It leaves at most 0.82 GPa unexplained in a constant, and a standard deviation of 0.42 GPa. With the atoms relaxed it is, in GPa:

```
   257.1    108.0    133.2      0.0      0.3      0.0
   108.0    254.8    133.0      0.0     -0.8      0.0
   133.2    133.0    419.4      0.0      0.3      0.0
     0.0      0.0      0.0     31.3      0.0     -0.9
     0.3     -0.8      0.3      0.0     31.2      0.0
     0.0      0.0      0.0     -0.9      0.0     74.7
```

With the atoms clamped it is:

```
   286.0    113.1    114.3      0.0     14.8      0.0
   113.1    286.5    116.3      0.0    -17.5      0.0
   114.3    116.3    459.0      0.0     -0.4      0.0
     0.0      0.0      0.0     85.2      0.0    -16.6
    14.8    -17.5     -0.4      0.0     84.3      0.0
     0.0      0.0      0.0    -16.6      0.0     87.5
```

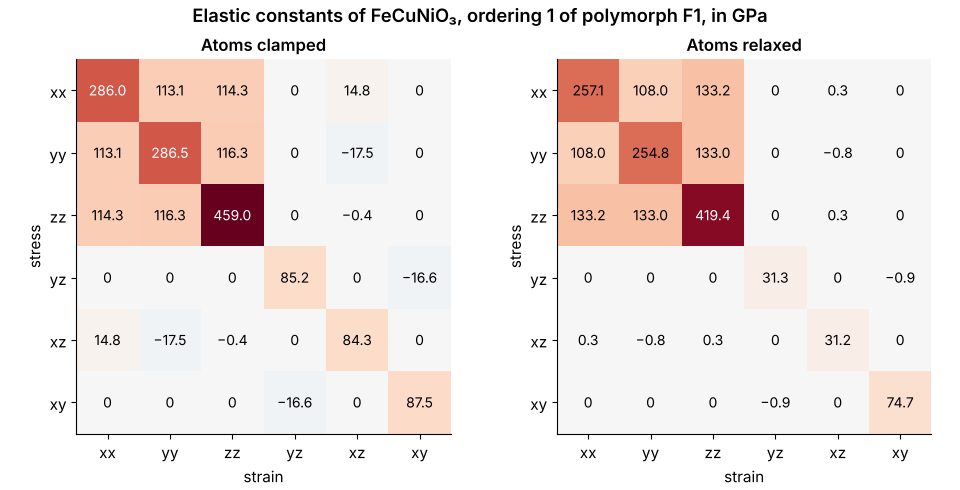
The elastic constants of ordering 1 of polymorph F1 in GPa, with the atoms carried along by the strain (left) and after they relax (right). The atoms' own relaxation lowers the six diagonal constants by 9 to 63%.

The error bar of a constant is taken as the root of the summed squares of the fit's scatter, the change with the mesh and the change with the size of the strain, which is √(0.42² + 1.32² + 1.31²) = 1.90 GPa. A constant with an index of 1, 2 or 3 also has the noise in the pressure, which makes √(1.90² + 0.25²) = 1.92 GPa. It covers those alone, as far as the runs here test them. It leaves out the cutoff, the Fourier grids, the limit on forces, the stress left in the unstrained cell, the functional's error and the effect of temperature.

A crystal is mechanically stable if every strain costs energy, which needs all six eigenvalues to be positive in Kelvin's form, where each shear's row and column is multiplied by √2. They are 62.3, 62.6, 147.9, 149.5, 201.4 and 582.0 GPa. It is mechanically stable, since the tensor's least eigenvalue is 62.3 GPa, for a strain in the proportions ε₅ = 1. This tests uniform strains only. The atoms relax within each strained cell's own size and symmetry, so an unstable vibration need not show.

A strain moves atoms by up to 0.05 Å, and one pair of cells lies 0.08 meV per atom below what a linear response would give, so the softer constants may depend on the strain's size.

In 3 of the 11 cells the relaxation stopped above the limit on forces, at up to 9 meV/Å.

### A polycrystal's moduli

The compliance is the tensor's inverse. In 1/TPa it is:

```
    5.14    -1.59    -1.13     0.00    -0.08     0.00
   -1.59     5.20    -1.14     0.00     0.16     0.00
   -1.13    -1.14     3.11     0.00    -0.05     0.00
    0.00     0.00     0.00    31.95     0.00     0.39
   -0.08     0.16    -0.05     0.00    32.08     0.00
    0.00     0.00     0.00     0.39     0.00    13.39
```

Voigt's bound gives every grain the same strain. With A = C₁₁ + C₂₂ + C₃₃ = 931.3, B = C₁₂ + C₁₃ + C₂₃ = 374.2 and D = C₄₄ + C₅₅ + C₆₆ = 137.2 GPa, the bulk modulus is (A + 2B)/9 = 186.6 GPa and the shear modulus (A − B + 3D)/15 = 64.6 GPa. Reuss's bound gives every grain the same stress. The same sums of the compliance are A′ = 13.44, B′ = -3.86 and D′ = 77.42 per TPa, so the bulk modulus is 1/(A′ + 2B′) = 174.8 GPa and the shear modulus 15/(4A′ − 4B′ + 3D′) = 49.8 GPa.

Hill's means of the two bounds are K = 180.7 GPa and G = 57.2 GPa. Young's modulus is then 9KG/(3K + G) = 155.1 GPa, and Poisson's ratio (3K − 2G)/(6K + 2G) = 0.357. The universal index of anisotropy comes from the ratios of the bounds, as 5 × 64.582/49.755 + 186.647/174.849 − 6 = 1.56, where an isotropic solid has 0.

Pugh's ratio K/G is 3.16. The larger it is, the more easily the crystal shears for its resistance to compression.

### How it depends on direction

Written with four indices, C_ijkl is the entry of Voigt's matrix, and S_ijkl is that of the compliance above, halved for each of its two pairs of indices that is a shear. Along a unit vector n, Young's modulus is 1/(S_ijkl n_i n_j n_k n_l), and the linear compressibility, by which a pressure shortens that direction, is S_ijkk n_i n_j. The shear modulus and Poisson's ratio also depend on a second direction at right angles, so the table has their ranges. The squares of the three sound speeds are the eigenvalues of C_ijkl n_j n_l over the density. The directions are those of the conventional cell.

| direction | Young's modulus (GPa) | linear compressibility (1/TPa) | shear modulus (GPa) | Poisson's ratio | sound speeds (km/s) |
| --- | --- | --- | --- | --- | --- |
| [1 0 0] | 194.5 | 2.42 | 31.2 to 74.7 | 0.22 to 0.31 | 2.29, 3.55, 6.59 |
| [0 1 0] | 192.4 | 2.46 | 31.3 to 74.7 | 0.22 to 0.31 | 2.30, 3.55, 6.56 |
| [0 0 1] | 296.2 | 0.85 | 31.6 to 32.1 | 0.35 to 0.40 | 2.32, 2.36, 8.38 |
| [1 1 0] | 194.9 | 2.43 | 31.2 to 74.2 | 0.22 to 0.31 | 2.29, 3.54, 6.59 |
| [1 0 1] | 138.2 | 1.20 | 35.5 to 58.3 | 0.16 to 0.67 | 2.60, 3.29, 7.69 |
| [1 0 −1] | 113.0 | 1.38 | 40.1 to 81.6 | 0.16 to 0.69 | 2.84, 3.69, 7.24 |
| [0 1 1] | 173.5 | 1.04 | 33.5 to 45.0 | 0.20 to 0.62 | 2.48, 2.93, 8.00 |
| [1 1 1] | 121.9 | 1.32 | 37.7 to 70.5 | 0.16 to 0.68 | 2.72, 3.52, 7.45 |
| [1 1 −1] | 109.2 | 1.47 | 41.2 to 89.5 | 0.15 to 0.69 | 2.88, 3.82, 7.09 |

Over all directions, given as Cartesian unit vectors, Young's modulus runs from 103.8 GPa along (0.39, -0.63, 0.67) to 322.1 GPa along (0.00, 0.00, 1.00), and the linear compressibility runs from 0.83 per TPa along (-0.01, 0.00, 1.00) to 2.46 per TPa along (0.00, 1.00, 0.00). The shear modulus runs from 31.2 to 95.2 GPa, and Poisson's ratio from 0.13 to 0.70.

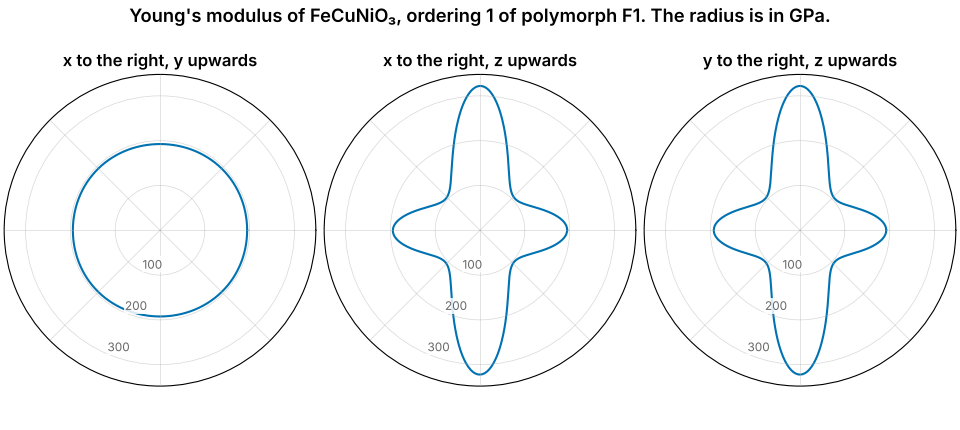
Young's modulus of ordering 1 of polymorph F1 along each direction in the three Cartesian planes. An isotropic solid would give three equal circles. Over all directions, in these planes or not, it runs from 103.8 to 322.1 GPa.

### Sound and the Debye temperature

With the standard atomic masses, the cell's 1808.65 u in 506.71 Å³ make a density ρ of 5.927 g/cm³. In a polycrystal the longitudinal speed is √((K + 4G/3)/ρ) = 6.584 km/s and the transverse √(G/ρ) = 3.106 km/s. With these as v_l and v_t, Debye's mean speed is v = [(2/v_t³ + 1/v_l³)/3]^(−1/3) = 3.495 km/s. Averaging the single crystal's own 1/v³ over directions gives 3.431 km/s instead. With 48 atoms in the cell, Debye's wave number is k_D = (6π² N/V)^(1/3) = 1.7768 per Å, and the Debye temperature is ħ k_D v/k_B = 474 K. It governs the lattice's heat capacity at low temperatures, and ignores the optical branches.

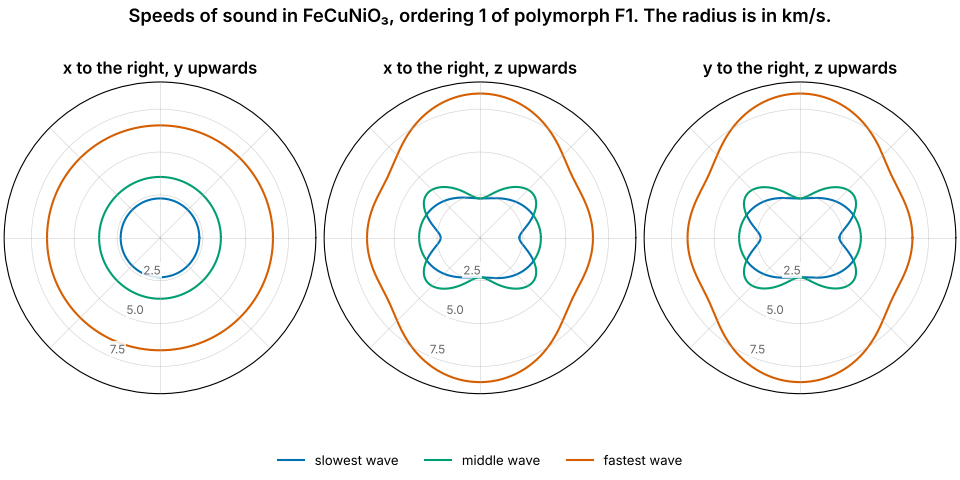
The phase speeds of the three sound waves of ordering 1 of polymorph F1 along each direction in the three Cartesian planes. In these planes the slowest falls to 2.29 km/s, and the fastest reaches 8.41 km/s.

For error bars, the working above was repeated on 1,000 tensors. In each, every independent constant was shifted by a Gaussian draw with a standard deviation of 1.90 GPa. The noise in the pressure, 0.25 GPa, was drawn once for all the constants whose indices are both at most 3, and separately for each that has one such index. Half the range that holds the middle 68% of the results gives K = 180.7 ± 0.8 GPa, G = 57.2 ± 1.0 GPa, a Young's modulus of 155.1 ± 2.5 GPa, a Poisson's ratio of 0.357 ± 0.002, a longitudinal speed of 6.58 ± 0.02 km/s, a transverse speed of 3.11 ± 0.03 km/s and a Debye temperature of 474 ± 4 K. These leave out the uncertainty of Hill's mean itself, which the bounds put within ±5.9 GPa for K and ±7.4 GPa for G.

### Films

A film that is held to a substrate has an equal strain e in its plane and no stress on its faces. Its energy per volume is M e², where M is the plane's biaxial modulus, and its strain along the normal is proportional to e. The tensor gives these for the low-index planes:

| plane | biaxial modulus (GPa) | normal strain over e | energy at a misfit of 2% (meV/atom) |
| --- | --- | --- | --- |
| (1 0 0) | 336.8 | -0.98 | 8.9 |
| (0 1 0) | 357.4 | -0.95 | 9.4 |
| (0 0 1) | 279.4 | -0.63 | 7.4 |
| (1 1 0) | 351.4 | -0.95 | 9.3 |
| (1 0 1) | 190.7 | -1.22 | 5.0 |
| (1 0 −1) | 204.0 | -1.22 | 5.4 |
| (0 1 1) | 239.0 | -1.16 | 6.3 |
| (1 1 1) | 235.5 | -1.17 | 6.2 |
| (1 1 −1) | 275.0 | -1.09 | 7.2 |

### Ordering 2 of polymorph F1, which stands for 25% of the weight at 300 K

The calculations are in VASP, with the projector augmented-wave method, plane waves up to 600 eV and r²SCAN+rVV10 with a Hubbard U of 2.8 eV on Fe's d shell (fitted to HSE06's moment) and 2.4 eV on Ni's d shell (fitted to HSE06's moment). The cell has 24 atoms, and its k-mesh is 6×4×2, centred on Γ. There is no spin–orbit coupling. Every distorted cell keeps that mesh and the same Fourier grids, of which the finer is 64×108×360, so that the errors of the grids cancel between cells. VASP calculates one fixed geometry at a time, which is called a point, and a quasi-Newton optimiser outside it moves the atoms between points, with a first guess at the curvatures that it corrects as it goes. The U comes from a separate calculation on this compound, and is held fixed as the cell is strained. No error bar here covers its uncertainty. The spins are in the lowest collinear order that fits this cell. A larger cell may hold a lower one. The cell's moment is 10.00 μB, and the moments within the atoms' spheres are -3.91, 3.92, 3.96, 3.96 μB on Fe and -1.66, 1.65, -1.65, 1.66 μB on Ni.

The U and these settings move the minimum a little, so the cell was relaxed again, from where an earlier relaxation had ended, and then the atoms alone. The points' volumes were 251.70, 251.93, 252.43, 252.40, 252.13, 252.14, 252.24, 252.24, 252.24, 252.24, 252.24, 252.24, 252.24, 252.24, 252.24, 252.24 and 252.24 Å³. A soft crystal's stress depends strongly on where its atoms sit, so the limit on forces is 3 meV/Å, or 6 after eight points. VASP's input for the last of these points was:

```
ENCUT = 600
PREC = Normal
LASPH = True
GGA_COMPAT = False
LMAXMIX = 6
LREAL = False
ISIF = 2
ALGO = Normal
EDIFF = 1.2e-06
NELM = 100
NELMIN = 14
NBANDS = 152
ISMEAR = 0
SIGMA = 0.03
NGXF = 64
NGYF = 108
NGZF = 360
NGX = 20
NGY = 32
NGZ = 108
AMIX = 0.2
AMIX_MAG = 0.6
BMIX_MAG = 0.3
AMIN = 0.03
ISPIN = 2
MAGMOM = 0.0 0.0 0.0 0.0 0.0 0.0 0.0 0.0 0.0 0.0 0.0 0.0 -4.079 4.079 4.088 4.088 -1.706 1.7 -1.7 1.706 0.125 0.134 0.134 0.125
LDAU = True
LDAUTYPE = 2
LDAUL = -1 2 2 -1
LDAUU = 0.0 2.8 2.4 0.0
LDAUJ = 0 0 0 0
METAGGA = R2SCAN
LUSE_VDW = True
IVDW_NL = 2
BPARAM = 11.95
CPARAM = 0.0093
```

At the first point the electrons settled in these cycles, whose columns are the step, the energy in eV, its change, the change of the band energy, the number of evaluations, and the residuals of the orbitals and of the density:

```
DAV:   1     0.880507039107E+04    0.88051E+04   -0.10163E+05 21288   0.516E+03
DAV:   2     0.318739771809E+04   -0.56177E+04   -0.51148E+04 19288   0.196E+03
DAV:   3     0.649728387644E+03   -0.25377E+04   -0.23847E+04 24808   0.121E+03
DAV:   4    -0.681452678466E+02   -0.71787E+03   -0.66078E+03 27912   0.834E+02
DAV:   5    -0.261923293397E+03   -0.19378E+03   -0.16984E+03 28424   0.547E+02
DAV:   6    -0.329394841989E+03   -0.67472E+02   -0.61198E+02 28968   0.350E+02    0.585E+01
DAV:   7    -0.237133348183E+03    0.92261E+02   -0.35976E+02 28592   0.399E+02    0.313E+01
DAV:   8    -0.238707946302E+03   -0.15746E+01   -0.11813E+02 29024   0.222E+02    0.203E+01
DAV:   9    -0.241214634410E+03   -0.25067E+01   -0.49674E+01 29168   0.120E+02    0.161E+01
DAV:  10    -0.242538376885E+03   -0.13237E+01   -0.15178E+01 28536   0.780E+01    0.136E+01
DAV:  11    -0.243169893093E+03   -0.63152E+00   -0.49179E+00 29160   0.326E+01    0.106E+01
DAV:  12    -0.243570816516E+03   -0.40092E+00   -0.22442E+00 29176   0.255E+01    0.622E+00
DAV:  13    -0.243640890804E+03   -0.70074E-01   -0.82921E-01 28072   0.170E+01    0.297E+00
DAV:  14    -0.243682830578E+03   -0.41940E-01   -0.37854E-01 29184   0.952E+00    0.178E+00
DAV:  15    -0.243698467099E+03   -0.15637E-01   -0.13683E-01 29184   0.596E+00    0.109E+00
DAV:  16    -0.243698510314E+03   -0.43215E-04   -0.54543E-02 28976   0.360E+00    0.631E-01
DAV:  17    -0.243698950798E+03   -0.44048E-03   -0.27158E-02 28848   0.258E+00    0.293E-01
DAV:  18    -0.243699576542E+03   -0.62574E-03   -0.98954E-03 28608   0.135E+00    0.154E-01
DAV:  19    -0.243699999635E+03   -0.42309E-03   -0.37769E-03 29184   0.825E-01    0.106E-01
DAV:  20    -0.243700117102E+03   -0.11747E-03   -0.14528E-03 28976   0.442E-01    0.783E-02
DAV:  21    -0.243700115768E+03    0.13335E-05   -0.66041E-04 27200   0.301E-01    0.520E-02
DAV:  22    -0.243700209551E+03   -0.93782E-04   -0.27011E-04 26728   0.220E-01    0.456E-02
DAV:  23    -0.243700157357E+03    0.52194E-04   -0.13593E-04 26808   0.195E-01    0.162E-02
DAV:  24    -0.243700159493E+03   -0.21367E-05   -0.58863E-05 25128   0.960E-02    0.125E-02
DAV:  25    -0.243700175493E+03   -0.16000E-04   -0.20380E-05 16872   0.551E-02    0.155E-02
DAV:  26    -0.243700171785E+03    0.37081E-05   -0.91125E-06 14288   0.335E-02    0.894E-03
DAV:  27    -0.243700167746E+03    0.40389E-05   -0.40725E-06 12904   0.299E-02    0.601E-03
DAV:  28    -0.243700164746E+03    0.30002E-05   -0.19872E-06 12128   0.268E-02    0.340E-03
DAV:  29    -0.243700164854E+03   -0.10786E-06   -0.12030E-06 11704   0.224E-02
```

For each point the next listing has VASP's last cycle, its energy in eV and its stress, and then the largest force. The stress is in kbar, in the order xx, yy, zz, xy, yz, zx, and is positive in compression. Below, stresses are multiplied by −0.1, to be in GPa and positive in tension, and are put in the order xx, yy, zz, yz, xz, xy.

```
point 1
DAV:  29    -0.243700164854E+03   -0.10786E-06   -0.12030E-06 11704   0.224E-02
   1 F= -.24370016E+03 E0= -.24370016E+03  d E =-.204163E-55  mag=    10.0000
  in kB     -19.13612   -26.26959   -23.22571     0.00000     0.00000    -1.51767
  largest force 331.3 meV/Å
point 2
DAV:  15    -0.243721471660E+03    0.16506E-06   -0.38869E-06 13784   0.398E-02
   1 F= -.24372147E+03 E0= -.24372147E+03  d E =-.784261-100  mag=    10.0000
  in kB     -21.24011   -20.56198   -21.51256     0.00000     0.00000     0.23185
  largest force 85.8 meV/Å
point 3
DAV:  17    -0.243716803658E+03    0.55723E-06   -0.13637E-06 10360   0.267E-02
   1 F= -.24371680E+03 E0= -.24371680E+03  d E =-.161340E-50  mag=    10.0000
  in kB     -22.78538   -23.61083   -24.28905     0.00000     0.00000    -0.47686
  largest force 137.8 meV/Å
point 4
DAV:  14    -0.243723881777E+03   -0.15911E-06   -0.36727E-06 14184   0.387E-02
   1 F= -.24372388E+03 E0= -.24372388E+03  d E =-.104364E-37  mag=    10.0000
  in kB     -24.41531   -24.72835   -24.23049     0.00000     0.00000    -0.17106
  largest force 38.9 meV/Å
point 5
DAV:  13    -0.243723572404E+03    0.92897E-06   -0.25749E-06 12896   0.362E-02
   1 F= -.24372357E+03 E0= -.24372357E+03  d E =-.710372E-34  mag=    10.0000
  in kB     -22.20666   -22.50438   -22.77446     0.00000     0.00000     0.01390
  largest force 40.6 meV/Å
point 6
DAV:  13    -0.243723531270E+03   -0.89919E-06   -0.20392E-06 12872   0.330E-02
   1 F= -.24372353E+03 E0= -.24372353E+03  d E =-.319282E-30  mag=    10.0000
  in kB     -22.20095   -22.28716   -22.45483     0.00000     0.00000    -0.12929
  largest force 16.0 meV/Å
point 7
DAV:  11    -0.243723986663E+03    0.61423E-06   -0.10331E-05 19840   0.489E-02
   1 F= -.24372399E+03 E0= -.24372399E+03  d E =-.689477E-29  mag=    10.0000
  in kB     -22.42789   -22.42282   -22.44899     0.00000     0.00000     0.12425
  largest force 6.9 meV/Å
point 8
DAV:   5    -0.243723984714E+03    0.15523E-06   -0.90098E-07  8832   0.242E-02
   1 F= -.24372398E+03 E0= -.24372398E+03  d E =-.155735E-28  mag=    10.0000
  in kB     -22.99405   -23.02763   -23.04279     0.00000     0.00000     0.09557
  largest force 9.8 meV/Å
point 9
DAV:  12    -0.243723924136E+03   -0.47003E-06   -0.17117E-06 12648   0.233E-02
   1 F= -.24372392E+03 E0= -.24372392E+03  d E =-.251042E-27  mag=    10.0000
  in kB     -22.90559   -23.06189   -23.02714     0.00000     0.00000     0.73041
  largest force 10.1 meV/Å
point 10
DAV:  11    -0.243723996687E+03    0.60913E-06   -0.21611E-06 12816   0.258E-02
   1 F= -.24372400E+03 E0= -.24372400E+03  d E =-.249751E-27  mag=    10.0000
  in kB     -22.99803   -23.10293   -23.10052     0.00000     0.00000     0.43266
  largest force 6.2 meV/Å
point 11
DAV:  11    -0.243723984020E+03    0.52887E-06   -0.39805E-06 15576   0.307E-02
   1 F= -.24372398E+03 E0= -.24372398E+03  d E =-.316712E-27  mag=    10.0000
  in kB     -22.99847   -23.13732   -23.09715     0.00000     0.00000     0.32025
  largest force 7.9 meV/Å
point 12
DAV:  14    -0.243723990730E+03   -0.14312E-07   -0.41579E-07  8560   0.143E-02
   1 F= -.24372399E+03 E0= -.24372399E+03  d E =-.464721E-27  mag=    10.0000
  in kB     -23.00678   -23.14088   -23.10262     0.00000     0.00000     0.44982
  largest force 5.8 meV/Å
point 13
DAV:  14    -0.243723997985E+03   -0.13024E-08   -0.33775E-07  8376   0.129E-02
   1 F= -.24372400E+03 E0= -.24372400E+03  d E =-.407921E-27  mag=    10.0000
  in kB     -23.01100   -23.16288   -23.12428     0.00000     0.00000     0.37766
  largest force 5.5 meV/Å
point 14
DAV:  14    -0.243723996437E+03   -0.51703E-07   -0.29498E-07  8160   0.117E-02
   1 F= -.24372400E+03 E0= -.24372400E+03  d E =-.528156E-27  mag=    10.0000
  in kB     -23.01879   -23.15663   -23.12787     0.00000     0.00000     0.38791
  largest force 4.2 meV/Å
point 15
DAV:  14    -0.243723993984E+03   -0.29155E-07   -0.28769E-07  8360   0.116E-02
   1 F= -.24372399E+03 E0= -.24372399E+03  d E =-.456769E-27  mag=    10.0000
  in kB     -23.00848   -23.14643   -23.11357     0.00000     0.00000     0.40962
  largest force 5.6 meV/Å
point 16
DAV:  14    -0.243723998881E+03   -0.69900E-07   -0.30609E-07  8304   0.125E-02
   1 F= -.24372400E+03 E0= -.24372400E+03  d E =-.450562E-27  mag=    10.0000
  in kB     -22.99439   -23.13916   -23.09591     0.00000     0.00000     0.33771
  largest force 4.9 meV/Å
point 17
DAV:  14    -0.243723999319E+03   -0.27896E-07   -0.95373E-08  7992   0.756E-03
   1 F= -.24372400E+03 E0= -.24372400E+03  d E =-.459691E-27  mag=    10.0000
  in kB     -23.01701   -23.16017   -23.11836     0.00000     0.00000     0.33627
  largest force 3.1 meV/Å
```

The last point's cell, and its atoms' positions in Å and forces in eV/Å, follow. The atoms are in the order 12 O, 4 Fe, 4 Ni and 4 Cu.

```
  volume of cell :      252.24
      direct lattice vectors                 reciprocal lattice vectors
    -0.000000000 -2.998397135  0.000000000    -0.000000000 -0.333511525 -0.000000000
    -5.192531159 -0.000000000  0.005360814    -0.192605607 -0.000000000 -0.020634258
     1.735846237  0.000000000-16.202846548    -0.000063725 -0.000000000 -0.061724377

 POSITION                                       TOTAL-FORCE (eV/Angst)
 -----------------------------------------------------------------------------------
     -2.19812     -0.74960     -9.26933         0.001158     -0.000000      0.000215
     -3.03870     -2.24880    -11.50642         0.001878     -0.000000      0.000548
     -3.04294     -2.24880     -4.70372        -0.001018      0.000000     -0.000072
     -3.93434     -0.74960     -6.90790         0.000208     -0.000000      0.000168
     -3.01330     -2.24880    -15.16126        -0.000400     -0.000000      0.000746
     -3.02084     -2.24880     -1.04768        -0.000309      0.000000     -0.000866
      0.47463     -2.24880     -9.28946         0.001112      0.000000     -0.000116
     -1.26157     -2.24880     -6.92865         0.000560     -0.000000      0.000029
     -0.41536     -0.74960    -11.49370         0.001280     -0.000000      0.000192
     -0.42162     -0.74960     -4.69170        -0.000279     -0.000000      0.000017
     -0.43027     -0.74960    -15.14959        -0.000769     -0.000000      0.000961
     -0.43746     -0.74960     -1.03575        -0.000813      0.000000     -0.000367
     -3.90929     -0.74960    -10.60162         0.001900      0.000000     -0.002039
      0.44990     -2.24880     -5.59527        -0.002168      0.000000     -0.000258
     -3.88941     -0.74960     -0.00762        -0.000171      0.000000     -0.001372
      0.43849     -2.24880    -16.18935        -0.002076     -0.000000      0.002341
     -3.01582     -2.24880     -8.08624         0.000466     -0.000000      0.000439
     -1.30188     -2.24880    -10.52423        -0.000135     -0.000000      0.000301
     -2.15795     -0.74960     -5.67417        -0.000446      0.000000     -0.000210
     -0.44398     -0.74960     -8.11124         0.000021      0.000000     -0.000209
     -3.00036     -2.24880    -13.33744         0.001884      0.000000     -0.000665
     -3.00592     -2.24880     -2.87785         0.000073     -0.000000      0.000306
     -0.44609     -0.74960    -13.31968        -0.001452     -0.000000      0.000030
     -0.45801     -0.74960     -2.85996        -0.000505      0.000000     -0.000119
 -----------------------------------------------------------------------------------
    total drift:                               -0.006417     -0.000000      0.001509
```

This is the unstrained structure of ordering 2 of polymorph F1. Reduced by its symmetry, with the conventional cell in Å and degrees and one atom of each site, it is:

```
P21/m; a 5.193, b 2.998, c 16.296, α 90.0, β 96.2, γ 90.0
Fe 2e 0.029 0.250 0.845
Fe 2e 0.251 0.250 0.499
Cu 2e 0.147 0.750 0.677
Cu 2e 0.362 0.750 0.322
Ni 2e 0.253 0.750 0.001
Ni 2e 0.532 0.750 0.850
O 2e 0.386 0.250 0.928
O 2e 0.178 0.750 0.790
O 2e 0.317 0.750 0.209
O 2e 0.100 0.250 0.073
O 2e 0.107 0.750 0.564
O 2e 0.397 0.750 0.435
Fe has 6 O at 1.92–2.17 Å; Cu has 2 O at 1.82–1.83 Å; Ni has 6 O at 1.99–2.16 Å.
```

Tensors and directions refer to the frame that has x along a and y along b. In it the conventional cell's vectors, in Å, are:

```
a = 5.1925 0.0000 -0.0054
b = 0.0000 2.9984 0.0000
c = -1.7358 0.0000 16.2028
```

### The strained cells

Hooke's law in Voigt's notation is σ = C ε, where the indices 1 to 6 stand for xx, yy, zz, yz, xz and xy, and a shear is the engineering strain, twice the tensor's entry. The symmetry of this cell leaves 13 independent constants. Each strain gives six stresses, and 4 strains fix them all. Each is taken with both signs, and half the difference of the two stresses is used, which cancels the stress at rest and the term of second order. In each run the first point has the atoms carried along by the strain, and the later ones relax them at a fixed cell. The last geometry is calculated again, from its own orbitals, since the stress settles later than the energy. The forces' change between such repeats is their noise, and can take them a little over the limit.

Strain 1 is ε₁ = 1%.

```
point 1
DAV:  30    -0.243702178137E+03   -0.57031E-06   -0.81086E-07 11520   0.190E-02
   1 F= -.24370218E+03 E0= -.24370218E+03  d E =-.179844E-32  mag=    10.0000
  in kB     -50.65308   -33.62993   -34.10707     0.00000     0.00000    -1.23989
  largest force 141.7 meV/Å
point 2
DAV:  12    -0.243704918502E+03    0.13434E-06   -0.25189E-06 14232   0.296E-02
   1 F= -.24370492E+03 E0= -.24370492E+03  d E =-.404580E-57  mag=    10.0000
  in kB     -47.19805   -33.06789   -35.76707     0.00000     0.00000     0.29446
  largest force 20.9 meV/Å
point 3
DAV:  10    -0.243704915859E+03    0.11431E-05   -0.46335E-06 15608   0.383E-02
   1 F= -.24370492E+03 E0= -.24370492E+03  d E =-.546474E-32  mag=    10.0000
  in kB     -47.67424   -33.32974   -35.93437     0.00000     0.00000     0.27942
  largest force 9.2 meV/Å
point 4
DAV:  10    -0.243704937553E+03   -0.97322E-06   -0.75253E-06 18624   0.403E-02
   1 F= -.24370494E+03 E0= -.24370494E+03  d E =-.183029E-21  mag=    10.0000
  in kB     -47.60955   -33.21033   -35.69433     0.00000     0.00000     0.11966
  largest force 11.3 meV/Å
point 5
DAV:  14    -0.243704939682E+03    0.40091E-07   -0.51730E-07  8776   0.168E-02
   1 F= -.24370494E+03 E0= -.24370494E+03  d E =-.814774E-16  mag=    10.0000
  in kB     -47.57102   -33.29962   -35.85725     0.00000     0.00000     0.20843
  largest force 6.2 meV/Å
point 6
DAV:  14    -0.243704955781E+03    0.96465E-07   -0.43226E-07  8544   0.155E-02
   1 F= -.24370496E+03 E0= -.24370496E+03  d E =-.627705E-14  mag=    10.0000
  in kB     -47.52442   -33.30414   -35.92591     0.00000     0.00000     0.31140
  largest force 5.0 meV/Å
point 7
DAV:  14    -0.243704954372E+03    0.31250E-07   -0.34782E-07  8432   0.124E-02
   1 F= -.24370495E+03 E0= -.24370495E+03  d E =-.393260E-13  mag=    10.0000
  in kB     -47.48122   -33.21372   -35.77686     0.00000     0.00000     0.19891
  largest force 4.4 meV/Å
point 8
DAV:  14    -0.243704955816E+03   -0.44165E-07   -0.31895E-07  8376   0.117E-02
   1 F= -.24370496E+03 E0= -.24370496E+03  d E =-.745052E-13  mag=    10.0000
  in kB     -47.54311   -33.27093   -35.85282     0.00000     0.00000     0.26909
  largest force 3.9 meV/Å
point 9
DAV:  14    -0.243704958538E+03   -0.47512E-07   -0.26552E-07  8304   0.106E-02
   1 F= -.24370496E+03 E0= -.24370496E+03  d E =-.666435E-13  mag=    10.0000
  in kB     -47.46985   -33.22641   -35.80785     0.00000     0.00000     0.20026
  largest force 4.9 meV/Å
point 10
DAV:  14    -0.243704958720E+03    0.17142E-07   -0.81500E-08  8232   0.632E-03
   1 F= -.24370496E+03 E0= -.24370496E+03  d E =-.712380E-13  mag=    10.0000
  in kB     -47.51610   -33.26786   -35.85102     0.00000     0.00000     0.19653
  largest force 3.9 meV/Å
```

The last point's cell, positions and forces are:

```
  volume of cell :      254.76
      direct lattice vectors                 reciprocal lattice vectors
     0.000000000 -2.998397100  0.000000000     0.000000000 -0.333511529  0.000000000
    -5.244456500 -0.000000000  0.005360800    -0.190698620 -0.000000000 -0.020634258
     1.753204700  0.000000000-16.202846500    -0.000063094 -0.000000000 -0.061724378

 POSITION                                       TOTAL-FORCE (eV/Angst)
 -----------------------------------------------------------------------------------
     -2.21942     -0.74960     -9.26851         0.000845      0.000000      0.000031
     -3.07053     -2.24880    -11.50217         0.000625      0.000000     -0.000384
     -3.07642     -2.24880     -4.70715        -0.001645      0.000000     -0.000068
     -3.97775     -0.74960     -6.90842         0.000312      0.000000     -0.000416
     -3.04564     -2.24880    -15.16372        -0.000159     -0.000000      0.001027
     -3.04829     -2.24880     -1.04455        -0.000535     -0.000000     -0.001316
      0.48288     -2.24880     -9.28905         0.000071     -0.000000      0.000316
     -1.27553     -2.24880     -6.92959         0.000080      0.000000      0.000136
     -0.41693     -0.74960    -11.49019         0.001715     -0.000000     -0.000073
     -0.42470     -0.74960     -4.69598        -0.000847     -0.000000      0.000396
     -0.43633     -0.74960    -15.15259         0.000846      0.000000      0.000812
     -0.43869     -0.74960     -1.03320         0.000179     -0.000000     -0.001278
     -3.95458     -0.74960    -10.60144         0.002956     -0.000000      0.000637
      0.46031     -2.24880     -5.59562        -0.003852     -0.000000     -0.000615
     -3.92748     -0.74960     -0.00681        -0.000917      0.000000      0.000199
      0.44365     -2.24880    -16.19001        -0.000474      0.000000     -0.000348
     -3.04492     -2.24880     -8.08672         0.000149     -0.000000      0.000513
     -1.32006     -2.24880    -10.52548         0.000306      0.000000      0.000902
     -2.17471     -0.74960     -5.67287        -0.000641      0.000000     -0.001092
     -0.45008     -0.74960     -8.11094        -0.000285     -0.000000     -0.000276
     -3.03219     -2.24880    -13.33661        -0.000396      0.000000      0.000016
     -3.03770     -2.24880     -2.87805        -0.000595      0.000000      0.000705
     -0.44937     -0.74960    -13.31939         0.001469      0.000000     -0.000172
     -0.46054     -0.74960     -2.86077         0.000794      0.000000      0.000347
 -----------------------------------------------------------------------------------
    total drift:                                0.003734     -0.000000      0.002250
```

Strain 1 reversed is ε₁ = −1%.

```
point 1
DAV:  30    -0.243700802860E+03    0.43592E-06   -0.78437E-07 11440   0.180E-02
   1 F= -.24370080E+03 E0= -.24370080E+03  d E =-.792888E-27  mag=    10.0000
  in kB       6.30603   -11.99124   -11.34129     0.00000     0.00000     2.66816
  largest force 158.1 meV/Å
point 2
DAV:  17    -0.243668130806E+03   -0.10890E-05   -0.82110E-07 10048   0.222E-02
   1 F= -.24366813E+03 E0= -.24366813E+03  d E =-.343096E-18  mag=    10.0000
  in kB       0.11269   -15.04156    -7.93339     0.00000     0.00000     0.71329
  largest force 665.8 meV/Å
point 3
DAV:  18    -0.243701485971E+03    0.55086E-07   -0.71128E-07  9304   0.201E-02
   1 F= -.24370149E+03 E0= -.24370149E+03  d E =-.136448E-64  mag=    10.0000
  in kB       0.88179   -13.19237    -8.83893     0.00000     0.00000    -0.09432
  largest force 137.1 meV/Å
point 4
DAV:  15    -0.243701429679E+03    0.37516E-06   -0.67127E-07  9032   0.189E-02
   1 F= -.24370143E+03 E0= -.24370143E+03  d E =-.198941E-53  mag=    10.0000
  in kB       1.86708   -12.15241    -8.84276     0.00000     0.00000     0.16668
  largest force 112.7 meV/Å
point 5
DAV:  14    -0.243703112342E+03    0.21848E-06   -0.67500E-07 10000   0.234E-02
   1 F= -.24370311E+03 E0= -.24370311E+03  d E =-.217894E-52  mag=    10.0000
  in kB       3.66027   -12.25312   -10.27245     0.00000     0.00000     0.96078
  largest force 56.4 meV/Å
point 6
DAV:  14    -0.243703200360E+03   -0.51926E-06   -0.61415E-07  8960   0.199E-02
   1 F= -.24370320E+03 E0= -.24370320E+03  d E =-.353951E-48  mag=    10.0000
  in kB       2.48385   -12.62803    -9.51349     0.00000     0.00000     0.64640
  largest force 35.8 meV/Å
point 7
DAV:  14    -0.243703271084E+03    0.68668E-06   -0.76541E-07  9616   0.183E-02
   1 F= -.24370327E+03 E0= -.24370327E+03  d E =-.609983E-47  mag=    10.0000
  in kB       2.30977   -12.53718    -9.46113     0.00000     0.00000     0.40333
  largest force 22.2 meV/Å
point 8
DAV:  14    -0.243703315192E+03    0.24551E-06   -0.63738E-07  9480   0.181E-02
   1 F= -.24370332E+03 E0= -.24370332E+03  d E =-.799368E-47  mag=    10.0000
  in kB       2.77486   -12.38280    -9.76471     0.00000     0.00000     0.47018
  largest force 20.1 meV/Å
point 9
DAV:  14    -0.243703353342E+03   -0.30268E-08   -0.50067E-07  8720   0.153E-02
   1 F= -.24370335E+03 E0= -.24370335E+03  d E =-.296558E-46  mag=    10.0000
  in kB       2.93964   -12.38909    -9.64393     0.00000     0.00000     0.67994
  largest force 12.1 meV/Å
point 10
DAV:  14    -0.243703358627E+03   -0.11388E-06   -0.43470E-07  8456   0.141E-02
   1 F= -.24370336E+03 E0= -.24370336E+03  d E =-.810541E-46  mag=    10.0000
  in kB       2.52167   -12.53951    -9.65994     0.00000     0.00000     0.47056
  largest force 10.2 meV/Å
point 11
DAV:  14    -0.243703364562E+03    0.40309E-07   -0.33650E-07  8312   0.129E-02
   1 F= -.24370336E+03 E0= -.24370336E+03  d E =-.143785E-45  mag=    10.0000
  in kB       2.70101   -12.43935    -9.60330     0.00000     0.00000     0.56489
  largest force 4.8 meV/Å
point 12
DAV:  14    -0.243703364873E+03   -0.33200E-07   -0.11173E-07  8088   0.879E-03
   1 F= -.24370336E+03 E0= -.24370336E+03  d E =-.196705E-45  mag=    10.0000
  in kB       2.74521   -12.39613    -9.56014     0.00000     0.00000     0.56529
  largest force 2.9 meV/Å
```

The last point's cell, positions and forces are:

```
  volume of cell :      249.72
      direct lattice vectors                 reciprocal lattice vectors
     0.000000000 -2.998397100  0.000000000     0.000000000 -0.333511529  0.000000000
    -5.140605900  0.000000000  0.005360800    -0.194551116 -0.000000000 -0.020634257
     1.718487700 -0.000000000-16.202846500    -0.000064368 -0.000000000 -0.061724378

 POSITION                                       TOTAL-FORCE (eV/Angst)
 -----------------------------------------------------------------------------------
     -2.17590     -0.74960     -9.27016        -0.001124      0.000000     -0.000466
     -3.00886     -2.24880    -11.51097        -0.000566     -0.000000      0.000273
     -3.00511     -2.24880     -4.70028         0.001251      0.000000     -0.001022
     -3.88929     -0.74960     -6.90760        -0.000383     -0.000000      0.000226
     -2.98295     -2.24880    -15.15873         0.002847      0.000000      0.000019
     -2.99650     -2.24880     -1.05087         0.001057      0.000000      0.000410
      0.46746     -2.24880     -9.28993        -0.000910     -0.000000      0.000112
     -1.24579     -2.24880     -6.92775        -0.000730      0.000000     -0.000607
     -0.41581     -0.74960    -11.49720        -0.002032     -0.000000      0.000545
     -0.41375     -0.74960     -4.68707        -0.001252      0.000000     -0.000120
     -0.42619     -0.74960    -15.14637        -0.000619     -0.000000      0.000699
     -0.43958     -0.74960     -1.03816         0.001008     -0.000000     -0.000636
     -3.86564     -0.74960    -10.60226        -0.001348      0.000000     -0.000696
      0.44363     -2.24880     -5.59493         0.000892     -0.000000      0.001951
     -3.85362     -0.74960     -0.00853         0.001950      0.000000     -0.000268
      0.43102     -2.24880    -16.18837         0.000709     -0.000000      0.000661
     -2.98448     -2.24880     -8.08585        -0.000019      0.000000      0.000093
     -1.28583     -2.24880    -10.52304        -0.000888      0.000000     -0.001565
     -2.13621     -0.74960     -5.67514         0.000107     -0.000000      0.000441
     -0.43736     -0.74960     -8.11180         0.000190     -0.000000     -0.000290
     -2.96962     -2.24880    -13.33838         0.000594     -0.000000      0.000171
     -2.97445     -2.24880     -2.87761         0.001721      0.000000      0.000048
     -0.44564     -0.74960    -13.31987        -0.000636      0.000000      0.000273
     -0.45496     -0.74960     -2.85900        -0.001820     -0.000000     -0.000251
 -----------------------------------------------------------------------------------
    total drift:                                0.000121     -0.000000      0.000891
```

Strain 2 is ε₂ = 1%.

```
point 1
DAV:  27    -0.243703647629E+03    0.81000E-06   -0.41091E-06 13072   0.277E-02
   1 F= -.24370365E+03 E0= -.24370365E+03  d E =-.384815E-54  mag=     9.9999
  in kB     -33.64782   -51.09048   -33.76433     0.00000     0.00000     1.76034
  largest force 116.2 meV/Å
point 2
DAV:  11    -0.243705805578E+03    0.54555E-07   -0.71041E-06 18352   0.432E-02
   1 F= -.24370581E+03 E0= -.24370581E+03  d E =-.237104E-15  mag=    10.0000
  in kB     -32.96490   -48.16578   -35.55815     0.00000     0.00000     0.19571
  largest force 20.0 meV/Å
point 3
DAV:  11    -0.243705834307E+03   -0.41952E-06   -0.37848E-06 14944   0.334E-02
   1 F= -.24370583E+03 E0= -.24370583E+03  d E =-.394718E-30  mag=    10.0000
  in kB     -33.15187   -48.42412   -35.63822     0.00000     0.00000     0.49209
  largest force 13.4 meV/Å
point 4
DAV:  11    -0.243705857979E+03   -0.16177E-06   -0.59047E-06 16920   0.357E-02
   1 F= -.24370586E+03 E0= -.24370586E+03  d E =-.241137E-23  mag=    10.0000
  in kB     -33.21822   -48.53319   -35.54672     0.00000     0.00000     0.50562
  largest force 10.6 meV/Å
point 5
DAV:  14    -0.243705855198E+03    0.37122E-07   -0.44847E-07  8584   0.164E-02
   1 F= -.24370586E+03 E0= -.24370586E+03  d E =-.891227E-19  mag=    10.0000
  in kB     -33.23991   -48.49478   -35.60933     0.00000     0.00000     0.38675
  largest force 6.5 meV/Å
point 6
DAV:  14    -0.243705876468E+03   -0.28303E-08   -0.40189E-07  8456   0.144E-02
   1 F= -.24370588E+03 E0= -.24370588E+03  d E =-.239390E-16  mag=    10.0000
  in kB     -33.29368   -48.49742   -35.71789     0.00000     0.00000     0.41850
  largest force 5.9 meV/Å
point 7
DAV:  14    -0.243705870071E+03   -0.23290E-07   -0.35945E-07  8448   0.136E-02
   1 F= -.24370587E+03 E0= -.24370587E+03  d E =-.724976E-15  mag=    10.0000
  in kB     -33.26720   -48.49708   -35.65313     0.00000     0.00000     0.43357
  largest force 5.8 meV/Å
point 8
DAV:  14    -0.243705875650E+03    0.50277E-08   -0.35027E-07  8400   0.121E-02
   1 F= -.24370588E+03 E0= -.24370588E+03  d E =-.370002E-14  mag=    10.0000
  in kB     -33.28325   -48.51621   -35.68184     0.00000     0.00000     0.40322
  largest force 5.0 meV/Å
point 9
DAV:  14    -0.243705868979E+03   -0.11263E-07   -0.27090E-07  8368   0.107E-02
   1 F= -.24370587E+03 E0= -.24370587E+03  d E =-.999250E-14  mag=    10.0000
  in kB     -33.25205   -48.44599   -35.64491     0.00000     0.00000     0.46171
  largest force 5.6 meV/Å
point 10
DAV:  14    -0.243705869292E+03   -0.86802E-08   -0.80555E-08  8256   0.625E-03
   1 F= -.24370587E+03 E0= -.24370587E+03  d E =-.145957E-13  mag=    10.0000
  in kB     -33.25017   -48.44584   -35.64323     0.00000     0.00000     0.46484
  largest force 4.9 meV/Å
```

The last point's cell, positions and forces are:

```
  volume of cell :      254.76
      direct lattice vectors                 reciprocal lattice vectors
     0.000000000 -3.028381100 -0.000000000     0.000000000 -0.330209431  0.000000000
    -5.192531200  0.000000000  0.005360800    -0.192605606  0.000000000 -0.020634258
     1.735846200 -0.000000000-16.202846500    -0.000063725  0.000000000 -0.061724378

 POSITION                                       TOTAL-FORCE (eV/Angst)
 -----------------------------------------------------------------------------------
     -2.19911     -0.75710     -9.26901        -0.000810     -0.000000      0.000307
     -3.03954     -2.27129    -11.50289        -0.001556      0.000000      0.000284
     -3.04303     -2.27129     -4.70794         0.000152      0.000000      0.000050
     -3.93163     -0.75710     -6.90903        -0.000695     -0.000000     -0.000256
     -3.01311     -2.27129    -15.16397         0.000762      0.000000      0.000101
     -3.02564     -2.27129     -1.04495         0.000819     -0.000000     -0.000166
      0.47446     -2.27129     -9.28855        -0.000888     -0.000000      0.000323
     -1.25789     -2.27129     -6.92908        -0.001426      0.000000     -0.000720
     -0.41332     -0.75710    -11.48956        -0.000742     -0.000000     -0.000424
     -0.41865     -0.75710     -4.69507         0.000789      0.000000     -0.000594
     -0.42996     -0.75710    -15.15217         0.001815      0.000000     -0.000051
     -0.44217     -0.75710     -1.03280         0.001080     -0.000000     -0.000466
     -3.90202     -0.75710    -10.60142        -0.002356     -0.000000     -0.002833
      0.44451     -2.27129     -5.59564         0.004249     -0.000000      0.002447
     -3.89138     -0.75710     -0.00730        -0.000346      0.000000     -0.002225
      0.43623     -2.27129    -16.18945        -0.001801     -0.000000      0.001411
     -3.01502     -2.27129     -8.08698        -0.000027      0.000000      0.002334
     -1.29568     -2.27129    -10.52470        -0.000770     -0.000000      0.001070
     -2.16186     -0.75710     -5.67378         0.000337      0.000000      0.000678
     -0.44223     -0.75710     -8.11084         0.000595     -0.000000     -0.000184
     -3.00237     -2.27129    -13.33703        -0.000276      0.000000     -0.000312
     -3.00971     -2.27129     -2.87852         0.001454      0.000000     -0.000518
     -0.44423     -0.75710    -13.31892         0.000105     -0.000000      0.000227
     -0.45690     -0.75710     -2.86023        -0.000461     -0.000000     -0.000480
 -----------------------------------------------------------------------------------
    total drift:                               -0.001013     -0.000000      0.002352
```

Strain 2 reversed is ε₂ = −1%.

```
point 1
DAV:  29    -0.243702850168E+03   -0.32947E-06   -0.11897E-06 11736   0.276E-02
   1 F= -.24370285E+03 E0= -.24370285E+03  d E =-.385126E-29  mag=    10.0000
  in kB     -11.98849     6.40762   -11.83109     0.00000     0.00000    -1.62075
  largest force 124.5 meV/Å
point 2
DAV:  18    -0.243678889910E+03    0.10323E-06   -0.71368E-07  9664   0.211E-02
   1 F= -.24367889E+03 E0= -.24367889E+03  d E =-.569217E-26  mag=    10.0000
  in kB     -15.15927    -0.02233    -8.93102     0.00000     0.00000     1.24877
  largest force 535.8 meV/Å
point 3
DAV:  18    -0.243703796030E+03    0.13632E-06   -0.66858E-07  9392   0.206E-02
   1 F= -.24370380E+03 E0= -.24370380E+03  d E =-.179467E-23  mag=    10.0000
  in kB     -12.40621     2.58058    -9.19836     0.00000     0.00000     0.95397
  largest force 101.0 meV/Å
point 4
DAV:  12    -0.243699518009E+03    0.11307E-05   -0.46293E-06 15696   0.354E-02
   1 F= -.24369952E+03 E0= -.24369952E+03  d E =-.227388E-11  mag=    10.0000
  in kB     -12.54383     1.53095    -8.22748     0.00000     0.00000     1.44846
  largest force 221.4 meV/Å
point 5
DAV:  14    -0.243704939930E+03   -0.15010E-06   -0.86597E-07 10464   0.221E-02
   1 F= -.24370494E+03 E0= -.24370494E+03  d E =-.191698E-91  mag=    10.0000
  in kB     -12.23610     3.62083    -9.84191     0.00000     0.00000     0.30526
  largest force 25.6 meV/Å
point 6
DAV:  14    -0.243705000351E+03   -0.97112E-07   -0.80836E-07  8448   0.169E-02
   1 F= -.24370500E+03 E0= -.24370500E+03  d E =-.118090E-70  mag=    10.0000
  in kB     -12.47470     3.23808    -9.72703     0.00000     0.00000     0.26300
  largest force 19.2 meV/Å
point 7
DAV:  14    -0.243705022040E+03   -0.10295E-06   -0.46384E-07  8448   0.143E-02
   1 F= -.24370502E+03 E0= -.24370502E+03  d E =-.286422E-58  mag=    10.0000
  in kB     -12.31896     3.50666    -9.67288     0.00000     0.00000     0.23187
  largest force 8.3 meV/Å
point 8
DAV:  14    -0.243705043606E+03    0.23101E-07   -0.31690E-07  8448   0.126E-02
   1 F= -.24370504E+03 E0= -.24370504E+03  d E =-.508824E-51  mag=    10.0000
  in kB     -12.34011     3.51886    -9.74873     0.00000     0.00000     0.15289
  largest force 6.3 meV/Å
point 9
DAV:  14    -0.243705038744E+03    0.10874E-06   -0.44500E-07  8592   0.153E-02
   1 F= -.24370504E+03 E0= -.24370504E+03  d E =-.483213E-47  mag=    10.0000
  in kB     -12.35911     3.50533    -9.80901     0.00000     0.00000     0.19713
  largest force 7.2 meV/Å
point 10
DAV:  14    -0.243705039158E+03    0.55275E-07   -0.40961E-07  8464   0.158E-02
   1 F= -.24370504E+03 E0= -.24370504E+03  d E =-.139784E-44  mag=    10.0000
  in kB     -12.36528     3.45821    -9.73300     0.00000     0.00000     0.21684
  largest force 5.4 meV/Å
point 11
DAV:  14    -0.243705039292E+03   -0.21246E-08   -0.13242E-07  8184   0.783E-03
   1 F= -.24370504E+03 E0= -.24370504E+03  d E =-.383224E-43  mag=    10.0000
  in kB     -12.37036     3.45379    -9.73812     0.00000     0.00000     0.21679
  largest force 3.6 meV/Å
```

The last point's cell, positions and forces are:

```
  volume of cell :      249.72
      direct lattice vectors                 reciprocal lattice vectors
     0.000000000 -2.968413100  0.000000000     0.000000000 -0.336880335  0.000000000
    -5.192531200 -0.000000000  0.005360800    -0.192605606 -0.000000000 -0.020634258
     1.735846200  0.000000000-16.202846500    -0.000063725 -0.000000000 -0.061724378

 POSITION                                       TOTAL-FORCE (eV/Angst)
 -----------------------------------------------------------------------------------
     -2.19433     -0.74210     -9.26979        -0.000407     -0.000000      0.000604
     -3.03367     -2.22631    -11.51011        -0.000365      0.000000      0.001954
     -3.04342     -2.22631     -4.69926         0.000589     -0.000000     -0.001742
     -3.93579     -0.74210     -6.90685         0.000698      0.000000     -0.000754
     -3.01752     -2.22631    -15.15841        -0.003128      0.000000      0.000898
     -3.01940     -2.22631     -1.05036         0.001930      0.000000     -0.000918
      0.47765     -2.22631     -9.29042        -0.000072     -0.000000     -0.000200
     -1.26381     -2.22631     -6.92837         0.001238      0.000000      0.000071
     -0.41322     -0.74210    -11.49801        -0.001783      0.000000      0.000913
     -0.42535     -0.74210     -4.68814         0.002491     -0.000000     -0.001025
     -0.43501     -0.74210    -15.14670         0.001700      0.000000     -0.000998
     -0.43610     -0.74210     -1.03872        -0.002502      0.000000      0.001831
     -3.91267     -0.74210    -10.60212         0.002348     -0.000000     -0.001135
      0.45479     -2.22631     -5.59472         0.001989      0.000000     -0.000453
     -3.89106     -0.74210     -0.00796        -0.003575     -0.000000      0.000226
      0.43711     -2.22631    -16.18894        -0.003195     -0.000000      0.000786
     -3.01467     -2.22631     -8.08575         0.000728      0.000000     -0.000876
     -1.30425     -2.22631    -10.52390         0.001278     -0.000000     -0.000140
     -2.15409     -0.74210     -5.67458        -0.000172     -0.000000      0.000904
     -0.44357     -0.74210     -8.11184         0.001651     -0.000000     -0.000413
     -2.99756     -2.22631    -13.33791        -0.000145      0.000000      0.000110
     -3.00404     -2.22631     -2.87698        -0.000729      0.000000      0.000276
     -0.44855     -0.74210    -13.32036        -0.000775     -0.000000     -0.000259
     -0.46167     -0.74210     -2.85963         0.000207      0.000000      0.000339
 -----------------------------------------------------------------------------------
    total drift:                               -0.000599     -0.000000      0.001175
```

Strain 3 is ε₃ = 1%, ε₄ = 1.5%.

```
point 1
DAV:  27    -0.243675337472E+03   -0.83751E-06   -0.38123E-06 14984   0.398E-02
   1 F= -.24367534E+03 E0= -.24367534E+03  d E =-.138693E-79  mag=     9.9999
  in kB     -33.99248   -33.52877   -66.59468     2.31045   -12.46030     0.19374
  largest force 165.8 meV/Å
point 2
DAV:  21    -0.243686086930E+03   -0.28239E-06   -0.34540E-06 12984   0.236E-02
   1 F= -.24368609E+03 E0= -.24368609E+03  d E =-.303996E-72  mag=    10.0000
  in kB     -35.48588   -35.64060   -64.19810     0.11852    -4.90899     0.08901
  largest force 56.7 meV/Å
point 3
DAV:  12    -0.243686573997E+03   -0.76801E-06   -0.41962E-06 18376   0.336E-02
   1 F= -.24368657E+03 E0= -.24368657E+03  d E =-.828505E-45  mag=    10.0000
  in kB     -35.56248   -35.92501   -63.76075     0.04691    -5.41698     0.37738
  largest force 23.7 meV/Å
point 4
DAV:  11    -0.243686648774E+03    0.25537E-06   -0.84857E-06 22464   0.426E-02
   1 F= -.24368665E+03 E0= -.24368665E+03  d E =-.212242E-33  mag=    10.0000
  in kB     -35.62803   -36.01328   -63.82696     0.12318    -5.34262     0.28993
  largest force 7.8 meV/Å
point 5
DAV:  14    -0.243686681151E+03    0.14631E-06   -0.52469E-07 10088   0.171E-02
   1 F= -.24368668E+03 E0= -.24368668E+03  d E =-.997899E-27  mag=    10.0000
  in kB     -35.62963   -35.98730   -63.87249     0.14428    -5.26525     0.23166
  largest force 9.5 meV/Å
point 6
DAV:  14    -0.243686665458E+03    0.10134E-06   -0.44997E-07 10032   0.146E-02
   1 F= -.24368667E+03 E0= -.24368667E+03  d E =-.604524E-24  mag=    10.0000
  in kB     -35.57824   -35.93148   -63.79347     0.10946    -5.33655     0.26312
  largest force 8.7 meV/Å
point 7
DAV:  14    -0.243686683495E+03    0.11383E-06   -0.43669E-07  9896   0.148E-02
   1 F= -.24368668E+03 E0= -.24368668E+03  d E =-.571241E-23  mag=    10.0000
  in kB     -35.65967   -36.03654   -63.86429     0.11666    -5.30925     0.27548
  largest force 6.0 meV/Å
point 8
DAV:  14    -0.243686684126E+03    0.18872E-06   -0.52631E-07 10000   0.171E-02
   1 F= -.24368668E+03 E0= -.24368668E+03  d E =-.133477E-22  mag=    10.0000
  in kB     -35.67284   -36.06426   -63.90217     0.13905    -5.26438     0.27475
  largest force 6.0 meV/Å
point 9
DAV:  14    -0.243686685089E+03    0.36758E-07   -0.46321E-07  9904   0.159E-02
   1 F= -.24368669E+03 E0= -.24368669E+03  d E =-.232702E-22  mag=    10.0000
  in kB     -35.60195   -35.96457   -63.81649     0.12705    -5.31724     0.23548
  largest force 6.5 meV/Å
point 10
DAV:  14    -0.243686696306E+03   -0.92987E-08   -0.39482E-07  9800   0.137E-02
   1 F= -.24368670E+03 E0= -.24368670E+03  d E =-.265074E-22  mag=    10.0000
  in kB     -35.64091   -36.01648   -63.84740     0.12578    -5.29724     0.25571
  largest force 4.8 meV/Å
point 11
DAV:  14    -0.243686696406E+03   -0.15643E-08   -0.15005E-07  9592   0.938E-03
   1 F= -.24368670E+03 E0= -.24368670E+03  d E =-.308900E-22  mag=    10.0000
  in kB     -35.61998   -35.99569   -63.82702     0.12606    -5.29730     0.25561
  largest force 3.2 meV/Å
```

The last point's cell, positions and forces are:

```
  volume of cell :      254.75
      direct lattice vectors                 reciprocal lattice vectors
     0.000000000 -2.998397100 -0.022488000     0.000000000 -0.333530104  0.002476708
    -5.192531200  0.000040200  0.005414400    -0.192605606  0.000153233 -0.020431096
     1.735846200 -0.121521300-16.364875000    -0.000063725  0.000458375 -0.061116649

 POSITION                                       TOTAL-FORCE (eV/Angst)
 -----------------------------------------------------------------------------------
     -2.19579     -0.80847     -9.37110        -0.000507     -0.000139     -0.000395
     -3.04038     -2.30186    -11.64722        -0.001042     -0.000842      0.000306
     -3.04198     -2.31932     -4.75465        -0.001293      0.000252     -0.000039
     -3.93195     -0.81464     -6.97703        -0.000299      0.000046     -0.000352
     -3.01762     -2.37559    -15.32774         0.001609     -0.000175     -0.000179
     -3.02492     -2.24249     -1.07428         0.000404     -0.000458      0.000651
      0.47538     -2.30594     -9.40483        -0.000572     -0.000156      0.000018
     -1.26071     -2.31204     -7.01136        -0.000716     -0.000045      0.000050
     -0.41362     -0.80103    -11.62726        -0.000015      0.000126     -0.000024
     -0.41711     -0.81836     -4.73527        -0.000200      0.000778     -0.000264
     -0.43199     -0.87629    -15.30742         0.001312      0.000005     -0.000186
     -0.43912     -0.74321     -1.05366         0.001331      0.000205     -0.000259
     -3.91090     -0.80877    -10.71975        -0.000998     -0.001204      0.001223
      0.45419     -2.31146     -5.66178        -0.001286      0.001566     -0.001529
     -3.89262     -0.74907     -0.01027         0.002602     -0.001159      0.001564
      0.43572     -2.36973    -16.37112         0.001920     -0.000441     -0.000718
     -3.01412     -2.31158     -8.18602        -0.000996      0.000285     -0.000224
     -1.30151     -2.30513    -10.65401        -0.000828      0.001426     -0.000777
     -2.15529     -0.81527     -5.72874        -0.000289     -0.000302      0.000147
     -0.44236     -0.80913     -8.19606        -0.000709      0.000239     -0.000342
     -3.00534     -2.33882    -13.49145        -0.000794     -0.000249      0.000497
     -3.00921     -2.28133     -2.91646        -0.001066      0.000010      0.000554
     -0.44455     -0.83831    -13.46549         0.001085      0.000093      0.000012
     -0.45442     -0.78070     -2.89040         0.001349      0.000136      0.000267
 -----------------------------------------------------------------------------------
    total drift:                               -0.003347     -0.001328     -0.000098
```

Strain 3 reversed is ε₃ = −1%, ε₄ = −1.5%.

```
point 1
DAV:  29    -0.243672115770E+03   -0.44827E-06   -0.11898E-06 13512   0.236E-02
   1 F= -.24367212E+03 E0= -.24367212E+03  d E =-.481009E-80  mag=    10.0000
  in kB     -11.04957   -11.40308    24.19736    -2.87933    13.35822     0.25594
  largest force 189.3 meV/Å
point 2
DAV:  20    -0.243686322929E+03   -0.69434E-06   -0.25425E-06 12776   0.308E-02
   1 F= -.24368632E+03 E0= -.24368632E+03  d E =-.150743E-69  mag=    10.0000
  in kB      -9.02770    -9.62207    18.46633     0.15211     2.82165     0.16956
  largest force 53.3 meV/Å
point 3
DAV:  12    -0.243686240738E+03   -0.11479E-05   -0.22142E-06 14456   0.273E-02
   1 F= -.24368624E+03 E0= -.24368624E+03  d E =-.132567E-53  mag=    10.0000
  in kB      -9.66270   -10.39643    18.98209    -0.12892     4.10642     0.22127
  largest force 76.3 meV/Å
point 4
DAV:  12    -0.243686654636E+03    0.60289E-06   -0.11562E-06 12552   0.234E-02
   1 F= -.24368665E+03 E0= -.24368665E+03  d E =-.696880E-45  mag=    10.0000
  in kB      -9.46114   -10.13272    18.76175    -0.09781     3.58594     0.21439
  largest force 12.8 meV/Å
point 5
DAV:  14    -0.243686699505E+03    0.34262E-07   -0.45451E-07  9968   0.145E-02
   1 F= -.24368670E+03 E0= -.24368670E+03  d E =-.360554E-39  mag=    10.0000
  in kB      -9.43654   -10.15220    18.86194    -0.24640     4.32645     0.20996
  largest force 15.4 meV/Å
point 6
DAV:  14    -0.243686707753E+03   -0.51630E-07   -0.39651E-07  9856   0.135E-02
   1 F= -.24368671E+03 E0= -.24368671E+03  d E =-.449307E-36  mag=    10.0000
  in kB      -9.40491   -10.10675    18.79910    -0.17833     4.07877     0.20722
  largest force 18.8 meV/Å
point 7
DAV:  14    -0.243686722036E+03    0.48334E-07   -0.46521E-07  9952   0.162E-02
   1 F= -.24368672E+03 E0= -.24368672E+03  d E =-.145982E-34  mag=    10.0000
  in kB      -9.38344   -10.07366    18.81806    -0.15841     3.95571     0.19995
  largest force 5.9 meV/Å
point 8
DAV:  14    -0.243686694778E+03    0.79330E-07   -0.52065E-07  9904   0.172E-02
   1 F= -.24368669E+03 E0= -.24368669E+03  d E =-.496886E-34  mag=    10.0000
  in kB      -9.29223   -10.00362    18.86097    -0.18397     4.19374     0.20329
  largest force 22.0 meV/Å
point 9
DAV:  14    -0.243686720578E+03    0.38650E-07   -0.46289E-07  9904   0.159E-02
   1 F= -.24368672E+03 E0= -.24368672E+03  d E =-.211846E-33  mag=    10.0000
  in kB      -9.44042   -10.15902    18.79904    -0.19986     4.28334     0.21733
  largest force 13.3 meV/Å
point 10
DAV:  14    -0.243686721713E+03   -0.36947E-07   -0.42817E-07  9800   0.144E-02
   1 F= -.24368672E+03 E0= -.24368672E+03  d E =-.355284E-33  mag=    10.0000
  in kB      -9.45768   -10.16113    18.72685    -0.16666     4.08539     0.18876
  largest force 5.6 meV/Å
point 11
DAV:  14    -0.243686723102E+03   -0.44311E-08   -0.40652E-07  9896   0.140E-02
   1 F= -.24368672E+03 E0= -.24368672E+03  d E =-.396372E-33  mag=    10.0000
  in kB      -9.29961   -10.01578    18.87883    -0.17668     4.19723     0.21667
  largest force 7.0 meV/Å
point 12
DAV:  14    -0.243686713082E+03    0.10900E-06   -0.46290E-07 10096   0.154E-02
   1 F= -.24368671E+03 E0= -.24368671E+03  d E =-.455915E-33  mag=    10.0000
  in kB      -9.37469   -10.10587    18.84148    -0.19617     4.33993     0.24273
  largest force 7.2 meV/Å
point 13
DAV:  14    -0.243686728889E+03   -0.13097E-08   -0.40702E-07  9840   0.143E-02
   1 F= -.24368673E+03 E0= -.24368673E+03  d E =-.600108E-33  mag=    10.0000
  in kB      -9.41999   -10.13337    18.76353    -0.17157     4.17809     0.19579
  largest force 4.9 meV/Å
point 14
DAV:  14    -0.243686729110E+03   -0.10405E-08   -0.12552E-07  9512   0.686E-03
   1 F= -.24368673E+03 E0= -.24368673E+03  d E =-.629744E-33  mag=    10.0000
  in kB      -9.37023   -10.08263    18.81616    -0.17301     4.17822     0.19605
  largest force 3.4 meV/Å
```

The last point's cell, positions and forces are:

```
  volume of cell :      249.70
      direct lattice vectors                 reciprocal lattice vectors
    -0.000000000 -2.998397100  0.022488000    -0.000000000 -0.333530479 -0.002526745
    -5.192531200 -0.000040200  0.005307200    -0.192605606 -0.000156329 -0.020843869
     1.735846200  0.121521300-16.040818000    -0.000063725 -0.000467636 -0.062351399

 POSITION                                       TOTAL-FORCE (eV/Angst)
 -----------------------------------------------------------------------------------
     -2.19864     -0.69334     -9.16729         0.000005     -0.000183     -0.000360
     -3.03618     -2.20372    -11.36462         0.000105      0.000262     -0.000271
     -3.04016     -2.17276     -4.65133        -0.000123     -0.000991      0.000234
     -3.93372     -0.68328     -6.83853        -0.000134     -0.000364      0.000183
     -3.01316     -2.12056    -14.99415         0.001362      0.000704     -0.002701
     -3.02060     -2.25581     -1.02029        -0.001781      0.001056      0.002438
      0.47535     -2.19349     -9.17454        -0.000032     -0.000009      0.000111
     -1.25965     -2.18344     -6.84620        -0.000271     -0.000254     -0.000210
     -0.41721     -0.70394    -11.36167         0.000387     -0.000067     -0.000542
     -0.42291     -0.67301     -4.64898        -0.000539     -0.001159      0.000346
     -0.43265     -0.62148    -14.99243        -0.001737      0.000584     -0.000948
     -0.44015     -0.75678     -1.01822         0.001808      0.001198      0.001397
     -3.90825     -0.69864    -10.48474         0.001672     -0.000848     -0.000115
      0.44984     -2.17803     -5.52808         0.000174     -0.002697      0.002149
     -3.89069     -0.74984     -0.00514        -0.000801      0.002428     -0.000206
      0.43737     -2.12746    -16.00721        -0.000318      0.002363     -0.000113
     -3.01515     -2.18725     -7.98663        -0.000293     -0.000318      0.000995
     -1.30175     -2.19720    -10.39381         0.000148     -0.000420     -0.000745
     -2.15689     -0.67948     -5.61998        -0.000180     -0.001912     -0.001243
     -0.44332     -0.68951     -8.02656         0.000543     -0.000568      0.000804
     -2.99472     -2.16165    -13.18242        -0.000686      0.000506      0.000058
     -3.00199     -2.21320     -2.83754         0.000938      0.000172     -0.000694
     -0.45127     -0.66369    -13.17547         0.000729      0.000351      0.000116
     -0.46375     -0.71541     -2.83046        -0.000976      0.000166     -0.000682
 -----------------------------------------------------------------------------------
    total drift:                               -0.003757     -0.002065      0.000036
```

Strain 4 is ε₅ = 1.5%, ε₆ = 1.5%.

```
point 1
DAV:  31    -0.243694091558E+03    0.49746E-07   -0.78018E-07 13184   0.222E-02
   1 F= -.24369409E+03 E0= -.24369409E+03  d E =-.241576E-47  mag=    10.0000
  in kB     -25.18254   -20.20065   -22.71823   -13.26670     2.80643   -12.87926
  largest force 158.7 meV/Å
point 2
DAV:  17    -0.243656488748E+03   -0.32035E-06   -0.75932E-06 19112   0.586E-02
   1 F= -.24365649E+03 E0= -.24365649E+03  d E =-.145501E-25  mag=    10.0000
  in kB     -20.70125   -23.44476   -25.10012   -10.58338    -0.92662    -0.93061
  largest force 637.8 meV/Å
point 3
DAV:  18    -0.243703278292E+03   -0.86985E-06   -0.18887E-06 13784   0.302E-02
   1 F= -.24370328E+03 E0= -.24370328E+03  d E =-.168640E-17  mag=    10.0000
  in kB     -22.13295   -24.13694   -22.86332   -10.83167    -0.45691    -4.53771
  largest force 124.3 meV/Å
point 4
DAV:  13    -0.243706084863E+03    0.26666E-06   -0.11167E-05 24024   0.536E-02
   1 F= -.24370608E+03 E0= -.24370608E+03  d E =-.396732E-14  mag=    10.0000
  in kB     -23.41818   -23.02231   -23.24183   -11.22557     0.02486    -4.29354
  largest force 26.2 meV/Å
point 5
DAV:  15    -0.243706134853E+03   -0.13209E-06   -0.65896E-07 11264   0.177E-02
   1 F= -.24370613E+03 E0= -.24370613E+03  d E =-.608865E-97  mag=    10.0000
  in kB     -23.15444   -22.98037   -23.10683   -11.26707     0.15935    -5.17580
  largest force 23.1 meV/Å
point 6
DAV:  14    -0.243706294214E+03   -0.10436E-06   -0.45392E-07 10224   0.149E-02
   1 F= -.24370629E+03 E0= -.24370629E+03  d E =-.334274E-79  mag=    10.0000
  in kB     -23.27337   -23.01803   -23.19008   -11.26799     0.12987    -4.72228
  largest force 7.9 meV/Å
point 7
DAV:  14    -0.243706294956E+03   -0.23501E-07   -0.39514E-07  9856   0.135E-02
   1 F= -.24370629E+03 E0= -.24370629E+03  d E =-.298313E-61  mag=    10.0000
  in kB     -23.21121   -23.04219   -23.13454   -11.26431     0.20749    -4.79653
  largest force 6.5 meV/Å
point 8
DAV:  14    -0.243706289945E+03    0.80952E-07   -0.39651E-07  9880   0.149E-02
   1 F= -.24370629E+03 E0= -.24370629E+03  d E =-.772481E-47  mag=    10.0000
  in kB     -23.27036   -23.12519   -23.20307   -11.26066     0.17267    -4.77777
  largest force 8.6 meV/Å
point 9
DAV:  14    -0.243706298427E+03    0.61882E-07   -0.47024E-07  9928   0.152E-02
   1 F= -.24370630E+03 E0= -.24370630E+03  d E =-.129281E-37  mag=    10.0000
  in kB     -23.28094   -23.08414   -23.23221   -11.25866     0.07994    -4.67110
  largest force 6.7 meV/Å
point 10
DAV:  14    -0.243706301783E+03   -0.17026E-07   -0.41891E-07  9872   0.153E-02
   1 F= -.24370630E+03 E0= -.24370630E+03  d E =-.544343E-32  mag=    10.0000
  in kB     -23.17063   -22.98853   -23.11428   -11.26488     0.21373    -4.70168
  largest force 5.2 meV/Å
point 11
DAV:  14    -0.243706301990E+03    0.26557E-08   -0.14193E-07  9560   0.858E-03
   1 F= -.24370630E+03 E0= -.24370630E+03  d E =-.126972E-27  mag=    10.0000
  in kB     -23.20349   -23.02194   -23.14753   -11.26368     0.21526    -4.70198
  largest force 3.4 meV/Å
```

The last point's cell, positions and forces are:

```
  volume of cell :      252.21
      direct lattice vectors                 reciprocal lattice vectors
    -0.022488000 -2.998397100 -0.000000000     0.002501619 -0.333530291 -0.000018761
    -5.192491000 -0.038944000 -0.033583200    -0.192472502  0.001443545 -0.019190714
     1.614324900  0.013018800-16.189827700     0.000399253 -0.000002994 -0.061727372

 POSITION                                       TOTAL-FORCE (eV/Angst)
 -----------------------------------------------------------------------------------
     -2.25887     -0.77025     -9.28624        -0.000051      0.000163      0.000343
     -3.10329     -2.27619    -11.52967         0.000020     -0.000778     -0.000230
     -3.12965     -2.26896     -4.72583        -0.000982      0.001315     -0.000163
     -4.00169     -0.77714     -6.93767        -0.000198      0.000746      0.000014
     -3.16174     -2.26626    -15.18420         0.001186     -0.000497      0.001173
     -3.03504     -2.27473     -1.07062         0.000517     -0.000568     -0.000264
      0.40197     -2.24805     -9.28568        -0.000072     -0.000070      0.000244
     -1.34079     -2.25493     -6.93781        -0.000496      0.000608     -0.000121
     -0.46886     -0.75609    -11.49753         0.000014     -0.000160      0.000299
     -0.49723     -0.74883     -4.69434        -0.000672      0.001827     -0.000035
     -0.56767     -0.74800    -15.15239         0.000977     -0.000735      0.000915
     -0.44075     -0.75643     -1.03866         0.000845     -0.001014     -0.000760
     -3.96861     -0.77142    -10.63210        -0.000160     -0.001819      0.000053
      0.36901     -2.25359     -5.59083        -0.001637      0.002974      0.000383
     -3.89877     -0.77779     -0.03718         0.001412     -0.001845     -0.000549
      0.29603     -2.24500    -16.18556         0.001992     -0.001974     -0.000370
     -3.09131     -2.27110     -8.10960         0.000200      0.000018     -0.000139
     -1.37233     -2.25436    -10.53389        -0.001043      0.000114      0.001325
     -2.22737     -0.77073     -5.69048        -0.002616      0.000972     -0.000643
     -0.50838     -0.75417     -8.11402         0.000293      0.000704     -0.000819
     -3.10692     -2.27166    -13.36120         0.000233     -0.000306     -0.000022
     -3.05834     -2.27117     -2.90078         0.000374     -0.000049     -0.000291
     -0.53972     -0.75285    -13.32253        -0.000385      0.000226     -0.000637
     -0.49754     -0.75218     -2.86211         0.000250      0.000147      0.000292
 -----------------------------------------------------------------------------------
    total drift:                               -0.003360     -0.002225     -0.000708
```

Strain 4 reversed is ε₅ = −1.5%, ε₆ = −1.5%.

```
point 1
DAV:  26    -0.243693045685E+03    0.71198E-06   -0.76415E-06 16680   0.430E-02
   1 F= -.24369305E+03 E0= -.24369305E+03  d E =-.888287E-29  mag=     9.9999
  in kB     -19.32012   -25.27563   -22.56569    12.76789    -2.38728    13.51593
  largest force 159.6 meV/Å
point 2
DAV:  20    -0.243705349427E+03   -0.11409E-05   -0.93304E-06 15256   0.263E-02
   1 F= -.24370535E+03 E0= -.24370535E+03  d E =-.430015E-92  mag=    10.0000
  in kB     -22.59039   -22.95282   -23.48087    11.08652     0.10101     4.49346
  largest force 24.4 meV/Å
point 3
DAV:  11    -0.243705658297E+03    0.22384E-06   -0.39180E-06 16712   0.369E-02
   1 F= -.24370566E+03 E0= -.24370566E+03  d E =-.198249E-76  mag=    10.0000
  in kB     -22.85040   -23.38862   -23.42245    11.13217    -0.35529     4.95679
  largest force 9.5 meV/Å
point 4
DAV:  10    -0.243705625183E+03   -0.86041E-06   -0.56194E-06 19848   0.386E-02
   1 F= -.24370563E+03 E0= -.24370563E+03  d E =-.657899E-66  mag=    10.0000
  in kB     -22.68390   -23.31002   -23.32065    11.14068    -0.20382     4.92101
  largest force 8.9 meV/Å
point 5
DAV:  14    -0.243705631713E+03    0.25835E-06   -0.50993E-07 10016   0.166E-02
   1 F= -.24370563E+03 E0= -.24370563E+03  d E =-.326545E-53  mag=    10.0000
  in kB     -22.76580   -23.38669   -23.43399    11.13465    -0.24838     4.91123
  largest force 7.7 meV/Å
point 6
DAV:  14    -0.243705666012E+03    0.51346E-07   -0.49421E-07 10000   0.162E-02
   1 F= -.24370567E+03 E0= -.24370567E+03  d E =-.191866E-36  mag=    10.0000
  in kB     -22.76280   -23.34698   -23.41495    11.11547    -0.37099     4.94974
  largest force 7.2 meV/Å
point 7
DAV:  14    -0.243705661364E+03    0.36445E-07   -0.43087E-07  9856   0.149E-02
   1 F= -.24370566E+03 E0= -.24370566E+03  d E =-.322570E-26  mag=    10.0000
  in kB     -22.79456   -23.40841   -23.44263    11.12870    -0.28263     4.89783
  largest force 5.6 meV/Å
point 8
DAV:  14    -0.243705664070E+03   -0.27212E-07   -0.41311E-07  9832   0.140E-02
   1 F= -.24370566E+03 E0= -.24370566E+03  d E =-.977979E-26  mag=    10.0000
  in kB     -22.81295   -23.43219   -23.46449    11.12761    -0.36207     4.97484
  largest force 5.0 meV/Å
point 9
DAV:  14    -0.243705655736E+03    0.11333E-06   -0.48356E-07  9976   0.153E-02
   1 F= -.24370566E+03 E0= -.24370566E+03  d E =-.164807E-25  mag=    10.0000
  in kB     -22.78807   -23.39191   -23.44074    11.12333    -0.42924     5.00267
  largest force 7.9 meV/Å
point 10
DAV:  14    -0.243705671149E+03    0.89181E-07   -0.42806E-07  9920   0.158E-02
   1 F= -.24370567E+03 E0= -.24370567E+03  d E =-.172063E-25  mag=    10.0000
  in kB     -22.84391   -23.45051   -23.49766    11.12395    -0.31628     4.90000
  largest force 5.6 meV/Å
point 11
DAV:  14    -0.243705671279E+03    0.28384E-07   -0.15619E-07  9656   0.942E-03
   1 F= -.24370567E+03 E0= -.24370567E+03  d E =-.207822E-25  mag=    10.0000
  in kB     -22.77848   -23.38275   -23.43137    11.12369    -0.31679     4.90046
  largest force 3.8 meV/Å
```

The last point's cell, positions and forces are:

```
  volume of cell :      252.21
      direct lattice vectors                 reciprocal lattice vectors
     0.022488000 -2.998397100  0.000000000    -0.002501619 -0.333530291 -0.000018763
    -5.192571400  0.038944000  0.044304800    -0.192782051 -0.001445867 -0.022080122
     1.857367500 -0.013018800-16.215865300    -0.000526717 -0.000003950 -0.061728328

 POSITION                                       TOTAL-FORCE (eV/Angst)
 -----------------------------------------------------------------------------------
     -2.13577     -0.72971     -9.25225         0.000126     -0.000537     -0.000426
     -2.97383     -2.22275    -11.48421         0.000875     -0.001041     -0.000347
     -2.94972     -2.22781     -4.68130        -0.000791      0.000220     -0.000292
     -3.86209     -0.72246     -6.87785        -0.000118      0.000074     -0.000113
     -2.87122     -2.23014    -15.13824        -0.000363      0.000680     -0.001056
     -3.01250     -2.22206     -1.02535        -0.001201      0.000280      0.001016
      0.54909     -2.25031     -9.29372         0.000017     -0.000303      0.000179
     -1.17706     -2.24307     -6.91980        -0.000466      0.000332      0.000140
     -0.36228     -0.74497    -11.49031         0.000978     -0.000636      0.000118
     -0.34004     -0.74991     -4.68784        -0.000341      0.001099      0.000325
     -0.29971     -0.74997    -15.14599        -0.000673      0.000700     -0.000282
     -0.44080     -0.74188     -1.03269        -0.000010      0.000467      0.001283
     -3.84978     -0.72918    -10.57300         0.002678     -0.002191      0.000259
      0.53665     -2.24342     -5.59811         0.000191      0.001123     -0.000850
     -3.88650     -0.72043      0.02138        -0.002484      0.001353      0.000409
      0.57436     -2.25153    -16.19232        -0.001957      0.001062      0.000155
     -2.93712     -2.22711     -8.06297         0.001022     -0.000962     -0.000587
     -1.23224     -2.24523    -10.51440         0.003559     -0.001159     -0.000297
     -2.08095     -0.72755     -5.65802        -0.000751     -0.000257      0.000394
     -0.37588     -0.74566     -8.10872         0.000643     -0.000480     -0.000834
     -2.89480     -2.22569    -13.31419        -0.000437     -0.000600      0.000331
     -2.95229     -2.22541     -2.85495        -0.001435     -0.000314      0.000192
     -0.35727     -0.74690    -13.31663         0.000700      0.000400      0.000339
     -0.42083     -0.74652     -2.85724         0.000239      0.000688     -0.000055
 -----------------------------------------------------------------------------------
    total drift:                                0.002297     -0.001928     -0.000600
```

### From the stresses to their changes

With a finite basis, VASP's normal stresses carry an offset, which its energies don't, and which falls as one over the volume. It can be read from any strain that changes the volume, provided that both its cells settled and stayed in the same state. Between the two signs, Simpson's rule gives the work per volume as (σ₊ + 4σ₀ + σ₋)·ε/3, and the excess of that over the rise in energy per volume, divided by the change in relative volume, is the offset.

| strain | work (MPa) | rise in energy (MPa) | change in relative volume | offset (GPa) |
| --- | --- | --- | --- | --- |
| 1 | 45.61 | -1.01 | 0.020 | 2.331 |
| 2 | 45.88 | -0.53 | 0.020 | 2.320 |
| 3 | 46.39 | 0.02 | 0.020 | 2.318 |

Their median, 2.320 GPa, times the unstrained volume over the cell's own, is taken off every normal stress from here on. The values span 0.013 GPa. That leaves the unstrained cell with a stress of -0.019 -0.004 -0.008 0.000 -0.034 0.000 GPa.

Strain 1. Less the offset, the relaxed stress is 2.454 1.030 1.288 0.000 -0.020 0.000 GPa, and the opposite strain's -2.618 -1.104 -1.388 0.000 -0.057 0.000. Half their difference is 2.536 1.067 1.338 0.000 0.018 0.000 GPa. From the first points, with the atoms clamped, it is 2.871 1.105 1.161 0.000 0.195 0.000 GPa. The atoms relaxed away from where the strain put them. Taking half the difference between the two signs, the root mean square and the largest shift of each element are, in mÅ: O 4.3 and 6.3; Fe 3.6 and 5.4; Ni 2.7 and 4.3; Cu 2.0 and 2.6.

Strain 2. Less the offset, the relaxed stress is 1.028 2.547 1.267 0.000 -0.046 0.000 GPa, and the opposite strain's -1.107 -2.689 -1.370 0.000 -0.022 0.000. Half their difference is 1.067 2.618 1.318 0.000 -0.012 0.000 GPa. From the first points, with the atoms clamped, it is 1.106 2.898 1.120 0.000 -0.169 0.000 GPa. The atoms relaxed away from where the strain put them. Taking half the difference between the two signs, the root mean square and the largest shift of each element are, in mÅ: O 3.7 and 4.8; Fe 3.7 and 5.3; Ni 3.0 and 4.3; Cu 2.5 and 2.9.

Strain 3. Less the offset, the relaxed stress is 1.265 1.302 4.085 0.530 -0.026 -0.013 GPa, and the opposite strain's -1.407 -1.336 -4.225 -0.418 -0.020 0.017. Half their difference is 1.336 1.319 4.155 0.474 -0.003 -0.015 GPa. From the first points, with the atoms clamped, it is 1.170 1.129 4.563 1.291 0.003 -0.259 GPa. The atoms relaxed away from where the strain put them. Taking half the difference between the two signs, the root mean square and the largest shift of each element are, in mÅ: O 25.4 and 39.9; Fe 18.1 and 25.6; Ni 18.7 and 26.6; Cu 13.8 and 14.4.

Strain 4. Less the offset, the relaxed stress is 0.000 -0.018 -0.006 -0.022 0.470 1.126 GPa, and the opposite strain's -0.043 0.018 0.023 0.032 -0.490 -1.112. Half their difference is 0.021 -0.018 -0.014 -0.027 0.480 1.119 GPa. From the first points, with the atoms clamped, it is 0.293 -0.254 0.008 -0.260 1.320 1.302 GPa. The atoms relaxed away from where the strain put them. Taking half the difference between the two signs, the root mean square and the largest shift of each element are, in mÅ: O 24.9 and 38.6; Fe 18.9 and 27.0; Ni 18.4 and 26.3; Cu 12.9 and 14.6.

### Checks

The energies give a second estimate of each strain's stiffness, ε·Cε/|ε|², which owes nothing to the stresses. It can be much noisier, since the number of plane waves changes in steps with the cell, and so is only a check against gross errors. The sag is the work done on a cell, by the trapezoid rule, less its rise in energy, as a mean over the two signs. It is near zero if the response is linear, and large if the atoms or electrons fell into another state.

| strain | stiffness from the stresses (GPa) | from the energies (GPa) | mean sag (meV/atom) | largest shift of an atom (mÅ) | largest stress that the fit misses (GPa) |
| --- | --- | --- | --- | --- | --- |
| 1 | 253.6 | 252.0 | 0.005 | 8.2 | 0.003 |
| 2 | 261.8 | 235.6 | 0.086 | 7.3 | 0.000 |
| 3 | 149.7 | 145.7 | 0.042 | 42.6 | 0.006 |
| 4 | 53.3 | 50.9 | 0.036 | 41.1 | 0.006 |

To test the k-mesh, strain 1's relaxed cells were calculated again on a 9×5×2 mesh, without relaxing further. Less the offset, the stress came out, in GPa, as:

```
strain 1          2.4597 1.0454 1.2943 0.0000 -0.0187 0.0000
strain 1 reversed -2.6185 -1.0938 -1.3866 0.0000 -0.0552 0.0000
```

Divided by the strain's smallest component, 1%, the change in half their difference moves a constant by at most 0.29 GPa.

To test the strain's size, strain 4 was repeated at half of it.

For ε₅ = 0.75%, ε₆ = 0.75%, the points were:

```
point 1
DAV:  28    -0.243717427439E+03    0.63585E-07   -0.19344E-06 14040   0.276E-02
   1 F= -.24371743E+03 E0= -.24371743E+03  d E =-.916997E-74  mag=     9.9999
  in kB     -24.23763   -21.72049   -22.96256    -6.57915     1.34612    -6.27133
  largest force 79.2 meV/Å
point 2
DAV:  14    -0.243719779433E+03   -0.91057E-06   -0.41959E-06 18256   0.512E-02
   1 F= -.24371978E+03 E0= -.24371978E+03  d E =-.170582E-91  mag=    10.0000
  in kB     -23.12026   -23.26360   -23.39811    -5.54290    -0.43997    -1.37892
  largest force 85.2 meV/Å
point 3
DAV:  13    -0.243719136114E+03    0.51439E-06   -0.55124E-06 19128   0.342E-02
   1 F= -.24371914E+03 E0= -.24371914E+03  d E =-.100314E-67  mag=    10.0000
  in kB     -22.80905   -23.46773   -22.92308    -5.52955     0.28486    -1.32828
  largest force 99.5 meV/Å
point 4
DAV:  12    -0.243720455183E+03   -0.65876E-06   -0.10759E-05 23568   0.450E-02
   1 F= -.24372046E+03 E0= -.24372046E+03  d E =-.184023E-53  mag=    10.0000
  in kB     -23.12598   -22.99281   -23.00840    -5.63215    -0.02975    -2.08509
  largest force 12.6 meV/Å
point 5
DAV:  14    -0.243720376657E+03    0.11066E-05   -0.11781E-06 12808   0.217E-02
   1 F= -.24372038E+03 E0= -.24372038E+03  d E =-.119365E-41  mag=    10.0000
  in kB     -23.24037   -23.05870   -23.18537    -5.62057     0.11618    -2.04480
  largest force 25.2 meV/Å
point 6
DAV:  14    -0.243720502797E+03    0.63753E-06   -0.79983E-07 11440   0.193E-02
   1 F= -.24372050E+03 E0= -.24372050E+03  d E =-.139045E-34  mag=    10.0000
  in kB     -23.17959   -23.06940   -23.10050    -5.62648     0.07556    -1.99854
  largest force 9.8 meV/Å
point 7
DAV:  14    -0.243720474008E+03    0.83746E-07   -0.50841E-07 10120   0.163E-02
   1 F= -.24372047E+03 E0= -.24372047E+03  d E =-.193512E-30  mag=    10.0000
  in kB     -23.12820   -23.00621   -23.08025    -5.61441     0.13857    -1.99273
  largest force 16.3 meV/Å
point 8
DAV:  14    -0.243720514570E+03    0.87966E-08   -0.38220E-07  9832   0.141E-02
   1 F= -.24372051E+03 E0= -.24372051E+03  d E =-.278799E-28  mag=    10.0000
  in kB     -23.22088   -23.08357   -23.12832    -5.62584     0.09599    -2.02617
  largest force 5.2 meV/Å
point 9
DAV:  14    -0.243720519213E+03    0.59226E-08   -0.36326E-07  9840   0.130E-02
   1 F= -.24372052E+03 E0= -.24372052E+03  d E =-.449440E-27  mag=    10.0000
  in kB     -23.15104   -23.01145   -23.07028    -5.62634     0.11494    -2.01493
  largest force 6.5 meV/Å
point 10
DAV:  14    -0.243720507238E+03    0.72163E-07   -0.43125E-07  9896   0.157E-02
   1 F= -.24372051E+03 E0= -.24372051E+03  d E =-.174997E-26  mag=    10.0000
  in kB     -23.20396   -23.06969   -23.10652    -5.62930     0.11716    -2.02642
  largest force 7.2 meV/Å
point 11
DAV:  14    -0.243720515717E+03    0.17855E-07   -0.39762E-07  9848   0.141E-02
   1 F= -.24372052E+03 E0= -.24372052E+03  d E =-.379593E-26  mag=    10.0000
  in kB     -23.22361   -23.07431   -23.13289    -5.62588     0.08408    -2.01630
  largest force 5.2 meV/Å
point 12
DAV:  14    -0.243720515890E+03   -0.21253E-07   -0.13912E-07  9592   0.910E-03
   1 F= -.24372052E+03 E0= -.24372052E+03  d E =-.577964E-26  mag=    10.0000
  in kB     -23.23167   -23.08306   -23.14072    -5.62484     0.08353    -2.01595
  largest force 3.3 meV/Å
```

For ε₅ = −0.75%, ε₆ = −0.75%, the points were:

```
point 1
DAV:  27    -0.243716330255E+03   -0.10087E-05   -0.34309E-06 14664   0.362E-02
   1 F= -.24371633E+03 E0= -.24371633E+03  d E =-.526766E-96  mag=     9.9999
  in kB     -21.36987   -24.31215   -22.97971     6.46102    -1.23719     6.94151
  largest force 79.9 meV/Å
point 2
DAV:  13    -0.243719509048E+03    0.86092E-06   -0.58562E-06 19840   0.548E-02
   1 F= -.24371951E+03 E0= -.24371951E+03  d E =-.735594E-71  mag=    10.0000
  in kB     -23.01099   -23.12810   -23.28885     5.59620     0.03162     2.39223
  largest force 24.8 meV/Å
point 3
DAV:  11    -0.243719659389E+03    0.63246E-06   -0.21699E-06 14104   0.304E-02
   1 F= -.24371966E+03 E0= -.24371966E+03  d E =-.528160E-43  mag=    10.0000
  in kB     -22.97415   -23.23894   -23.22965     5.58377    -0.11164     2.39032
  largest force 7.8 meV/Å
point 4
DAV:  11    -0.243719615939E+03   -0.28074E-06   -0.28014E-06 15264   0.286E-02
   1 F= -.24371962E+03 E0= -.24371962E+03  d E =-.590285E-37  mag=    10.0000
  in kB     -22.83487   -23.25884   -23.15144     5.59358    -0.08386     2.51147
  largest force 7.9 meV/Å
point 5
DAV:  14    -0.243719646372E+03    0.41422E-07   -0.48864E-07  9992   0.162E-02
   1 F= -.24371965E+03 E0= -.24371965E+03  d E =-.792729E-33  mag=    10.0000
  in kB     -22.96811   -23.35808   -23.23681     5.59496    -0.05726     2.45115
  largest force 6.3 meV/Å
point 6
DAV:  14    -0.243719673219E+03    0.10772E-06   -0.41935E-07  9864   0.157E-02
   1 F= -.24371967E+03 E0= -.24371967E+03  d E =-.894149E-31  mag=    10.0000
  in kB     -23.05022   -23.38764   -23.30778     5.58760    -0.13930     2.25723
  largest force 5.5 meV/Å
point 7
DAV:  14    -0.243719670076E+03   -0.19412E-07   -0.37399E-07  9856   0.134E-02
   1 F= -.24371967E+03 E0= -.24371967E+03  d E =-.214772E-29  mag=    10.0000
  in kB     -22.94322   -23.29723   -23.22095     5.59071    -0.09396     2.37808
  largest force 5.2 meV/Å
point 8
DAV:  14    -0.243719664656E+03    0.11826E-06   -0.47862E-07  9960   0.171E-02
   1 F= -.24371966E+03 E0= -.24371966E+03  d E =-.842511E-29  mag=    10.0000
  in kB     -22.85141   -23.25052   -23.13985     5.58943    -0.08936     2.36059
  largest force 8.0 meV/Å
point 9
DAV:  14    -0.243719681515E+03    0.40534E-07   -0.47304E-07  9888   0.158E-02
   1 F= -.24371968E+03 E0= -.24371968E+03  d E =-.141013E-28  mag=    10.0000
  in kB     -22.98041   -23.33975   -23.22805     5.59344    -0.17057     2.22159
  largest force 6.9 meV/Å
point 10
DAV:  14    -0.243719674601E+03    0.28027E-07   -0.38481E-07  9824   0.145E-02
   1 F= -.24371967E+03 E0= -.24371967E+03  d E =-.310617E-28  mag=    10.0000
  in kB     -22.98802   -23.30820   -23.25059     5.59396    -0.11845     2.33695
  largest force 5.7 meV/Å
point 11
DAV:  14    -0.243719674849E+03   -0.39894E-07   -0.15004E-07  9664   0.934E-03
   1 F= -.24371967E+03 E0= -.24371967E+03  d E =-.432891E-28  mag=    10.0000
  in kB     -22.96064   -23.27867   -23.22113     5.59480    -0.11803     2.33809
  largest force 4.4 meV/Å
```

Less the offset, the relaxed stress is 0.003 -0.012 -0.006 -0.008 0.202 0.562 GPa, and the opposite strain's -0.024 0.008 0.002 0.012 -0.234 -0.559. Half their difference is 0.014 -0.010 -0.004 -0.010 0.218 0.561 GPa. Doubled, that is 0.027 -0.020 -0.008 -0.020 0.435 1.122 GPa, against the whole strain's 0.021 -0.018 -0.014 -0.027 0.480 1.119. The difference has a part of 0.0035 GPa that is common to the three normal stresses, and at most 0.0447 GPa besides. The first is read as noise in the pressure, which any strain would have, and over a normal strain of 1% it is 0.35 GPa in a constant. The second holds noise as well as any curvature, and over the whole strain's smallest component, 1.5%, it is 2.98 GPa.

### The tensor

A least-squares fit of a tensor with the crystal's symmetry to all these stresses has 7 to spare. It leaves at most 0.58 GPa unexplained in a constant, and a standard deviation of 0.35 GPa. With the atoms relaxed it is, in GPa:

```
   253.6    106.7    133.7      0.0      1.5      0.0
   106.7    261.8    131.9      0.0     -1.2      0.0
   133.7    131.9    415.5      0.0     -0.7      0.0
     0.0      0.0      0.0     31.6      0.0     -1.4
     1.5     -1.2     -0.7      0.0     32.0      0.0
     0.0      0.0      0.0     -1.4      0.0     74.6
```

With the atoms clamped it is:

```
   287.1    110.6    116.6      0.0     19.5      0.0
   110.6    289.8    112.5      0.0    -16.9      0.0
   116.6    112.5    456.3      0.0      0.4      0.0
     0.0      0.0      0.0     86.1      0.0    -17.3
    19.5    -16.9      0.4      0.0     88.0      0.0
     0.0      0.0      0.0    -17.3      0.0     86.8
```

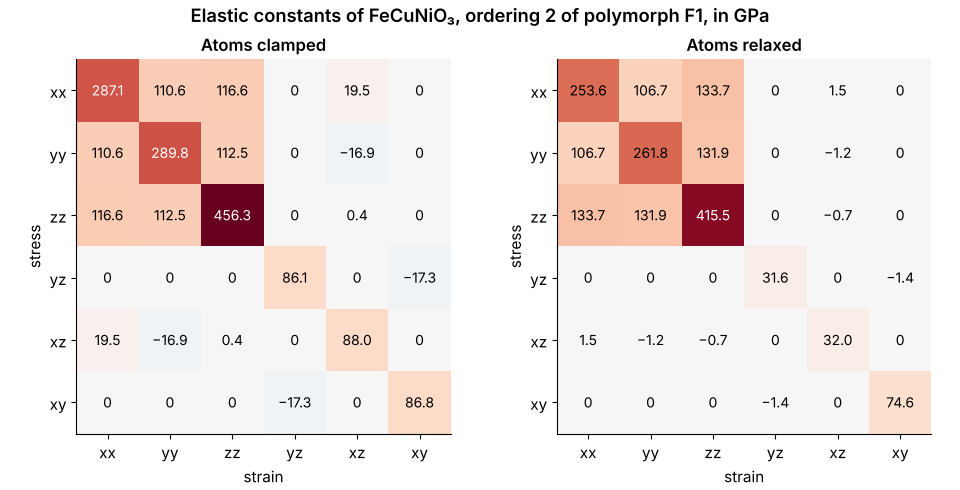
The elastic constants of ordering 2 of polymorph F1 in GPa, with the atoms carried along by the strain (left) and after they relax (right). The atoms' own relaxation lowers the six diagonal constants by 9 to 64%.

The error bar of a constant is taken as the root of the summed squares of the fit's scatter, the change with the mesh and the change with the size of the strain, which is √(0.35² + 0.29² + 2.98²) = 3.02 GPa. A constant with an index of 1, 2 or 3 also has the noise in the pressure, which makes √(3.02² + 0.35²) = 3.04 GPa. It covers those alone, as far as the runs here test them. It leaves out the cutoff, the Fourier grids, the limit on forces, the stress left in the unstrained cell, the functional's error and the effect of temperature.

A crystal is mechanically stable if every strain costs energy, which needs all six eigenvalues to be positive in Kelvin's form, where each shear's row and column is multiplied by √2. They are 63.1, 63.9, 149.3, 150.8, 200.8 and 579.5 GPa. It is mechanically stable, since the tensor's least eigenvalue is 63.1 GPa, for a strain in the proportions ε₄ = 1. This tests uniform strains only. The atoms relax within each strained cell's own size and symmetry, so an unstable vibration need not show.

A strain moves atoms by up to 0.04 Å, and one pair of cells lies 0.09 meV per atom below what a linear response would give, so the softer constants may depend on the strain's size.

### A polycrystal's moduli

The compliance is the tensor's inverse. In 1/TPa it is:

```
    5.22    -1.53    -1.19     0.00    -0.34     0.00
   -1.53     4.99    -1.09     0.00     0.24     0.00
   -1.19    -1.09     3.14     0.00     0.09     0.00
    0.00     0.00     0.00    31.69     0.00     0.59
   -0.34     0.24     0.09     0.00    31.27     0.00
    0.00     0.00     0.00     0.59     0.00    13.41
```

Voigt's bound gives every grain the same strain. With A = C₁₁ + C₂₂ + C₃₃ = 931.0, B = C₁₂ + C₁₃ + C₂₃ = 372.2 and D = C₄₄ + C₅₅ + C₆₆ = 138.2 GPa, the bulk modulus is (A + 2B)/9 = 186.2 GPa and the shear modulus (A − B + 3D)/15 = 64.9 GPa. Reuss's bound gives every grain the same stress. The same sums of the compliance are A′ = 13.35, B′ = -3.81 and D′ = 76.37 per TPa, so the bulk modulus is 1/(A′ + 2B′) = 174.8 GPa and the shear modulus 15/(4A′ − 4B′ + 3D′) = 50.4 GPa.

Hill's means of the two bounds are K = 180.5 GPa and G = 57.6 GPa. Young's modulus is then 9KG/(3K + G) = 156.3 GPa, and Poisson's ratio (3K − 2G)/(6K + 2G) = 0.356. The universal index of anisotropy comes from the ratios of the bounds, as 5 × 64.893/50.379 + 186.162/174.818 − 6 = 1.51, where an isotropic solid has 0.

Pugh's ratio K/G is 3.13. The larger it is, the more easily the crystal shears for its resistance to compression.

### How it depends on direction

Written with four indices, C_ijkl is the entry of Voigt's matrix, and S_ijkl is that of the compliance above, halved for each of its two pairs of indices that is a shear. Along a unit vector n, Young's modulus is 1/(S_ijkl n_i n_j n_k n_l), and the linear compressibility, by which a pressure shortens that direction, is S_ijkk n_i n_j. The shear modulus and Poisson's ratio also depend on a second direction at right angles, so the table has their ranges. The squares of the three sound speeds are the eigenvalues of C_ijkl n_j n_l over the density. The directions are those of the conventional cell.

| direction | Young's modulus (GPa) | linear compressibility (1/TPa) | shear modulus (GPa) | Poisson's ratio | sound speeds (km/s) |
| --- | --- | --- | --- | --- | --- |
| [1 0 0] | 191.7 | 2.50 | 32.0 to 74.6 | 0.23 to 0.29 | 2.32, 3.54, 6.53 |
| [0 1 0] | 200.3 | 2.37 | 31.5 to 74.7 | 0.21 to 0.31 | 2.30, 3.54, 6.63 |
| [0 0 1] | 296.4 | 0.87 | 31.9 to 32.8 | 0.33 to 0.41 | 2.33, 2.37, 8.32 |
| [1 1 0] | 192.7 | 2.47 | 31.9 to 75.3 | 0.21 to 0.31 | 2.31, 3.56, 6.54 |
| [1 0 1] | 243.2 | 0.92 | 32.1 to 36.3 | 0.26 to 0.52 | 2.35, 2.57, 8.21 |
| [1 0 −1] | 163.3 | 1.11 | 35.2 to 47.7 | 0.20 to 0.62 | 2.57, 2.99, 7.87 |
| [0 1 1] | 244.9 | 0.92 | 32.4 to 35.9 | 0.27 to 0.50 | 2.36, 2.56, 8.22 |
| [1 1 1] | 210.4 | 0.97 | 33.3 to 38.8 | 0.26 to 0.54 | 2.44, 2.68, 8.12 |
| [1 1 −1] | 153.9 | 1.14 | 35.4 to 51.4 | 0.19 to 0.64 | 2.58, 3.10, 7.79 |

Over all directions, given as Cartesian unit vectors, Young's modulus runs from 104.2 GPa along (0.35, 0.65, 0.67) to 318.7 GPa along (0.00, 0.00, 1.00), and the linear compressibility runs from 0.85 per TPa along (0.00, 0.00, 1.00) to 2.50 per TPa along (1.00, 0.00, 0.00). The shear modulus runs from 31.5 to 96.9 GPa, and Poisson's ratio from 0.13 to 0.70.

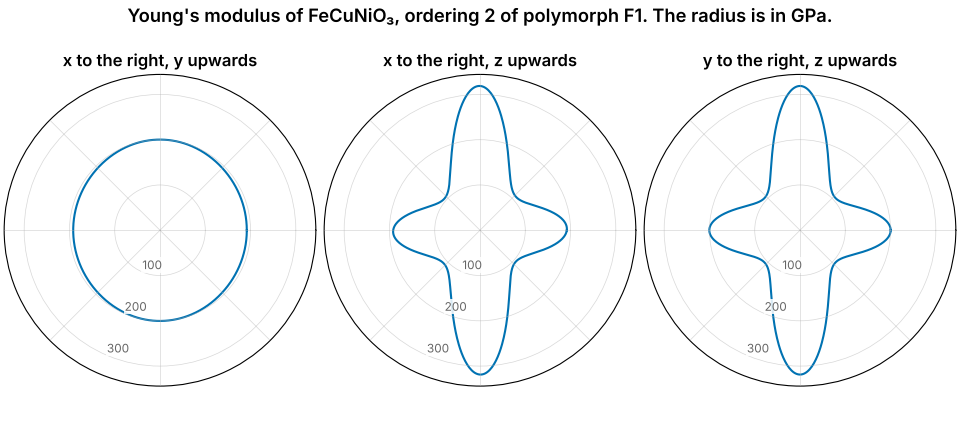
Young's modulus of ordering 2 of polymorph F1 along each direction in the three Cartesian planes. An isotropic solid would give three equal circles. Over all directions, in these planes or not, it runs from 104.2 to 318.7 GPa.

### Sound and the Debye temperature

With the standard atomic masses, the cell's 904.33 u in 252.24 Å³ make a density ρ of 5.953 g/cm³. In a polycrystal the longitudinal speed is √((K + 4G/3)/ρ) = 6.575 km/s and the transverse √(G/ρ) = 3.111 km/s. With these as v_l and v_t, Debye's mean speed is v = [(2/v_t³ + 1/v_l³)/3]^(−1/3) = 3.501 km/s. Averaging the single crystal's own 1/v³ over directions gives 3.439 km/s instead. With 24 atoms in the cell, Debye's wave number is k_D = (6π² N/V)^(1/3) = 1.7794 per Å, and the Debye temperature is ħ k_D v/k_B = 476 K. It governs the lattice's heat capacity at low temperatures, and ignores the optical branches.

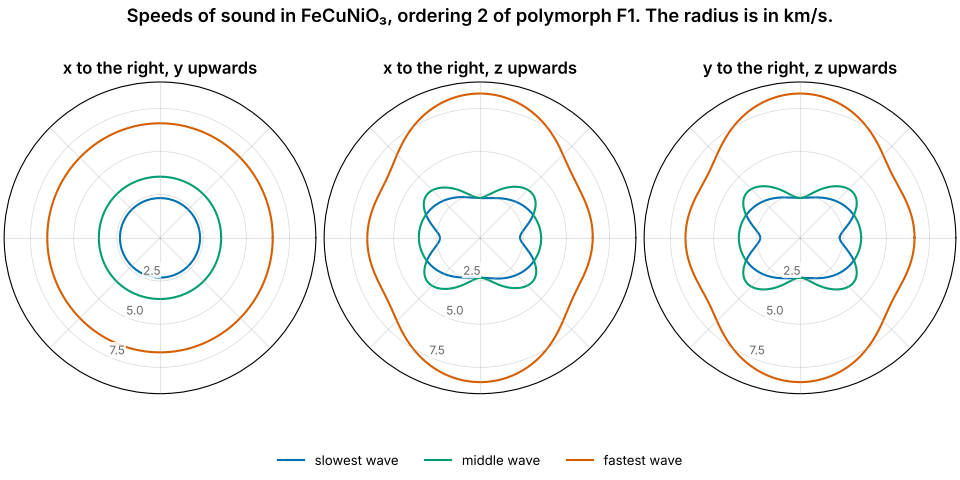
The phase speeds of the three sound waves of ordering 2 of polymorph F1 along each direction in the three Cartesian planes. In these planes the slowest falls to 2.30 km/s, and the fastest reaches 8.35 km/s.

For error bars, the working above was repeated on 1,000 tensors. In each, every independent constant was shifted by a Gaussian draw with a standard deviation of 3.02 GPa. The noise in the pressure, 0.35 GPa, was drawn once for all the constants whose indices are both at most 3, and separately for each that has one such index. Half the range that holds the middle 68% of the results gives K = 180.5 ± 1.3 GPa, G = 57.6 ± 1.6 GPa, a Young's modulus of 156.3 ± 3.9 GPa, a Poisson's ratio of 0.356 ± 0.004, a longitudinal speed of 6.57 ± 0.03 km/s, a transverse speed of 3.11 ± 0.04 km/s and a Debye temperature of 476 ± 6 K. These leave out the uncertainty of Hill's mean itself, which the bounds put within ±5.7 GPa for K and ±7.3 GPa for G.

### Films

A film that is held to a substrate has an equal strain e in its plane and no stress on its faces. Its energy per volume is M e², where M is the plane's biaxial modulus, and its strain along the normal is proportional to e. The tensor gives these for the low-index planes:

| plane | biaxial modulus (GPa) | normal strain over e | energy at a misfit of 2% (meV/atom) |
| --- | --- | --- | --- |
| (1 0 0) | 340.5 | -0.97 | 8.9 |
| (0 1 0) | 359.6 | -0.91 | 9.4 |
| (0 0 1) | 279.6 | -0.64 | 7.3 |
| (1 1 0) | 350.2 | -0.94 | 9.2 |
| (1 0 1) | 234.5 | -1.16 | 6.2 |
| (1 0 −1) | 289.5 | -1.08 | 7.6 |
| (0 1 1) | 306.1 | -1.02 | 8.0 |
| (1 1 1) | 288.8 | -1.07 | 7.6 |
| (1 1 −1) | 339.5 | -0.96 | 8.9 |

### The polymorph's average

This polymorph has several orderings. The values are means over 2 of them, weighted by their shares at 300 K: ordering 1, F1-4, 48 atoms in C2, standing for 65% of the weight; ordering 2, F1-1, 24 atoms in P21/m, standing for 25% of the weight. Those shares are scaled to add to one, so the other orderings are not covered, and a mean's error bar is the same mean of their bars.

| ordering | share | K (GPa) | G (GPa) | E (GPa) | Poisson's ratio | Debye temperature (K) |
| --- | --- | --- | --- | --- | --- | --- |
| 1 | 0.647 | 180.7 | 57.2 | 155.1 | 0.357 | 474 |
| 2 | 0.251 | 180.5 | 57.6 | 156.3 | 0.356 | 476 |
| mean |  | 180.7 | 57.3 | 155.5 | 0.357 | 475 |

As a polycrystal, by Hill's mean, it has a bulk modulus of 180.7 ± 1.0 GPa, a shear modulus of 57.3 ± 1.2 GPa, a Young's modulus of 155.5 ± 2.9 GPa and a Poisson's ratio of 0.357 ± 0.003. Sound travels at 6.58 ± 0.02 km/s as a longitudinal wave and 3.11 ± 0.03 km/s as a transverse one, which gives a Debye temperature of 475 ± 5 K. Between the orderings the bulk and shear moduli have standard deviations of 0.1 and 0.2 GPa.

### How far to trust it

These are the constants of a perfect crystal at 0 K without vibrations. Warming usually softens a crystal, and pores soften a polycrystal much more. No error bar here covers the functional's own error. The cell has no centre of inversion, so a strain may polarise it. These constants are at zero electric field, and the sound speeds leave out the stiffening that such a polarisation would bring.

Further known sources of error: the size of the finite steps or strains.

## Compression and biaxial strain of FeCuNiO3, polymorph F1

The elastic constants hold for small strains. These calculations go further, to see how the crystal stiffens under pressure, which of its bonds give way, and what it would cost to hold it to a substrate. They also follow its gap.

### Ordering 1 of polymorph F1, which stands for 65% of the weight at 300 K

The settings and the unstrained structure are those of the elastic constants: VASP with plane waves up to 600 eV and r²SCAN+rVV10 with a Hubbard U of 2.8 eV on Fe's d shell (fitted to HSE06's moment) and 2.4 eV on Ni's d shell (fitted to HSE06's moment), in a cell of 48 atoms with a 4×4×2 k-mesh. There is no spin–orbit coupling. The spins are parallel, since no other order had been established for this structure in a cell of this size. Normal stresses first have the finite basis's offset taken off, which the strained cells put at 2.316 GPa, with tension positive, times the unstrained volume over the cell's own. The unstrained cell keeps a stress of -0.014 -0.012 -0.005 0.000 0.005 0.000 GPa, with tension positive and in the order xx, yy, zz, yz, xz, xy. All pressures, stresses and energies here are counted from the unstrained cell's. A gap is the least over the k-mesh and the two k-points at which an earlier k-mesh had its band edges, so an edge that moved elsewhere, or to another k-point that was equivalent before the strain, would be missed. That earlier run had no U, so the true gap may be smaller even at rest. The k-points are in the calculated cell's reciprocal vectors. A relaxation starts from a guess in the open learned potential PET-OMat, as far as that stays near the start, and DFT takes it to forces under 10 meV/Å, or 20 after eight points. One that doesn't get there may end by repeating its best geometry. For each point the listings have VASP's last cycle, its energy in eV and its stress, and then the largest force. The stress is in kbar, in the order xx, yy, zz, xy, yz, zx, and is positive in compression, so a tenth of the mean of the first three is a pressure in GPa. The unstrained cell's last point was:

```
DAV:  14    -0.486504746845E+03   -0.25873E-06   -0.21748E-07 10888   0.640E-03
   1 F= -.48650475E+03 E0= -.48650475E+03  d E =-.207078E-25  mag=    56.0000
  in kB     -23.01847   -23.03479   -23.10201    -0.00000     0.00000    -0.05158
```

The levels, in eV, are:

```
on the mesh  k = 0.0000 0.0000 0.0000  spin 1  highest filled 5.7747  lowest empty 7.7444
on the mesh  k = 0.0000 0.0000 0.5000  spin 2  highest filled 5.7340  lowest empty 6.5948
at an edge   k = 0.0000 0.0000 0.0000  spin 1  highest filled 5.7747  lowest empty 7.7444
at an edge   k = 0.0000 0.0000 0.5000  spin 1  highest filled 5.7741  lowest empty 7.9650
at an edge   k = 0.0000 0.0000 0.0000  spin 2  highest filled 5.7341  lowest empty 6.6045
at an edge   k = 0.0000 0.0000 0.5000  spin 2  highest filled 5.7341  lowest empty 6.5949
```

The gap is 6.5948 − 5.7747 = 0.8201 eV.

### Under pressure

At each pressure the cell and the atoms relax to the least enthalpy, E + PV. The cell keeps its atoms and whatever symmetry it has, so a transition that needs a larger or less symmetric one would not show. Space groups are those found within 0.01 Å.

At a target of 2.00 GPa the points were:

```
point 1
DAV:  28    -0.485672840481E+03    0.12142E-05   -0.81789E-06 17272   0.471E-02
   1 F= -.48567284E+03 E0= -.48567284E+03  d E =-.509888E-52  mag=    55.9995
  in kB      60.88265    61.91666    33.53000     0.00000     0.00000    -0.35628
  largest force 1695.2 meV/Å
point 2
DAV:  18    -0.486410748191E+03    0.93660E-06   -0.35405E-06 12688   0.309E-02
   1 F= -.48641075E+03 E0= -.48641075E+03  d E =-.710620E-34  mag=    56.0000
  in kB       0.38705    -0.25351    -7.72896    -0.00000     0.00000    -1.19944
  largest force 351.0 meV/Å
point 3
DAV:  20    -0.486382070370E+03   -0.23612E-05   -0.33161E-06 13144   0.453E-02
   1 F= -.48638207E+03 E0= -.48638207E+03  d E =-.612146E-17  mag=    56.0000
  in kB      -0.81411    -4.25524   -10.89280    -0.00000     0.00000    -1.35155
  largest force 293.1 meV/Å
point 4
DAV:  22    -0.486453684184E+03   -0.16585E-05   -0.10540E-05 16368   0.266E-02
   1 F= -.48645368E+03 E0= -.48645368E+03  d E =-.701954E-29  mag=    56.0000
  in kB       2.10887     0.46426    -8.48101    -0.00000     0.00000    -0.56396
  largest force 177.7 meV/Å
point 5
DAV:  13    -0.486459185120E+03   -0.10028E-05   -0.72571E-06 16192   0.402E-02
   1 F= -.48645919E+03 E0= -.48645919E+03  d E =-.131898E-28  mag=    56.0000
  in kB       0.74475    -1.94612    -5.34332    -0.00000     0.00000    -0.06467
  largest force 163.7 meV/Å
point 6
DAV:  15    -0.486462535682E+03    0.58561E-06   -0.30950E-06 12232   0.291E-02
   1 F= -.48646254E+03 E0= -.48646254E+03  d E =-.585115E-26  mag=    56.0000
  in kB      -1.33632    -3.23337    -4.19958    -0.00000     0.00000    -0.98392
  largest force 154.0 meV/Å
point 7
DAV:  12    -0.486465299773E+03    0.57294E-06   -0.99185E-06 17360   0.419E-02
   1 F= -.48646530E+03 E0= -.48646530E+03  d E =-.466407E-25  mag=    56.0000
  in kB      -0.96444    -2.27108    -5.52805    -0.00000     0.00000    -0.63890
  largest force 166.4 meV/Å
point 8
DAV:  29    -0.486465307601E+03   -0.22712E-05   -0.25141E-06 13176   0.397E-02
   1 F= -.48646531E+03 E0= -.48646531E+03  d E =-.121248E-27  mag=    56.0001
  in kB      -0.77591    -2.12713    -5.22544     0.00000     0.00000    -0.61509
  largest force 160.9 meV/Å
point 9
DAV:  16    -0.486455011389E+03    0.14753E-05   -0.18570E-06 11696   0.219E-02
   1 F= -.48645501E+03 E0= -.48645501E+03  d E =-.137067E-44  mag=    56.0000
  in kB      -5.87865    -6.12255    -5.16740     0.00000     0.00000    -0.09646
  largest force 359.3 meV/Å
point 10
DAV:  15    -0.486472267248E+03   -0.86249E-07   -0.32901E-06 12384   0.216E-02
   1 F= -.48647227E+03 E0= -.48647227E+03  d E =-.135246E-18  mag=    56.0000
  in kB      -3.06363    -3.67190    -4.32004     0.00000     0.00000     0.11359
  largest force 72.7 meV/Å
point 11
DAV:  14    -0.486455259996E+03    0.96521E-06   -0.33676E-06 12544   0.278E-02
   1 F= -.48645526E+03 E0= -.48645526E+03  d E =-.207086E-19  mag=    56.0000
  in kB      -0.10198     0.30879     1.06534     0.00000    -0.00000     0.24546
  largest force 182.3 meV/Å
point 12
DAV:  14    -0.486474666815E+03   -0.81476E-06   -0.27165E-06 11816   0.310E-02
   1 F= -.48647467E+03 E0= -.48647467E+03  d E =-.271542E-32  mag=    56.0000
  in kB      -3.93571    -4.13385    -4.07162     0.00000     0.00000     0.06924
  largest force 42.8 meV/Å
point 13
DAV:  13    -0.486470785250E+03    0.36530E-06   -0.21107E-06 11624   0.226E-02
   1 F= -.48647079E+03 E0= -.48647079E+03  d E =-.219040E-33  mag=    56.0000
  in kB      -3.00022    -2.95604    -3.10161     0.00000     0.00000    -0.09588
  largest force 34.9 meV/Å
point 14
DAV:  12    -0.486471093394E+03   -0.95699E-06   -0.22668E-06 11824   0.249E-02
   1 F= -.48647109E+03 E0= -.48647109E+03  d E =-.785949E-31  mag=    56.0000
  in kB      -2.77567    -2.76998    -2.96527     0.00000     0.00000     0.00648
  largest force 13.9 meV/Å
```

The last point's cell, positions and forces are:

```
  volume of cell :      500.96
      direct lattice vectors                 reciprocal lattice vectors
    -0.000000000  5.966477519 -0.000000000     0.096579892  0.167603078  0.010250090
    -5.177024043  2.983238760 -0.000348852    -0.193159785 -0.000000000 -0.020500179
    -1.721236900 -0.000000000 16.218089798    -0.000004155  0.000000000  0.061659102

 POSITION                                       TOTAL-FORCE (eV/Angst)
 -----------------------------------------------------------------------------------
     -4.29992      7.48487      9.29153        -0.001992      0.001313     -0.000296
     -3.44075      5.97971     11.52143        -0.002788      0.001112      0.001837
     -3.44366      5.94556      4.67825         0.004471      0.002641     -0.000794
     -2.57428      1.44903      6.92262         0.001654      0.001205     -0.000055
     -3.44757      5.97261     15.16687        -0.001208     -0.003323     -0.012042
     -3.45325      5.98113      1.03459        -0.000692     -0.002243      0.008677
     -1.70422      5.98326      9.30105        -0.001873      0.001853     -0.000514
     -3.45659      2.96232     11.52913        -0.004471      0.002641      0.000794
     -3.45951      2.99647      4.68595         0.002788      0.001112     -0.001837
     -5.19603      3.00002      6.90632         0.001873      0.001853      0.000514
     -3.44700      2.99789     15.17278         0.000692     -0.002243     -0.008677
     -3.45268      2.98937      1.04051         0.001208     -0.003323      0.012042
     -1.74450      2.95575      9.27653        -0.001665      0.001182      0.000020
     -6.04630      4.45881     11.52929        -0.006578      0.001055      0.001274
     -0.85396      1.47557      4.67809         0.006578      0.001055     -0.001274
     -5.15576      5.93899      6.93085         0.001665      0.001182     -0.000020
     -6.03326      4.48541     15.17520         0.000675     -0.000998     -0.012595
     -0.86699      1.50218      1.03218        -0.000675     -0.000998      0.012595
     -4.32597      4.43227      9.28476        -0.001654      0.001205      0.000055
     -6.02602      7.47098     11.52036        -0.005891      0.001510      0.001078
     -0.87424      4.48774      4.68702         0.005891      0.001510     -0.001078
     -2.60034      4.50163      6.91585         0.001992      0.001313      0.000296
     -6.03849      7.46775     15.16420         0.001960     -0.004063     -0.013115
     -0.86176      4.48451      1.04317        -0.001960     -0.004063      0.013115
     -2.58921      1.47745     10.61021        -0.002169      0.001133     -0.000029
     -1.72227      5.95624      5.60063         0.003078      0.001373      0.001025
     -4.31191      1.50269     16.20454         0.000744     -0.001461     -0.001223
     -5.17799      2.97300     10.60674        -0.003078      0.001373     -0.001025
     -1.72223      0.00908     16.21291        -0.000000      0.000359     -0.000000
     -4.31104      4.46068      5.59717         0.002169      0.001133      0.000029
     -1.72223      2.99564     16.21291        -0.000000      0.000500     -0.000000
     -2.58835      4.48593      0.00283        -0.000744     -0.001461      0.001223
     -3.45699      5.95769      8.11845         0.000953     -0.001708     -0.000469
     -4.31637      7.45561      5.66703         0.001775      0.000542     -0.000130
     -3.44327      2.97445      8.08892        -0.000953     -0.001708      0.000469
     -5.17268      5.96514     10.53950        -0.002242     -0.000522     -0.000660
     -0.86162      1.49504      8.10386         0.000000     -0.001381      0.000000
     -2.58389      4.47237     10.54035        -0.001775      0.000542      0.000130
     -1.72757      2.98190      5.66788         0.002242     -0.000522      0.000660
     -0.86162      4.45399      8.10386        -0.000000     -0.000813      0.000000
     -3.45372      5.96251     13.34168         0.005216      0.000255      0.003852
     -3.45488      5.97751      2.85341        -0.002325      0.000575     -0.002850
     -3.44538      2.99427     13.35396         0.002325      0.000575      0.002850
     -3.44654      2.97927      2.86570        -0.005216      0.000255     -0.003852
     -6.02913      4.48637     13.35544        -0.005882     -0.002461      0.003448
     -0.87113      1.50313      2.85193         0.005882     -0.002461     -0.003448
     -6.03816      7.45562     13.33962        -0.005190      0.001695      0.003186
     -0.86210      4.47238      2.86776         0.005190      0.001695     -0.003186
 -----------------------------------------------------------------------------------
    total drift:                               -0.000091      0.033861      0.010796
```

The levels, in eV, are:

```
on the mesh  k = 0.0000 0.0000 0.0000  spin 1  highest filled 5.9164  lowest empty 7.9303
on the mesh  k = 0.0000 0.0000 0.5000  spin 2  highest filled 5.8711  lowest empty 6.7179
at an edge   k = 0.0000 0.0000 0.0000  spin 1  highest filled 5.9168  lowest empty 7.9301
at an edge   k = 0.0000 0.0000 0.5000  spin 1  highest filled 5.9166  lowest empty 8.1545
at an edge   k = 0.0000 0.0000 0.0000  spin 2  highest filled 5.8716  lowest empty 6.7279
at an edge   k = 0.0000 0.0000 0.5000  spin 2  highest filled 5.8715  lowest empty 6.7180
```

The gap is 6.7179 − 5.9168 = 0.8011 eV.

At a target of 7.00 GPa the points were:

```
point 1
DAV:  34    -0.484653216162E+03    0.42899E-07   -0.12873E-06 11696   0.164E-02
   1 F= -.48465322E+03 E0= -.48465322E+03  d E =-.876319E-59  mag=    56.0000
  in kB     125.93000   127.91059    91.64085     0.00000     0.00000    -0.02550
  largest force 1969.6 meV/Å
point 2
DAV:  17    -0.485942987960E+03    0.25290E-06   -0.86596E-06 16008   0.351E-02
   1 F= -.48594299E+03 E0= -.48594299E+03  d E =-.206664E-59  mag=    56.0000
  in kB      58.13848    59.48991    48.76334     0.00000     0.00000     0.37322
  largest force 323.0 meV/Å
point 3
DAV:  18    -0.486090647387E+03   -0.12764E-05   -0.24021E-06 11888   0.290E-02
   1 F= -.48609065E+03 E0= -.48609065E+03  d E =-.926619E-71  mag=    56.0000
  in kB      48.06863    48.73237    47.22691     0.00000     0.00000     0.15268
  largest force 37.1 meV/Å
point 4
DAV:  17    -0.486120481131E+03   -0.81201E-06   -0.27480E-06 11912   0.278E-02
   1 F= -.48612048E+03 E0= -.48612048E+03  d E =-.419229E-63  mag=    56.0000
  in kB      45.31954    45.47892    44.64437     0.00000    -0.00000     0.12130
  largest force 20.6 meV/Å
point 5
DAV:  15    -0.486123011737E+03    0.54021E-06   -0.63541E-06 13600   0.317E-02
   1 F= -.48612301E+03 E0= -.48612301E+03  d E =-.161659E-56  mag=    56.0000
  in kB      45.31472    45.38034    45.05939     0.00000     0.00000    -0.18693
  largest force 15.9 meV/Å
point 6
DAV:  30    -0.486123022062E+03    0.22070E-05   -0.15361E-06 12320   0.471E-02
   1 F= -.48612302E+03 E0= -.48612302E+03  d E =-.375295E-36  mag=    56.0002
  in kB      45.39148    45.43273    45.15947     0.00000     0.00000    -0.15100
  largest force 16.9 meV/Å
point 7
DAV:  13    -0.486109477325E+03   -0.12648E-05   -0.29406E-06 12136   0.303E-02
   1 F= -.48610948E+03 E0= -.48610948E+03  d E =-.100291E-10  mag=    56.0000
  in kB      46.30663    47.01828    46.43396     0.00000    -0.00000     0.16442
  largest force 64.6 meV/Å
point 8
DAV:  12    -0.486112346499E+03   -0.21515E-06   -0.41332E-06 13008   0.295E-02
   1 F= -.48611235E+03 E0= -.48611235E+03  d E =-.162576E-56  mag=    56.0000
  in kB      46.56434    46.36657    45.95029    -0.00000     0.00000    -0.21514
  largest force 52.2 meV/Å
point 9
DAV:  10    -0.486112362904E+03    0.16901E-06   -0.22689E-05 23976   0.578E-02
   1 F= -.48611236E+03 E0= -.48611236E+03  d E =-.286770E-50  mag=    56.0000
  in kB      46.20033    46.32029    46.68785     0.00000    -0.00000     0.03055
  largest force 41.6 meV/Å
point 10
DAV:  11    -0.486115524290E+03   -0.19169E-05   -0.32570E-06 12544   0.336E-02
   1 F= -.48611552E+03 E0= -.48611552E+03  d E =-.194899E-47  mag=    56.0000
  in kB      46.23808    46.10209    46.22350    -0.00000     0.00000    -0.06904
  largest force 17.3 meV/Å
```

The last point's cell, positions and forces are:

```
  volume of cell :      488.26
      direct lattice vectors                 reciprocal lattice vectors
     0.000000029  5.899081553  0.000000003     0.097633895  0.169517914  0.010258489
    -5.120995857  2.949540802 -0.001679899    -0.195267787  0.000000001 -0.020516979
    -1.698156564  0.000000000 16.161993574    -0.000020296 -0.000000000  0.061871423

 POSITION                                       TOTAL-FORCE (eV/Angst)
 -----------------------------------------------------------------------------------
     -4.25247      7.40751      9.25937         0.002178     -0.002811      0.001119
     -3.40515      5.91524     11.48602         0.006345      0.001130     -0.001001
     -3.40407      5.88985      4.65556        -0.006132     -0.004482     -0.001381
     -2.54455      1.44281      6.89943        -0.001362     -0.002003     -0.001861
     -3.40537      5.88843     15.10725         0.004193      0.009665      0.005933
     -3.41642      5.89918      1.03644         0.002143     -0.001115     -0.006377
     -1.68500      5.92257      9.26791         0.000574     -0.002400      0.002445
     -3.41706      2.94031     11.49442         0.006132     -0.004482      0.001381
     -3.41598      2.96570      4.66396        -0.006345      0.001130      0.001001
     -5.13613      2.97303      6.88207        -0.000574     -0.002400     -0.002445
     -3.40471      2.94964     15.11355        -0.002143     -0.001115      0.006377
     -3.41576      2.93889      1.04274        -0.004193      0.009665     -0.005933
     -1.72323      2.93186      9.24414         0.002677     -0.002320      0.001987
     -5.97906      4.41955     11.49384         0.004873     -0.003755     -0.000650
     -0.84207      1.47001      4.65615        -0.004873     -0.003755      0.000650
     -5.09790      5.88140      6.90584        -0.002677     -0.002320     -0.001987
     -5.96222      4.41970     15.11540        -0.007624     -0.003314      0.009430
     -0.85891      1.47016      1.03459         0.007624     -0.003314     -0.009430
     -4.27658      4.39235      9.25056         0.001362     -0.002003      0.001861
     -5.96288      7.38951     11.48422         0.005257      0.001397     -0.000521
     -0.85825      4.43997      4.66576        -0.005257      0.001397      0.000521
     -2.56866      4.45797      6.89061        -0.002178     -0.002811     -0.001119
     -5.96810      7.36780     15.10320        -0.002279      0.014590      0.009067
     -0.85303      4.41826      1.04679         0.002279      0.014590     -0.009067
     -2.56064      1.46842     10.57094         0.001638     -0.001511     -0.000017
     -1.70004      5.89634      5.58148        -0.000917     -0.000546      0.000886
     -4.26051      7.36894     16.14584         0.004675      0.000934     -0.004870
     -5.12109      2.94680     10.56850         0.000917     -0.000546     -0.000886
     -1.69915      5.89231     16.15683         0.000000      0.010061      0.000000
     -4.26049      4.41796      5.57904        -0.001638     -0.001511      0.000017
     -1.69915      2.94669     16.15683        -0.000000     -0.012047     -0.000000
     -2.56061      4.41940      0.00415        -0.004675      0.000934      0.004870
     -3.41705      5.89872      8.09132         0.002420      0.000501      0.000210
     -4.26657      7.37832      5.65090        -0.002819     -0.001010     -0.000001
     -3.40408      2.94918      8.05866        -0.002420      0.000501     -0.000210
     -5.11542      5.90471     10.49711         0.005242     -0.003941     -0.000585
     -0.85007      1.48564      8.07583        -0.000000     -0.000907     -0.000000
     -2.55456      4.42877     10.49908         0.002819     -0.001010      0.000001
     -1.70571      2.95517      5.65287        -0.005242     -0.003941      0.000585
     -0.85007      4.41302      8.07583        -0.000000     -0.000464     -0.000000
     -3.41535      5.88506     13.29434         0.004543      0.006405     -0.000833
     -3.41926      5.91297      2.84291        -0.000294     -0.005150      0.003619
     -3.40186      2.96343     13.30707         0.000294     -0.005150     -0.003619
     -3.40578      2.93551      2.85565        -0.004543      0.006405      0.000833
     -5.95945      4.43674     13.30792        -0.003993     -0.003447     -0.003703
     -0.86168      1.48720      2.84206         0.003993     -0.003447      0.003703
     -5.97508      7.36258     13.29134         0.003103      0.004860     -0.002483
     -0.84605      4.41303      2.85865        -0.003103      0.004860      0.002483
 -----------------------------------------------------------------------------------
    total drift:                               -0.000136      0.000843      0.013608
```

The levels, in eV, are:

```
on the mesh  k = 0.0000 0.0000 0.5000  spin 1  highest filled 6.2436  lowest empty 8.5902
on the mesh  k = 0.0000 0.0000 0.5000  spin 2  highest filled 6.1865  lowest empty 6.9963
at an edge   k = 0.0000 0.0000 0.0000  spin 1  highest filled 6.2430  lowest empty 8.3564
at an edge   k = 0.0000 0.0000 0.5000  spin 1  highest filled 6.2438  lowest empty 8.5900
at an edge   k = 0.0000 0.0000 0.0000  spin 2  highest filled 6.1867  lowest empty 7.0074
at an edge   k = 0.0000 0.0000 0.5000  spin 2  highest filled 6.1867  lowest empty 6.9963
```

The gap is 6.9963 − 6.2438 = 0.7525 eV.

At a target of 10.00 GPa the points were:

```
point 1
DAV:  32    -0.484080627693E+03   -0.19572E-07   -0.22755E-06 12224   0.281E-02
   1 F= -.48408063E+03 E0= -.48408063E+03  d E =-.530715E-22  mag=    56.0000
  in kB     157.40094   159.12773   124.28646     0.00000     0.00000     0.05761
  largest force 1985.8 meV/Å
point 2
DAV:  20    -0.485518664704E+03    0.20639E-05   -0.10054E-06 11648   0.174E-02
   1 F= -.48551866E+03 E0= -.48551866E+03  d E =-.323824E-38  mag=    56.0000
  in kB      89.64809    91.21427    80.94573     0.00000     0.00000     0.56450
  largest force 561.7 meV/Å
point 3
DAV:  18    -0.485706752546E+03   -0.14246E-07   -0.19245E-06 11744   0.237E-02
   1 F= -.48570675E+03 E0= -.48570675E+03  d E =-.142346E-54  mag=    56.0000
  in kB      77.72651    78.57396    78.32263     0.00000    -0.00000     0.24940
  largest force 40.3 meV/Å
point 4
DAV:  18    -0.485745253153E+03    0.18359E-05   -0.22906E-06 11760   0.222E-02
   1 F= -.48574525E+03 E0= -.48574525E+03  d E =-.286925E-60  mag=    56.0000
  in kB      75.14238    75.35540    74.50174     0.00000     0.00000     0.02862
  largest force 30.8 meV/Å
point 5
DAV:  17    -0.485754815520E+03   -0.56332E-06   -0.27860E-06 11800   0.277E-02
   1 F= -.48575482E+03 E0= -.48575482E+03  d E =-.734596E-65  mag=    56.0000
  in kB      74.57076    74.40900    73.28373    -0.00000     0.00000    -0.18193
  largest force 22.6 meV/Å
point 6
DAV:  28    -0.485754827887E+03   -0.16480E-05   -0.10360E-05 18680   0.648E-02
   1 F= -.48575483E+03 E0= -.48575483E+03  d E =-.169136E-59  mag=    56.0002
  in kB      75.39409    75.25733    74.13525    -0.00000     0.00000    -0.13486
  largest force 24.7 meV/Å
point 7
DAV:  15    -0.485687063609E+03   -0.10243E-05   -0.19584E-06 11640   0.227E-02
   1 F= -.48568706E+03 E0= -.48568706E+03  d E =-.773347E-20  mag=    56.0000
  in kB      79.96695    80.47835    78.62463     0.00000     0.00000     0.00566
  largest force 157.7 meV/Å
point 8
DAV:  15    -0.485746191541E+03   -0.48704E-06   -0.15949E-06 11592   0.234E-02
   1 F= -.48574619E+03 E0= -.48574619E+03  d E =-.715067E-49  mag=    56.0000
  in kB      75.45760    75.36750    74.89974    -0.00000     0.00000    -0.16321
  largest force 11.3 meV/Å
point 9
DAV:  13    -0.485734356131E+03    0.76418E-06   -0.15579E-06 11512   0.197E-02
   1 F= -.48573436E+03 E0= -.48573436E+03  d E =-.343087E-55  mag=    56.0000
  in kB      76.32506    76.40745    76.41584     0.00000     0.00000    -0.13551
  largest force 26.6 meV/Å
point 10
DAV:  11    -0.485735780581E+03    0.21688E-06   -0.22734E-06 11584   0.249E-02
   1 F= -.48573578E+03 E0= -.48573578E+03  d E =-.260909E-57  mag=    56.0000
  in kB      76.30194    76.24757    76.10418    -0.00000     0.00000    -0.09749
  largest force 17.5 meV/Å
```

The last point's cell, positions and forces are:

```
  volume of cell :      481.16
      direct lattice vectors                 reciprocal lattice vectors
     0.000000029  5.860800648  0.000000003     0.098256310  0.170625151  0.010291268
    -5.088638894  2.930400349 -0.000886335    -0.196512619  0.000000001 -0.020582536
    -1.689782073  0.000000000 16.133264582    -0.000010796 -0.000000000  0.061982604

 POSITION                                       TOTAL-FORCE (eV/Angst)
 -----------------------------------------------------------------------------------
     -4.22710      7.36752      9.24420         0.001349     -0.003057      0.001149
     -3.38599      5.88383     11.46993         0.003157      0.004279     -0.002044
     -3.38486      5.86272      4.64310         0.000335     -0.007152      0.002633
     -2.53012      1.44333      6.88748        -0.001270     -0.005021     -0.000056
     -3.38566      5.83204     15.07749         0.000699      0.007190     -0.006846
     -3.39405      5.84306      1.03721        -0.004355     -0.001640      0.016903
     -1.67596      5.89251      9.25174        -0.000275     -0.003006     -0.000374
     -3.39552      2.93232     11.47896        -0.000335     -0.007152     -0.002633
     -3.39439      2.95343      4.65213        -0.003157      0.004279      0.002044
     -5.10442      2.96211      6.87033         0.000275     -0.003006      0.000374
     -3.38633      2.91266     15.08485         0.004355     -0.001640     -0.016903
     -3.39472      2.90164      1.04458        -0.000699      0.007190      0.006846
     -1.71300      2.92277      9.22867        -0.000459     -0.003800     -0.000810
     -5.94133      4.40151     11.47841        -0.000583     -0.004036     -0.001346
     -0.83906      1.47111      4.64366         0.000583     -0.004036      0.001346
     -5.06738      5.85317      6.89340         0.000459     -0.003800      0.000810
     -5.92738      4.37258     15.08679        -0.001426     -0.003316     -0.011961
     -0.85300      1.44218      1.03528         0.001426     -0.003316      0.011961
     -4.25027      4.37373      9.23459         0.001270     -0.005021      0.000056
     -5.92748      7.34869     11.46847         0.005906      0.002526     -0.001507
     -0.85290      4.41829      4.65360        -0.005906      0.002526      0.001507
     -2.55328      4.43711      6.87786        -0.001349     -0.003057     -0.001149
     -5.93283      7.30205     15.07427        -0.000629      0.008041     -0.013458
     -0.84755      4.37165      1.04780         0.000629      0.008041      0.013458
     -2.54578      1.46829     10.55231         0.002967     -0.001570     -0.008309
     -1.69071      5.86740      5.57195        -0.001580     -0.006527      0.003378
     -4.23554      7.30260     16.11655        -0.002601      0.008985     -0.002097
     -5.08967      2.93700     10.55011         0.001580     -0.006527     -0.003378
     -1.69076      5.83525     16.12811         0.000000      0.014752      0.000000
     -4.23460      4.39869      5.56975        -0.002967     -0.001570      0.008309
     -1.69076      2.90873     16.12811         0.000000      0.002893      0.000000
     -2.54485      4.37220      0.00552         0.002601      0.008985      0.002097
     -3.39642      5.86894      8.07816         0.001763     -0.000013     -0.001871
     -4.24079      7.33938      5.64256        -0.001200      0.000751      0.005700
     -3.38397      2.93854      8.04391        -0.001763     -0.000013      0.001871
     -5.08443      5.87524     10.47763         0.003422      0.000331     -0.004293
     -0.84587      1.48530      8.06148        -0.000000     -0.003875     -0.000000
     -2.53959      4.40898     10.47951         0.001200      0.000751     -0.005700
     -1.69595      2.94484      5.64444        -0.003422      0.000331      0.004293
     -0.84587      4.39402      8.06148         0.000000      0.000022      0.000000
     -3.39599      5.84084     13.27130         0.002663      0.007692      0.001375
     -3.39788      5.87317      2.83726         0.000595     -0.009564     -0.000629
     -3.38250      2.94277     13.28481        -0.000595     -0.009564      0.000629
     -3.38440      2.91044      2.85077        -0.002663      0.007692     -0.001375
     -5.92146      4.40453     13.28568        -0.006934     -0.003876      0.001896
     -0.85893      1.47413      2.83639         0.006934     -0.003876     -0.001896
     -5.93947      7.30882     13.26871         0.004121      0.005888      0.004480
     -0.84091      4.37842      2.85336        -0.004121      0.005888     -0.004480
 -----------------------------------------------------------------------------------
    total drift:                               -0.000048      0.008812      0.015655
```

The levels, in eV, are:

```
on the mesh  k = 0.0000 0.0000 0.5000  spin 1  highest filled 6.4349  lowest empty 8.8402
on the mesh  k = 0.0000 0.0000 0.5000  spin 2  highest filled 6.3703  lowest empty 7.1569
at an edge   k = 0.0000 0.0000 0.0000  spin 1  highest filled 6.4328  lowest empty 8.6024
at an edge   k = 0.0000 0.0000 0.5000  spin 1  highest filled 6.4343  lowest empty 8.8406
at an edge   k = 0.0000 0.0000 0.0000  spin 2  highest filled 6.3698  lowest empty 7.1689
at an edge   k = 0.0000 0.0000 0.5000  spin 2  highest filled 6.3698  lowest empty 7.1571
```

The gap is 7.1569 − 6.4349 = 0.7220 eV.

Together, the points are:

| pressure (GPa) | volume (Å³/atom) | energy (meV/atom) | a, b, c (Å) | space group | gap (eV) | cell's moment (μB) | largest atom's moment (μB) | Cu–O (Å) | Fe–O (Å) | Ni–O (Å) |
| --- | --- | --- | --- | --- | --- | --- | --- | --- | --- | --- |
| 0.000 | 10.556 | 0.00 | 10.4042, 5.9960, 16.3359 | C2 | 0.820 | 56.00 | 3.97 | 1.8277 | 2.0380 | 2.0908 |
| 2.048 | 10.437 | 0.70 | 10.3540, 5.9665, 16.3092 | C2 | 0.801 | 56.00 | 3.96 | 1.8225 | 2.0313 | 2.0824 |
| 7.011 | 10.172 | 8.11 | 10.2420, 5.8991, 16.2510 | C2 | 0.752 | 56.00 | 3.95 | 1.8102 | 2.0165 | 2.0639 |
| 10.050 | 10.024 | 16.02 | 10.1773, 5.8608, 16.2215 | C2 | 0.722 | 56.00 | 3.94 | 1.8037 | 2.0078 | 2.0538 |

By 10.05 GPa the crystal's lengths have changed by -1.71% on average, and its mean bond lengths by -1.31% for Cu–O, -1.48% for Fe–O and -1.77% for Ni–O. The columns of bonds follow the same pairs of atoms at every pressure, those that at rest are within 1.2 times an atom's nearest distance and under 1 Å longer than the sum of the covalent radii, or else under 1.1 times that sum, counting only a cation's distances to anions.

The Birch–Murnaghan equation of third order is P = (3K/2)(x⁷ − x⁵)[1 + (3/4)(K′ − 4)(x² − 1)], with x = (V₀/V)^(1/3). With V₀ held at 10.556 Å³/atom, a fit to 4 points gives K = 175.9 ± 0.5 GPa and K′ = 3.83 ± 0.12, where the error bars are the standard errors of the fit. It returns the pressures 0.000 2.053 7.007 10.052 GPa, and misses none by more than 0.005. A single crystal under pressure has the same stress everywhere, so K should equal Reuss's bound from the elastic tensor, which is 174.8 GPa.

The parabola through the three points nearest to zero pressure gives the gap a slope of -9.1 ± 0.2 meV/GPa. Against the logarithm of the volume the slope, which is the gap's deformation potential, is +1.59 ± 0.03 eV. The error bar is the largest change as further points join the fit.

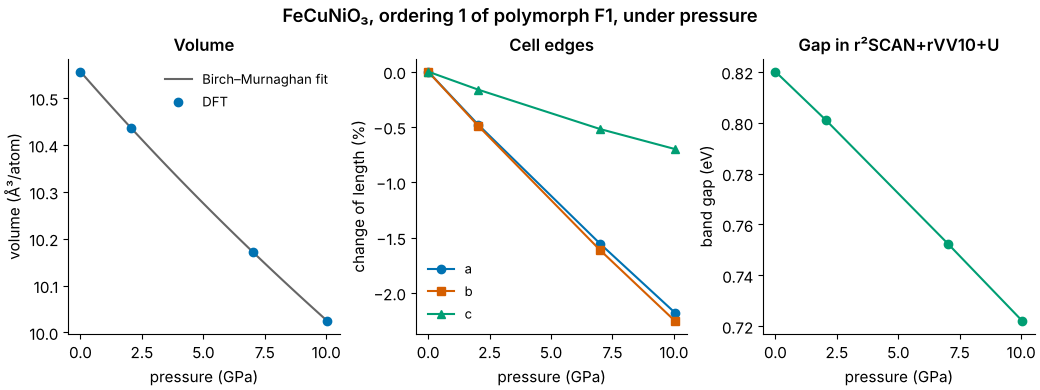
The volume of ordering 1 of polymorph F1 against pressure (left), and the change in its cell's edges (middle) and its gap in DFT (right). That is the conventional C2 cell of these runs, whose a, b and c at rest are 10.40, 6.00 and 16.34 Å. At 10.05 GPa the volume is 5.0% smaller than at rest.

### As a strained film

The (0 0 1) planes are the lattice's most widely spaced, with the normal (0.00, 0.00, 1.00), and are the one orientation tried for a film. That plane is stretched or squeezed equally in all directions, as a substrate would hold it, with a positive misfit for a stretch, while the atoms, the thickness and the tilt of the cell's third axis relax. The cell is bulk crystal, with no surface or interface.

At a misfit of -2.0% the points were:

```
point 1
DAV:  29    -0.485635547098E+03    0.10596E-05   -0.60109E-06 15936   0.407E-02
   1 F= -.48563555E+03 E0= -.48563555E+03  d E =-.198984E-15  mag=    56.0001
  in kB      65.50166    63.80498    11.93031     0.00000     0.00000     0.53206
  largest force 1664.9 meV/Å
point 2
DAV:  16    -0.486094368914E+03    0.12548E-05   -0.63825E-06 16144   0.397E-02
   1 F= -.48609437E+03 E0= -.48609437E+03  d E =-.365130E-17  mag=    56.0000
  in kB      29.33536    27.49017   -29.39439     0.00000     0.00000     0.81292
  largest force 531.6 meV/Å
point 3
DAV:  16    -0.486137332991E+03   -0.14957E-05   -0.22338E-06 11672   0.234E-02
   1 F= -.48613733E+03 E0= -.48613733E+03  d E =-.980811E-17  mag=    56.0000
  in kB      36.77930    35.22408   -23.66759     0.00000     0.00000     0.57168
  largest force 36.7 meV/Å
point 4
DAV:  30    -0.486137347139E+03   -0.92659E-06   -0.45593E-06 13328   0.350E-02
   1 F= -.48613735E+03 E0= -.48613735E+03  d E =-.853161E-17  mag=    55.9999
  in kB      36.77520    35.22618   -23.79275     0.00000    -0.00000     0.55015
  largest force 35.4 meV/Å
point 5
DAV:  16    -0.486136260959E+03    0.13709E-06   -0.15360E-06 11648   0.201E-02
   1 F= -.48613626E+03 E0= -.48613626E+03  d E =-.500777E-15  mag=    56.0000
  in kB      36.70419    35.43490   -24.21354     0.00000    -0.00000     0.05797
  largest force 85.3 meV/Å
point 6
DAV:  12    -0.486138114598E+03    0.12454E-05   -0.12453E-05 17184   0.426E-02
   1 F= -.48613811E+03 E0= -.48613811E+03  d E =-.860320E-13  mag=    56.0000
  in kB      36.65268    35.39822   -23.95823     0.00000    -0.00000     0.20955
  largest force 24.7 meV/Å
point 7
DAV:  11    -0.486137854523E+03    0.93725E-06   -0.10269E-05 16968   0.389E-02
   1 F= -.48613785E+03 E0= -.48613785E+03  d E =-.912814E-29  mag=    56.0000
  in kB      36.36785    35.33502   -23.61294     0.00000    -0.00000    -0.40736
  largest force 30.8 meV/Å
point 8
DAV:  11    -0.486137995032E+03    0.73855E-06   -0.83337E-06 15600   0.374E-02
   1 F= -.48613800E+03 E0= -.48613800E+03  d E =-.141838E-27  mag=    56.0000
  in kB      36.49360    35.37349   -23.61796     0.00000    -0.00000     0.03819
  largest force 21.0 meV/Å
point 9
DAV:   9    -0.486138241059E+03   -0.55309E-06   -0.20581E-05 21584   0.651E-02
   1 F= -.48613824E+03 E0= -.48613824E+03  d E =-.127496E-26  mag=    56.0000
  in kB      36.54346    35.35846   -23.67978     0.00000    -0.00000    -0.06215
  largest force 9.8 meV/Å
```

The last point's cell, positions and forces are:

```
  volume of cell :      492.81
      direct lattice vectors                 reciprocal lattice vectors
     0.000000000  5.876094600 -0.000000000     0.098077240  0.170181059  0.010115284
    -5.098038670  2.938047300  0.000154358    -0.196154480  0.000000000 -0.020230569
    -1.696670767 -0.000000000 16.450826324     0.000001841  0.000000000  0.060787410

 POSITION                                       TOTAL-FORCE (eV/Angst)
 -----------------------------------------------------------------------------------
     -4.23618      7.37506      9.43679         0.000127      0.000838      0.000103
     -3.39128      5.89058     11.71437         0.000200      0.000110      0.000172
     -3.39247      5.86306      4.72188         0.000589     -0.000015     -0.000558
     -2.53749      1.43797      7.01825        -0.000683      0.000530     -0.000126
     -3.39679      5.87225     15.37412        -0.000072     -0.004673      0.005603
     -3.40067      5.87992      1.06143         0.004815     -0.003179     -0.006701
     -1.68105      5.89708      9.44363         0.000385      0.000875     -0.000501
     -3.40420      2.92501     11.71859        -0.000589     -0.000015      0.000558
     -3.40540      2.95253      4.72610        -0.000200      0.000110     -0.000172
     -5.11562      2.95903      6.99684        -0.000385      0.000875      0.000501
     -3.39600      2.94188     15.37904        -0.004815     -0.003179      0.006701
     -3.39988      2.93420      1.06635         0.000072     -0.004673     -0.005603
     -1.71635      2.92029      9.41564         0.000602      0.000815     -0.000102
     -5.95447      4.39770     11.71872         0.001872      0.000170      0.001858
     -0.84221      1.45965      4.72175        -0.001872      0.000170     -0.001858
     -5.08032      5.85834      7.02483        -0.000602      0.000815      0.000102
     -5.94383      4.40729     15.38150         0.007157     -0.005958      0.000394
     -0.85284      1.46925      1.05897        -0.007157     -0.005958     -0.000394
     -4.25919      4.37602      9.42222         0.000683      0.000530      0.000126
     -5.93790      7.35975     11.71370         0.001466      0.000468      0.001136
     -0.85878      4.42170      4.72677        -0.001466      0.000468     -0.001136
     -2.56049      4.43702      7.00368        -0.000127      0.000838     -0.000103
     -5.94801      7.34434     15.37213         0.006152     -0.000285     -0.001303
     -0.84866      4.40629      1.06834        -0.006152     -0.000285      0.001303
     -2.55255      1.45805     10.77117         0.004506      0.008528      0.001321
     -1.69513      5.86865      5.67200        -0.006032      0.007114     -0.003000
     -4.24716      7.34512     16.43790        -0.002502     -0.007936      0.001679
     -5.10155      2.93060     10.76847         0.006032      0.007114      0.003000
     -1.69765      5.87437     16.44557        -0.000000     -0.002202      0.000000
     -4.24412      4.39610      5.66930        -0.004506      0.008528     -0.001321
     -1.69765      2.93908     16.44557        -0.000000     -0.005770      0.000000
     -2.54952      4.40707      0.00257         0.002502     -0.007936     -0.001679
     -3.40460      5.87404      8.23390         0.000584      0.000416     -0.000162
     -4.25062      7.34750      5.74259        -0.000835      0.001460      0.000089
     -3.39208      2.93600      8.20657        -0.000584      0.000416      0.000162
     -5.09543      5.87949     10.69747         0.000654      0.002428     -0.000230
     -0.84932      1.47778      8.22016        -0.000000     -0.000839      0.000000
     -2.54606      4.40945     10.69788         0.000835      0.001460     -0.000089
     -1.70124      2.94145      5.74300        -0.000654      0.002428      0.000230
     -0.84932      4.39430      8.22016         0.000000      0.000399     -0.000000
     -3.40198      5.86672     13.54136        -0.001419      0.001009     -0.002794
     -3.40461      5.88726      2.88836        -0.000033      0.000309      0.004176
     -3.39206      2.94921     13.55211         0.000033      0.000309     -0.004176
     -3.39469      2.92867      2.89911         0.001419      0.001009      0.002794
     -5.93972      4.41688     13.55353         0.000133      0.001993     -0.001823
     -0.85695      1.47883      2.88694        -0.000133      0.001993      0.001823
     -5.95092      7.33817     13.53984         0.000330     -0.000812     -0.000852
     -0.84575      4.40012      2.90063        -0.000330     -0.000812      0.000852
 -----------------------------------------------------------------------------------
    total drift:                               -0.002133     -0.010912      0.033031
```

The levels, in eV, are:

```
on the mesh  k = 0.0000 0.0000 0.5000  spin 1  highest filled 6.1232  lowest empty 8.3369
on the mesh  k = 0.0000 0.0000 0.5000  spin 2  highest filled 6.0603  lowest empty 6.8513
at an edge   k = 0.0000 0.0000 0.0000  spin 1  highest filled 6.1222  lowest empty 8.1001
at an edge   k = 0.0000 0.0000 0.5000  spin 1  highest filled 6.1226  lowest empty 8.3374
at an edge   k = 0.0000 0.0000 0.0000  spin 2  highest filled 6.0599  lowest empty 6.8652
at an edge   k = 0.0000 0.0000 0.5000  spin 2  highest filled 6.0597  lowest empty 6.8514
```

The gap is 6.8513 − 6.1232 = 0.7281 eV.

At a misfit of +2.0% the points were:

```
point 1
DAV:  28    -0.486166255474E+03   -0.43972E-06   -0.39553E-06 14576   0.560E-02
   1 F= -.48616626E+03 E0= -.48616626E+03  d E =-.146986E-66  mag=    55.9997
  in kB     -76.73411   -76.53810   -24.72018     0.00000     0.00000    -0.06428
  largest force 113.2 meV/Å
point 2
DAV:  15    -0.486169922498E+03    0.85068E-06   -0.36563E-06 13176   0.337E-02
   1 F= -.48616992E+03 E0= -.48616992E+03  d E =-.439783E-19  mag=    56.0000
  in kB     -74.91564   -74.54393   -22.40655     0.00000     0.00000     0.10747
  largest force 16.9 meV/Å
point 3
DAV:  11    -0.486169792861E+03    0.44631E-07   -0.11445E-05 17168   0.434E-02
   1 F= -.48616979E+03 E0= -.48616979E+03  d E =-.116492E-20  mag=    56.0000
  in kB     -74.70560   -74.60706   -22.21705     0.00000     0.00000    -0.20490
  largest force 9.5 meV/Å
point 4
DAV:  13    -0.486170056417E+03   -0.16647E-05   -0.13135E-06 11568   0.275E-02
   1 F= -.48617006E+03 E0= -.48617006E+03  d E =-.647625E-99  mag=    56.0000
  in kB     -74.80771   -74.60635   -22.39420     0.00000     0.00000    -0.01905
  largest force 3.1 meV/Å
```

The last point's cell, positions and forces are:

```
  volume of cell :      520.55
      direct lattice vectors                 reciprocal lattice vectors
     0.000000000  6.115935200 -0.000000000     0.094226670  0.163507292  0.010328933
    -5.306119462  3.057967600 -0.002133219    -0.188453339 -0.000000000 -0.020657867
    -1.758271428 -0.000000000 16.039997071    -0.000025063  0.000000000  0.062341404

 POSITION                                       TOTAL-FORCE (eV/Angst)
 -----------------------------------------------------------------------------------
     -4.40257      7.67547      9.17472        -0.000348     -0.001051     -0.000036
     -3.51775      6.13734     11.36139        -0.001788     -0.002360     -0.000006
     -3.52502      6.08851      4.65502         0.000591     -0.000180     -0.000180
     -2.63279      1.47711      6.84782         0.000659     -0.000948     -0.000966
     -3.52745      6.12203     15.01291        -0.000585      0.000107      0.003006
     -3.53942      6.13061      1.00715         0.000329      0.000063     -0.002099
     -1.74083      6.13567      9.19012        -0.000526     -0.000367      0.000368
     -3.54142      3.03054     11.37259        -0.000591     -0.000180      0.000180
     -3.54869      3.07937      4.66622         0.001788     -0.002360      0.000006
     -5.32561      3.07770      6.83749         0.000526     -0.000367     -0.000368
     -3.52702      3.07265     15.02046        -0.000329      0.000063      0.002099
     -3.53899      3.06407      1.01470         0.000585      0.000107     -0.003006
     -1.78790      3.02392      9.16813        -0.000568     -0.001513      0.001036
     -6.19652      4.56623     11.37290        -0.000671     -0.000259      0.000341
     -0.86992      1.50827      4.65472         0.000671     -0.000259     -0.000341
     -5.27854      6.08188      6.85948         0.000568     -0.001513     -0.001036
     -6.17783      4.59771     15.02209        -0.000205      0.000269      0.001959
     -0.88861      1.53975      1.00552         0.000205      0.000269     -0.001959
     -4.43365      4.53508      9.17979        -0.000659     -0.000948      0.000966
     -6.16688      7.66544     11.35928        -0.001738     -0.002489      0.000205
     -0.89956      4.60747      4.66833         0.001738     -0.002489     -0.000205
     -2.66387      4.61750      6.85289         0.000348     -0.001051      0.000036
     -6.18260      7.65497     15.00957        -0.000519      0.000076      0.002795
     -0.88384      4.59700      1.01805         0.000519      0.000076     -0.002795
     -2.64767      1.51636     10.48581        -0.000083      0.001177     -0.001099
     -1.76475      6.10861      5.54759         0.000850      0.001471      0.002031
     -4.41356      1.53942     16.02603         0.000054      0.002014     -0.000948
     -5.30169      3.05064     10.48002        -0.000850      0.001471     -0.002031
     -1.75930      0.00815     16.03487        -0.000000      0.001969     -0.000000
     -4.41877      4.57433      5.54180         0.000083      0.001177      0.001099
     -1.75930      3.07098     16.03487        -0.000000      0.001718     -0.000000
     -2.65288      4.59739      0.00159        -0.000054      0.002014      0.000948
     -3.54231      6.10484      8.02825        -0.000008      0.000793     -0.000117
     -4.42361      7.64249      5.60618         0.000565     -0.000580     -0.001363
     -3.52413      3.04688      7.99936         0.000008      0.000793      0.000117
     -5.29619      6.11474     10.42111        -0.000875     -0.000762      0.001532
     -0.88016      1.53127      8.01487        -0.000000      0.000044      0.000000
     -2.64283      4.58452     10.42143        -0.000565     -0.000580      0.001363
     -1.77025      3.05677      5.60650         0.000875     -0.000762     -0.001532
     -0.88016      4.56148      8.01487        -0.000000      0.001476     -0.000000
     -3.52636      6.12539     13.18496        -0.000522     -0.000617      0.000423
     -3.53484      6.11583      2.82822        -0.000239      0.001562      0.001002
     -3.53160      3.05787     13.19939         0.000239      0.001562     -0.001002
     -3.54008      3.06742      2.84265         0.000522     -0.000617     -0.000423
     -6.18321      4.58826     13.20079         0.000302      0.001383     -0.001161
     -0.88323      1.53029      2.82682        -0.000302      0.001383      0.001161
     -6.17696      7.65545     13.18194        -0.000839     -0.000392      0.000277
     -0.88948      4.59748      2.84567         0.000839     -0.000392     -0.000277
 -----------------------------------------------------------------------------------
    total drift:                                0.000294     -0.023050      0.006400
```

The levels, in eV, are:

```
on the mesh  k = 0.0000 0.0000 0.0000  spin 1  highest filled 5.4373  lowest empty 7.3961
on the mesh  k = 0.0000 0.0000 0.5000  spin 2  highest filled 5.4166  lowest empty 6.3312
at an edge   k = 0.0000 0.0000 0.0000  spin 1  highest filled 5.4370  lowest empty 7.3962
at an edge   k = 0.0000 0.0000 0.5000  spin 1  highest filled 5.4358  lowest empty 7.6033
at an edge   k = 0.0000 0.0000 0.0000  spin 2  highest filled 5.4162  lowest empty 6.3359
at an edge   k = 0.0000 0.0000 0.5000  spin 2  highest filled 5.4163  lowest empty 6.3313
```

The gap is 6.3312 − 5.4373 = 0.8939 eV.

The stress that the unstrained cell keeps does work on any strain, which would favour one sign. So the strain energy is the energy less V₀ σ₀:ε, where ε is the whole strain of the relaxed cell. Together, the points are:

| misfit (%) | energy (meV/atom) | strain energy (meV/atom) | from the elastic tensor (meV/atom) | mean tension in the plane (GPa) | strain along the normal (%) | space group | gap (eV) | cell's moment (μB) | largest atom's moment (μB) |
| --- | --- | --- | --- | --- | --- | --- | --- | --- | --- |
| -2.0 | 7.64 | 7.61 | 7.36 | -5.963 | 1.27 | C2 | 0.728 | 56.00 | 3.95 |
| 0.0 | 0.00 | 0.00 | 0.00 | 0.000 | 0.00 | C2 | 0.820 | 56.00 | 3.97 |
| 2.0 | 6.97 | 7.00 | 7.36 | 5.230 | -1.26 | C2 | 0.894 | 56.00 | 3.99 |

The elastic tensor gives this plane a biaxial modulus M of 279.4 GPa, an energy of M e² per volume, and a strain along the normal of -0.63 e. The strain energies depart from that as the response stops being linear.

A strain can split a band edge or change which band it is, so the gap's slope is given for each side, from the unstrained point and the nearest other. For each 1% by which the misfit rises it is +46 meV when squeezed and +37 meV when stretched.

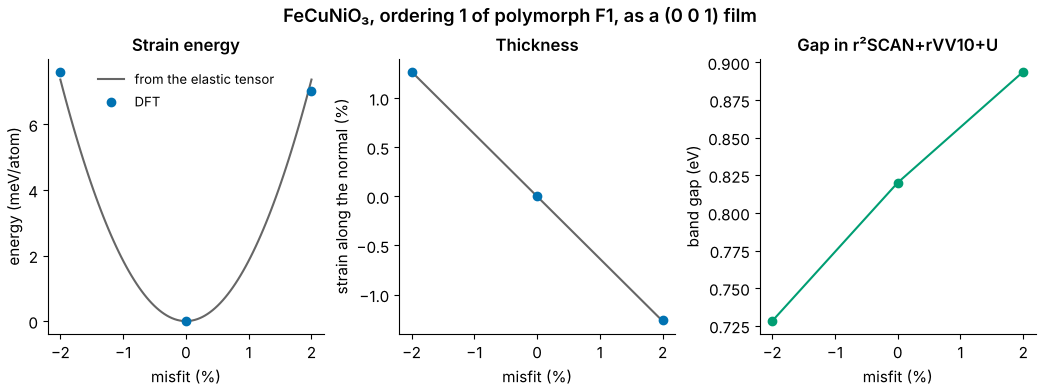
The strain energy of ordering 1 of polymorph F1 when its (0 0 1) plane is stretched or squeezed equally in all directions (left), and its strain along the normal (middle) and its gap in DFT (right). The grey lines are what the elastic tensor predicts.

### Ordering 2 of polymorph F1, which stands for 25% of the weight at 300 K

The settings and the unstrained structure are those of the elastic constants: VASP with plane waves up to 600 eV and r²SCAN+rVV10 with a Hubbard U of 2.8 eV on Fe's d shell (fitted to HSE06's moment) and 2.4 eV on Ni's d shell (fitted to HSE06's moment), in a cell of 24 atoms with a 6×4×2 k-mesh. There is no spin–orbit coupling. The spins are in the lowest collinear order that fits this cell. A larger cell may hold a lower one. Normal stresses first have the finite basis's offset taken off, which the strained cells put at 2.320 GPa, with tension positive, times the unstrained volume over the cell's own. The unstrained cell keeps a stress of -0.019 -0.004 -0.008 0.000 -0.034 0.000 GPa, with tension positive and in the order xx, yy, zz, yz, xz, xy. All pressures, stresses and energies here are counted from the unstrained cell's. A gap is the least over the k-mesh and the two k-points at which an earlier k-mesh had its band edges, so an edge that moved elsewhere, or to another k-point that was equivalent before the strain, would be missed. That earlier run had no U, so the true gap may be smaller even at rest. The k-points are in the calculated cell's reciprocal vectors. A relaxation starts from a guess in the open learned potential PET-OMat, as far as that stays near the start, and DFT takes it to forces under 10 meV/Å, or 20 after eight points. One that doesn't get there may end by repeating its best geometry. For each point the listings have VASP's last cycle, its energy in eV and its stress, and then the largest force. The stress is in kbar, in the order xx, yy, zz, xy, yz, zx, and is positive in compression, so a tenth of the mean of the first three is a pressure in GPa. The unstrained cell's last point was:

```
DAV:  14    -0.243723999319E+03   -0.27896E-07   -0.95373E-08  7992   0.756E-03
   1 F= -.24372400E+03 E0= -.24372400E+03  d E =-.459691E-27  mag=    10.0000
  in kB     -23.01701   -23.16017   -23.11836     0.00000     0.00000     0.33627
```

The levels, in eV, are:

```
on the mesh  k = 0.1667 0.0000 0.5000  spin 1  highest filled 5.7740  lowest empty 7.0439
on the mesh  k = 0.0000 0.0000 0.0000  spin 2  highest filled 5.7248  lowest empty 6.7048
at an edge   k = 0.0000 0.0000 0.0000  spin 1  highest filled 5.7702  lowest empty 6.8007
at an edge   k = 0.0000 0.0000 0.0000  spin 2  highest filled 5.7248  lowest empty 6.7045
```

The gap is 6.7045 − 5.7740 = 0.9305 eV.

### Under pressure

At each pressure the cell and the atoms relax to the least enthalpy, E + PV. The cell keeps its atoms and whatever symmetry it has, so a transition that needs a larger or less symmetric one would not show. Space groups are those found within 0.01 Å.

At a target of -2.00 GPa the points were:

```
point 1
DAV:  26    -0.243699450929E+03    0.13221E-06   -0.83203E-06 15048   0.336E-02
   1 F= -.24369945E+03 E0= -.24369945E+03  d E =-.802401E-92  mag=     9.9999
  in kB     -45.49207   -47.08275   -45.05281     0.00000     0.00000     0.02708
  largest force 116.4 meV/Å
point 2
DAV:  13    -0.243707559753E+03    0.54348E-06   -0.33820E-06 13040   0.382E-02
   1 F= -.24370756E+03 E0= -.24370756E+03  d E =-.254054E-76  mag=    10.0000
  in kB     -42.00076   -42.52230   -42.99008     0.00000     0.00000    -0.13120
  largest force 41.6 meV/Å
point 3
DAV:  13    -0.243707707031E+03    0.68311E-06   -0.82094E-06 18720   0.532E-02
   1 F= -.24370771E+03 E0= -.24370771E+03  d E =-.520154E-43  mag=    10.0000
  in kB     -41.58353   -42.14968   -42.60831     0.00000     0.00000     0.58435
  largest force 55.4 meV/Å
point 4
DAV:  13    -0.243707359229E+03   -0.79427E-06   -0.34576E-06 14736   0.402E-02
   1 F= -.24370736E+03 E0= -.24370736E+03  d E =-.921001E-29  mag=    10.0000
  in kB     -42.17422   -42.57492   -42.55608     0.00000     0.00000     0.03794
  largest force 10.3 meV/Å
point 5
DAV:  11    -0.243705375198E+03    0.38554E-06   -0.10059E-05 19768   0.505E-02
   1 F= -.24370538E+03 E0= -.24370538E+03  d E =-.172181E-21  mag=    10.0000
  in kB     -42.38869   -42.51419   -42.47179     0.00000     0.00000     0.44486
  largest force 6.7 meV/Å
```

The last point's cell, positions and forces are:

```
  volume of cell :      255.29
      direct lattice vectors                 reciprocal lattice vectors
    -0.000000000 -3.013399334  0.000000000     0.000000000 -0.331851139  0.000000000
    -5.219562797 -0.000000000  0.008754666    -0.191621682  0.000000000 -0.020720365
     1.755411386  0.000000000-16.234022795    -0.000103338  0.000000000 -0.061610201

 POSITION                                       TOTAL-FORCE (eV/Angst)
 -----------------------------------------------------------------------------------
     -2.20425     -0.75335     -9.28516         0.000194     -0.000000     -0.000209
     -3.05393     -2.26005    -11.52344         0.005609      0.000000      0.000379
     -3.05036     -2.26005     -4.71212        -0.004373      0.000000     -0.000030
     -3.94707     -0.75335     -6.91787        -0.001554      0.000000     -0.000307
     -3.02166     -2.26005    -15.18948        -0.004566      0.000000     -0.004130
     -3.04136     -2.26005     -1.04478         0.003370      0.000000      0.005746
      0.48365     -2.26005     -9.30727         0.001711     -0.000000      0.000565
     -1.25907     -2.26005     -6.94061         0.000071     -0.000000     -0.000032
     -0.41231     -0.75335    -11.51311         0.003945     -0.000000      0.000003
     -0.41076     -0.75335     -4.70243        -0.004345      0.000000      0.000292
     -0.42407     -0.75335    -15.18022        -0.003054      0.000000     -0.005091
     -0.44336     -0.75335     -1.03535         0.001938      0.000000      0.005636
     -3.92662     -0.75335    -10.61948         0.005359      0.000000     -0.000354
      0.46285     -2.26005     -5.60528        -0.006114     -0.000000      0.000847
     -3.91322     -0.75335     -0.00369         0.000508     -0.000000      0.000767
      0.44749     -2.26005    -16.22099         0.002330      0.000000     -0.001619
     -3.02373     -2.26005     -8.10033         0.000754     -0.000000      0.000594
     -1.30501     -2.26005    -10.54530        -0.006451     -0.000000      0.001649
     -2.15883     -0.75335     -5.68083         0.006357      0.000000     -0.001693
     -0.43932     -0.75335     -8.12499        -0.000977      0.000000     -0.001317
     -3.01477     -2.26005    -13.36016         0.001155     -0.000000     -0.000730
     -3.02212     -2.26005     -2.88046         0.001961      0.000000     -0.001536
     -0.43903     -0.75335    -13.34475        -0.002477      0.000000      0.000268
     -0.45296     -0.75335     -2.86509        -0.001348      0.000000      0.000300
 -----------------------------------------------------------------------------------
    total drift:                               -0.000318      0.000000      0.001222
```

The levels, in eV, are:

```
on the mesh  k = 0.1667 0.0000 0.5000  spin 1  highest filled 5.6274  lowest empty 6.9057
on the mesh  k = 0.0000 0.0000 0.0000  spin 2  highest filled 5.5825  lowest empty 6.5740
at an edge   k = 0.0000 0.0000 0.0000  spin 1  highest filled 5.6228  lowest empty 6.6680
at an edge   k = 0.0000 0.0000 0.0000  spin 2  highest filled 5.5823  lowest empty 6.5738
```

The gap is 6.5738 − 5.6274 = 0.9464 eV.

At a target of 2.00 GPa the points were:

```
point 1
DAV:  29    -0.243341688584E+03    0.39954E-06   -0.10199E-06 11584   0.208E-02
   1 F= -.24334169E+03 E0= -.24334169E+03  d E =-.764006E-24  mag=    10.0000
  in kB      54.46652    54.69722    39.02951     0.00000     0.00000    -0.26451
  largest force 1600.8 meV/Å
point 2
DAV:  18    -0.243589872623E+03    0.29437E-06   -0.11217E-05 21248   0.751E-02
   1 F= -.24358987E+03 E0= -.24358987E+03  d E =-.311959E-59  mag=    10.0000
  in kB     -28.05204   -32.79515   -41.07144     0.00000     0.00000     6.19331
  largest force 891.0 meV/Å
point 3
DAV:  23    -0.243650887227E+03   -0.16140E-06   -0.32663E-06 12184   0.238E-02
   1 F= -.24365089E+03 E0= -.24365089E+03  d E =-.160210E-57  mag=    10.0000
  in kB      -8.71671    -3.51024   -14.64687     0.00000     0.00000     1.27817
  largest force 345.4 meV/Å
point 4
DAV:  22    -0.243547991073E+03    0.89742E-07   -0.86476E-06 15232   0.474E-02
   1 F= -.24354799E+03 E0= -.24354799E+03  d E =-.479470E-11  mag=    10.0000
  in kB      19.32868    25.45953    23.96105     0.00000     0.00000     2.32963
  largest force 946.0 meV/Å
point 5
DAV:  21    -0.243696446059E+03   -0.10698E-05   -0.31447E-06 12800   0.622E-02
   1 F= -.24369645E+03 E0= -.24369645E+03  d E =-.135452E-50  mag=    10.0000
  in kB      -4.32988    -0.51083    -7.10528     0.00000     0.00000     1.10982
  largest force 122.9 meV/Å
point 6
DAV:  16    -0.243703142470E+03   -0.42844E-06   -0.17520E-06 11360   0.358E-02
   1 F= -.24370314E+03 E0= -.24370314E+03  d E =-.787325E-46  mag=    10.0000
  in kB      -3.98180    -0.74810    -3.42286     0.00000     0.00000     1.85609
  largest force 84.2 meV/Å
point 7
DAV:  11    -0.243704082431E+03   -0.43426E-06   -0.69023E-06 18144   0.465E-02
   1 F= -.24370408E+03 E0= -.24370408E+03  d E =-.250487E-46  mag=    10.0000
  in kB      -3.26646    -1.46725    -3.34107     0.00000     0.00000     1.47507
  largest force 99.9 meV/Å
point 8
DAV:  12    -0.243704937752E+03   -0.95601E-06   -0.92755E-07  8824   0.235E-02
   1 F= -.24370494E+03 E0= -.24370494E+03  d E =-.724894E-45  mag=    10.0000
  in kB      -3.49627    -1.74099    -3.10598     0.00000     0.00000     1.52300
  largest force 89.8 meV/Å
point 9
DAV:  12    -0.243706424749E+03    0.22589E-06   -0.11553E-06 10184   0.245E-02
   1 F= -.24370642E+03 E0= -.24370642E+03  d E =-.260074E-44  mag=    10.0000
  in kB      -4.27354    -2.61277    -3.07203     0.00000     0.00000     1.33840
  largest force 79.2 meV/Å
point 10
DAV:  10    -0.243707578268E+03   -0.11592E-05   -0.46283E-06 14824   0.403E-02
   1 F= -.24370758E+03 E0= -.24370758E+03  d E =-.195752E-43  mag=    10.0000
  in kB      -4.67230    -3.32610    -2.72259     0.00000     0.00000     1.01824
  largest force 69.1 meV/Å
point 11
DAV:  11    -0.243708375794E+03    0.27725E-06   -0.13550E-06 10360   0.261E-02
   1 F= -.24370838E+03 E0= -.24370838E+03  d E =-.254149E-43  mag=    10.0000
  in kB      -4.81351    -3.69933    -2.37012     0.00000     0.00000     0.66620
  largest force 59.2 meV/Å
point 12
DAV:  11    -0.243708210262E+03    0.33980E-06   -0.93286E-07  8760   0.214E-02
   1 F= -.24370821E+03 E0= -.24370821E+03  d E =-.128784E-43  mag=    10.0000
  in kB      -4.62733    -3.74478    -2.34278     0.00000     0.00000     0.33839
  largest force 45.9 meV/Å
point 13
DAV:  11    -0.243707965777E+03    0.89419E-06   -0.62404E-06 17320   0.404E-02
   1 F= -.24370797E+03 E0= -.24370797E+03  d E =-.443614E-45  mag=    10.0000
  in kB      -3.98631    -4.15820    -2.82466     0.00000     0.00000    -0.32033
  largest force 30.9 meV/Å
point 14
DAV:   9    -0.243707765890E+03   -0.47243E-06   -0.10725E-05 22208   0.623E-02
   1 F= -.24370777E+03 E0= -.24370777E+03  d E =-.378286E-45  mag=    10.0000
  in kB      -3.44074    -3.33441    -2.83482     0.00000     0.00000     0.11773
  largest force 17.1 meV/Å
```

The last point's cell, positions and forces are:

```
  volume of cell :      249.45
      direct lattice vectors                 reciprocal lattice vectors
     0.000000000 -2.984427270  0.000000000     0.000000000 -0.335072665  0.000000000
    -5.168273251  0.000000000  0.003930712    -0.193503902 -0.000000000 -0.020617606
     1.723293201 -0.000000000-16.173747952    -0.000047027 -0.000000000 -0.061833599

 POSITION                                       TOTAL-FORCE (eV/Angst)
 -----------------------------------------------------------------------------------
     -2.19871     -0.74611     -9.25372        -0.000281     -0.000000     -0.001641
     -3.03428     -2.23832    -11.48981         0.001791      0.000000      0.008634
     -3.03633     -2.23832     -4.69379         0.001335      0.000000     -0.001632
     -3.92616     -0.74611     -6.89660         0.003381      0.000000     -0.004908
     -2.98777     -2.23832    -15.13256         0.006289     -0.000000     -0.014674
     -2.98893     -2.23832     -1.04859        -0.005866      0.000000     -0.005252
      0.46064     -2.23832     -9.27227        -0.003759     -0.000000     -0.004860
     -1.26718     -2.23832     -6.91661         0.000638     -0.000000     -0.000661
     -0.42697     -0.74611    -11.47522        -0.000420     -0.000000     -0.001802
     -0.43140     -0.74611     -4.68156         0.004279     -0.000000     -0.000955
     -0.41596     -0.74611    -15.12059         0.006148     -0.000000     -0.003525
     -0.41754     -0.74611     -1.03688         0.005062     -0.000000      0.007916
     -3.90266     -0.74611    -10.58378        -0.007000     -0.000000      0.004069
      0.43801     -2.23832     -5.58588         0.009663     -0.000000      0.001089
     -3.85282     -0.74611     -0.00743        -0.016615      0.000000     -0.003970
      0.44986     -2.23832    -16.16234        -0.000484     -0.000000      0.014321
     -3.01302     -2.23832     -8.07186         0.005098      0.000000      0.000365
     -1.30827     -2.23832    -10.50416        -0.011074      0.000000     -0.001667
     -2.15791     -0.74611     -5.66648         0.002720      0.000000      0.000605
     -0.45399     -0.74611     -8.09798         0.000330      0.000000      0.004453
     -2.98489     -2.23832    -13.31478         0.002689     -0.000000      0.007754
     -2.98555     -2.23832     -2.87340        -0.000474     -0.000000     -0.004456
     -0.44436     -0.74611    -13.29642        -0.002248     -0.000000      0.007134
     -0.45358     -0.74611     -2.85510        -0.001202     -0.000000     -0.006336
 -----------------------------------------------------------------------------------
    total drift:                               -0.035768     -0.000000      0.006657
```

The levels, in eV, are:

```
on the mesh  k = 0.1667 0.0000 0.5000  spin 1  highest filled 5.9112  lowest empty 7.1729
on the mesh  k = 0.0000 0.0000 0.0000  spin 2  highest filled 5.8583  lowest empty 6.8250
at an edge   k = 0.0000 0.0000 0.0000  spin 1  highest filled 5.9080  lowest empty 6.9245
at an edge   k = 0.0000 0.0000 0.0000  spin 2  highest filled 5.8584  lowest empty 6.8247
```

The gap is 6.8247 − 5.9112 = 0.9135 eV.

At a target of 5.00 GPa the points were:

```
point 1
DAV:  30    -0.243023861388E+03    0.33749E-06   -0.74706E-07 11408   0.177E-02
   1 F= -.24302386E+03 E0= -.24302386E+03  d E =-.587557E-15  mag=    10.0000
  in kB      98.68850   102.82628    67.48023     0.00000     0.00000     0.38146
  largest force 1900.7 meV/Å
point 2
DAV:  20    -0.243647738631E+03    0.16230E-06   -0.45113E-07 10184   0.213E-02
   1 F= -.24364774E+03 E0= -.24364774E+03  d E =-.901634E-24  mag=    10.0000
  in kB      15.74040    17.31607    15.55548     0.00000     0.00000     0.75281
  largest force 286.7 meV/Å
point 3
DAV:  19    -0.243620784216E+03   -0.11786E-05   -0.13952E-06  9992   0.405E-02
   1 F= -.24362078E+03 E0= -.24362078E+03  d E =-.840906E-11  mag=    10.0000
  in kB      24.90193    26.82244    24.77343     0.00000     0.00000     1.42549
  largest force 46.2 meV/Å
point 4
DAV:  13    -0.243616157453E+03    0.50139E-07   -0.67309E-06 16416   0.581E-02
   1 F= -.24361616E+03 E0= -.24361616E+03  d E =-.202983E-89  mag=    10.0000
  in kB      26.10518    27.67304    27.45040     0.00000     0.00000     0.50571
  largest force 47.0 meV/Å
point 5
DAV:  12    -0.243617893887E+03    0.84525E-06   -0.52297E-06 16664   0.364E-02
   1 F= -.24361789E+03 E0= -.24361789E+03  d E =-.976570E-85  mag=    10.0000
  in kB      26.44999    27.52945    27.20965     0.00000     0.00000     0.69740
  largest force 43.5 meV/Å
point 6
DAV:  11    -0.243620827970E+03   -0.70369E-06   -0.60579E-06 17072   0.424E-02
   1 F= -.24362083E+03 E0= -.24362083E+03  d E =-.667827E-84  mag=    10.0000
  in kB      26.30002    26.78497    26.31957     0.00000     0.00000     0.54179
  largest force 25.8 meV/Å
point 7
DAV:  12    -0.243624038212E+03   -0.70367E-06   -0.17954E-06 11520   0.308E-02
   1 F= -.24362404E+03 E0= -.24362404E+03  d E =-.611953E-83  mag=    10.0000
  in kB      25.53471    25.29921    25.10958     0.00000     0.00000     0.35096
  largest force 19.4 meV/Å
point 8
DAV:  12    -0.243622066231E+03    0.59269E-06   -0.12763E-06 10264   0.253E-02
   1 F= -.24362207E+03 E0= -.24362207E+03  d E =-.280514E-83  mag=    10.0000
  in kB      25.64203    25.86854    25.60871     0.00000     0.00000     0.40495
  largest force 10.3 meV/Å
point 9
DAV:  11    -0.243619520909E+03    0.80975E-06   -0.18638E-06 11144   0.266E-02
   1 F= -.24361952E+03 E0= -.24361952E+03  d E =-.890267E-84  mag=    10.0000
  in kB      26.31488    25.99375    26.24595     0.00000     0.00000     0.19801
  largest force 18.2 meV/Å
```

The last point's cell, positions and forces are:

```
  volume of cell :      245.48
      direct lattice vectors                 reciprocal lattice vectors
     0.000000000 -2.964539173  0.000000000     0.000000000 -0.337320555  0.000000000
    -5.130819287 -0.000000000  0.008837422    -0.194936564 -0.000000000 -0.020852563
     1.726679052 -0.000000000-16.141559608    -0.000106727 -0.000000000 -0.061963299

 POSITION                                       TOTAL-FORCE (eV/Angst)
 -----------------------------------------------------------------------------------
     -2.16699     -0.74113     -9.23247         0.002454      0.000000      0.003167
     -2.99882     -2.22340    -11.46576         0.002415     -0.000000     -0.000716
     -2.99002     -2.22340     -4.67926         0.008410     -0.000000     -0.002376
     -3.87753     -0.74113     -6.87902         0.003505     -0.000000     -0.001855
     -2.96313     -2.22340    -15.09523        -0.017375      0.000000      0.005393
     -2.98542     -2.22340     -1.04894         0.003805      0.000000      0.004636
      0.47069     -2.22340     -9.25378        -0.000415      0.000000      0.002853
     -1.23964     -2.22340     -6.90103         0.000393      0.000000      0.000450
     -0.41586     -0.74113    -11.45348        -0.003696      0.000000      0.000259
     -0.40914     -0.74113     -4.66727         0.002494     -0.000000     -0.002539
     -0.41353     -0.74113    -15.08386        -0.003391      0.000000      0.002389
     -0.43415     -0.74113     -1.03683        -0.004583      0.000000      0.000598
     -3.86222     -0.74113    -10.55681         0.003892     -0.000000     -0.002313
      0.45512     -2.22340     -5.57530         0.000748     -0.000000     -0.000180
     -3.84356     -0.74113     -0.00749        -0.005358     -0.000000     -0.000073
      0.44418     -2.22340    -16.12445         0.008547     -0.000000     -0.005726
     -2.97400     -2.22340     -8.05134        -0.001219     -0.000000     -0.000821
     -1.28667     -2.22340    -10.47814        -0.001687     -0.000000     -0.000471
     -2.12033     -0.74113     -5.65549        -0.001529      0.000000      0.000361
     -0.43258     -0.74113     -8.08159        -0.001048      0.000000      0.000499
     -2.95294     -2.22340    -13.28359         0.002790     -0.000000     -0.004858
     -2.95952     -2.22340     -2.86607         0.001236      0.000000      0.000804
     -0.44151     -0.74113    -13.26678         0.001898     -0.000000     -0.001829
     -0.45214     -0.74113     -2.84869        -0.002286      0.000000      0.002347
 -----------------------------------------------------------------------------------
    total drift:                               -0.012831      0.000000     -0.000834
```

The levels, in eV, are:

```
on the mesh  k = 0.1667 0.0000 0.5000  spin 1  highest filled 6.1109  lowest empty 7.3611
on the mesh  k = 0.0000 0.0000 0.0000  spin 2  highest filled 6.0538  lowest empty 7.0031
at an edge   k = 0.0000 0.0000 0.0000  spin 1  highest filled 6.1088  lowest empty 7.1042
at an edge   k = 0.0000 0.0000 0.0000  spin 2  highest filled 6.0540  lowest empty 7.0026
```

The gap is 7.0026 − 6.1109 = 0.8917 eV.

At a target of 10.00 GPa the points were:

```
point 1
DAV:  30    -0.242543630163E+03   -0.76105E-06   -0.80440E-07 11400   0.212E-02
   1 F= -.24254363E+03 E0= -.24254363E+03  d E =-.333044E-17  mag=    10.0000
  in kB     153.43259   158.42251   122.42865     0.00000     0.00000     1.30971
  largest force 1980.3 meV/Å
point 2
DAV:  20    -0.243281528794E+03    0.39999E-06   -0.62271E-07  9848   0.208E-02
   1 F= -.24328153E+03 E0= -.24328153E+03  d E =-.201348E-29  mag=    10.0000
  in kB      84.72891    85.28032    78.70358     0.00000     0.00000     0.93211
  largest force 588.6 meV/Å
point 3
DAV:  15    -0.243335390060E+03   -0.64313E-06   -0.34445E-06 14128   0.403E-02
   1 F= -.24333539E+03 E0= -.24333539E+03  d E =-.101648E-12  mag=    10.0000
  in kB      77.49407    77.16101    77.66888     0.00000     0.00000     0.33819
  largest force 61.3 meV/Å
point 4
DAV:  15    -0.243347149941E+03    0.71408E-06   -0.14633E-06 10288   0.266E-02
   1 F= -.24334715E+03 E0= -.24334715E+03  d E =-.718062E-11  mag=    10.0000
  in kB      75.23930    75.12008    75.13272     0.00000     0.00000     0.41053
  largest force 27.1 meV/Å
point 5
DAV:  12    -0.243346141594E+03   -0.78086E-06   -0.68439E-06 17408   0.389E-02
   1 F= -.24334614E+03 E0= -.24334614E+03  d E =-.319249E-80  mag=    10.0000
  in kB      75.33289    75.24954    75.38272     0.00000     0.00000     0.26033
  largest force 16.9 meV/Å
point 6
DAV:  11    -0.243343423954E+03    0.77490E-06   -0.52617E-06 16704   0.369E-02
   1 F= -.24334342E+03 E0= -.24334342E+03  d E =-.290508E-85  mag=    10.0000
  in kB      75.69120    75.57631    75.54058     0.00000     0.00000     0.36652
  largest force 11.1 meV/Å
point 7
DAV:  11    -0.243343011391E+03    0.42692E-06   -0.68151E-07  8600   0.183E-02
   1 F= -.24334301E+03 E0= -.24334301E+03  d E =-.198839E-88  mag=    10.0000
  in kB      76.12828    75.89118    75.96766     0.00000     0.00000     0.33629
  largest force 8.6 meV/Å
```

The last point's cell, positions and forces are:

```
  volume of cell :      239.52
      direct lattice vectors                 reciprocal lattice vectors
    -0.000000000 -2.933328479  0.000000000     0.000000000 -0.340909655  0.000000000
    -5.075489634  0.000000000  0.007633300    -0.197056710  0.000000000 -0.020867678
     1.703954233 -0.000000000-16.090703011    -0.000093482  0.000000000 -0.062157588

 POSITION                                       TOTAL-FORCE (eV/Angst)
 -----------------------------------------------------------------------------------
     -2.14270     -0.73333     -9.20452         0.001067      0.000000      0.000619
     -2.96212     -2.20000    -11.43644         0.000596      0.000000     -0.000843
     -2.95557     -2.20000     -4.66001         0.002483      0.000000      0.000310
     -3.83545     -0.73333     -6.85854         0.002377     -0.000000     -0.001358
     -2.93906     -2.20000    -15.04292        -0.000935     -0.000000      0.000853
     -2.95541     -2.20000     -1.05189        -0.003575      0.000000      0.000648
      0.46346     -2.20000     -9.22448         0.000124     -0.000000      0.001953
     -1.22908     -2.20000     -6.87913         0.002745      0.000000      0.000922
     -0.41520     -0.73333    -11.42307        -0.002117      0.000000     -0.000450
     -0.41103     -0.73333     -4.64719         0.007109      0.000000     -0.000346
     -0.41518     -0.73333    -15.03088        -0.004211     -0.000000     -0.000542
     -0.43129     -0.73333     -1.03958        -0.002113      0.000000     -0.000397
     -3.81987     -0.73333    -10.52369        -0.000350     -0.000000     -0.001207
      0.44777     -2.20000     -5.55873         0.003794      0.000000     -0.000148
     -3.80415     -0.73333     -0.00740        -0.003427     -0.000000     -0.007930
      0.43353     -2.20000    -16.07506        -0.001914      0.000000      0.008060
     -2.94283     -2.20000     -8.02596        -0.002364      0.000000     -0.001284
     -1.27219     -2.20000    -10.44241         0.000023     -0.000000      0.000436
     -2.10002     -0.73333     -5.64169         0.001365      0.000000     -0.000980
     -0.42890     -0.73333     -8.05721        -0.001019      0.000000     -0.000571
     -2.92057     -2.20000    -13.24284        -0.000709     -0.000000      0.001239
     -2.92660     -2.20000     -2.85781        -0.002862      0.000000      0.000262
     -0.44196     -0.73333    -13.22528         0.000220     -0.000000      0.000865
     -0.45402     -0.73333     -2.84011         0.003695      0.000000     -0.000111
 -----------------------------------------------------------------------------------
    total drift:                               -0.001521      0.000000     -0.002061
```

The levels, in eV, are:

```
on the mesh  k = 0.1667 0.0000 0.5000  spin 1  highest filled 6.4245  lowest empty 7.6501
on the mesh  k = 0.0000 0.0000 0.0000  spin 2  highest filled 6.3575  lowest empty 7.2727
at an edge   k = 0.0000 0.0000 0.0000  spin 1  highest filled 6.4231  lowest empty 7.3792
at an edge   k = 0.0000 0.0000 0.0000  spin 2  highest filled 6.3572  lowest empty 7.2730
```

The gap is 7.2727 − 6.4245 = 0.8482 eV.

At a target of 15.00 GPa the points were:

```
point 1
DAV:  30    -0.240932959147E+03   -0.43619E-07   -0.77799E-07 11208   0.199E-02
   1 F= -.24093296E+03 E0= -.24093296E+03  d E =-.517693E-85  mag=    10.0000
  in kB     271.91858   278.15148   244.53637     0.00000     0.00000     1.68923
  largest force 2039.8 meV/Å
point 2
DAV:  21    -0.242656992919E+03    0.92831E-06   -0.16334E-06 11312   0.296E-02
   1 F= -.24265699E+03 E0= -.24265699E+03  d E =-.476620E-34  mag=    10.0000
  in kB     144.23159   158.66748   125.35016     0.00000     0.00000     2.06661
  largest force 775.1 meV/Å
point 3
DAV:  18    -0.242871252066E+03    0.67988E-06   -0.94543E-07 10120   0.232E-02
   1 F= -.24287125E+03 E0= -.24287125E+03  d E =-.459116E-16  mag=    10.0000
  in kB     126.43279   137.63541   118.48255     0.00000     0.00000     4.09481
  largest force 236.7 meV/Å
point 4
DAV:  15    -0.242922461029E+03    0.10639E-05   -0.43503E-06 15008   0.488E-02
   1 F= -.24292246E+03 E0= -.24292246E+03  d E =-.132653E-57  mag=    10.0000
  in kB     122.47810   130.23795   119.13660     0.00000     0.00000     3.07241
  largest force 311.2 meV/Å
point 5
DAV:  13    -0.242918273017E+03    0.11184E-05   -0.11711E-05 19656   0.653E-02
   1 F= -.24291827E+03 E0= -.24291827E+03  d E =-.962301E-52  mag=    10.0000
  in kB     123.10141   129.94913   121.69404     0.00000     0.00000     3.20503
  largest force 177.6 meV/Å
point 6
DAV:  12    -0.242915633781E+03    0.42045E-06   -0.71218E-06 18112   0.410E-02
   1 F= -.24291563E+03 E0= -.24291563E+03  d E =-.263564E-51  mag=    10.0000
  in kB     123.86395   129.42969   122.98412     0.00000     0.00000     2.42368
  largest force 132.3 meV/Å
point 7
DAV:  13    -0.242913132141E+03    0.49677E-06   -0.15571E-06 10960   0.402E-02
   1 F= -.24291313E+03 E0= -.24291313E+03  d E =-.185807E-51  mag=    10.0000
  in kB     125.93503   128.21970   125.87098     0.00000     0.00000     0.72832
  largest force 55.0 meV/Å
point 8
DAV:  12    -0.242922245180E+03    0.31490E-06   -0.38666E-06 14792   0.334E-02
   1 F= -.24292225E+03 E0= -.24292225E+03  d E =-.410107E-48  mag=    10.0000
  in kB     126.33512   127.09701   125.96992     0.00000     0.00000     0.34866
  largest force 37.7 meV/Å
point 9
DAV:  13    -0.242938274231E+03   -0.10048E-06   -0.13185E-06 10048   0.229E-02
   1 F= -.24293827E+03 E0= -.24293827E+03  d E =-.318199E-45  mag=    10.0000
  in kB     125.07627   124.77399   124.54903     0.00000     0.00000     0.33023
  largest force 23.8 meV/Å
point 10
DAV:  12    -0.242945827659E+03   -0.39866E-06   -0.78713E-06 17792   0.414E-02
   1 F= -.24294583E+03 E0= -.24294583E+03  d E =-.846042E-43  mag=    10.0000
  in kB     124.45152   123.57355   124.10443     0.00000     0.00000     0.37999
  largest force 17.1 meV/Å
point 11
DAV:  13    -0.242936326336E+03   -0.21701E-06   -0.94798E-07  8768   0.193E-02
   1 F= -.24293633E+03 E0= -.24293633E+03  d E =-.355440E-44  mag=    10.0000
  in kB     124.65234   124.53939   124.56536     0.00000     0.00000     0.43126
  largest force 10.0 meV/Å
```

The last point's cell, positions and forces are:

```
  volume of cell :      234.30
      direct lattice vectors                 reciprocal lattice vectors
     0.000000000 -2.905566087  0.000000000     0.000000000 -0.344167013  0.000000000
    -5.025466810  0.000000000  0.008879280    -0.199023559 -0.000000000 -0.020980307
     1.691819541 -0.000000000-16.048952137    -0.000110112 -0.000000000 -0.062320972

 POSITION                                       TOTAL-FORCE (eV/Angst)
 -----------------------------------------------------------------------------------
     -2.11921     -0.72639     -9.18042        -0.000073      0.000000      0.001532
     -2.92871     -2.17917    -11.41234         0.004987     -0.000000      0.000695
     -2.91904     -2.17917     -4.64225        -0.008430      0.000000     -0.002227
     -3.79390     -0.72639     -6.83939        -0.002585      0.000000      0.001889
     -2.90207     -2.17917    -14.99869        -0.001697     -0.000000     -0.000240
     -2.92406     -2.17917     -1.05478        -0.000936      0.000000     -0.000921
      0.45910     -2.17917     -9.20073         0.000638      0.000000      0.001916
     -1.21550     -2.17917     -6.86025        -0.001959      0.000000     -0.000243
     -0.41368     -0.72639    -11.39731        -0.006408      0.000000     -0.007703
     -0.40691     -0.72639     -4.62852        -0.003731     -0.000000     -0.002741
     -0.40786     -0.72639    -14.98492         0.005619      0.000000      0.002233
     -0.42947     -0.72639     -1.04105         0.007203      0.000000      0.000667
     -3.78051     -0.72639    -10.49500         0.009416      0.000000      0.002090
      0.44579     -2.17917     -5.54457         0.000389     -0.000000      0.002702
     -3.76636     -0.72639     -0.01188         0.000623     -0.000000      0.008871
      0.43463     -2.17917    -16.02768         0.001180     -0.000000     -0.008522
     -2.91272     -2.17917     -8.00342        -0.000601      0.000000     -0.002832
     -1.25847     -2.17917    -10.41160         0.001985     -0.000000     -0.001541
     -2.07635     -0.72639     -5.62929        -0.005069     -0.000000      0.000862
     -0.42222     -0.72639     -8.03664         0.000516      0.000000     -0.001731
     -2.88431     -2.17917    -13.20857        -0.002470      0.000000      0.005334
     -2.89308     -2.17917     -2.85017        -0.000933     -0.000000     -0.004293
     -0.43848     -0.72639    -13.18965         0.002469      0.000000      0.003486
     -0.45035     -0.72639     -2.83174        -0.000132      0.000000      0.000716
 -----------------------------------------------------------------------------------
    total drift:                                0.001437     -0.000000      0.001402
```

The levels, in eV, are:

```
on the mesh  k = 0.0000 0.0000 0.0000  spin 1  highest filled 6.7125  lowest empty 7.6310
on the mesh  k = 0.0000 0.0000 0.0000  spin 2  highest filled 6.6369  lowest empty 7.5174
at an edge   k = 0.0000 0.0000 0.0000  spin 1  highest filled 6.7125  lowest empty 7.6305
at an edge   k = 0.0000 0.0000 0.0000  spin 2  highest filled 6.6368  lowest empty 7.5174
```

The gap is 7.5174 − 6.7125 = 0.8049 eV.

Together, the points are:

| pressure (GPa) | volume (Å³/atom) | energy (meV/atom) | a, b, c (Å) | space group | gap (eV) | cell's moment (μB) | largest atom's moment (μB) | Cu–O (Å) | Fe–O (Å) | Ni–O (Å) |
| --- | --- | --- | --- | --- | --- | --- | --- | --- | --- | --- |
| -1.964 | 10.637 | 0.78 | 5.2196, 3.0134, 16.3287 | P21/m | 0.946 | 10.00 | 3.96 | 1.8336 | 2.0432 | 2.0936 |
| 0.000 | 10.510 | 0.00 | 5.1925, 2.9984, 16.2956 | P21/m | 0.930 | 10.00 | 3.96 | 1.8281 | 2.0360 | 2.0847 |
| 2.015 | 10.394 | 0.68 | 5.1683, 2.9844, 16.2653 | Pm | 0.913 | 10.00 | 3.95 | 1.8225 | 2.0294 | 2.0767 |
| 4.992 | 10.228 | 4.35 | 5.1308, 2.9645, 16.2336 | P21/m | 0.892 | 10.00 | 3.94 | 1.8153 | 2.0200 | 2.0651 |
| 10.033 | 9.980 | 15.87 | 5.0755, 2.9333, 16.1807 | P21/m | 0.848 | 10.00 | 3.93 | 1.8040 | 2.0058 | 2.0476 |
| 14.946 | 9.763 | 32.82 | 5.0255, 2.9056, 16.1379 | P21/m | 0.805 | 10.00 | 3.91 | 1.7939 | 1.9933 | 2.0323 |

By 14.95 GPa the crystal's lengths have changed by -2.43% on average, and its mean bond lengths by -1.87% for Cu–O, -2.10% for Fe–O and -2.51% for Ni–O. The columns of bonds follow the same pairs of atoms at every pressure, those that at rest are within 1.2 times an atom's nearest distance and under 1 Å longer than the sum of the covalent radii, or else under 1.1 times that sum, counting only a cation's distances to anions.

The Birch–Murnaghan equation of third order is P = (3K/2)(x⁷ − x⁵)[1 + (3/4)(K′ − 4)(x² − 1)], with x = (V₀/V)^(1/3). With V₀ held at 10.510 Å³/atom, a fit to 6 points gives K = 173.2 ± 1.7 GPa and K′ = 4.27 ± 0.30, where the error bars are the standard errors of the fit. It returns the pressures -2.032 0.000 1.972 4.988 10.008 14.961 GPa, and misses none by more than 0.068. The same equation fitted to the energies, with V₀ free, gives V₀ = 10.512 Å³/atom, K = 172.9 GPa and K′ = 4.29. A single crystal under pressure has the same stress everywhere, so K should equal Reuss's bound from the elastic tensor, which is 174.8 GPa.

The parabola through the three points nearest to zero pressure gives the gap a slope of -8.3 ± 0.4 meV/GPa. Against the logarithm of the volume the slope, which is the gap's deformation potential, is +1.43 ± 0.09 eV. The error bar is the largest change as further points join the fit.

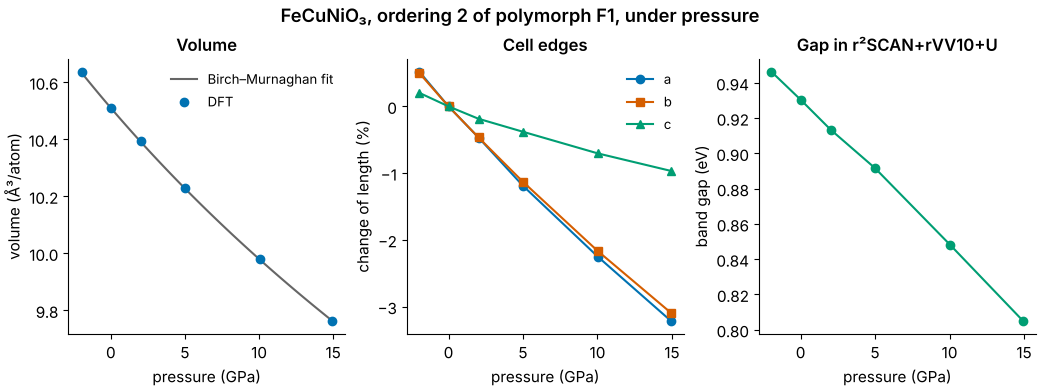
The volume of ordering 2 of polymorph F1 against pressure (left), and the change in its cell's edges (middle) and its gap in DFT (right). That is the conventional P21/m cell of these runs, whose a, b and c at rest are 5.19, 3.00 and 16.30 Å. At 14.95 GPa the volume is 7.1% smaller than at rest.

### As a strained film

The (0 0 1) planes are the lattice's most widely spaced, with the normal (0.00, 0.00, 1.00), and are the one orientation tried for a film. That plane is stretched or squeezed equally in all directions, as a substrate would hold it, with a positive misfit for a stretch, while the atoms, the thickness and the tilt of the cell's third axis relax. The cell is bulk crystal, with no surface or interface.

At a misfit of -3.0% the points were:

```
point 1
DAV:  28    -0.242985423493E+03   -0.10598E-05   -0.16068E-06 11784   0.211E-02
   1 F= -.24298542E+03 E0= -.24298542E+03  d E =-.867134E-29  mag=    10.0000
  in kB      99.77163   101.86802    18.58142     0.00000     0.00000     1.05051
  largest force 1911.3 meV/Å
point 2
DAV:  20    -0.243293162011E+03    0.10445E-05   -0.64241E-07 10448   0.236E-02
   1 F= -.24329316E+03 E0= -.24329316E+03  d E =-.204162E-71  mag=    10.0000
  in kB      61.47559    63.72977   -37.03461     0.00000     0.00000     1.10440
  largest force 269.8 meV/Å
point 3
DAV:  16    -0.243303973400E+03   -0.99355E-06   -0.28821E-06 13000   0.449E-02
   1 F= -.24330397E+03 E0= -.24330397E+03  d E =-.101304E-40  mag=    10.0000
  in kB      66.53042    68.97918   -24.51913     0.00000     0.00000    -0.26197
  largest force 34.2 meV/Å
point 4
DAV:  18    -0.243303747816E+03   -0.10978E-05   -0.22836E-06 11912   0.696E-02
   1 F= -.24330375E+03 E0= -.24330375E+03  d E =-.251583E-27  mag=    10.0000
  in kB      67.92288    70.38943   -21.62845     0.00000     0.00000     1.10106
  largest force 65.2 meV/Å
point 5
DAV:  14    -0.243305393186E+03    0.43562E-06   -0.93087E-06 18264   0.808E-02
   1 F= -.24330539E+03 E0= -.24330539E+03  d E =-.369032E-19  mag=    10.0000
  in kB      66.27640    68.82523   -24.42065     0.00000     0.00000    -0.00489
  largest force 11.9 meV/Å
point 6
DAV:  14    -0.243305420909E+03    0.96770E-09   -0.31084E-06 13480   0.499E-02
   1 F= -.24330542E+03 E0= -.24330542E+03  d E =-.588186E-17  mag=    10.0000
  in kB      67.13487    69.55308   -23.46023     0.00000     0.00000     0.24809
  largest force 26.4 meV/Å
point 7
DAV:  13    -0.243305380341E+03   -0.14337E-06   -0.30638E-06 14392   0.413E-02
   1 F= -.24330538E+03 E0= -.24330538E+03  d E =-.132946E-14  mag=    10.0000
  in kB      66.74221    69.28590   -23.86876     0.00000     0.00000     0.02670
  largest force 4.8 meV/Å
```

The last point's cell, positions and forces are:

```
  volume of cell :      241.88
      direct lattice vectors                 reciprocal lattice vectors
     0.000000000 -2.908445200  0.000000000     0.000000000 -0.343826317  0.000000000
    -5.036757029 -0.000000000  0.003191968    -0.198553225 -0.000000000 -0.020160094
     1.676588835  0.000000000-16.512428986    -0.000038382 -0.000000000 -0.060564339

 POSITION                                       TOTAL-FORCE (eV/Angst)
 -----------------------------------------------------------------------------------
     -2.12915     -0.72711     -9.45831        -0.000774     -0.000000     -0.000054
     -2.94757     -2.18133    -11.76782        -0.002585     -0.000000     -0.000103
     -2.94552     -2.18133     -4.74772         0.004625      0.000000      0.000238
     -3.81253     -0.72711     -7.02796         0.001625     -0.000000     -0.000668
     -2.93271     -2.18133    -15.43196         0.000310      0.000000      0.000387
     -2.93206     -2.18133     -1.08620        -0.000572     -0.000000      0.001105
      0.45020     -2.18133     -9.48117        -0.000395     -0.000000      0.000537
     -1.23310     -2.18133     -7.05138         0.001309      0.000000     -0.000483
     -0.41532     -0.72711    -11.76146        -0.002913     -0.000000     -0.000695
     -0.41537     -0.72711     -4.74202         0.003730     -0.000000      0.000032
     -0.42433     -0.72711    -15.42280        -0.000513      0.000000     -0.000882
     -0.42323     -0.72711     -1.07679        -0.002385     -0.000000      0.000053
     -3.80081     -0.72711    -10.81754         0.001537     -0.000000      0.002993
      0.43863     -2.18133     -5.69123         0.001382      0.000000     -0.003286
     -3.77421     -0.72711     -0.00709        -0.002824      0.000000     -0.003850
      0.41806     -2.18133    -16.50162        -0.000626      0.000000      0.003937
     -2.92861     -2.18133     -8.24303        -0.000665      0.000000     -0.000250
     -1.26857     -2.18133    -10.73848         0.001062      0.000000      0.001070
     -2.09354     -0.72711     -5.77156         0.000159     -0.000000     -0.000944
     -0.43365     -0.72711     -8.26628        -0.000690     -0.000000      0.000843
     -2.91471     -2.18133    -13.60353        -0.001892      0.000000      0.000701
     -2.91517     -2.18133     -2.91910        -0.000009     -0.000000      0.000480
     -0.44256     -0.72711    -13.59020         0.000274     -0.000000     -0.000280
     -0.44619     -0.72711     -2.90559         0.000830     -0.000000     -0.000881
 -----------------------------------------------------------------------------------
    total drift:                                0.004050     -0.000000      0.001285
```

The levels, in eV, are:

```
on the mesh  k = 0.0000 0.0000 0.0000  spin 1  highest filled 6.2894  lowest empty 7.1786
on the mesh  k = 0.0000 0.0000 0.0000  spin 2  highest filled 6.2132  lowest empty 7.0826
at an edge   k = 0.0000 0.0000 0.0000  spin 1  highest filled 6.2890  lowest empty 7.1783
at an edge   k = 0.0000 0.0000 0.0000  spin 2  highest filled 6.2129  lowest empty 7.0829
```

The gap is 7.0826 − 6.2894 = 0.7932 eV.

At a misfit of -1.5% the points were:

```
point 1
DAV:  33    -0.243381598933E+03   -0.98116E-06   -0.84177E-07 10904   0.145E-02
   1 F= -.24338160E+03 E0= -.24338160E+03  d E =-.572373-100  mag=    10.0000
  in kB      47.17247    49.48154    21.49269     0.00000     0.00000    -1.05602
  largest force 1510.7 meV/Å
point 2
DAV:  19    -0.243516404035E+03   -0.46486E-06   -0.19026E-06 12664   0.708E-02
   1 F= -.24351640E+03 E0= -.24351640E+03  d E =-.157790E-20  mag=    10.0000
  in kB      14.57821    13.33020   -30.93759     0.00000     0.00000     0.77773
  largest force 1281.3 meV/Å
point 3
DAV:  23    -0.243506163883E+03    0.38380E-06   -0.10537E-06 10640   0.255E-02
   1 F= -.24350616E+03 E0= -.24350616E+03  d E =-.592285E-68  mag=    10.0000
  in kB       9.90755    10.83907   -27.19925     0.00000     0.00000     5.18603
  largest force 870.0 meV/Å
point 4
DAV:  23    -0.243594788896E+03   -0.61086E-06   -0.10348E-06 10304   0.276E-02
   1 F= -.24359479E+03 E0= -.24359479E+03  d E =-.721150E-87  mag=    10.0000
  in kB      19.35724    19.78058   -27.39302     0.00000     0.00000     0.12462
  largest force 280.0 meV/Å
point 5
DAV:  22    -0.243595264177E+03   -0.52994E-06   -0.25555E-06 10944   0.248E-02
   1 F= -.24359526E+03 E0= -.24359526E+03  d E =-.220705E-83  mag=    10.0000
  in kB      18.75476    20.58971   -28.15129     0.00000     0.00000     1.87900
  largest force 296.7 meV/Å
point 6
DAV:  21    -0.243608603648E+03    0.13679E-08   -0.86692E-07 10080   0.381E-02
   1 F= -.24360860E+03 E0= -.24360860E+03  d E =-.106687E-85  mag=    10.0000
  in kB      20.90044    19.63551   -26.04405     0.00000     0.00000     4.06680
  largest force 223.8 meV/Å
point 7
DAV:  21    -0.243608579061E+03   -0.23367E-06   -0.67464E-06 13040   0.384E-02
   1 F= -.24360858E+03 E0= -.24360858E+03  d E =-.539037E-94  mag=    10.0000
  in kB      20.89532    21.11310   -19.95512     0.00000     0.00000     0.40979
  largest force 177.0 meV/Å
point 8
DAV:  16    -0.243621055608E+03    0.88350E-06   -0.23179E-06 13128   0.622E-02
   1 F= -.24362106E+03 E0= -.24362106E+03  d E =-.493673E-85  mag=    10.0000
  in kB      19.38580    20.19477   -24.17599     0.00000     0.00000     1.37518
  largest force 94.8 meV/Å
point 9
DAV:  14    -0.243621479655E+03    0.79181E-06   -0.17617E-06 11848   0.253E-02
   1 F= -.24362148E+03 E0= -.24362148E+03  d E =-.147295E-88  mag=    10.0000
  in kB      20.13937    20.62893   -22.85979     0.00000     0.00000     2.02752
  largest force 87.0 meV/Å
point 10
DAV:  12    -0.243621826515E+03   -0.39870E-06   -0.42550E-06 15560   0.312E-02
   1 F= -.24362183E+03 E0= -.24362183E+03  d E =-.573534E-88  mag=    10.0000
  in kB      20.01434    20.50391   -23.14942     0.00000     0.00000     1.30979
  largest force 72.1 meV/Å
point 11
DAV:  12    -0.243622059477E+03    0.15720E-06   -0.44349E-06 15416   0.331E-02
   1 F= -.24362206E+03 E0= -.24362206E+03  d E =-.563605E-88  mag=    10.0000
  in kB      19.72227    20.36274   -22.95073     0.00000     0.00000     1.65681
  largest force 60.8 meV/Å
point 12
DAV:  11    -0.243622343489E+03   -0.70933E-06   -0.78286E-06 18816   0.420E-02
   1 F= -.24362234E+03 E0= -.24362234E+03  d E =-.648941E-88  mag=    10.0000
  in kB      19.85924    20.46597   -23.14088     0.00000     0.00000     1.21740
  largest force 63.7 meV/Å
point 13
DAV:  10    -0.243622553406E+03    0.37332E-06   -0.29349E-06 13552   0.288E-02
   1 F= -.24362255E+03 E0= -.24362255E+03  d E =-.238966E-88  mag=    10.0000
  in kB      19.73306    20.58675   -23.00198     0.00000     0.00000     1.05126
  largest force 40.4 meV/Å
point 14
DAV:  11    -0.243622557197E+03   -0.11717E-05   -0.12537E-06 10240   0.226E-02
   1 F= -.24362256E+03 E0= -.24362256E+03  d E =-.311489E-88  mag=    10.0000
  in kB      19.56636    20.51825   -23.29933     0.00000     0.00000     0.75014
  largest force 29.1 meV/Å
point 15
DAV:  11    -0.243622644780E+03    0.49923E-06   -0.83170E-07  9400   0.209E-02
   1 F= -.24362264E+03 E0= -.24362264E+03  d E =-.504911E-89  mag=    10.0000
  in kB      19.63234    20.71386   -23.32256     0.00000     0.00000     0.45159
  largest force 19.9 meV/Å
```

The last point's cell, positions and forces are:

```
  volume of cell :      247.08
      direct lattice vectors                 reciprocal lattice vectors
     0.000000000 -2.953421100  0.000000000     0.000000000 -0.338590389  0.000000000
    -5.114636834  0.000000000  0.006824342    -0.195544646 -0.000000000 -0.020492820
     1.714410251 -0.000000000-16.359083030    -0.000081573 -0.000000000 -0.061136669

 POSITION                                       TOTAL-FORCE (eV/Angst)
 -----------------------------------------------------------------------------------
     -2.15761     -0.73836     -9.36339         0.000452     -0.000000     -0.002111
     -2.98958     -2.21507    -11.63653         0.002694     -0.000000     -0.002048
     -2.98421     -2.21507     -4.72265        -0.007395     -0.000000      0.000486
     -3.86523     -0.73836     -6.96560        -0.004161     -0.000000     -0.000914
     -2.97043     -2.21507    -15.29533         0.004208     -0.000000     -0.012355
     -2.98155     -2.21507     -1.06417        -0.004192      0.000000     -0.004575
      0.46775     -2.21507     -9.38676        -0.000726      0.000000      0.001217
     -1.23954     -2.21507     -6.98885        -0.002969     -0.000000     -0.006348
     -0.41212     -0.73836    -11.62972         0.006454     -0.000000      0.003320
     -0.40929     -0.73836     -4.71611        -0.002237     -0.000000     -0.002103
     -0.42364     -0.73836    -15.28736         0.000286     -0.000000     -0.011493
     -0.43459     -0.73836     -1.05553        -0.008967     -0.000000     -0.014291
     -3.85144     -0.73836    -10.70939        -0.003961      0.000000      0.000838
      0.45389     -2.21507     -5.64234         0.000799      0.000000     -0.001652
     -3.83742     -0.73836     -0.00500         0.012045     -0.000000      0.015823
      0.43149     -2.21507    -16.34735         0.003146      0.000000      0.011092
     -2.96530     -2.21507     -8.16415         0.004605      0.000000      0.008235
     -1.28129     -2.21507    -10.63203         0.005268      0.000000      0.007017
     -2.11641     -0.73836     -5.72145        -0.004258     -0.000000     -0.006685
     -0.43247     -0.73836     -8.18876        -0.000313      0.000000      0.001350
     -2.95454     -2.21507    -13.47005        -0.001571     -0.000000      0.010717
     -2.95564     -2.21507     -2.89516        -0.003725     -0.000000      0.000147
     -0.44130     -0.73836    -13.45719         0.001469     -0.000000      0.004206
     -0.45224     -0.73836     -2.88222         0.003047     -0.000000      0.000127
 -----------------------------------------------------------------------------------
    total drift:                                0.009585     -0.000000      0.002299
```

The levels, in eV, are:

```
on the mesh  k = 0.0000 0.0000 0.0000  spin 1  highest filled 6.0261  lowest empty 6.9907
on the mesh  k = 0.0000 0.0000 0.0000  spin 2  highest filled 5.9653  lowest empty 6.8943
at an edge   k = 0.0000 0.0000 0.0000  spin 1  highest filled 6.0269  lowest empty 6.9904
at an edge   k = 0.0000 0.0000 0.0000  spin 2  highest filled 5.9660  lowest empty 6.8942
```

The gap is 6.8942 − 6.0269 = 0.8673 eV.

At a misfit of +1.5% the points were:

```
point 1
DAV:  26    -0.243627436627E+03    0.96210E-06   -0.96557E-06 15472   0.383E-02
   1 F= -.24362744E+03 E0= -.24362744E+03  d E =-.223396E-13  mag=     9.9999
  in kB     -63.38833   -65.10654   -23.86131     0.00000     0.00000     0.40572
  largest force 132.9 meV/Å
point 2
DAV:  14    -0.243628805533E+03   -0.16759E-06   -0.11280E-06 10056   0.222E-02
   1 F= -.24362881E+03 E0= -.24362881E+03  d E =-.921604E-62  mag=    10.0000
  in kB     -61.89013   -63.63221   -22.35399     0.00000     0.00000     0.45566
  largest force 20.2 meV/Å
point 3
DAV:  14    -0.243629018908E+03   -0.88056E-06   -0.12596E-06 10680   0.280E-02
   1 F= -.24362902E+03 E0= -.24362902E+03  d E =-.290093E-38  mag=    10.0000
  in kB     -61.89905   -63.64126   -22.50991     0.00000     0.00000     0.18648
  largest force 21.9 meV/Å
point 4
DAV:  12    -0.243628905381E+03    0.13285E-06   -0.56930E-06 17120   0.365E-02
   1 F= -.24362891E+03 E0= -.24362891E+03  d E =-.957297E-26  mag=    10.0000
  in kB     -62.05351   -63.76572   -22.61442     0.00000     0.00000     0.51902
  largest force 4.1 meV/Å
```

The last point's cell, positions and forces are:

```
  volume of cell :      257.40
      direct lattice vectors                 reciprocal lattice vectors
    -0.000000000 -3.043373100  0.000000000     0.000000000 -0.328582782  0.000000000
    -5.270416092  0.000000000  0.008962536    -0.189773989  0.000000000 -0.020963481
     1.773058048 -0.000000000-16.050783756    -0.000105967  0.000000000 -0.062313959

 POSITION                                       TOTAL-FORCE (eV/Angst)
 -----------------------------------------------------------------------------------
     -2.23046     -0.76084     -9.17499        -0.000022     -0.000000     -0.000743
     -3.08474     -2.28253    -11.37428         0.001775     -0.000000      0.000654
     -3.08583     -2.28253     -4.67848        -0.002679     -0.000000      0.000366
     -3.99118     -0.76084     -6.84689        -0.000409     -0.000000      0.000045
     -3.04445     -2.28253    -15.02452        -0.001652      0.000000     -0.003093
     -3.06433     -2.28253     -1.02633        -0.000032     -0.000000      0.003935
      0.48867     -2.28253     -9.19496         0.000507      0.000000      0.000071
     -1.27199     -2.28253     -6.86730        -0.000230      0.000000      0.000455
     -0.41521     -0.76084    -11.36328         0.002841     -0.000000     -0.000246
     -0.41810     -0.76084     -4.66820        -0.001325     -0.000000     -0.000661
     -0.42341     -0.76084    -15.01515        -0.000797      0.000000     -0.004031
     -0.44306     -0.76084     -1.01669         0.001373      0.000000      0.002996
     -3.96406     -0.76084    -10.49220         0.002742     -0.000000     -0.000809
      0.46225     -2.28253     -5.54924        -0.000881      0.000000      0.000724
     -3.94526     -0.76084     -0.00554        -0.000404     -0.000000     -0.000026
      0.45875     -2.28253    -16.03561         0.000634     -0.000000      0.000388
     -3.05486     -2.28253     -8.00724        -0.000328      0.000000      0.000574
     -1.31813     -2.28253    -10.41939        -0.001070      0.000000      0.002225
     -2.18407     -0.76084     -5.62336         0.001467      0.000000     -0.001932
     -0.44764     -0.76084     -8.03467        -0.001548     -0.000000     -0.001311
     -3.03915     -2.28253    -13.20236        -0.003213     -0.000000      0.002402
     -3.05016     -2.28253     -2.85392        -0.002908      0.000000     -0.000772
     -0.44259     -0.76084    -13.18791         0.003510     -0.000000      0.000911
     -0.45928     -0.76084     -2.83935         0.002647     -0.000000     -0.002123
 -----------------------------------------------------------------------------------
    total drift:                                0.018018     -0.000000      0.001343
```

The levels, in eV, are:

```
on the mesh  k = 0.1667 0.0000 0.5000  spin 1  highest filled 5.5278  lowest empty 6.8311
on the mesh  k = 0.0000 0.0000 0.0000  spin 2  highest filled 5.4888  lowest empty 6.5080
at an edge   k = 0.0000 0.0000 0.0000  spin 1  highest filled 5.5197  lowest empty 6.6082
at an edge   k = 0.0000 0.0000 0.0000  spin 2  highest filled 5.4889  lowest empty 6.5071
```

The gap is 6.5071 − 5.5278 = 0.9793 eV.

At a misfit of +3.0% the points were:

```
point 1
DAV:  26    -0.243345163229E+03    0.41356E-06   -0.94289E-06 14872   0.379E-02
   1 F= -.24334516E+03 E0= -.24334516E+03  d E =-.382133E-22  mag=     9.9999
  in kB     -99.43881  -102.62170   -24.13271     0.00000     0.00000     0.37165
  largest force 135.8 meV/Å
point 2
DAV:  13    -0.243347089896E+03    0.88067E-06   -0.20378E-06 12392   0.328E-02
   1 F= -.24334709E+03 E0= -.24334709E+03  d E =-.177380E-60  mag=    10.0000
  in kB     -98.13868  -101.40183   -22.08814     0.00000     0.00000     0.55295
  largest force 21.8 meV/Å
point 3
DAV:  15    -0.243346464153E+03    0.66495E-07   -0.28356E-06 13552   0.302E-02
   1 F= -.24334646E+03 E0= -.24334646E+03  d E =-.218137E-48  mag=    10.0000
  in kB     -98.02895  -101.02759   -21.72382     0.00000     0.00000     0.07497
  largest force 31.2 meV/Å
point 4
DAV:  13    -0.243347359800E+03   -0.47620E-06   -0.35445E-06 14944   0.342E-02
   1 F= -.24334736E+03 E0= -.24334736E+03  d E =-.145346E-47  mag=    10.0000
  in kB     -98.01009  -101.13836   -21.94851     0.00000     0.00000     0.53182
  largest force 6.5 meV/Å
```

The last point's cell, positions and forces are:

```
  volume of cell :      262.58
      direct lattice vectors                 reciprocal lattice vectors
    -0.000000000 -3.088349000  0.000000000     0.000000000 -0.323797602  0.000000000
    -5.348304033 -0.000000000  0.009103602    -0.187011185  0.000000000 -0.021164671
     1.799490199  0.000000000-15.900308596    -0.000107072  0.000000000 -0.062903979

 POSITION                                       TOTAL-FORCE (eV/Angst)
 -----------------------------------------------------------------------------------
     -2.26392     -0.77209     -9.08452        -0.000524      0.000000     -0.000280
     -3.13072     -2.31626    -11.24788         0.000405      0.000000      0.000011
     -3.13479     -2.31626     -4.65442        -0.001383     -0.000000     -0.000445
     -4.05141     -0.77209     -6.78889        -0.000903      0.000000     -0.000349
     -3.09476     -2.31626    -14.89266        -0.001162      0.000000     -0.001605
     -3.11482     -2.31626     -1.00604        -0.000200     -0.000000      0.000534
      0.50188     -2.31626     -9.10228         0.000429      0.000000      0.000548
     -1.28559     -2.31626     -6.80726        -0.000057     -0.000000      0.000400
     -0.41382     -0.77209    -11.23674         0.000781     -0.000000      0.000353
     -0.41959     -0.77209     -4.64389        -0.000878      0.000000      0.000214
     -0.43255     -0.77209    -14.88482        -0.000869      0.000000     -0.000516
     -0.45244     -0.77209     -0.99798         0.000475     -0.000000      0.001887
     -4.01894     -0.77209    -10.38790         0.001857     -0.000000     -0.001502
      0.46950     -2.31626     -5.50290        -0.002020      0.000000      0.001720
     -4.00808     -0.77209     -0.00226         0.000280      0.000000     -0.000203
      0.46072     -2.31626    -15.88833        -0.000705     -0.000000      0.000096
     -3.09603     -2.31626     -7.93143         0.000904      0.000000     -0.000194
     -1.33436     -2.31626    -10.31876        -0.002834     -0.000000      0.002051
     -2.21535     -0.77209     -5.57328         0.006112      0.000000     -0.002189
     -0.45350     -0.77209     -7.95994         0.000967      0.000000      0.000111
     -3.09609     -2.31626    -13.07316         0.000651     -0.000000     -0.000021
     -3.10698     -2.31626     -2.83105         0.000401     -0.000000     -0.000868
     -0.43807     -0.77209    -13.06008        -0.000510      0.000000      0.000302
     -0.45605     -0.77209     -2.81800        -0.001216     -0.000000     -0.000053
 -----------------------------------------------------------------------------------
    total drift:                                0.005565     -0.000000      0.000757
```

The levels, in eV, are:

```
on the mesh  k = 0.3333 0.0000 0.0000  spin 1  highest filled 5.2937  lowest empty 6.6773
on the mesh  k = 0.0000 0.0000 0.0000  spin 2  highest filled 5.2588  lowest empty 6.3072
at an edge   k = 0.0000 0.0000 0.0000  spin 1  highest filled 5.2754  lowest empty 6.4114
at an edge   k = 0.0000 0.0000 0.0000  spin 2  highest filled 5.2588  lowest empty 6.3074
```

The gap is 6.3072 − 5.2937 = 1.0135 eV.

The stress that the unstrained cell keeps does work on any strain, which would favour one sign. So the strain energy is the energy less V₀ σ₀:ε, where ε is the whole strain of the relaxed cell. Together, the points are:

| misfit (%) | energy (meV/atom) | strain energy (meV/atom) | from the elastic tensor (meV/atom) | mean tension in the plane (GPa) | strain along the normal (%) | space group | gap (eV) | cell's moment (μB) | largest atom's moment (μB) |
| --- | --- | --- | --- | --- | --- | --- | --- | --- | --- |
| -3.0 | 17.44 | 17.41 | 16.50 | -9.210 | 1.92 | P21/m | 0.793 | 10.00 | 3.93 |
| -1.5 | 4.22 | 4.20 | 4.13 | -4.375 | 0.96 | P21/m | 0.867 | 10.00 | 3.94 |
| 0.0 | 0.00 | 0.00 | 0.00 | 0.000 | 0.00 | P21/m | 0.930 | 10.00 | 3.96 |
| 1.5 | 3.96 | 3.98 | 4.13 | 4.029 | -0.95 | Pm | 0.979 | 10.00 | 3.97 |
| 3.0 | 15.69 | 15.72 | 16.50 | 7.740 | -1.88 | P21/m | 1.014 | 10.00 | 3.98 |

The elastic tensor gives this plane a biaxial modulus M of 279.6 GPa, an energy of M e² per volume, and a strain along the normal of -0.64 e. The strain energies depart from that as the response stops being linear.

A strain can split a band edge or change which band it is, so the gap's slope is given for each side, from the unstrained point and the nearest other. For each 1% by which the misfit rises it is +42 ± 4 meV when squeezed and +33 ± 5 meV when stretched. The error bar is the change when the further point is used instead.

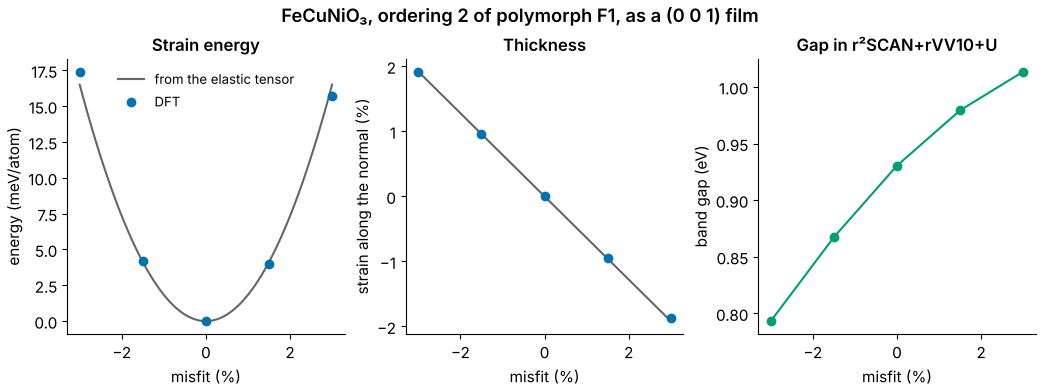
The strain energy of ordering 2 of polymorph F1 when its (0 0 1) plane is stretched or squeezed equally in all directions (left), and its strain along the normal (middle) and its gap in DFT (right). The grey lines are what the elastic tensor predicts.

### The polymorph's average

This polymorph has several orderings. The values are means over 2 of them, weighted by their shares at 300 K: ordering 1, F1-4, 48 atoms in C2, standing for 65% of the weight; ordering 2, F1-1, 24 atoms in P21/m, standing for 25% of the weight. Those shares are scaled to add to one, so the other orderings are not covered, and a mean's error bar is the same mean of their bars.

| ordering | share | K (GPa) | K′ | gap's slope (meV/GPa) | deformation potential (eV) |
| --- | --- | --- | --- | --- | --- |
| 1 | 0.647 | 175.9 | 3.83 | -9.1 | 1.59 |
| 2 | 0.251 | 173.2 | 4.27 | -8.3 | 1.43 |
| mean |  | 175.2 ± 0.8 | 3.95 ± 0.17 | -8.9 ± 0.3 | 1.55 ± 0.05 |
| spread |  | 1.2 | 0.20 | 0.4 | 0.07 |

### How far to trust it

The error bars are those of the fits, and leave out the functional's error and the effect of temperature. These runs follow this polymorph alone, in its own cell and symmetry, so they would miss most transitions. These gaps are those of r²SCAN+rVV10+U, which are usually too small, so their changes mean more than their sizes.

## Ideal strength of FeCuNiO3, polymorph F1

The ideal strength is the highest stress that a perfect crystal bears before it gives way. A real one fails at its flaws far sooner, but the ideal strength sets the limit, and shows which bonds go first and whether shear or tension is the easier way to fail.

This polymorph has several orderings, and the values are for one of them: ordering 1, F1-4, 48 atoms in C2, standing for 65% of the weight at 300 K.

The settings and the unstrained structure are those of the elastic constants: VASP with plane waves up to 600 eV and r²SCAN+rVV10 with a Hubbard U of 2.8 eV on Fe's d shell (fitted to HSE06's moment) and 2.4 eV on Ni's d shell (fitted to HSE06's moment), in a cell of 48 atoms with a 4×4×2 k-mesh. There is no spin–orbit coupling. The spins are parallel, since no other order had been established for this structure in a cell of this size. A load is applied in steps, each to the last one's relaxed cell. One strain is imposed, and the other five and the atoms relax until those stresses match the unstrained cell's, to forces under 10 meV/Å, or 20 after eight points. A relaxation starts from a guess in the open learned potential PET-OMat, where that stays near the start. That guess could break a bond too soon, so where the stress falls by over 3% straight after its highest, the step is done again without it. So only the first peak is found, which may be a slip or a change of structure rather than a fracture. The first pull is across the most widely spaced planes. The shear slides the most widely spaced planes along their shortest repeat, in one sense only. The cell keeps whatever symmetry the load leaves it, so a weaker way of failing that breaks that symmetry, or needs a larger cell, would be missed. The numbers of k-points and of points in the Fourier grids stay as they were, so along a stretch the k-mesh gets finer and the grids coarser.

For each point the listings have VASP's last cycle, its energy in eV and its stress, and then the largest force. The stress is in kbar, in the order xx, yy, zz, xy, yz, zx, and is positive in compression. In the tables it is multiplied by −0.1 and resolved on the load. It is the true stress, and the strain is the engineering one. Normal stresses first have the finite basis's offset taken off, which is 2.316 GPa, with tension positive, times the unstrained volume over the cell's own. The unstrained cell keeps a stress of -0.014 -0.012 -0.005 0.000 0.005 0.000 GPa, with tension positive and in the order xx, yy, zz, yz, xz, xy. Indices are the conventional cell's, and Cartesian directions refer to the frame that has x along a and y along b. The unstrained cell's last point was:

```
DAV:  14    -0.486504746845E+03   -0.25873E-06   -0.21748E-07 10888   0.640E-03
   1 F= -.48650475E+03 E0= -.48650475E+03  d E =-.207078E-25  mag=    56.0000
  in kB     -23.01847   -23.03479   -23.10201    -0.00000     0.00000    -0.05158
```

Gaps are followed on the k-mesh alone, whose points are in the calculated cell's reciprocal vectors, so the true one may be smaller.

The levels, in eV, are:

```
on the mesh  k = 0.0000 0.0000 0.0000  spin 1  highest filled 5.7747  lowest empty 7.7444
on the mesh  k = 0.0000 0.0000 0.5000  spin 2  highest filled 5.7340  lowest empty 6.5948
```

The gap is 6.5948 − 5.7747 = 0.8201 eV.

### The pull across (0 0 1)

In Cartesian axes the pull is along (0.00, 0.00, 1.00). Each step adds a strain of 4% to the last cell. At step 4 the stress fell when the relaxation started from the guess, so that run is set aside, and from that step on the listings are of runs without one.

Step 1:

```
point 1
DAV:  27    -0.485691381717E+03    0.20106E-05   -0.32415E-06 15328   0.902E-02
   1 F= -.48569138E+03 E0= -.48569138E+03  d E =-.518993E-28  mag=    55.9995
  in kB     -24.23789   -25.45733  -153.03361     0.00000    -0.00000    -0.22726
  largest force 124.6 meV/Å
point 2
DAV:  14    -0.485695724311E+03    0.18472E-05   -0.23419E-06 11960   0.250E-02
   1 F= -.48569572E+03 E0= -.48569572E+03  d E =-.297819E-49  mag=    56.0000
  in kB     -22.44942   -22.05261  -152.75996     0.00000    -0.00000     0.10255
  largest force 38.7 meV/Å
point 3
DAV:  15    -0.485694923811E+03    0.14872E-05   -0.17003E-06 11864   0.246E-02
   1 F= -.48569492E+03 E0= -.48569492E+03  d E =-.724412E-27  mag=    56.0000
  in kB     -22.45983   -22.35930  -152.93948     0.00000    -0.00000     0.00221
  largest force 21.7 meV/Å
point 4
DAV:  12    -0.485696243333E+03    0.78138E-06   -0.11757E-05 17392   0.398E-02
   1 F= -.48569624E+03 E0= -.48569624E+03  d E =-.102944E-20  mag=    56.0000
  in kB     -22.91250   -23.11828  -152.97722     0.00000    -0.00000    -0.04206
  largest force 15.3 meV/Å
point 5
DAV:  28    -0.485696241467E+03    0.95315E-07   -0.11016E-05 18080   0.400E-02
   1 F= -.48569624E+03 E0= -.48569624E+03  d E =-.530560E-21  mag=    55.9996
  in kB     -23.11541   -23.27593  -153.13192     0.00000    -0.00000    -0.04839
  largest force 16.1 meV/Å
point 6
DAV:  12    -0.485695790105E+03    0.73256E-06   -0.17896E-06 11648   0.256E-02
   1 F= -.48569579E+03 E0= -.48569579E+03  d E =-.136821E-64  mag=    56.0000
  in kB     -22.74028   -22.70277  -153.07163     0.00000    -0.00000     0.01535
  largest force 14.4 meV/Å
point 7
DAV:  10    -0.485695694014E+03   -0.17525E-06   -0.48330E-06 14184   0.303E-02
   1 F= -.48569569E+03 E0= -.48569569E+03  d E =-.135148E-56  mag=    56.0000
  in kB     -22.39151   -22.39794  -152.81303     0.00000    -0.00000    -0.00704
  largest force 12.0 meV/Å
point 8
DAV:   9    -0.485695739113E+03    0.73177E-06   -0.45262E-06 13848   0.327E-02
   1 F= -.48569574E+03 E0= -.48569574E+03  d E =-.484565E-53  mag=    56.0000
  in kB     -22.45988   -22.50215  -152.98010     0.00000    -0.00000     0.00329
  largest force 12.9 meV/Å
point 9
DAV:   8    -0.485695823931E+03    0.21447E-06   -0.94998E-06 16728   0.423E-02
   1 F= -.48569582E+03 E0= -.48569582E+03  d E =-.320361E-49  mag=    56.0000
  in kB     -22.78418   -22.83006  -153.02083     0.00000    -0.00000     0.00221
  largest force 9.5 meV/Å
```

The last point's cell, positions and forces are:

```
  volume of cell :      512.97
      direct lattice vectors                 reciprocal lattice vectors
    -0.000000000  5.914126520  0.000000000     0.097391676  0.169086677  0.009856319
    -5.133954359  2.957063260  0.000448410    -0.194783352  0.000000000 -0.019712639
    -1.709816220  0.000000000 16.894934122     0.000005170 -0.000000000  0.059189863

 POSITION                                       TOTAL-FORCE (eV/Angst)
 -----------------------------------------------------------------------------------
     -4.26567      7.42345      9.70566        -0.000375      0.001151      0.000149
     -3.41256      5.93186     12.04964         0.000225      0.001306      0.000003
     -3.41486      5.89579      4.83555         0.000260      0.001399     -0.001039
     -2.55672      1.44983      7.20294        -0.000364      0.001148     -0.000049
     -3.42182      5.91079     15.79366        -0.000302     -0.003478     -0.002426
     -3.42455      5.91752      1.08650         0.000347     -0.002243      0.002578
     -1.69299      5.93783      9.71291        -0.000030      0.001084      0.000275
     -3.43088      2.93873     12.04903        -0.000260      0.001399      0.001039
     -3.43319      2.97480      4.83495        -0.000225      0.001306     -0.000003
     -5.15276      2.98076      7.17167         0.000030      0.001084     -0.000275
     -3.42120      2.96046     15.79808        -0.000347     -0.002243     -0.002578
     -3.42392      2.95373      1.09093         0.000302     -0.003478      0.002426
     -1.72721      2.94186      9.67414         0.000145      0.001309     -0.000064
     -5.99851      4.42035     12.05001         0.000033      0.001454      0.001262
     -0.84724      1.46329      4.83458        -0.000033      0.001454     -0.001262
     -5.11854      5.89892      7.21045        -0.000145      0.001309      0.000064
     -5.98657      4.43614     15.80064         0.000063     -0.002951     -0.002437
     -0.85917      1.47908      1.08394        -0.000063     -0.002951      0.002437
     -4.28903      4.40689      9.68165         0.000364      0.001148      0.000049
     -5.97704      7.41170     12.04787         0.000186      0.001055     -0.000033
     -0.86870      4.45463      4.83671        -0.000186      0.001055      0.000033
     -2.58008      4.46638      7.17892         0.000375      0.001151     -0.000149
     -5.99037      7.39222     15.79118        -0.000670     -0.002634     -0.002732
     -0.85537      4.43515      1.09341         0.000670     -0.002634      0.002732
     -2.57114      1.46335     11.07977         0.001194     -0.006825     -0.002752
     -1.70762      5.90344      5.81102        -0.000828     -0.006521      0.001768
     -4.27849      7.39257     16.88225        -0.000341      0.009198      0.002483
     -5.13813      2.94638     11.07357         0.000828     -0.006521     -0.001768
     -1.71080      5.91272     16.88954        -0.000000      0.009351      0.000000
     -4.27461      4.42041      5.80482        -0.001194     -0.006825      0.002752
     -1.71080      2.95839     16.88954         0.000000      0.008541     -0.000000
     -2.56725      4.43551      0.00234         0.000341      0.009198     -0.002483
     -3.42883      5.91296      8.44857        -0.000445      0.000009     -0.001524
     -4.28252      7.39533      5.88501        -0.000101     -0.000116      0.001022
     -3.41691      2.95589      8.43601         0.000445      0.000009      0.001524
     -5.13059      5.91768     11.00071         0.000346     -0.000067      0.000992
     -0.85590      1.48793      8.44207         0.000000      0.000172      0.000000
     -2.56323      4.43827     10.99957         0.000101     -0.000116     -0.001022
     -1.71516      2.96062      5.88388        -0.000346     -0.000067     -0.000992
     -0.85590      4.42404      8.44207         0.000000     -0.001557     -0.000000
     -3.42444      5.90889     13.91758        -0.000226     -0.001235     -0.000601
     -3.42617      5.92040      2.95604         0.000100      0.000066      0.001000
     -3.41958      2.96333     13.92855        -0.000100      0.000066     -0.001000
     -3.42130      2.95183      2.96700         0.000226     -0.001235      0.000601
     -5.98442      4.44071     13.93064         0.000242     -0.000461     -0.000575
     -0.86133      1.48364      2.95395        -0.000242     -0.000461      0.000575
     -5.99067      7.39040     13.91511        -0.000470     -0.000900     -0.000193
     -0.85508      4.43333      2.96948         0.000470     -0.000900      0.000193
 -----------------------------------------------------------------------------------
    total drift:                               -0.000552     -0.025330      0.036561
```

The levels, in eV, are:

```
on the mesh  k = 0.0000 0.0000 0.5000  spin 1  highest filled 5.5990  lowest empty 7.5555
on the mesh  k = 0.0000 0.0000 0.5000  spin 2  highest filled 5.5372  lowest empty 6.3743
```

The gap is 6.3743 − 5.5990 = 0.7753 eV.

Step 2:

```
point 1
DAV:  28    -0.483217684706E+03    0.30351E-06   -0.17379E-06 13600   0.731E-02
   1 F= -.48321768E+03 E0= -.48321768E+03  d E =-.106621E-51  mag=    55.9997
  in kB     -23.46132   -23.51299  -283.33514     0.00000     0.00000    -0.05505
  largest force 88.9 meV/Å
point 2
DAV:  14    -0.483221101779E+03   -0.42521E-07   -0.22559E-06 11984   0.225E-02
   1 F= -.48322110E+03 E0= -.48322110E+03  d E =-.865725E-48  mag=    56.0000
  in kB     -21.99042   -21.97332  -282.36813     0.00000     0.00000     0.10471
  largest force 15.4 meV/Å
point 3
DAV:  12    -0.483221070700E+03   -0.77399E-06   -0.20104E-06 11648   0.271E-02
   1 F= -.48322107E+03 E0= -.48322107E+03  d E =-.636868E-35  mag=    56.0000
  in kB     -22.23041   -22.28133  -282.49065     0.00000     0.00000     0.02893
  largest force 10.6 meV/Å
point 4
DAV:  12    -0.483220546962E+03   -0.67428E-06   -0.21335E-06 11912   0.277E-02
   1 F= -.48322055E+03 E0= -.48322055E+03  d E =-.277714E-26  mag=    56.0000
  in kB     -22.61236   -22.64047  -282.66495     0.00000     0.00000     0.01493
  largest force 16.3 meV/Å
point 5
DAV:  11    -0.483220865544E+03    0.39393E-06   -0.22826E-06 11640   0.252E-02
   1 F= -.48322087E+03 E0= -.48322087E+03  d E =-.786488E-22  mag=    56.0000
  in kB     -22.56795   -22.56720  -282.60676     0.00000     0.00000     0.06086
  largest force 7.5 meV/Å
```

The last point's cell, positions and forces are:

```
  volume of cell :      521.63
      direct lattice vectors                 reciprocal lattice vectors
    -0.000000000  5.847748818 -0.000000000     0.098494148  0.171005977  0.009535834
    -5.076783078  2.923874409  0.003504902    -0.196988295 -0.000000000 -0.019071669
    -1.701229934 -0.000000000 17.571738973     0.000039292  0.000000000  0.056913368

 POSITION                                       TOTAL-FORCE (eV/Angst)
 -----------------------------------------------------------------------------------
     -4.22288      7.34387     10.12461        -0.001105     -0.005239     -0.002414
     -3.38197      5.86038     12.56734        -0.001646     -0.001256     -0.003770
     -3.38089      5.82818      5.00828         0.002735     -0.002049      0.004793
     -2.53948      1.44816      7.49647         0.001595     -0.004710     -0.000773
     -3.39452      5.84420     16.42587         0.000289      0.007170      0.002201
     -3.38601      5.84850      1.13496        -0.000114      0.006208     -0.002387
     -1.67964      5.87597     10.12806        -0.001467     -0.004437     -0.001538
     -3.39907      2.90430     12.55574        -0.002735     -0.002049     -0.004793
     -3.39799      2.93650      4.99668         0.001646     -0.001256      0.003770
     -5.10032      2.95210      7.43595         0.001467     -0.004437      0.001538
     -3.39395      2.92462     16.42906         0.000114      0.006208      0.002387
     -3.38544      2.92032      1.13815        -0.000289      0.007170     -0.002201
     -1.70617      2.92406     10.06065        -0.001598     -0.005522      0.000179
     -5.93797      4.36857     12.55777        -0.002518     -0.002392     -0.004713
     -0.84199      1.44470      5.00625         0.002518     -0.002392      0.004713
     -5.07379      5.84793      7.50336         0.001598     -0.005522     -0.000179
     -5.93137      4.38488     16.43262        -0.000042      0.006605      0.002112
     -0.84859      1.46101      1.13140         0.000042      0.006605     -0.002112
     -4.24048      4.37204     10.06755        -0.001595     -0.004710      0.000773
     -5.91803      7.32473     12.56707        -0.001862     -0.001931     -0.003146
     -0.86193      4.40086      4.99694         0.001862     -0.001931      0.003146
     -2.55708      4.41999      7.43941         0.001105     -0.005239      0.002414
     -5.93382      7.30794     16.42545         0.000384      0.006918      0.002261
     -0.84614      4.38407      1.13856        -0.000384      0.006918     -0.002261
     -2.55378      1.43728     11.54514        -0.000687     -0.002288     -0.001653
     -1.68849      5.82811      6.02488         0.001229     -0.001532      0.000989
     -4.24119      7.30839     17.56277         0.000330      0.007118     -0.000227
     -5.09147      2.90423     11.53914        -0.001229     -0.001532     -0.000989
     -1.70220      5.84550     17.56613        -0.000000      0.007366     -0.000000
     -4.22618      4.36116      6.01888         0.000687     -0.002288      0.001653
     -1.70220      2.92366     17.56613        -0.000000      0.006676     -0.000000
     -4.24000      4.38451     17.57298        -0.000330      0.007118      0.000227
     -3.39682      5.85282      8.78193        -0.000098     -0.004881      0.001926
     -4.23960      7.31123      6.11547         0.001235     -0.001968      0.001731
     -3.38314      2.92895      8.78209         0.000098     -0.004881     -0.001926
     -5.07950      5.85038     11.45199        -0.000377     -0.003509     -0.001968
     -0.85159      1.47712      8.78026         0.000000     -0.005619     -0.000000
     -2.54036      4.38736     11.44855        -0.001235     -0.001968     -0.001731
     -1.70046      2.92651      6.11202         0.000377     -0.003509      0.001968
     -0.85159      4.38145      8.78026        -0.000000     -0.005360      0.000000
     -3.39518      5.84055     14.48981         0.000199      0.002160      0.004768
     -3.38964      5.85084      3.06372         0.000428      0.000898     -0.004511
     -3.39032      2.92696     14.50030        -0.000428      0.000898      0.004511
     -3.38478      2.91668      3.07421        -0.000199      0.002160     -0.004768
     -5.92732      4.38840     14.50350        -0.000535      0.001057      0.004526
     -0.85264      1.46452      3.06052         0.000535      0.001057     -0.004526
     -5.93254      7.30504     14.48906         0.000089      0.002048      0.004847
     -0.84742      4.38116      3.07496        -0.000089      0.002048     -0.004847
 -----------------------------------------------------------------------------------
    total drift:                                0.000273     -0.052391      0.027666
```

The levels, in eV, are:

```
on the mesh  k = 0.0000 0.0000 0.5000  spin 1  highest filled 5.2993  lowest empty 7.0515
on the mesh  k = 0.0000 0.0000 0.0000  spin 2  highest filled 5.2091  lowest empty 6.0854
```

The gap is 6.0854 − 5.2993 = 0.7861 eV.

Step 3:

```
point 1
DAV:  29    -0.479100716213E+03   -0.19626E-05   -0.58915E-06 16032   0.105E-01
   1 F= -.47910072E+03 E0= -.47910072E+03  d E =-.548825E-73  mag=    55.9993
  in kB     -22.20765   -22.42294  -398.01088     0.00000    -0.00000    -0.01298
  largest force 66.2 meV/Å
point 2
DAV:  13    -0.479105797827E+03   -0.51639E-06   -0.98031E-06 16760   0.608E-02
   1 F= -.47910580E+03 E0= -.47910580E+03  d E =-.150207E-44  mag=    56.0000
  in kB     -21.77779   -21.65273  -394.39528    -0.00000    -0.00000     0.10680
  largest force 28.3 meV/Å
point 3
DAV:  12    -0.479106460260E+03    0.10121E-06   -0.69751E-06 17200   0.397E-02
   1 F= -.47910646E+03 E0= -.47910646E+03  d E =-.957109E-30  mag=    56.0000
  in kB     -22.06445   -22.02638  -394.06129    -0.00000    -0.00000     0.24982
  largest force 44.5 meV/Å
point 4
DAV:  10    -0.479106511896E+03   -0.19686E-06   -0.93237E-06 17552   0.477E-02
   1 F= -.47910651E+03 E0= -.47910651E+03  d E =-.184197E-23  mag=    56.0000
  in kB     -22.14083   -22.11576  -394.43813    -0.00000    -0.00000     0.22838
  largest force 17.1 meV/Å
point 5
DAV:  13    -0.479106303658E+03    0.94151E-07   -0.25800E-06 11952   0.249E-02
   1 F= -.47910630E+03 E0= -.47910630E+03  d E =-.190614E-19  mag=    56.0000
  in kB     -21.84648   -21.89794  -394.29442     0.00000    -0.00000     0.26668
  largest force 64.2 meV/Å
point 6
DAV:  12    -0.479106566821E+03   -0.15662E-05   -0.39652E-06 12968   0.309E-02
   1 F= -.47910657E+03 E0= -.47910657E+03  d E =-.370703E-16  mag=    56.0000
  in kB     -21.49575   -21.47271  -393.87662     0.00000    -0.00000     0.25346
  largest force 28.4 meV/Å
point 7
DAV:  11    -0.479106437387E+03    0.15183E-05   -0.36334E-06 12808   0.270E-02
   1 F= -.47910644E+03 E0= -.47910644E+03  d E =-.772500E-15  mag=    56.0000
  in kB     -21.48129   -21.45232  -393.80609    -0.00000    -0.00000     0.24504
  largest force 23.8 meV/Å
point 8
DAV:  12    -0.479106939154E+03   -0.10738E-05   -0.16588E-06 11424   0.252E-02
   1 F= -.47910694E+03 E0= -.47910694E+03  d E =-.137178E-13  mag=    56.0000
  in kB     -21.70329   -21.63756  -393.77152    -0.00000    -0.00000     0.27616
  largest force 12.0 meV/Å
point 9
DAV:  11    -0.479107466397E+03   -0.11311E-06   -0.41818E-06 13024   0.269E-02
   1 F= -.47910747E+03 E0= -.47910747E+03  d E =-.671384E-13  mag=    56.0000
  in kB     -21.87569   -21.97164  -393.88059     0.00000    -0.00000     0.37971
  largest force 37.0 meV/Å
point 10
DAV:  10    -0.479107677044E+03    0.14266E-05   -0.60472E-06 13792   0.385E-02
   1 F= -.47910768E+03 E0= -.47910768E+03  d E =-.238855E-12  mag=    56.0000
  in kB     -22.10504   -22.09056  -393.97786     0.00000    -0.00000     0.33666
  largest force 10.6 meV/Å
```

The last point's cell, positions and forces are:

```
  volume of cell :      533.23
      direct lattice vectors                 reciprocal lattice vectors
    -0.000000029  5.802384134 -0.000000003     0.099450111  0.172342951  0.009401150
    -5.029104826  2.901192042  0.015427693    -0.198900225 -0.000000001 -0.018802301
    -1.727895992 -0.000000000 18.278555308     0.000167878  0.000000000  0.054724789

 POSITION                                       TOTAL-FORCE (eV/Angst)
 -----------------------------------------------------------------------------------
     -4.20522      7.31823     10.59495        -0.003247      0.007292     -0.001786
     -3.39697      5.79270     13.09555        -0.006225      0.003368      0.000405
     -3.35248      5.77705      5.21354         0.006785      0.003598     -0.002016
     -2.55238      1.49004      7.85100         0.004337     -0.005235     -0.001940
     -3.40753      5.78748     17.10098        -0.001204     -0.003364     -0.000970
     -3.35207      5.79182      1.17841         0.001192     -0.002894      0.001031
     -1.68379      5.86078     10.58749        -0.001983      0.000512     -0.003194
     -3.40643      2.87586     13.06877        -0.006785      0.003598      0.002016
     -3.36193      2.89150      5.18676         0.006225      0.003368     -0.000405
     -5.07511      2.95959      7.69482         0.001983      0.000512      0.003194
     -3.40683      2.89063     17.10391        -0.001192     -0.002894     -0.001031
     -3.35137      2.88628      1.18133         0.001204     -0.003364      0.000970
     -1.69742      2.95990     10.43279        -0.005166     -0.003382      0.003232
     -5.92106      4.32769     13.07560        -0.006698      0.004083      0.002043
     -0.83784      1.42650      5.20671         0.006698      0.004083     -0.002043
     -5.06149      5.86109      7.84952         0.005166     -0.003382     -0.003232
     -5.92047      4.33968     17.11408        -0.000754     -0.003115     -0.001286
     -0.83843      1.43848      1.16824         0.000754     -0.003115      0.001286
     -4.20653      4.39123     10.43131        -0.004337     -0.005235      0.001940
     -5.90939      7.24595     13.10279        -0.006403      0.003194     -0.000477
     -0.84951      4.34476      5.17952         0.006403      0.003194      0.000477
     -2.55368      4.41704      7.68737         0.003247      0.007292      0.001786
     -5.92291      7.23973     17.10617        -0.001106     -0.003152     -0.000663
     -0.83600      4.33854      1.17615         0.001106     -0.003152      0.000663
     -2.58482      1.39935     12.04257        -0.003188      0.002724     -0.001113
     -1.66035      5.75467      6.23973         0.002648      0.001911      0.001605
     -4.24410      7.24020     18.27443        -0.000227     -0.002298      0.000541
     -5.09855      2.85348     12.04258        -0.002648      0.001911     -0.001605
     -1.72885      5.78847     18.27272         0.000000     -0.002422      0.000000
     -4.17408      4.30054      6.23974         0.003188      0.002724      0.001113
     -1.72885      2.88959     18.27272         0.000000     -0.001933      0.000000
     -2.51480      4.33901      0.00789         0.000227     -0.002298     -0.000541
     -3.38799      5.84212      9.13297         0.006472     -0.000333     -0.008415
     -4.20074      7.24516      6.38551         0.004295      0.000954     -0.000548
     -3.37091      2.94092      9.14934        -0.006472     -0.000333      0.008415
     -5.07387      5.79514     11.90744        -0.005506      0.000726      0.001939
     -0.86490      1.50345      9.13344         0.000000     -0.009780      0.000000
     -2.55816      4.34397     11.89680        -0.004295      0.000954      0.000548
     -1.68503      2.89395      6.37487         0.005506      0.000726     -0.001939
     -0.86490      4.38542      9.13344        -0.000000      0.009971     -0.000000
     -3.40981      5.77713     15.08714        -0.001323     -0.001048     -0.000358
     -3.36077      5.80061      3.17932         0.001456     -0.000255      0.000593
     -3.39814      2.89942     15.10299        -0.001456     -0.000255     -0.000593
     -3.34909      2.87594      3.19517         0.001323     -0.001048      0.000358
     -5.91107      4.34889     15.11279        -0.000605     -0.000599     -0.000717
     -0.84784      1.44770      3.16952         0.000605     -0.000599      0.000717
     -5.92353      7.23057     15.09191        -0.001194     -0.000607     -0.000583
     -0.83537      4.32938      3.19040         0.001194     -0.000607      0.000583
 -----------------------------------------------------------------------------------
    total drift:                               -0.000186      0.009491      0.011220
```

The levels, in eV, are:

```
on the mesh  k = 0.0000 0.0000 0.0000  spin 1  highest filled 4.8567  lowest empty 6.0840
on the mesh  k = 0.0000 0.0000 0.0000  spin 2  highest filled 4.7188  lowest empty 5.6708
```

The gap is 5.6708 − 4.8567 = 0.8141 eV.

Step 4:

```
point 1
DAV:  27    -0.473426540646E+03   -0.37008E-06   -0.81776E-06 17000   0.120E-01
   1 F= -.47342654E+03 E0= -.47342654E+03  d E =-.671391E-44  mag=    55.9988
  in kB     -46.53055   -46.96175  -498.14631     0.00000    -0.00000    -0.22207
  largest force 426.7 meV/Å
point 2
DAV:  23    -0.473643167153E+03   -0.14571E-05   -0.10011E-05 18336   0.359E-02
   1 F= -.47364317E+03 E0= -.47364317E+03  d E =-.392794E-44  mag=    56.0000
  in kB     -19.61434   -18.32751  -461.62567    -0.00000    -0.00000    -1.90523
  largest force 166.5 meV/Å
point 3
DAV:  22    -0.473679010430E+03    0.30278E-06   -0.87074E-06 16928   0.288E-02
   1 F= -.47367901E+03 E0= -.47367901E+03  d E =-.997031E-15  mag=    56.0000
  in kB     -19.74906   -20.69144  -458.98948     0.00000    -0.00000     1.39854
  largest force 93.3 meV/Å
point 4
DAV:  21    -0.473682875476E+03   -0.83441E-07   -0.18633E-06 12744   0.187E-02
   1 F= -.47368288E+03 E0= -.47368288E+03  d E =-.172169E-27  mag=    56.0000
  in kB     -21.01323   -21.91398  -462.60067     0.00000    -0.00000     1.17577
  largest force 126.9 meV/Å
point 5
DAV:  22    -0.473691510559E+03   -0.41680E-06   -0.28925E-06 14352   0.280E-02
   1 F= -.47369151E+03 E0= -.47369151E+03  d E =-.940927E-16  mag=    56.0000
  in kB     -23.50810   -23.54485  -454.30811     0.00000    -0.00000     0.65902
  largest force 183.8 meV/Å
point 6
DAV:  36    -0.473691533633E+03    0.30438E-06   -0.54716E-06 16336   0.415E-02
   1 F= -.47369153E+03 E0= -.47369153E+03  d E =-.747496E-36  mag=    55.9998
  in kB     -23.41924   -23.42668  -454.25880     0.00000    -0.00000     0.64911
  largest force 184.2 meV/Å
point 7
DAV:  24    -0.473717141307E+03   -0.21408E-05   -0.26439E-06 13712   0.216E-02
   1 F= -.47371714E+03 E0= -.47371714E+03  d E =-.132391E-13  mag=    56.0000
  in kB     -20.36804   -20.67879  -445.53479     0.00000    -0.00000    -0.09950
  largest force 99.5 meV/Å
point 8
DAV:  23    -0.473745628451E+03   -0.12702E-05   -0.11672E-05 20040   0.394E-02
   1 F= -.47374563E+03 E0= -.47374563E+03  d E =-.382452E-53  mag=    56.0000
  in kB     -18.56867   -19.05290  -429.37412     0.00000    -0.00000     0.02686
  largest force 115.0 meV/Å
point 9
DAV:  26    -0.473824355141E+03   -0.17053E-05   -0.44543E-06 15768   0.585E-02
   1 F= -.47382436E+03 E0= -.47382436E+03  d E =-.565859E-31  mag=    56.0000
  in kB     -15.69478   -16.54030  -393.73361     0.00000    -0.00000     0.40444
  largest force 247.3 meV/Å
point 10
DAV:  36    -0.473824342145E+03    0.39270E-06   -0.20387E-05 20600   0.828E-02
   1 F= -.47382434E+03 E0= -.47382434E+03  d E =-.537185E-26  mag=    55.9996
  in kB     -15.57369   -16.40439  -393.62052     0.00000     0.00000     0.40902
  largest force 247.3 meV/Å
point 11
DAV:  30    -0.473981677974E+03   -0.12801E-05   -0.22673E-06 13136   0.443E-02
   1 F= -.47398168E+03 E0= -.47398168E+03  d E =-.477863E-24  mag=    56.0000
  in kB     -18.74299   -19.89853  -358.84876     0.00000     0.00000     1.54560
  largest force 107.3 meV/Å
point 12
DAV:  32    -0.474113391486E+03   -0.18222E-05   -0.48373E-06 13712   0.526E-02
   1 F= -.47411339E+03 E0= -.47411339E+03  d E =-.168215E-11  mag=    56.0000
  in kB     -21.22342   -22.71739  -322.09004     0.00000     0.00000     1.26333
  largest force 369.0 meV/Å
point 13
DAV:  49    -0.474113376081E+03   -0.18539E-05   -0.24349E-06 12616   0.346E-02
   1 F= -.47411338E+03 E0= -.47411338E+03  d E =-.161736E-11  mag=    56.0002
  in kB     -21.23787   -22.71384  -322.06665    -0.00000     0.00000     1.28273
  largest force 369.4 meV/Å
point 14
DAV:  38    -0.474327597608E+03   -0.16632E-05   -0.57695E-06 13016   0.541E-02
   1 F= -.47432760E+03 E0= -.47432727E+03  d E =-.656985E-03  mag=    55.9785
  in kB     -18.05796   -16.66588  -273.48788     0.00000     0.00000     0.33154
  largest force 133.9 meV/Å
point 15
DAV:  49    -0.474327590399E+03   -0.17166E-05   -0.59568E-06 18630   0.701E-02
   1 F= -.47432759E+03 E0= -.47432725E+03  d E =-.672674E-03  mag=    55.9775
  in kB     -18.07892   -16.69601  -273.46240     0.00000     0.00000     0.36284
  largest force 133.8 meV/Å
point 16
DAV:  42    -0.474479332850E+03   -0.21139E-05   -0.38708E-06 17460   0.296E-02
   1 F= -.47447933E+03 E0= -.47447878E+03  d E =-.109646E-02  mag=    55.9557
  in kB     -19.46127   -18.27185  -230.27574     0.00000     0.00000    -0.13329
  largest force 142.0 meV/Å
point 17
DAV:  39    -0.474580102413E+03   -0.15631E-05   -0.58367E-06 15090   0.219E-02
   1 F= -.47458010E+03 E0= -.47457996E+03  d E =-.289195E-03  mag=    55.9934
  in kB     -20.64254   -20.70288  -188.12834    -0.00000     0.00000    -0.07039
  largest force 301.1 meV/Å
point 18
DAV:  33    -0.474625391509E+03   -0.79049E-06   -0.13239E-06 13620   0.400E-02
   1 F= -.47462539E+03 E0= -.47462539E+03  d E =-.945694E-07  mag=    56.0000
  in kB     -22.05073   -23.06057  -169.05179    -0.00000     0.00000     0.32710
  largest force 234.9 meV/Å
point 19
DAV:  35    -0.474645359290E+03    0.10912E-05   -0.22563E-05 23550   0.122E-01
   1 F= -.47464536E+03 E0= -.47464536E+03  d E =-.607933E-08  mag=    56.0000
  in kB     -21.22538   -21.60236  -160.87702    -0.00000     0.00000     0.37668
  largest force 88.7 meV/Å
point 20
DAV:  31    -0.474656285790E+03   -0.99164E-06   -0.38654E-06 17940   0.520E-02
   1 F= -.47465629E+03 E0= -.47465629E+03  d E =-.313278E-07  mag=    56.0000
  in kB     -20.66237   -21.47023  -160.27976    -0.00000     0.00000    -0.47073
  largest force 114.1 meV/Å
point 21
DAV:  54    -0.474656214090E+03   -0.23609E-05   -0.73204E-06 19575   0.285E-02
   1 F= -.47465621E+03 E0= -.47465621E+03  d E =-.542270E-07  mag=    56.0000
  in kB     -20.75122   -21.44179  -160.22592    -0.00000     0.00000    -0.43396
  largest force 116.9 meV/Å
point 22
DAV:  35    -0.474664226154E+03    0.74398E-06   -0.21490E-05 23850   0.117E-01
   1 F= -.47466423E+03 E0= -.47466423E+03  d E =-.947478E-09  mag=    56.0000
  in kB     -19.80295   -19.96601  -161.84119    -0.00000     0.00000     0.67828
  largest force 40.7 meV/Å
point 23
DAV:  43    -0.474683924627E+03   -0.21340E-05   -0.44650E-06 18675   0.233E-02
   1 F= -.47468392E+03 E0= -.47468392E+03  d E =-.104993E-11  mag=    56.0000
  in kB     -19.15717   -19.20941  -163.50409    -0.00000     0.00000     2.15292
  largest force 169.8 meV/Å
```

The last point's cell, positions and forces are:

```
  volume of cell :      578.11
      direct lattice vectors                 reciprocal lattice vectors
     0.000000029  5.967441351  0.000000002     0.097899721  0.167576008  0.006528195
    -5.099672484  2.983720700 -0.113888685    -0.195799441  0.000000001 -0.013056390
    -1.264870492 -0.000000001 18.968561091    -0.001175595 -0.000000000  0.052640420

 POSITION                                       TOTAL-FORCE (eV/Angst)
 -----------------------------------------------------------------------------------
     -3.72938      7.58565     11.92566         0.005359      0.036507      0.019286
     -3.01476      6.01722     14.09688         0.035242      0.012452     -0.026166
     -3.45787      6.03824      4.83408         0.007530     -0.022927      0.025515
     -2.49955      1.20291      9.08994         0.031383      0.118854      0.073832
     -2.95224      6.03344     17.83228         0.009163      0.006544      0.031805
     -3.41928      6.02099      1.03246        -0.007512      0.000210     -0.029484
     -1.16560      5.97624     12.03596        -0.000856      0.060416     -0.008516
     -2.90891      3.05452     14.00840        -0.007530     -0.022927     -0.025515
     -3.35202      3.03350      4.74561        -0.035242      0.012452      0.026166
     -5.20118      2.99252      6.80653         0.000856      0.060416      0.008516
     -2.94750      3.03727     17.81002         0.007512      0.000210      0.029484
     -3.41454      3.04972      1.01020        -0.009163      0.006544     -0.031805
     -1.14022      2.89566     10.96962         0.016897      0.011837      0.042169
     -5.46210      4.58065     13.92186        -0.007817     -0.016650     -0.009030
     -0.90468      1.59693      4.92063         0.007817     -0.016650      0.009030
     -5.22656      5.87938      7.87286        -0.016897      0.011837     -0.042169
     -5.50101      4.53921     17.74693         0.000581     -0.001786      0.010088
     -0.86578      1.55549      1.09555        -0.000581     -0.001786     -0.010088
     -3.86723      4.18663      9.75254        -0.031383      0.118854     -0.073832
     -5.50771      7.44882     14.11932         0.011834      0.013090     -0.010371
     -0.85907      4.46510      4.72317        -0.011834      0.013090      0.010371
     -2.63740      4.60193      6.91682        -0.005359      0.036507     -0.019286
     -5.49292      7.51627     17.80522         0.003820      0.002352      0.022791
     -0.87386      4.53255      1.03726        -0.003820      0.002352     -0.022791
     -2.10149      1.42190     13.03658        -0.018702     -0.008006      0.016179
     -1.66442      5.90026      5.71884         0.001772     -0.060904     -0.031991
     -2.54663      1.55060     -0.03978        -0.000390      0.002242     -0.004707
     -4.70237      2.91654     13.12364        -0.001772     -0.060904      0.031991
     -1.26599      0.06779     18.96247         0.000000      0.009764      0.000000
     -4.26529      4.40562      5.80590         0.018702     -0.008006     -0.016179
     -1.26599      3.03462     18.96247        -0.000000     -0.004235     -0.000000
     -3.82015      4.53432     18.88226         0.000390      0.002242      0.004707
     -3.30188      5.60742      8.53334        -0.042106     -0.164032     -0.011573
     -4.32492      7.56658      5.70761        -0.059990     -0.022212      0.007594
     -3.06490      2.62370     10.30915         0.042106     -0.164032      0.011573
     -4.66655      6.09449     12.90774         0.087162      0.042329     -0.008570
     -0.63356      1.34665      9.47819        -0.000000     -0.008000     -0.000000
     -2.04186      4.58286     13.13488         0.059990     -0.022212     -0.007594
     -1.70023      3.11077      5.93475        -0.087162      0.042329      0.008570
     -0.63356      3.96786      9.47819        -0.000000     -0.020714     -0.000000
     -3.02280      6.00762     15.96010         0.025345      0.011922     -0.002052
     -3.46174      6.05950      2.92353        -0.008161     -0.002424      0.012326
     -2.90504      3.07578     15.91896         0.008161     -0.002424     -0.012326
     -3.34398      3.02390      2.88238        -0.025345      0.011922      0.002052
     -5.45566      4.62682     15.84499        -0.000095     -0.015039     -0.006690
     -0.91112      1.64310      2.99749         0.000095     -0.015039      0.006690
     -5.49560      7.42939     15.95764         0.002540      0.006819      0.022672
     -0.87119      4.44567      2.88485        -0.002540      0.006819     -0.022672
 -----------------------------------------------------------------------------------
    total drift:                                0.000232     -0.009280      0.004027
```

The levels, in eV, are:

```
on the mesh  k = 0.0000 0.0000 0.0000  spin 1  highest filled 4.2946  lowest empty 4.9480
on the mesh  k = 0.0000 0.5000 0.0000  spin 2  highest filled 4.0177  lowest empty 4.5703
```

The gap is 4.5703 − 4.2946 = 0.2757 eV.

The table follows the longest of each kind of bond that the unstrained crystal has, which are the contacts within 1.2 times an atom's nearest distance and under 1 Å longer than the sum of the covalent radii, or else under 1.1 times that sum, counting only a cation's distances to anions. Together, the steps are:

| strain (%) | stress (GPa) | energy (meV/atom) | volume (Å³/atom) | space group | gap on the mesh (eV) | cell's moment (μB) | largest atom's moment (μB) | longest Cu–O (Å) | longest Fe–O (Å) | longest Ni–O (Å) |
| --- | --- | --- | --- | --- | --- | --- | --- | --- | --- | --- |
| 0.00 | -0.005 | 0.00 | 10.556 | C2 | 0.820 | 56.00 | 3.97 | 1.832 | 2.170 | 2.168 |
| 4.00 | 13.015 | 16.85 | 10.687 | C2 | 0.775 | 56.00 | 3.97 | 1.881 | 2.208 | 2.180 |
| 8.16 | 26.011 | 68.41 | 10.867 | C2 | 0.786 | 56.00 | 3.96 | 1.946 | 2.266 | 2.197 |
| 12.49 | 37.197 | 154.11 | 11.109 | C2 | 0.814 | 56.00 | 3.95 | 2.037 | 2.411 | 2.241 |
| 17.00 | 14.321 | 246.27 | 12.044 | C2 | 0.276 | 56.00 | 3.96 | 1.924 | 3.698 | 4.119 |

At step 4 the atoms were still moving when the relaxation stopped, with a force of 170 meV/Å, so that row is no relaxed state. In the relaxed steps the other five stresses stay within 0.028 GPa of the unstrained cell's. The first step's rise in stress over its strain is 325.5 GPa, where the elastic tensor, calculated separately, gives 322.0 for a very small one. The work of a step is the mean of stress times volume at its two ends, times its logarithmic strain, summed over the components. Up to step 3 that comes to 153.8 meV per atom, against a rise in energy of 154.1.

The stress was at its highest in the last relaxed step, and the next step did not settle, so that stress, 37.20 GPa at a strain of 12.5%, is only a lower bound on this path's strength.

### The shear on (0 0 −1) along [0 1 0]

In Cartesian axes the plane's normal is (0.00, 0.00, -1.00), and the side that it faces slides along (0.00, 1.00, 0.00). Each step adds a strain of 5.3% to the last cell.

Step 1:

```
point 1
DAV:  29    -0.486360865552E+03    0.98915E-06   -0.26978E-06 18872   0.450E-02
   1 F= -.48636087E+03 E0= -.48636087E+03  d E =-.195062E-44  mag=    56.0001
  in kB     -24.44754   -24.65104   -24.72248     0.54760    16.94210     0.40798
  largest force 62.8 meV/Å
point 2
DAV:  13    -0.486363124897E+03    0.14326E-05   -0.44920E-06 18872   0.374E-02
   1 F= -.48636312E+03 E0= -.48636312E+03  d E =-.169545E-14  mag=    56.0000
  in kB     -22.24103   -22.34198   -22.81324    -0.17934    16.97786    -0.19385
  largest force 40.6 meV/Å
point 3
DAV:  29    -0.486363140591E+03    0.72144E-06   -0.26601E-06 18848   0.455E-02
   1 F= -.48636314E+03 E0= -.48636314E+03  d E =-.977098E-71  mag=    56.0001
  in kB     -21.71596   -21.78379   -22.27201    -0.16541    16.98883    -0.14624
  largest force 37.8 meV/Å
point 4
DAV:  13    -0.486361663179E+03   -0.70511E-06   -0.34823E-06 17008   0.262E-02
   1 F= -.48636166E+03 E0= -.48636166E+03  d E =-.645018E-31  mag=    56.0000
  in kB     -24.68981   -24.64133   -24.13365     0.08275    16.75704    -0.00910
  largest force 54.4 meV/Å
point 5
DAV:  29    -0.486363140592E+03    0.72132E-06   -0.26601E-06 18848   0.455E-02
   1 F= -.48636314E+03 E0= -.48636314E+03  d E =-.976454E-71  mag=    56.0001
  in kB     -21.71596   -21.78378   -22.27201    -0.16541    16.98883    -0.14624
  largest force 37.8 meV/Å
point 6
DAV:  13    -0.486361625855E+03   -0.69312E-06   -0.34372E-06 16976   0.262E-02
   1 F= -.48636163E+03 E0= -.48636163E+03  d E =-.636589E-31  mag=    56.0000
  in kB     -24.68922   -24.63507   -24.13327     0.08603    16.75868    -0.00711
  largest force 54.6 meV/Å
point 7
DAV:  13    -0.486362803206E+03   -0.52490E-06   -0.18090E-06 16568   0.227E-02
   1 F= -.48636280E+03 E0= -.48636280E+03  d E =-.110946E-10  mag=    56.0000
  in kB     -23.50718   -23.61744   -23.79095    -0.06604    16.89739    -0.11526
  largest force 10.8 meV/Å
point 8
DAV:  11    -0.486362338890E+03   -0.12938E-05   -0.40646E-06 18048   0.302E-02
   1 F= -.48636234E+03 E0= -.48636234E+03  d E =-.185006E-76  mag=    56.0000
  in kB     -23.57798   -23.43712   -23.37896     0.07303    16.77202    -0.16953
  largest force 30.1 meV/Å
point 9
DAV:  11    -0.486362769516E+03    0.23316E-05   -0.19989E-06 16416   0.229E-02
   1 F= -.48636277E+03 E0= -.48636277E+03  d E =-.349714E-61  mag=    56.0000
  in kB     -23.02006   -23.09731   -23.10329     0.00913    16.84365    -0.07197
  largest force 8.2 meV/Å
point 10
DAV:  11    -0.486362647357E+03    0.41639E-06   -0.36855E-06 17880   0.278E-02
   1 F= -.48636265E+03 E0= -.48636265E+03  d E =-.558603E-52  mag=    56.0000
  in kB     -22.97175   -22.86114   -22.87027     0.04346    16.79691    -0.15828
  largest force 16.5 meV/Å
point 11
DAV:  10    -0.486362649989E+03   -0.24385E-06   -0.30657E-06 17752   0.237E-02
   1 F= -.48636265E+03 E0= -.48636265E+03  d E =-.433099E-47  mag=    56.0000
  in kB     -22.88210   -22.94630   -22.95715     0.01232    16.82097    -0.03572
  largest force 8.3 meV/Å
point 12
DAV:  29    -0.486362654685E+03    0.46694E-06   -0.26516E-06 18800   0.511E-02
   1 F= -.48636265E+03 E0= -.48636265E+03  d E =-.530869E-49  mag=    56.0000
  in kB     -22.83258   -22.83316   -22.85749     0.01257    16.82586    -0.05300
  largest force 5.1 meV/Å
```

The last point's cell, positions and forces are:

```
  volume of cell :      505.80
      direct lattice vectors                 reciprocal lattice vectors
    -0.002207100  5.994175500 -0.000006500     0.096161184  0.166864044  0.019186318
    -5.204238500  2.999001500  0.001053900    -0.192196026 -0.000070790 -0.020552450
    -1.733924300 -0.865511900 16.217756500     0.000012528  0.000000071  0.061662153

 POSITION                                       TOTAL-FORCE (eV/Angst)
 -----------------------------------------------------------------------------------
     -4.32585      7.07403      9.29228         0.000360      0.000214      0.003119
     -3.45951      5.53294     11.52621        -0.000725     -0.000801     -0.000188
     -3.46186      5.59014      4.67373         0.000322      0.000448      0.000529
     -2.58701      1.04178      6.92117         0.001533      0.000202     -0.002063
     -3.47450      5.13724     15.16505        -0.000374      0.000328      0.004688
     -3.47611      6.00129      1.03752        -0.000539      0.000049     -0.005020
     -1.71605      5.56410      9.30178         0.000290      0.000998      0.001551
     -3.47528      2.49784     11.53366         0.000787      0.000578     -0.000265
     -3.48086      2.62917      4.68265        -0.000001     -0.000596      0.000023
     -5.22557      2.60331      6.90368        -0.000516      0.001273     -0.002129
     -3.47253      2.14837     15.17451        -0.000317      0.000119      0.005051
     -3.47488      2.99385      1.04187         0.000176     -0.000193     -0.004663
     -1.75453      2.52278      9.27885         0.001191     -0.001227      0.002259
     -6.07906      4.00196     11.53515         0.000549      0.000345     -0.000437
     -0.85758      1.09846      4.67265         0.000272      0.000393      0.000286
     -5.18345      5.55260      6.93032        -0.000178     -0.000685     -0.001603
     -6.07259      3.64408     15.17766        -0.000259      0.000314      0.004570
     -0.87572      1.49986      1.03399        -0.000393      0.000358     -0.004648
     -4.34951      4.00596      9.28914        -0.001085      0.000262      0.002188
     -6.05828      7.03250     11.52527        -0.000645     -0.000271      0.000349
     -0.88256      4.12607      4.68329         0.000074     -0.000237     -0.000017
     -2.61742      4.10995      6.91318        -0.000044     -0.000261     -0.003044
     -6.07901      6.64039     15.16272        -0.000084     -0.000012      0.004724
     -0.87136      4.49609      1.04452        -0.000136     -0.000675     -0.004839
     -2.60193      1.01086     10.61665         0.000061      0.000506     -0.001017
     -1.73245      5.59803      5.59589        -0.000000     -0.000085      0.000186
     -4.34210      0.64075     16.20419        -0.000586     -0.000028      0.000204
     -5.20396      2.51501     10.61293         0.000421      0.000483     -0.000300
     -1.73904     -0.86068     16.21276        -0.000833     -0.000080      0.000024
     -4.33442      4.09668      5.59247         0.000232      0.000082      0.000717
     -1.73956      2.14040     16.21409        -0.000827     -0.000184      0.000020
     -2.60697      4.50374      0.00482        -0.000878     -0.000121     -0.000234
     -3.47727      5.55572      8.11779        -0.000422     -0.000030      0.000140
     -4.34265      7.10053      5.66195        -0.000677     -0.000327      0.000864
     -3.46215      2.55870      8.08983         0.000500     -0.000366     -0.000698
     -5.20073      5.52462     10.54495         0.001129     -0.000003     -0.002322
     -6.06953      4.07047      8.10612         0.000360     -0.000085     -0.000246
     -2.59799      4.02420     10.54457         0.000900      0.000223     -0.000222
     -1.73959      2.60504      5.66114        -0.000234     -0.000619      0.002776
     -0.87021      4.04322      8.10232        -0.000243     -0.000223     -0.000325
     -3.47166      5.32617     13.34192         0.000132     -0.000784      0.001192
     -3.47782      5.81297      2.85426        -0.000244      0.000670     -0.001060
     -3.46904      2.33493     13.35889         0.000477     -0.000314      0.001058
     -3.46761      2.79334      2.86296        -0.000005      0.000398     -0.001491
     -6.06891      3.83313     13.36132         0.000749     -0.000406      0.001002
     -0.87674      1.31580      2.85149        -0.000267      0.000660     -0.000987
     -6.07317      6.82887     13.34020         0.000015     -0.000646      0.001467
     -0.86786      4.29282      2.86493        -0.000015      0.000356     -0.001170
 -----------------------------------------------------------------------------------
    total drift:                               -0.029474      0.046401      0.007198
```

The levels, in eV, are:

```
on the mesh  k = 0.0000 0.0000 0.0000  spin 1  highest filled 5.8015  lowest empty 7.7669
on the mesh  k = 0.0000 0.0000 0.5000  spin 2  highest filled 5.7603  lowest empty 6.6160
```

The gap is 6.6160 − 5.8015 = 0.8145 eV.

Step 2:

```
point 1
DAV:  29    -0.485931993235E+03   -0.12197E-05   -0.31136E-06 19312   0.496E-02
   1 F= -.48593199E+03 E0= -.48593199E+03  d E =-.189726E-53  mag=    56.0000
  in kB     -24.58520   -27.17622   -23.40604     0.12152    31.61957     0.95956
  largest force 76.9 meV/Å
point 2
DAV:  19    -0.485937011751E+03   -0.12186E-05   -0.30526E-06 17200   0.368E-02
   1 F= -.48593701E+03 E0= -.48593701E+03  d E =-.275806E-11  mag=    56.0000
  in kB     -22.57104   -22.30372   -22.86913     0.32550    34.33911    -0.38160
  largest force 37.6 meV/Å
point 3
DAV:  12    -0.485937492193E+03   -0.15132E-05   -0.83836E-06 22848   0.404E-02
   1 F= -.48593749E+03 E0= -.48593749E+03  d E =-.157018E-60  mag=    56.0000
  in kB     -22.94560   -22.96683   -23.17545    -0.09712    33.81599     0.08248
  largest force 7.9 meV/Å
point 4
DAV:  12    -0.485937691108E+03   -0.18354E-06   -0.32235E-06 18400   0.269E-02
   1 F= -.48593769E+03 E0= -.48593769E+03  d E =-.336648E-34  mag=    56.0000
  in kB     -23.28311   -23.35077   -23.26643     0.04906    33.74742    -0.12929
  largest force 8.1 meV/Å
```

The last point's cell, positions and forces are:

```
  volume of cell :      503.30
      direct lattice vectors                 reciprocal lattice vectors
    -0.004612679  5.989523659 -0.000007848     0.096188899  0.167032300  0.028355242
    -5.209469689  2.998621461  0.007988544    -0.192075357 -0.000147949 -0.020918260
    -1.756418378 -1.728439537 16.139985167     0.000095115  0.000000154  0.061968293

 POSITION                                       TOTAL-FORCE (eV/Angst)
 -----------------------------------------------------------------------------------
     -4.34239      6.62026      9.25716         0.001006      0.000498      0.000921
     -3.47170      5.05030     11.49603         0.002651      0.000249     -0.000108
     -3.47660      5.20394      4.63271        -0.002774     -0.000414     -0.000468
     -2.59883      0.62712      6.88465        -0.000743     -0.000347     -0.001019
     -3.50451      4.27747     15.08628        -0.000160      0.001953      0.007670
     -3.48541      5.99443      1.04633         0.000414     -0.001980     -0.006827
     -1.72974      5.11009      9.26335         0.001091      0.000404      0.000886
     -3.48316      2.01567     11.50207         0.002400     -0.000119     -0.000009
     -3.49737      2.24282      4.64325        -0.003393      0.000719     -0.000633
     -5.24199      2.18852      6.86837        -0.001259     -0.000038     -0.000394
     -3.50151      1.29122     15.09814         0.000678      0.000794      0.007850
     -3.48318      2.98684      1.04928         0.001043     -0.001650     -0.006279
     -1.76453      2.07328      9.24230         0.001113     -0.000052      0.000518
     -6.08947      3.51922     11.50764         0.002081      0.000072     -0.000038
     -0.86881      0.71456      4.62824        -0.002816     -0.000387     -0.000506
     -5.19936      5.13415      6.89688        -0.000997     -0.000403     -0.001206
     -6.10329      2.78634     15.10516         0.000091      0.001945      0.007396
     -0.88127      1.49447      1.03850         0.000616     -0.001109     -0.006361
     -4.36207      3.55527      9.25669         0.001031     -0.000020      0.000333
     -6.07276      6.55028     11.49772         0.002882      0.000440      0.000285
     -0.89732      3.73719      4.64014        -0.003319      0.000690     -0.000669
     -2.63271      3.69224      6.87439        -0.001158      0.000082     -0.000946
     -6.11171      5.78111     15.08643         0.000591      0.000906      0.007981
     -0.87733      4.48814      1.04881         0.000801     -0.002113     -0.006479
     -2.60687      0.53282     10.58324         0.001894     -0.001207     -0.001085
     -1.74610      5.20626      5.55565        -0.000851     -0.000225      0.002357
     -4.37578      5.76815     16.12851         0.000251      0.000070      0.000546
     -5.21120      2.03740     10.58151         0.002075     -0.000770     -0.001130
     -1.77049      4.26717     16.13490        -0.000423      0.000855     -0.000452
     -4.34995      3.70774      5.55563        -0.001566      0.000043      0.001578
     -1.76726      1.27640     16.13617        -0.000378      0.000320     -0.000255
     -2.61506      4.50214      0.01187        -0.000780      0.000558     -0.001659
     -3.49176      5.12049      8.08185         0.000428     -0.000430      0.000117
     -4.36238      6.70356      5.62614        -0.006369      0.000686      0.000127
     -3.47537      2.12572      8.05414         0.000798     -0.001244     -0.000272
     -5.21345      5.05030     10.51241         0.003948      0.001807     -0.000402
     -6.08371      3.63677      8.07541        -0.000946      0.000091      0.000545
     -2.60784      3.55018     10.50862         0.004422      0.001945     -0.000618
     -1.75585      2.21048      5.62139        -0.006782      0.000404      0.000011
     -0.88452      3.60805      8.06190         0.000940     -0.000741     -0.000495
     -3.48997      4.65730     13.28674         0.000070     -0.000734     -0.000916
     -3.49324      5.62342      2.84133        -0.000877     -0.000107      0.000450
     -3.48991      1.66704     13.30671         0.001594     -0.000730     -0.000700
     -3.47685      2.58832      2.84369        -0.000079      0.000622      0.000667
     -6.08961      3.16210     13.31250         0.001595     -0.000846     -0.000280
     -0.88742      1.12849      2.83461        -0.000981     -0.000251      0.000286
     -6.09469      6.16269     13.28814         0.000209     -0.000716     -0.000962
     -0.87504      4.08561      2.84219        -0.000063      0.000479      0.000644
 -----------------------------------------------------------------------------------
    total drift:                               -0.033702      0.023064     -0.006287
```

The levels, in eV, are:

```
on the mesh  k = 0.0000 0.0000 0.0000  spin 1  highest filled 5.8769  lowest empty 7.8254
on the mesh  k = 0.0000 0.0000 0.5000  spin 2  highest filled 5.8331  lowest empty 6.6749
```

The gap is 6.6749 − 5.8769 = 0.7980 eV.

Step 3:

```
point 1
DAV:  29    -0.485221482898E+03   -0.14476E-05   -0.21225E-06 18840   0.444E-02
   1 F= -.48522148E+03 E0= -.48522148E+03  d E =-.106254E-28  mag=    56.0002
  in kB     -26.51001   -25.45768   -23.37114     0.00710    48.13302     0.84068
  largest force 79.0 meV/Å
point 2
DAV:  19    -0.485227400571E+03   -0.19301E-05   -0.42330E-06 17696   0.321E-02
   1 F= -.48522740E+03 E0= -.48522740E+03  d E =-.174100E-73  mag=    56.0000
  in kB     -22.69413   -22.77652   -23.21685     0.26500    51.71703    -0.20328
  largest force 22.8 meV/Å
point 3
DAV:  11    -0.485227758907E+03   -0.13167E-05   -0.14858E-05 28008   0.515E-02
   1 F= -.48522776E+03 E0= -.48522776E+03  d E =-.592056E-53  mag=    56.0000
  in kB     -23.06807   -23.06686   -23.22010     0.00140    51.18956     0.01634
  largest force 13.0 meV/Å
point 4
DAV:  12    -0.485227260300E+03   -0.27246E-06   -0.24010E-06 17520   0.259E-02
   1 F= -.48522726E+03 E0= -.48522726E+03  d E =-.121674E-37  mag=    56.0000
  in kB     -23.53979   -23.61307   -23.55330     0.00017    51.10875    -0.08593
  largest force 9.2 meV/Å
```

The last point's cell, positions and forces are:

```
  volume of cell :      499.18
      direct lattice vectors                 reciprocal lattice vectors
    -0.007011543  5.981310364 -0.000000566     0.096243121  0.167300269  0.037807343
    -5.216428562  2.996086438  0.021141338    -0.191918741 -0.000224977 -0.021585681
    -1.798454457 -2.585009686 16.017038828     0.000253322  0.000000303  0.062462006

 POSITION                                       TOTAL-FORCE (eV/Angst)
 -----------------------------------------------------------------------------------
     -4.37348      6.16559      9.20450         0.001638      0.000699      0.001496
     -3.49556      4.56479     11.44982         0.003675      0.001439     -0.000794
     -3.50986      4.81978      4.56859        -0.002078      0.000863      0.001686
     -2.62686      0.21625      6.82699        -0.000152      0.001173     -0.001096
     -3.54519      3.41962     14.96247        -0.002488     -0.000927      0.005108
     -3.48621      5.98093      1.06067        -0.002806     -0.003489     -0.007392
     -1.75695      4.65648      9.20423         0.001599      0.001071      0.001546
     -3.50428      1.53478     11.45466         0.003639      0.000390     -0.000062
     -3.53165      1.86060      4.58100        -0.001960      0.001801      0.002348
     -5.27553      1.77595      6.81534        -0.000377      0.000858     -0.000845
     -3.54105      0.43837     14.97672        -0.001923     -0.000777      0.005540
     -3.48314      2.97433      1.06265        -0.002155     -0.004031     -0.006572
     -1.78755      1.62633      9.18381         0.001665      0.000198      0.000970
     -6.11413      3.03668     11.46785         0.003357      0.000426     -0.000130
     -0.89762      0.33562      4.55772        -0.002061      0.001135      0.001392
     -5.23206      4.71668      6.84528        -0.000383      0.001055     -0.001161
     -6.14544      1.93119     14.99127        -0.002162     -0.000293      0.005581
     -0.87798      1.48472      1.04507        -0.002740     -0.003286     -0.007417
     -4.38882      3.10597      9.20588         0.001139      0.000801      0.001009
     -6.09993      6.06427     11.45717         0.003829      0.001734     -0.000808
     -0.92901      3.35163      4.57108        -0.001887      0.001987      0.002261
     -2.66423      3.27586      6.81484        -0.000452      0.000972     -0.000985
     -6.15636      4.92271     14.96795        -0.002278     -0.001402      0.005602
     -0.87406      4.47413      1.05654        -0.002199     -0.004179     -0.006697
     -2.62588      0.05721     10.53206         0.004236      0.000385     -0.001730
     -1.77835      4.81595      5.49252        -0.001051      0.002469      0.000714
     -4.41084     -1.07940     16.00896        -0.003378     -0.005803     -0.001961
     -5.23348      1.56134     10.53582         0.004502      0.000563     -0.000826
     -1.80231     -2.57983     16.01239        -0.002642     -0.006335     -0.001072
     -4.38482      3.32085      5.49948        -0.002192      0.001114      0.000595
     -1.80462      0.41495     16.01327        -0.002388     -0.005664     -0.001021
     -2.61423      4.49590      0.02321        -0.002294     -0.005717      0.000152
     -3.52124      4.68587      8.02672         0.001141      0.003555      0.000369
     -4.39990      6.30731      5.57162        -0.003575      0.001487      0.002057
     -3.50443      1.69483      7.99971         0.002267      0.002389     -0.000857
     -5.23807      4.57536     10.46138         0.007816      0.004941      0.000024
     -6.11422      3.20386      8.02874         0.002565      0.003043     -0.000253
     -2.62873      3.07637     10.45099         0.007659      0.004904      0.000406
     -1.78923      1.81943      5.56010        -0.003474      0.001699      0.002159
     -0.91295      3.17560      7.99769         0.001219      0.001839     -0.001658
     -3.51989      3.98600     13.20086         0.000975     -0.000041     -0.000133
     -3.51302      5.43081      2.82059        -0.001952     -0.000069      0.001259
     -3.52289      1.00449     13.22524         0.000871     -0.001013     -0.000287
     -3.49058      2.38175      2.81426        -0.001161     -0.000408      0.000347
     -6.12324      2.49354     13.23719         0.000753     -0.000991     -0.000233
     -0.90179      0.94069      2.80668        -0.002122     -0.000240      0.001258
     -6.12976      5.49392     13.20893         0.000796      0.000019     -0.000252
     -0.88628      3.87608      2.80638        -0.001009     -0.000343      0.000363
 -----------------------------------------------------------------------------------
    total drift:                               -0.017451      0.038968      0.011409
```

The levels, in eV, are:

```
on the mesh  k = 0.0000 0.0000 0.0000  spin 1  highest filled 6.0061  lowest empty 7.9166
on the mesh  k = 0.0000 0.0000 0.5000  spin 2  highest filled 5.9561  lowest empty 6.7699
```

The gap is 6.7699 − 6.0061 = 0.7638 eV.

Step 4:

```
point 1
DAV:  30    -0.484225317227E+03    0.59459E-07   -0.23683E-06 18768   0.323E-02
   1 F= -.48422532E+03 E0= -.48422532E+03  d E =-.947121E-54  mag=    56.0002
  in kB     -25.73541   -25.67989   -23.17164    -0.03376    67.99347    -0.03770
  largest force 70.5 meV/Å
point 2
DAV:  12    -0.484228578142E+03    0.38405E-06   -0.60941E-06 21672   0.370E-02
   1 F= -.48422858E+03 E0= -.48422858E+03  d E =-.236692E-24  mag=    56.0000
  in kB     -23.81933   -23.73608   -23.99139    -0.22739    69.18616    -0.01652
  largest force 28.9 meV/Å
point 3
DAV:  12    -0.484228407794E+03    0.92118E-06   -0.45567E-06 20080   0.291E-02
   1 F= -.48422841E+03 E0= -.48422841E+03  d E =-.169137E-27  mag=    56.0000
  in kB     -23.07181   -23.13369   -23.59524    -0.07511    69.04490    -0.17948
  largest force 22.3 meV/Å
point 4
DAV:  11    -0.484228769221E+03   -0.14839E-05   -0.20910E-05 33128   0.543E-02
   1 F= -.48422877E+03 E0= -.48422877E+03  d E =-.749521E-20  mag=    56.0000
  in kB     -22.90001   -22.83728   -22.93495    -0.08649    68.93336    -0.02528
  largest force 8.3 meV/Å
point 5
DAV:  10    -0.484228694276E+03    0.90426E-07   -0.50295E-06 19816   0.381E-02
   1 F= -.48422869E+03 E0= -.48422869E+03  d E =-.317866E-16  mag=    56.0000
  in kB     -23.87719   -23.93823   -23.96504     0.04305    68.79533    -0.06862
  largest force 19.3 meV/Å
point 6
DAV:  11    -0.484228988002E+03    0.84250E-06   -0.16040E-06 16400   0.227E-02
   1 F= -.48422899E+03 E0= -.48422899E+03  d E =-.698752E-14  mag=    56.0000
  in kB     -23.89995   -23.95604   -24.07964     0.01362    68.84510    -0.09210
  largest force 6.8 meV/Å
```

The last point's cell, positions and forces are:

```
  volume of cell :      493.72
      direct lattice vectors                 reciprocal lattice vectors
    -0.011123887  5.968906610  0.000020740     0.096379065  0.167714322  0.047502374
    -5.225082302  2.992245800  0.036757551    -0.191746757 -0.000357269 -0.022404873
    -1.846840028 -3.430907046 15.860448736     0.000444259  0.000000609  0.063101781

 POSITION                                       TOTAL-FORCE (eV/Angst)
 -----------------------------------------------------------------------------------
     -4.40795      5.71230      9.13867        -0.000025     -0.002014     -0.000127
     -3.52261      4.08091     11.39351        -0.001474     -0.006647     -0.000103
     -3.54270      4.44285      4.48548        -0.001032     -0.000561     -0.000641
     -2.65439     -0.18724      6.75276        -0.000731     -0.001835      0.000552
     -3.60023      2.56520     14.80188         0.001571      0.004851      0.000815
     -3.49733      5.95738      1.07726         0.001841      0.003981      0.002341
     -1.78669      4.20594      9.13068         0.000208     -0.002311     -0.000552
     -3.52715      1.05944     11.39705         0.000421     -0.004833     -0.002217
     -3.56651      1.48327      4.49949        -0.001526     -0.001085     -0.002355
     -5.31135      1.36820      6.74781        -0.001431     -0.000492      0.000581
     -3.59459     -0.40798     14.81871         0.002113      0.003729      0.001268
     -3.49271      2.95248      1.07886         0.001486      0.004200      0.001583
     -1.81145      1.18513      9.10999        -0.000203     -0.002347     -0.000241
     -6.14178      2.55848     11.41935        -0.000001     -0.004218     -0.002798
     -0.92432     -0.03320      4.46663        -0.001091     -0.000332     -0.000458
     -5.26634      4.30321      6.77817        -0.000723     -0.002134      0.000327
     -6.20170      1.08174     14.84255         0.001470      0.005187      0.000260
     -0.88327      1.46750      1.05183         0.002090      0.003994      0.002525
     -4.41721      2.66154      9.14119        -0.000634     -0.003437      0.000271
     -6.13046      5.58022     11.40723        -0.000787     -0.006059     -0.000167
     -0.96130      2.97036      4.48150        -0.001781     -0.001545     -0.002530
     -2.69790      2.86289      6.73907        -0.002133     -0.001336      0.000444
     -6.21648      4.06798     14.81332         0.002298      0.003930      0.001562
     -0.87997      4.45017      1.06645         0.001414      0.004079      0.001404
     -2.64620     -0.41202     10.46931        -0.000672     -0.003360     -0.000012
     -1.80922      4.43047      5.40899        -0.002102     -0.000329     -0.000295
     -4.47617      4.03582     15.85476         0.001456      0.004069      0.001329
     -5.25693      1.09206     10.47813        -0.000132     -0.002559     -0.001107
     -1.86338      2.53728     15.85487         0.001189      0.004332      0.003684
     -4.41842      2.93930      5.42391        -0.002062     -0.000121     -0.000271
     -1.85676     -0.44253     15.85450         0.000838      0.003419      0.000500
     -2.62217      4.48093      0.03658         0.001372      0.004141      0.001716
     -3.55111      4.25616      7.95422        -0.001596      0.000331      0.001071
     -4.44098      5.91224      5.50408        -0.003101      0.000301      0.001520
     -3.53581      1.26769      7.93194         0.000955      0.001478      0.000063
     -5.26399      4.10655     10.39583         0.000717     -0.002192     -0.001060
     -6.14637      2.77494      7.96979         0.001184      0.004000     -0.002766
     -2.64950      2.60987     10.37709         0.000786     -0.003873      0.000330
     -1.82412      1.43296      5.48415        -0.002949      0.000058      0.001786
     -0.94260      2.74774      7.91631         0.000214      0.002758     -0.000791
     -3.55788      3.31936     13.09221         0.000634     -0.001469     -0.001069
     -3.53773      5.23715      2.79306         0.001186     -0.001023     -0.001248
     -3.56390      0.35068     13.12234        -0.000126     -0.001903     -0.001378
     -3.51007      2.17189      2.77455        -0.001401      0.002052     -0.000193
     -6.16751      1.83243     13.14114         0.001245     -0.001763     -0.000299
     -0.91843      0.75461      2.77017         0.001189     -0.000549     -0.001090
     -6.17374      4.82919     13.10795         0.001274     -0.002313     -0.001948
     -0.90314      3.66243      2.75914        -0.001438      0.001748     -0.000214
 -----------------------------------------------------------------------------------
    total drift:                                0.007566      0.058110     -0.032593
```

The levels, in eV, are:

```
on the mesh  k = 0.0000 0.0000 0.0000  spin 1  highest filled 6.1859  lowest empty 8.0270
on the mesh  k = 0.0000 0.0000 0.5000  spin 2  highest filled 6.1306  lowest empty 6.8871
```

The gap is 6.8871 − 6.1859 = 0.7012 eV.

Step 5:

```
point 1
DAV:  27    -0.482947669738E+03    0.13038E-05   -0.15681E-05 31544   0.568E-02
   1 F= -.48294767E+03 E0= -.48294767E+03  d E =-.141469E-33  mag=    55.9994
  in kB     -26.53970   -25.71730   -23.04686     0.62064    84.94331    -0.06180
  largest force 72.3 meV/Å
point 2
DAV:  15    -0.482951644074E+03   -0.10493E-05   -0.28461E-06 18024   0.298E-02
   1 F= -.48295164E+03 E0= -.48295164E+03  d E =-.178732E-25  mag=    56.0000
  in kB     -23.48131   -23.24148   -23.42242     0.01334    85.71369    -0.23972
  largest force 35.9 meV/Å
point 3
DAV:  13    -0.482951794081E+03   -0.15687E-07   -0.18807E-06 17144   0.240E-02
   1 F= -.48295179E+03 E0= -.48295179E+03  d E =-.159548E-19  mag=    56.0000
  in kB     -23.62261   -23.67063   -24.11081    -0.18080    86.06340    -0.09350
  largest force 37.5 meV/Å
point 4
DAV:  13    -0.482952023204E+03    0.31019E-06   -0.14221E-06 16880   0.229E-02
   1 F= -.48295202E+03 E0= -.48295202E+03  d E =-.577207E-16  mag=    56.0000
  in kB     -23.93843   -23.77007   -23.93317     0.05671    85.68477    -0.26843
  largest force 14.1 meV/Å
point 5
DAV:  12    -0.482952134858E+03   -0.22828E-05   -0.23032E-06 16888   0.274E-02
   1 F= -.48295213E+03 E0= -.48295213E+03  d E =-.277090E-13  mag=    56.0000
  in kB     -24.37879   -24.29163   -24.43565    -0.01439    85.65712    -0.13499
  largest force 42.8 meV/Å
point 6
DAV:  12    -0.482952044566E+03    0.17145E-05   -0.15315E-06 16304   0.213E-02
   1 F= -.48295204E+03 E0= -.48295204E+03  d E =-.758938E-32  mag=    56.0000
  in kB     -24.15189   -24.12502   -24.24022    -0.04387    85.71163    -0.10647
  largest force 8.1 meV/Å
point 7
DAV:  10    -0.482951927293E+03   -0.79133E-06   -0.73701E-06 21960   0.353E-02
   1 F= -.48295193E+03 E0= -.48295193E+03  d E =-.251533E-28  mag=    56.0000
  in kB     -24.02786   -24.14521   -24.10909    -0.13893    85.67896     0.03482
  largest force 18.4 meV/Å
point 8
DAV:  27    -0.482952062695E+03    0.72330E-06   -0.13463E-05 29480   0.587E-02
   1 F= -.48295206E+03 E0= -.48295206E+03  d E =-.513761E-36  mag=    55.9996
  in kB     -24.28490   -24.26395   -24.35159    -0.02806    85.69358    -0.11835
  largest force 5.0 meV/Å
```

The last point's cell, positions and forces are:

```
  volume of cell :      487.38
      direct lattice vectors                 reciprocal lattice vectors
    -0.016233600  5.950511700  0.000075900     0.096608897  0.168315600  0.057520454
    -5.236463600  2.985433700  0.059003500    -0.191531311 -0.000522217 -0.023518871
    -1.914712800 -4.262088800 15.687538300     0.000719914  0.000001150  0.063833044

 POSITION                                       TOTAL-FORCE (eV/Angst)
 -----------------------------------------------------------------------------------
     -4.45595      5.25492      9.06699         0.000465      0.000969     -0.001280
     -3.56105      3.59161     11.33332        -0.001624     -0.002418      0.000205
     -3.59416      4.06235      4.39195        -0.000613      0.001234      0.000001
     -2.69818     -0.59123      6.67040        -0.001056      0.000368      0.000945
     -3.66689      1.73347     14.62807         0.001403      0.000138      0.000881
     -3.50415      5.93979      1.10436         0.001306     -0.000617      0.000628
     -1.82944      3.75285      9.04846         0.000729      0.001467     -0.000388
     -3.56140      0.58249     11.33479        -0.001729     -0.001594     -0.001911
     -3.62179      1.10080      4.40719        -0.000195      0.001027      0.000302
     -5.36410      0.95826      6.67577        -0.000985      0.000382      0.000988
     -3.66091     -1.22638     14.64617         0.000757      0.000103      0.000690
     -3.49678      2.93634      1.10755         0.001675     -0.000298      0.000721
     -1.84662      0.74417      9.02599        -0.000169     -0.000471     -0.001219
     -6.18116      2.07607     11.37182        -0.001224     -0.001726     -0.001944
     -0.96925     -0.40249      4.36213        -0.000873      0.001059      0.000654
     -5.31784      3.88680      6.70567        -0.000616      0.000449      0.000256
     -6.27142      0.25574     14.68558         0.000997     -0.000270      0.000640
     -0.88373      1.46028      1.06580         0.001543     -0.000358      0.000716
     -4.45947      2.21588      9.06982        -0.000276     -0.000796      0.000210
     -6.17418      5.09019     11.35559        -0.001482     -0.001804     -0.000280
     -1.01343      2.58181      4.37826        -0.000278      0.000852      0.000055
     -2.74741      2.44701      6.65546        -0.000746      0.000621      0.000564
     -6.29246      3.23651     14.64780         0.001594      0.000694      0.000889
     -0.88038      4.43030      1.08662         0.001557     -0.000387      0.000217
     -2.67505     -0.88007     10.39922         0.000644      0.000949      0.000717
     -1.86060      4.03580      5.31793        -0.001144     -0.001016     -0.001069
     -4.53223     -2.75883     15.68529         0.000270     -0.000124     -0.000209
     -5.29129      0.62303     10.41350         0.000683      0.000072      0.001227
     -5.23492      2.99169      0.06119         0.000204      0.000449      0.000495
     -4.47368      2.55247      5.33961        -0.001118     -0.001056     -0.001571
     -7.15723      1.71032     15.74024         0.000510      0.000084      0.000137
     -2.62414      4.47405      0.05986         0.000639      0.000403      0.000699
     -3.59965      3.81779      7.88089         0.000140     -0.001378      0.000746
     -4.50577      5.50507      5.43365        -0.001228      0.000683      0.001350
     -3.57839      0.84596      7.85067        -0.001033     -0.002390      0.002138
     -5.30255      3.63340     10.32812         0.001408      0.002345     -0.004135
     -6.19288      2.34853      7.90064         0.001947      0.002561     -0.002297
     -2.68217      2.14003     10.29711         0.001038      0.000356     -0.002670
     -1.88134      1.03805      5.40182        -0.001442      0.001040      0.001004
     -0.98774      2.31465      7.83094        -0.000098      0.000612      0.000457
     -3.60553      2.66205     12.97550         0.002003     -0.001948      0.001434
     -3.56701      5.04395      2.76698        -0.000433      0.001408     -0.000992
     -3.62072     -0.28486     13.01322        -0.003011     -0.000356      0.001300
     -3.53598      1.96210      2.73352         0.000247      0.000124     -0.001221
     -6.22406      1.17647     13.04014         0.001030     -0.003374      0.001451
     -0.93859      0.57344      2.73227        -0.000741      0.001310     -0.000942
     -6.23217      4.17458     13.00211        -0.000952      0.000366      0.001037
     -0.92790      3.44738      2.70805         0.000278      0.000254     -0.001626
 -----------------------------------------------------------------------------------
    total drift:                                0.019637      0.039709     -0.013506
```

The levels, in eV, are:

```
on the mesh  k = 0.0000 0.0000 0.5000  spin 1  highest filled 6.4251  lowest empty 8.3713
on the mesh  k = 0.0000 0.0000 0.5000  spin 2  highest filled 6.3853  lowest empty 7.0092
```

The gap is 7.0092 − 6.4251 = 0.5841 eV.

Step 6:

```
point 1
DAV:  28    -0.481159084358E+03    0.13567E-05   -0.30000E-06 20008   0.452E-02
   1 F= -.48115908E+03 E0= -.48115908E+03  d E =-.256809E-23  mag=    55.9998
  in kB     -18.54781   -27.76217   -23.34134    -9.11499   134.89388    -5.07096
  largest force 579.6 meV/Å
point 2
DAV:  23    -0.481442074295E+03   -0.10934E-06   -0.21422E-05 29336   0.423E-02
   1 F= -.48144207E+03 E0= -.48144207E+03  d E =-.192914E-15  mag=    56.0000
  in kB     -25.41175   -22.75353   -22.94886    -0.59377    99.09543    -1.95755
  largest force 89.1 meV/Å
point 3
DAV:  13    -0.481447223459E+03   -0.48973E-06   -0.15765E-05 28552   0.505E-02
   1 F= -.48144722E+03 E0= -.48144722E+03  d E =-.263584E-12  mag=    56.0000
  in kB     -24.11634   -24.21370   -24.73083    -0.30317    97.54168    -0.06058
  largest force 29.8 meV/Å
point 4
DAV:  12    -0.481448362838E+03    0.14778E-05   -0.75574E-06 22624   0.362E-02
   1 F= -.48144836E+03 E0= -.48144836E+03  d E =-.478721E-20  mag=    56.0000
  in kB     -23.86092   -24.20880   -24.11446    -0.32914    97.38220    -0.05948
  largest force 24.4 meV/Å
point 5
DAV:  10    -0.481448277526E+03    0.11576E-05   -0.13688E-05 27104   0.514E-02
   1 F= -.48144828E+03 E0= -.48144828E+03  d E =-.477953E-18  mag=    56.0000
  in kB     -24.26756   -24.09023   -24.15308    -0.18665    97.28794    -0.10316
  largest force 21.4 meV/Å
point 6
DAV:  12    -0.481448498721E+03   -0.13226E-05   -0.22253E-06 17744   0.258E-02
   1 F= -.48144850E+03 E0= -.48144850E+03  d E =-.459768E-12  mag=    56.0000
  in kB     -24.03382   -24.22064   -24.25461    -0.29286    97.42120    -0.08682
  largest force 16.9 meV/Å
point 7
DAV:  10    -0.481448374796E+03   -0.14153E-05   -0.30131E-06 18320   0.286E-02
   1 F= -.48144837E+03 E0= -.48144837E+03  d E =-.988160E-19  mag=    56.0000
  in kB     -24.43075   -24.50537   -24.58505    -0.26213    97.38547    -0.12856
  largest force 15.5 meV/Å
point 8
DAV:  12    -0.481448830676E+03    0.16124E-05   -0.24190E-06 17384   0.265E-02
   1 F= -.48144883E+03 E0= -.48144883E+03  d E =-.113661E-21  mag=    56.0000
  in kB     -24.49228   -24.36869   -24.40968    -0.20960    97.36265    -0.02649
  largest force 16.8 meV/Å
point 9
DAV:  30    -0.481448378940E+03    0.96232E-07   -0.31998E-06 19864   0.352E-02
   1 F= -.48144838E+03 E0= -.48144838E+03  d E =-.236784E-13  mag=    56.0002
  in kB     -24.19793   -24.28594   -24.35870    -0.26078    97.34699    -0.14505
  largest force 13.7 meV/Å
point 10
DAV:  15    -0.481448798718E+03    0.28282E-06   -0.12605E-06 17048   0.188E-02
   1 F= -.48144880E+03 E0= -.48144880E+03  d E =-.430557E-13  mag=    56.0000
  in kB     -24.48441   -24.66926   -24.59277    -0.15284    97.53720     0.05840
  largest force 18.4 meV/Å
```

The last point's cell, positions and forces are:

```
  volume of cell :      480.91
      direct lattice vectors                 reciprocal lattice vectors
    -0.021837010  5.922377914  0.000131469     0.096879082  0.169206810  0.067507238
    -5.246276886  2.973016435  0.077026709    -0.191370169 -0.000705078 -0.024467939
    -1.968152664 -5.072869175 15.539620001     0.000947763  0.000002063  0.064472349

 POSITION                                       TOTAL-FORCE (eV/Angst)
 -----------------------------------------------------------------------------------
     -4.50384      4.78143      9.00474        -0.000196      0.000200      0.011793
     -3.60567      3.09495     11.28451         0.000841     -0.000467      0.007839
     -3.63065      3.66293      4.29989         0.000733     -0.002864     -0.000626
     -2.73468     -1.00077      6.59305        -0.000348     -0.002270      0.008313
     -3.71000      0.94043     14.48124        -0.000386      0.000441     -0.010309
     -3.50529      5.93778      1.14148        -0.000551      0.000131     -0.010149
     -1.87309      3.28809      8.97684         0.000450     -0.000899      0.011876
     -3.60517      0.10557     11.28616        -0.000048     -0.003554      0.006370
     -3.65845      0.70679      4.31007         0.000677     -0.000914      0.000149
     -5.40865      0.53534      6.60915         0.000272     -0.001231      0.008347
     -3.70341     -2.00320     14.50115        -0.001317      0.000971     -0.010835
     -3.49525      2.94472      1.14670        -0.002375      0.002399     -0.009889
     -1.88232      0.29674      8.95281        -0.001060      0.000559      0.011099
     -6.22871      1.58972     11.33700        -0.000349     -0.002117      0.007649
     -0.99788     -0.78224      4.26212         0.000821     -0.002498     -0.000877
     -5.36223      3.45532      6.63757        -0.000498     -0.001431      0.007227
     -6.31738     -0.53168     14.55419         0.000228      0.001657     -0.007072
     -0.87773      1.47722      1.09182         0.000709      0.000294     -0.009874
     -4.50262      1.76054      9.00642         0.000145     -0.001734      0.010619
     -6.22318      4.59041     11.31432         0.000808     -0.002237      0.003006
     -1.04802      2.17964      4.27037         0.000685     -0.000430     -0.000088
     -2.78965      2.01580      6.57957        -0.000385     -0.000694      0.008394
     -6.34200      2.43985     14.50905        -0.001797     -0.000258     -0.012595
     -0.87658      4.43260      1.11822        -0.003579      0.002045     -0.009844
     -2.71127     -1.34584     10.34049         0.004173      0.003393     -0.001681
     -1.90048      3.62217      5.23322         0.001570      0.003292     -0.013078
     -4.57532     -3.53880     15.54728        -0.000074      0.001954      0.018242
     -5.33223      0.15416     10.35556         0.001853      0.002836     -0.006220
     -5.22892      3.01510      0.08900        -0.005209     -0.005982      0.014753
     -4.51543      2.14682      5.26593         0.000260      0.001198     -0.012659
     -7.20910      0.91064     15.61384        -0.004786     -0.008067      0.013263
     -2.61784      4.48770      0.08468        -0.001431     -0.000747      0.016271
     -3.64170      3.37090      7.80953        -0.000362      0.004113     -0.014348
     -4.55432      5.08137      5.36393        -0.001251      0.000782     -0.008528
     -3.62071      0.40724      7.78528        -0.001254     -0.004861     -0.007957
     -5.34599      3.14826     10.27045         0.004444      0.003510      0.001333
     -0.99307     -1.06874      7.76643        -0.000543      0.001923     -0.009139
     -2.72032      1.66237     10.22885         0.002643      0.000636      0.000637
     -1.92170      0.63476      5.32326        -0.001362      0.000598     -0.010163
     -1.02682      1.87412      7.75053         0.006433      0.009023     -0.011696
     -3.64220      2.02343     12.87899         0.001502      0.002139      0.002840
     -3.58251      4.84113      2.74504        -0.000241      0.000298     -0.001778
     -3.67855     -0.90117     12.92480         0.001337     -0.001316      0.004309
     -3.55205      1.76353      2.69570         0.000465     -0.000992     -0.000069
     -6.27679      0.52618     12.95257        -0.002740      0.000970      0.003338
     -0.94133      0.38948      2.70042         0.000154      0.000522     -0.001589
     -6.27891      3.52619     12.91186         0.000865      0.000875      0.003492
     -0.94345      3.23884      2.65926         0.000075     -0.001198     -0.000094
 -----------------------------------------------------------------------------------
    total drift:                                0.022348      0.016954      0.004609
```

The levels, in eV, are:

```
on the mesh  k = 0.0000 0.0000 0.5000  spin 1  highest filled 6.7449  lowest empty 8.4766
on the mesh  k = 0.0000 0.0000 0.5000  spin 2  highest filled 6.7194  lowest empty 7.1456
```

The gap is 7.1456 − 6.7449 = 0.4007 eV.

Step 7:

```
point 1
DAV:  29    -0.479565460512E+03   -0.13101E-06   -0.50664E-06 20576   0.568E-02
   1 F= -.47956546E+03 E0= -.47956546E+03  d E =-.113630E-11  mag=    55.9999
  in kB     -18.53719   -27.82635   -13.71077    -8.74973   136.77070    -6.14783
  largest force 596.2 meV/Å
point 2
DAV:  24    -0.479979560305E+03    0.73080E-06   -0.27840E-06 20008   0.259E-02
   1 F= -.47997956E+03 E0= -.47997956E+03  d E =-.757478E-08  mag=    56.0000
  in kB     -27.63600   -24.40228   -22.96143    -1.48237    93.10342    -1.95023
  largest force 177.9 meV/Å
point 3
DAV:  24    -0.480180284426E+03   -0.13003E-05   -0.98420E-06 22840   0.448E-02
   1 F= -.48018028E+03 E0= -.48018027E+03  d E =-.304419E-04  mag=    56.0000
  in kB     -22.68564   -19.38664   -18.15969    -0.52833    63.98149    -0.43175
  largest force 227.0 meV/Å
point 4
DAV:  35    -0.480180276001E+03   -0.49341E-06   -0.17189E-06 18536   0.237E-02
   1 F= -.48018028E+03 E0= -.48018026E+03  d E =-.297003E-04  mag=    56.0003
  in kB     -22.58867   -19.28486   -18.08587    -0.53881    64.01394    -0.44324
  largest force 227.8 meV/Å
point 5
DAV:  25    -0.480472116627E+03   -0.19298E-05   -0.15056E-05 26072   0.691E-02
   1 F= -.48047212E+03 E0= -.48047203E+03  d E =-.172002E-03  mag=    56.0000
  in kB     -25.03753   -21.30048   -22.83071    -0.25736    34.62415     0.26693
  largest force 228.7 meV/Å
point 6
DAV:  19    -0.480894136132E+03    0.19903E-05   -0.60359E-06 22296   0.484E-02
   1 F= -.48089414E+03 E0= -.48089414E+03  d E =-.189436E-05  mag=    56.0000
  in kB     -26.12065   -19.35644   -24.81774     1.00723    17.73624     0.27162
  largest force 319.7 meV/Å
point 7
DAV:  20    -0.481525414676E+03    0.20407E-05   -0.27064E-06 18168   0.363E-02
   1 F= -.48152541E+03 E0= -.48152541E+03  d E =-.798717E-13  mag=    56.0000
  in kB     -25.82162   -19.20317   -23.87039     2.66202     6.70806     0.90120
  largest force 457.6 meV/Å
point 8
DAV:  23    -0.482307988911E+03    0.10611E-05   -0.12657E-06 17016   0.240E-02
   1 F= -.48230799E+03 E0= -.48230799E+03  d E =-.586944E-22  mag=    56.0000
  in kB     -23.52438   -24.41997   -22.55038     2.47682     1.11370     3.53729
  largest force 529.7 meV/Å
point 9
DAV:  30    -0.482307991773E+03    0.21572E-05   -0.27418E-06 19144   0.373E-02
   1 F= -.48230799E+03 E0= -.48230799E+03  d E =-.306336E-21  mag=    56.0003
  in kB     -23.30367   -24.21131   -22.31993     2.47558     1.11536     3.52008
  largest force 535.7 meV/Å
point 10
DAV:  20    -0.482997231730E+03   -0.22817E-05   -0.30635E-06 18416   0.260E-02
   1 F= -.48299723E+03 E0= -.48299723E+03  d E =-.135741E-31  mag=    56.0000
  in kB     -25.56228   -22.26067   -17.57813     0.88809     2.84353     1.78899
  largest force 291.6 meV/Å
point 11
DAV:  23    -0.483640937861E+03   -0.18472E-06   -0.14323E-06 16728   0.213E-02
   1 F= -.48364094E+03 E0= -.48364094E+03  d E =-.332325E-20  mag=    56.0000
  in kB     -25.59587   -21.85072   -13.63511     0.18164     2.90076     1.16941
  largest force 246.5 meV/Å
point 12
DAV:  31    -0.483640935265E+03   -0.13059E-05   -0.11107E-06 17832   0.481E-02
   1 F= -.48364094E+03 E0= -.48364094E+03  d E =-.216845E-42  mag=    56.0001
  in kB     -25.46954   -21.72069   -13.53042     0.17743     2.90083     1.15925
  largest force 249.7 meV/Å
point 13
DAV:  22    -0.484262514867E+03   -0.21983E-05   -0.15297E-06 16824   0.186E-02
   1 F= -.48426251E+03 E0= -.48426251E+03  d E =-.159279E-22  mag=    56.0000
  in kB     -23.98534   -22.34735   -17.81058     0.10117     1.80109     1.49689
  largest force 219.2 meV/Å
point 14
DAV:  27    -0.484262518141E+03    0.50906E-06   -0.43637E-06 22950   0.330E-02
   1 F= -.48426252E+03 E0= -.48426252E+03  d E =-.132964E-27  mag=    55.9999
  in kB     -23.93462   -22.28778   -17.72915     0.10112     1.80202     1.48816
  largest force 220.3 meV/Å
point 15
DAV:  22    -0.484820258283E+03    0.67751E-06   -0.13733E-06 18450   0.156E-02
   1 F= -.48482026E+03 E0= -.48482026E+03  d E =-.156840E-45  mag=    56.0000
  in kB     -23.25005   -22.49186   -19.85414     0.09130     1.00997     1.45917
  largest force 191.8 meV/Å
point 16
DAV:  23    -0.485294791725E+03   -0.21626E-05   -0.12330E-06 18570   0.170E-02
   1 F= -.48529479E+03 E0= -.48529479E+03  d E =-.207942E-31  mag=    56.0000
  in kB     -24.36246   -24.08876   -22.57908     0.05901     0.17465     1.18561
  largest force 164.5 meV/Å
point 17
DAV:  22    -0.485686455974E+03   -0.89825E-06   -0.15503E-06 18420   0.159E-02
   1 F= -.48568646E+03 E0= -.48568646E+03  d E =-.723811E-30  mag=    56.0000
  in kB     -23.29981   -23.45907   -24.03525    -0.07679    -0.08988     0.91735
  largest force 145.0 meV/Å
point 18
DAV:  22    -0.485982545564E+03    0.20064E-05   -0.13284E-06 18195   0.160E-02
   1 F= -.48598255E+03 E0= -.48598255E+03  d E =-.467359E-35  mag=    56.0000
  in kB     -23.78931   -24.45068   -24.88082     0.06240     0.04281     0.67957
  largest force 112.9 meV/Å
point 19
DAV:  18    -0.486213211289E+03    0.17718E-05   -0.61307E-06 25065   0.358E-02
   1 F= -.48621321E+03 E0= -.48621321E+03  d E =-.840571E-52  mag=    56.0000
  in kB     -23.41444   -24.06617   -26.69410     0.00484    -0.30183     0.33200
  largest force 110.0 meV/Å
point 20
DAV:  22    -0.486388656178E+03   -0.80344E-06   -0.12474E-06 18390   0.167E-02
   1 F= -.48638866E+03 E0= -.48638866E+03  d E =-.253624E-76  mag=    56.0000
  in kB     -23.67828   -24.74306   -26.18190    -0.03890    -0.40690     0.09646
  largest force 147.2 meV/Å
point 21
DAV:  22    -0.486459612976E+03   -0.50341E-06   -0.10884E-06 18240   0.177E-02
   1 F= -.48645961E+03 E0= -.48645961E+03  d E =-.357450E-60  mag=    56.0000
  in kB     -22.88166   -23.82411   -28.52046    -0.02311    -0.02507    -0.25004
  largest force 519.2 meV/Å
point 22
DAV:  22    -0.486483398923E+03    0.21067E-05   -0.13903E-06 18375   0.144E-02
   1 F= -.48648340E+03 E0= -.48648340E+03  d E =-.189418E-57  mag=    56.0000
  in kB     -22.91884   -24.17788   -29.69150     0.10498    -0.33223    -0.43503
  largest force 447.9 meV/Å
```

The last point's cell, positions and forces are:

```
  volume of cell :      507.40
      direct lattice vectors                 reciprocal lattice vectors
    -0.007276721  5.999767961  0.000022632     0.095880812  0.166789130  0.071459688
    -5.204159399  2.994555226 -0.006720316    -0.192261918 -0.000233105 -0.020293467
    -1.708961543 -5.983887342 16.259572553    -0.000079598 -0.000000328  0.061493745

 POSITION                                       TOTAL-FORCE (eV/Angst)
 -----------------------------------------------------------------------------------
     -4.31747      3.51587      9.31093         0.000416      0.012752     -0.008218
     -3.45217      2.01283     11.54440         0.001131     -0.001603      0.037705
     -3.45086      1.97156      4.69925        -0.000400      0.046250     -0.334391
     -2.57927      3.44767      6.94021        -0.007450      0.012511      0.002769
     -3.44545     -3.96006     15.20762        -0.003903      0.009879     -0.056131
     -3.47389      2.03453      1.03163         0.007215      0.007445     -0.135761
     -1.70681      2.00969      9.32376         0.001453      0.010250     -0.007195
     -3.47168     -1.02640     11.55017         0.008081      0.013702      0.089113
     -3.47019      5.01150      4.70030         0.006154      0.016716     -0.224001
     -5.21665      5.00607      6.92134        -0.000671      0.012089     -0.010843
     -3.44928     -0.94998     15.21535         0.004607     -0.001091     -0.078399
     -3.47729      5.02335      1.03616         0.005336      0.025987     -0.064396
     -1.74594     -1.03755      9.30138         0.006509      0.023773     -0.016590
     -6.07333      0.47506     11.54757         0.004019      0.015739      0.074129
     -0.85149      3.47938      4.70247         0.004436      0.056045     -0.347323
     -5.17100      1.96170      6.94457        -0.005348      0.011525      0.006417
     -6.04897      0.54275     15.21427        -0.000537      0.003831     -0.076053
     -0.87855      3.53234      1.03210         0.012474      0.012514     -0.136123
     -4.33991      0.44445      9.30633         0.004103      0.022174     -0.013924
     -6.05232      3.50815     11.54034         0.000950     -0.006261      0.028854
     -0.86827      0.51693      4.70532         0.002133      0.012723     -0.219091
     -2.60455      0.51738      6.93411         0.001618      0.014710     -0.006383
     -6.05090     -2.45902     15.20185         0.004268      0.005873     -0.069760
     -0.86951      0.53093      1.04372         0.003669      0.022383     -0.084978
     -2.59576     -2.51464     10.63268         0.011738     -0.005962      0.010051
     -1.72236      1.98607      5.61706        -0.019299      0.022896      0.029955
     -4.31610     -2.45455     16.24109        -0.010134     -0.000297      0.001719
     -5.20039     -1.01628     10.62441         0.025059      0.012781      0.009014
     -1.71309     -3.95316     16.25462        -0.005144     -0.011535      0.002458
     -4.32063      0.47603      5.60665        -0.010645      0.047904      0.038540
     -1.71639     -0.94924     16.25489        -0.018101     -0.013675      0.000617
     -2.60869      6.53070      0.00042        -0.012804     -0.024254     -0.002768
     -3.46754      1.98013      8.13643         0.006984      0.024274     -0.015936
     -4.32831      3.49380      5.67518        -0.014601     -0.028309      0.044923
     -3.44942     -1.01924      8.10642        -0.005303      0.000707      0.011640
     -5.19141      1.99313     10.56361        -0.020334     -0.015996      0.002853
     -6.05636      0.49494      8.11750        -0.021415     -0.025002      0.006177
     -2.59045      0.49477     10.56690        -0.014386     -0.010556      0.002217
     -1.72207     -1.00099      5.67791        -0.011531     -0.031852      0.044563
     -0.85987      0.46894      8.12275         0.019286      0.026329      0.022140
     -3.46265      2.01700     13.37277         0.007191     -0.006704      0.015635
     -3.46759      5.02935      2.86084         0.006646     -0.071680      0.271459
     -3.45251     -0.97423     13.38676        -0.002152     -0.005305     -0.033149
     -3.46960      2.04481      2.84623         0.005975     -0.083185      0.440114
     -6.05480      0.52325     13.38440         0.003339     -0.004189     -0.011569
     -0.86799      0.53538      2.86683         0.014264     -0.071118      0.287167
     -6.06129      3.51119     13.36686        -0.000041      0.001455      0.034594
     -0.87444      3.54915      2.84745         0.005140     -0.086647      0.438157
 -----------------------------------------------------------------------------------
    total drift:                               -0.021717      0.054657      0.080718
```

The levels, in eV, are:

```
on the mesh  k = 0.0000 0.0000 0.0000  spin 1  highest filled 5.7471  lowest empty 7.7160
on the mesh  k = 0.0000 0.0000 0.5000  spin 2  highest filled 5.7041  lowest empty 6.5864
```

The gap is 6.5864 − 5.7471 = 0.8393 eV.

The table follows the longest of each kind of bond that the unstrained crystal has, which are the contacts within 1.2 times an atom's nearest distance and under 1 Å longer than the sum of the covalent radii, or else under 1.1 times that sum, counting only a cation's distances to anions. Together, the steps are:

| strain (%) | stress (GPa) | energy (meV/atom) | volume (Å³/atom) | space group | gap on the mesh (eV) | cell's moment (μB) | largest atom's moment (μB) | longest Cu–O (Å) | longest Fe–O (Å) | longest Ni–O (Å) |
| --- | --- | --- | --- | --- | --- | --- | --- | --- | --- | --- |
| 0.00 | 0.000 | 0.00 | 10.556 | C2 | 0.820 | 56.00 | 3.97 | 1.832 | 2.170 | 2.168 |
| 5.33 | 1.683 | 2.96 | 10.537 | P1 | 0.815 | 56.00 | 3.97 | 1.834 | 2.189 | 2.179 |
| 10.65 | 3.375 | 11.81 | 10.485 | P1 | 0.798 | 56.00 | 3.96 | 1.841 | 2.209 | 2.194 |
| 15.92 | 5.111 | 26.61 | 10.400 | P1 | 0.764 | 56.00 | 3.96 | 1.853 | 2.232 | 2.208 |
| 21.14 | 6.885 | 47.41 | 10.286 | P1 | 0.701 | 56.00 | 3.95 | 1.870 | 2.257 | 2.219 |
| 26.26 | 8.569 | 74.01 | 10.154 | P1 | 0.584 | 56.00 | 3.93 | 1.900 | 2.283 | 2.222 |
| 31.25 | 9.754 | 105.33 | 10.019 | P1 | 0.401 | 56.00 | 3.92 | 1.953 | 2.305 | 2.231 |
| 36.82 | -0.033 | 0.44 | 10.571 | P1 | 0.839 | 56.00 | 3.96 | 3.568 | 2.173 | 2.173 |

At step 7 the atoms were still moving when the relaxation stopped, with a force of 448 meV/Å, so that row is no relaxed state. In the relaxed steps the other five stresses stay within 0.039 GPa of the unstrained cell's. The first step's rise in stress over its strain is 31.6 GPa, where the elastic tensor, calculated separately, gives 31.3 for a very small one. The work of a step is the mean of stress times volume at its two ends, times its logarithmic strain, summed over the components. Up to step 6 that comes to 104.5 meV per atom, against a rise in energy of 105.3.

The stress was at its highest in the last relaxed step, and the next step did not settle, so that stress, 9.75 GPa at a strain of 31.3%, is only a lower bound on this path's strength.

### All the loads

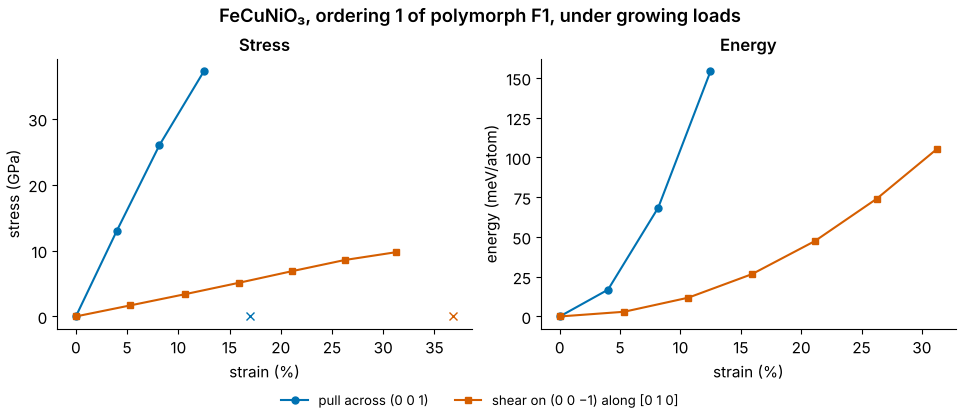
The stress (left) and the energy (right) of ordering 1 of polymorph F1 along each load, with the other strains and the atoms relaxed at every step. A curve that ends without a peak gives only a lower bound on its strength. A cross at zero stress marks the strain of a further step, which isn't drawn since its atoms didn't settle.

In the pull across (0 0 1), the atoms were still moving when the last step stopped, with a force of 170 meV/Å. By then the volume had changed by +8.4% in that step, so the structure may have been changing into another. In the shear on (0 0 −1) along [0 1 0], the atoms were still moving when the last step stopped, with a force of 448 meV/Å. By then the volume had changed by +5.5% in that step and one Cu–O contact had come from 3.50 Å at rest to a bond's 1.81, so the structure may have been changing into another. These strengths are for a perfect crystal at 0 K, with its symmetry kept, and along these loads alone. The weakest direction may be another, and vibrations and flaws would lower them all. Their ranges come from the steps' size alone, and leave out the k-mesh and the functional's error.

## Vibrations at the zone centre, in DFT: polymorph F1 of FeCuNiO3

Polymorph F1 of FeCuNiO3 has several orderings, and each that is calculated stands for those nearest to it. At 300 K, ordering F1-4 (P1) stands for 65%, ordering F1-1 (P2_1/m) stands for 25% and ordering F1-5 (C2/m) stands for 10% of the polymorph.

### Ordering F1-4 (P1)

#### The relaxed cell

A calculation with spin can converge on a state that isn't the lowest. With a U, here 9.79 eV on Cu, 3.96 eV on Fe and 4.46 eV on Ni, several fillings of a partly filled shell can each be self-consistent too. So a single point in r²SCAN+rVV10+U came before the relaxation, on a coarse k-mesh and with scf.lower_state_search set to standard. At that setting our DFT code can try other magnetic orders of the same cell and keep a lower one. It doesn't always try any, and no setting proves that a state is the lowest.

That run ended at an energy of -149284.4899 eV, with a net moment of -14.00 μB in its cell. It left the order that it started from, going from parallel moments on 8 Fe and 8 Ni to opposed moments (3 Fe and 3 Ni up, 5 Fe and 5 Ni down). The relaxed cell has a net moment of -14.00 μB, with opposed moments (3 Fe and 3 Ni up, 5 Fe and 5 Ni down). The table has each atom that was given a starting moment or ended either run with at least 0.3 μB. These moments needn't add up to the cell's.

| Atom | Start (μB) | After the single point (μB) | Relaxed (μB) |
|---|---:|---:|---:|
| O1 | 0.21 | 0.00 | 0.00 |
| O2 | 0.21 | 0.13 | 0.13 |
| O3 | 0.21 | 0.18 | 0.18 |
| O4 | 0.21 | 0.04 | 0.04 |
| O5 | 0.21 | -0.26 | -0.27 |
| O6 | 0.21 | -0.26 | -0.26 |
| O7 | 0.21 | 0.00 | 0.00 |
| O8 | 0.21 | -0.03 | -0.03 |
| O9 | 0.21 | 0.06 | 0.07 |
| O10 | 0.21 | 0.07 | 0.07 |
| O11 | 0.21 | -0.26 | -0.26 |
| O12 | 0.21 | -0.26 | -0.26 |
| O13 | 0.21 | 0.02 | 0.03 |
| O14 | 0.21 | 0.03 | 0.03 |
| O15 | 0.21 | 0.18 | 0.18 |
| O16 | 0.21 | 0.04 | 0.04 |
| O17 | 0.21 | -0.26 | -0.26 |
| O18 | 0.21 | -0.26 | -0.26 |
| O19 | 0.21 | -0.03 | -0.03 |
| O20 | 0.21 | -0.14 | -0.13 |
| O21 | 0.21 | 0.06 | 0.06 |
| O22 | 0.21 | 0.07 | 0.07 |
| O23 | 0.21 | -0.26 | -0.27 |
| O24 | 0.21 | -0.26 | -0.26 |
| Fe1 | 4.08 | 3.94 | 3.93 |
| Fe2 | 4.08 | 3.94 | 3.93 |
| Fe3 | 4.08 | -4.05 | -4.05 |
| Fe4 | 4.08 | -3.94 | -3.93 |
| Fe5 | 4.08 | -4.05 | -4.06 |
| Fe6 | 4.08 | 3.94 | 3.93 |
| Fe7 | 4.08 | -4.05 | -4.05 |
| Fe8 | 4.08 | -4.05 | -4.05 |
| Ni1 | 1.70 | 1.70 | 1.71 |
| Ni2 | 1.70 | -1.69 | -1.69 |
| Ni3 | 1.70 | -1.70 | -1.70 |
| Ni4 | 1.70 | 1.69 | 1.70 |
| Ni5 | 1.70 | 1.70 | 1.71 |
| Ni6 | 1.70 | -1.70 | -1.70 |
| Ni7 | 1.70 | -1.69 | -1.69 |
| Ni8 | 1.70 | -1.70 | -1.71 |

Frequencies are curvatures of the energy at its minimum, and a low one moves a lot with a small error in the structure. So the cell and the atoms were relaxed again with the settings that give the forces: r²SCAN+rVV10 with a Hubbard U of 9.79 eV on Cu, 3.96 eV on Fe and 4.46 eV on Ni in our DFT code, with projector-augmented waves up to 500 eV and a mesh of 5×5×2 k-points through Γ. All the runs here are without spin–orbit coupling. Our DFT code's steps follow, between which the energy can also shift slightly as the basis follows the cell. The aim was forces under 0.004 eV/Å and stresses under 0.01 GPa.

| Step | Energy above the lowest (meV/atom) | Largest force component (eV/Å) | Pressure (GPa) |
| --- | --- | --- | --- |
| 1 | 11.724 | 1.2646 | 4.060 |
| 2 | 4.343 | 0.7158 | 2.079 |
| 3 | 0.424 | 0.0973 | 0.122 |
| 4 | 0.344 | 0.0263 | 0.008 |
| 5 | 0.338 | 0.0171 | -0.013 |
| 6 | 0.332 | 0.0060 | -0.004 |
| 7 | 0.332 | 0.0045 | -0.017 |
| 8 | 0.329 | 0.0037 | 0.023 |
| 9 | 0.331 | 0.0015 | -0.001 |
| 10 | 0.001 | 0.0014 | 0.005 |
| 11 | 0.001 | 0.0010 | -0.002 |
| 12 | 0.000 | 0.0010 | -0.002 |

The volume went from 10.475 to 10.731 Å³ per atom. The total energy at rest is -3110.1054 eV per atom, which compares only with runs of the same build and settings and the same U. The space group is P1 and the point group 1. The gap on this mesh is 2.31 eV. The primitive cell that it returned, averaged over that symmetry, has these vectors, as rows in Å. They fix the Cartesian axes x, y and z of every tensor below:

```
  0.0070   -6.0141    0.0003
 -5.2113    3.0131   -0.0018
  1.7273   -0.0013  -16.4460
```

| Atom | Fractional coordinates in the primitive cell | Moment (μB) |
| --- | --- | --- |
| O1 | 0.06507 0.64003 0.42801 | 0.00 |
| O2 | 0.20992 0.42859 0.29250 | 0.13 |
| O3 | 0.28742 0.56725 0.70788 | 0.18 |
| O4 | 0.93379 0.35494 0.57226 | 0.04 |
| O5 | 0.17681 0.35400 0.06322 | -0.27 |
| O6 | 0.32138 0.64568 0.93714 | -0.26 |
| O7 | 0.06600 0.13832 0.42741 | 0.00 |
| O8 | 0.72050 0.43362 0.29228 | -0.03 |
| O9 | 0.78209 0.57112 0.70735 | 0.07 |
| O10 | 0.92692 0.86168 0.57288 | 0.07 |
| O11 | 0.67526 0.35385 0.06288 | -0.26 |
| O12 | 0.82267 0.64541 0.93675 | -0.26 |
| O13 | 0.57818 0.14715 0.42820 | 0.03 |
| O14 | 0.71979 0.93399 0.29224 | 0.03 |
| O15 | 0.78646 0.06691 0.70793 | 0.18 |
| O16 | 0.43072 0.85344 0.57156 | 0.04 |
| O17 | 0.67568 0.85334 0.06269 | -0.26 |
| O18 | 0.82224 0.14615 0.93733 | -0.26 |
| O19 | 0.57994 0.64562 0.42765 | -0.03 |
| O20 | 0.20995 0.92806 0.29258 | -0.13 |
| O21 | 0.28252 0.07171 0.70728 | 0.06 |
| O22 | 0.42471 0.36019 0.57214 | 0.07 |
| O23 | 0.17640 0.85451 0.06342 | -0.27 |
| O24 | 0.32184 0.14494 0.93655 | -0.26 |
| Fe1 | 0.89184 0.28404 0.34639 | 3.93 |
| Fe2 | 0.11073 0.21601 0.65297 | 3.93 |
| Fe3 | -0.00073 0.50014 0.00056 | -4.05 |
| Fe4 | 0.89142 0.78424 0.34665 | -3.93 |
| Fe5 | 0.99937 -0.00028 -0.00005 | -4.06 |
| Fe6 | 0.61135 0.71617 0.65328 | 3.93 |
| Fe7 | 0.49870 -0.00026 0.00002 | -4.05 |
| Fe8 | 0.49881 0.49932 0.99940 | -4.05 |
| Ni1 | 0.25099 0.50090 0.49915 | 1.71 |
| Ni2 | 0.10927 0.71577 0.64882 | -1.69 |
| Ni3 | 0.75057 0.49926 0.50087 | -1.70 |
| Ni4 | 0.39095 0.78473 0.35154 | 1.70 |
| Ni5 | 0.74899 0.00051 0.50014 | 1.71 |
| Ni6 | 0.39107 0.28470 0.35152 | -1.70 |
| Ni7 | 0.60905 0.21566 0.64885 | -1.69 |
| Ni8 | 0.25265 -0.00035 0.49985 | -1.71 |
| Cu1 | 0.19733 0.39281 0.17809 | -0.01 |
| Cu2 | 0.30149 0.60901 0.82276 | 0.00 |
| Cu3 | 0.69304 0.39158 0.17725 | -0.01 |
| Cu4 | 0.80456 0.60605 0.82185 | -0.01 |
| Cu5 | 0.69315 0.89100 0.17711 | -0.01 |
| Cu6 | 0.80196 0.10949 0.82290 | 0.00 |
| Cu7 | 0.19689 0.89287 0.17826 | -0.01 |
| Cu8 | 0.30414 0.10616 0.82169 | -0.01 |

The spins are collinear and not all parallel, with 14.0 μB in the cell: opposed moments (3 Fe and 3 Ni up, 5 Fe and 5 Ni down), reached from a parallel start; the magnetic calculations found this polymorph's lowest order in another arrangement of its atoms, so it isn't used here.

The U is the same as in the magnetic calculations, where it is calculated by linear response. A U belongs to its program's projectors, so this one is our DFT code's alone.

The tensors are averaged over the crystal's symmetry without its spins, which this order may break slightly.

#### Displaced cells and force constants

Each atom that symmetry doesn't relate to an earlier one was moved by 0.015 Å, in as many directions as its site's symmetry needs, and in both senses unless symmetry turns one into the other. That takes 288 cells, where there would be 288 without symmetry. Our DFT code returned these energies in eV (at zero smearing) and forces along x, y and z in eV/Å, with the shifts in Å:

```
at rest; energy -149285.057738
O1 -0.00005 0.00004 0.00013
O2 -0.00011 0.00036 -0.00035
O3 0.00031 -0.00064 0.00044
O4 -0.00001 -0.00006 -0.00013
O5 0.00034 0.00019 -0.00011
O6 -0.00002 -0.00026 0.00019
O7 0.00001 -0.00011 0.00011
O8 -0.00012 -0.00021 -0.00024
O9 -0.00010 0.00018 0.00032
O10 0.00011 -0.00012 -0.00008
O11 0.00037 -0.00023 -0.00019
O12 -0.00044 0.00041 0.00015
O13 0.00007 0.00032 0.00011
O14 -0.00056 0.00001 -0.00040
O15 0.00057 -0.00062 0.00054
O16 0.00002 0.00006 -0.00011
O17 0.00002 -0.00012 -0.00001
O18 0.00019 -0.00033 0.00005
O19 0.00016 0.00035 0.00010
O20 -0.00022 0.00021 -0.00033
O21 0.00007 0.00021 0.00035
O22 0.00001 -0.00009 -0.00013
O23 0.00023 0.00012 -0.00024
O24 -0.00024 0.00046 0.00021
Fe1 -0.00007 -0.00020 -0.00015
Fe2 0.00009 0.00016 0.00010
Fe3 -0.00004 -0.00006 -0.00023
Fe4 -0.00031 -0.00023 -0.00021
Fe5 -0.00004 0.00000 0.00007
Fe6 -0.00005 -0.00010 0.00011
Fe7 0.00000 -0.00001 -0.00012
Fe8 0.00000 0.00004 0.00019
Ni1 0.00001 -0.00004 -0.00009
Ni2 -0.00008 0.00008 0.00013
Ni3 -0.00005 -0.00002 -0.00002
Ni4 0.00000 -0.00011 -0.00002
Ni5 -0.00001 -0.00013 -0.00009
Ni6 0.00003 0.00002 -0.00011
Ni7 0.00003 0.00004 0.00007
Ni8 -0.00001 0.00008 -0.00004
Cu1 -0.00013 -0.00036 -0.00003
Cu2 -0.00025 0.00097 0.00003
Cu3 -0.00033 0.00042 -0.00003
Cu4 0.00055 -0.00068 0.00006
Cu5 0.00043 0.00002 -0.00006
Cu6 -0.00077 0.00088 0.00006
Cu7 0.00015 -0.00009 -0.00001
Cu8 0.00017 -0.00064 0.00006

O1 moved by 0.00002 -0.01500 0.00000; energy -149285.056672
O1 0.00658 0.14203 -0.00602
O2 0.00664 -0.00436 0.01267
O3 0.00121 -0.00060 0.00031
O4 0.00094 0.00846 -0.00134
O5 0.00021 0.00022 0.00001
O6 -0.00006 -0.00026 0.00009
O7 0.02148 -0.00633 0.00572
O8 -0.00749 -0.00528 -0.01502
O9 -0.00066 0.00017 0.00003
O10 0.00654 -0.00312 0.00819
O11 0.00046 -0.00018 -0.00052
O12 -0.00041 0.00042 -0.00001
O13 -0.02005 -0.00543 -0.00451
O14 0.00094 -0.00738 0.00044
O15 0.00042 -0.00199 0.00027
O16 -0.00669 -0.00390 -0.00937
O17 0.00002 -0.00002 -0.00015
O18 0.00019 -0.00027 -0.00008
O19 -0.00009 -0.04134 0.00082
O20 -0.00007 0.00842 -0.00032
O21 -0.00008 0.00155 0.00027
O22 0.00017 -0.00268 0.00011
O23 0.00023 0.00001 -0.00034
O24 -0.00024 0.00041 0.00008
Fe1 -0.00213 -0.01164 -0.00166
Fe2 -0.00206 -0.00032 -0.00100
Fe3 -0.00004 -0.00031 -0.00008
Fe4 -0.00631 -0.00262 0.00173
Fe5 -0.00019 -0.00002 0.00013
Fe6 -0.00006 0.00333 0.00067
Fe7 0.00013 0.00001 0.00014
Fe8 0.00003 0.00028 0.00035
Ni1 0.00702 -0.02076 -0.01167
Ni2 -0.00003 -0.00204 0.00050
Ni3 -0.00858 -0.02820 0.01430
Ni4 -0.00024 -0.01168 0.00506
Ni5 -0.00044 0.00280 -0.00083
Ni6 0.00052 0.00457 -0.00008
Ni7 0.00157 -0.00048 0.00143
Ni8 0.00051 -0.01119 -0.00114
Cu1 0.00052 -0.00064 -0.00169
Cu2 -0.00021 0.00097 0.00010
Cu3 -0.00078 0.00006 0.00166
Cu4 0.00051 -0.00069 0.00024
Cu5 0.00047 -0.00041 0.00025
Cu6 -0.00076 0.00080 0.00019
Cu7 0.00015 0.00036 -0.00011
Cu8 0.00017 -0.00056 0.00016

O1 moved by -0.00002 0.01500 0.00000; energy -149285.056672
O1 -0.00786 -0.14219 0.00741
O2 -0.00674 0.00512 -0.01322
O3 -0.00058 -0.00068 0.00056
O4 -0.00103 -0.00857 0.00120
O5 0.00047 0.00016 -0.00024
O6 0.00002 -0.00027 0.00030
O7 -0.02152 0.00613 -0.00550
O8 0.00737 0.00482 0.01472
O9 0.00046 0.00020 0.00061
O10 -0.00638 0.00285 -0.00842
O11 0.00029 -0.00029 0.00013
O12 -0.00047 0.00041 0.00033
O13 0.02014 0.00605 0.00467
O14 -0.00219 0.00747 -0.00122
O15 0.00072 0.00074 0.00082
O16 0.00662 0.00403 0.00904
O17 0.00002 -0.00022 0.00012
O18 0.00019 -0.00038 0.00020
O19 0.00044 0.04230 -0.00067
O20 -0.00025 -0.00801 -0.00053
O21 0.00021 -0.00112 0.00043
O22 -0.00005 0.00250 -0.00045
O23 0.00022 0.00023 -0.00014
O24 -0.00023 0.00052 0.00035
Fe1 0.00201 0.01125 0.00140
Fe2 0.00225 0.00060 0.00117
Fe3 -0.00003 0.00018 -0.00039
Fe4 0.00500 0.00338 -0.00117
Fe5 0.00010 0.00001 -0.00001
Fe6 -0.00002 -0.00353 -0.00044
Fe7 -0.00013 -0.00003 -0.00038
Fe8 -0.00002 -0.00019 0.00003
Ni1 -0.00593 0.01862 0.00999
Ni2 -0.00014 0.00218 -0.00028
Ni3 0.00970 0.03031 -0.01611
Ni4 -0.00046 0.01007 -0.00407
Ni5 0.00051 -0.00306 0.00071
Ni6 -0.00054 -0.00453 -0.00017
Ni7 -0.00150 0.00057 -0.00133
Ni8 -0.00028 0.01137 0.00126
Cu1 -0.00078 -0.00008 0.00163
Cu2 -0.00029 0.00097 -0.00006
Cu3 0.00012 0.00079 -0.00171
Cu4 0.00060 -0.00068 -0.00013
Cu5 0.00039 0.00045 -0.00037
Cu6 -0.00078 0.00096 -0.00009
Cu7 0.00015 -0.00054 0.00009
Cu8 0.00016 -0.00071 -0.00004

O1 moved by -0.01299 0.00751 0.00000; energy -149285.056776
O1 0.11106 -0.06423 -0.00071
O2 0.00015 0.00970 -0.01363
O3 0.00080 0.00014 0.00039
O4 -0.00657 -0.00362 0.00953
O5 0.00037 0.00010 -0.00041
O6 0.00002 -0.00030 0.00013
O7 -0.03758 0.02162 0.00022
O8 0.00657 -0.00440 -0.00065
O9 0.00100 -0.00063 0.00024
O10 0.00012 0.00740 -0.00924
O11 0.00029 -0.00019 -0.00026
O12 -0.00044 0.00045 0.00012
O13 -0.01596 -0.01507 0.00565
O14 -0.00921 0.00474 0.00011
O15 -0.00075 -0.00007 0.00056
O16 0.00759 -0.00405 0.00030
O17 0.00010 -0.00017 -0.00007
O18 0.00020 -0.00036 -0.00002
O19 0.00554 0.02208 -0.00514
O20 -0.00843 -0.00473 0.01342
O21 -0.00023 -0.00028 0.00044
O22 -0.00151 0.00130 -0.00017
O23 0.00033 0.00013 -0.00002
O24 -0.00027 0.00049 0.00016
Fe1 0.00364 0.00553 0.00247
Fe2 0.00325 -0.00157 -0.00032
Fe3 -0.00028 0.00005 -0.00017
Fe4 -0.00353 -0.00410 -0.00323
Fe5 0.00019 -0.00013 0.00012
Fe6 -0.00174 -0.00166 0.00157
Fe7 0.00010 0.00012 -0.00016
Fe8 -0.00008 -0.00008 0.00035
Ni1 -0.01625 0.01417 0.00943
Ni2 -0.00195 0.00117 -0.00004
Ni3 -0.01107 0.00561 0.00108
Ni4 -0.01002 0.00494 -0.00071
Ni5 0.00325 -0.00212 0.00003
Ni6 0.00335 -0.00165 -0.00020
Ni7 0.00046 0.00159 -0.00124
Ni8 -0.02142 0.00712 -0.01027
Cu1 -0.00038 0.00014 0.00165
Cu2 -0.00022 0.00101 0.00010
Cu3 0.00002 0.00022 0.00007
Cu4 0.00063 -0.00071 0.00012
Cu5 0.00002 0.00027 -0.00004
Cu6 -0.00084 0.00092 0.00009
Cu7 -0.00049 -0.00005 -0.00169
Cu8 0.00013 -0.00067 0.00005

O1 moved by 0.01299 -0.00751 0.00000; energy -149285.056774
O1 -0.11062 0.06529 0.00160
O2 -0.00048 -0.00911 0.01314
O3 -0.00016 -0.00141 0.00048
O4 0.00657 0.00358 -0.00989
O5 0.00032 0.00028 0.00019
O6 -0.00006 -0.00023 0.00027
O7 0.03754 -0.02183 -0.00006
O8 -0.00691 0.00386 -0.00009
O9 -0.00121 0.00100 0.00041
O10 0.00020 -0.00758 0.00900
O11 0.00045 -0.00028 -0.00012
O12 -0.00044 0.00038 0.00021
O13 0.01616 0.01581 -0.00550
O14 0.00813 -0.00466 -0.00094
O15 0.00189 -0.00117 0.00053
O16 -0.00751 0.00424 -0.00040
O17 -0.00006 -0.00007 0.00005
O18 0.00018 -0.00029 0.00015
O19 -0.00516 -0.02127 0.00527
O20 0.00794 0.00498 -0.01388
O21 0.00036 0.00072 0.00028
O22 0.00147 -0.00157 -0.00017
O23 0.00012 0.00012 -0.00045
O24 -0.00021 0.00044 0.00027
Fe1 -0.00230 -0.00604 -0.00164
Fe2 -0.00307 0.00187 0.00050
Fe3 0.00021 -0.00018 -0.00031
Fe4 0.00210 0.00490 0.00388
Fe5 -0.00027 0.00012 0.00000
Fe6 0.00167 0.00144 -0.00137
Fe7 -0.00010 -0.00014 -0.00009
Fe8 0.00009 0.00016 0.00002
Ni1 0.01743 -0.01624 -0.01104
Ni2 0.00179 -0.00101 0.00024
Ni3 0.01078 -0.00590 -0.00085
Ni4 0.01012 -0.00503 0.00065
Ni5 -0.00332 0.00178 -0.00013
Ni6 -0.00324 0.00178 -0.00003
Ni7 -0.00041 -0.00152 0.00133
Ni8 0.01918 -0.00694 0.00878
Cu1 0.00012 -0.00088 -0.00173
Cu2 -0.00028 0.00093 -0.00007
Cu3 -0.00069 0.00063 -0.00011
Cu4 0.00048 -0.00065 -0.00002
Cu5 0.00085 -0.00021 -0.00009
Cu6 -0.00070 0.00084 0.00000
Cu7 0.00078 -0.00013 0.00165
Cu8 0.00020 -0.00060 0.00006

O1 moved by 0.00157 0.00000 -0.01492; energy -149285.056454
O1 -0.01933 -0.00754 0.16990
O2 -0.00611 0.01091 -0.01191
O3 -0.00012 -0.00031 -0.00385
O4 0.01166 -0.00143 -0.01159
O5 0.00046 0.00006 -0.00487
O6 -0.00001 -0.00023 -0.00453
O7 0.00637 0.00341 0.02126
O8 -0.00822 -0.01302 -0.01585
O9 0.00017 -0.00047 -0.00410
O10 -0.00574 0.00795 -0.00978
O11 0.00048 -0.00008 -0.00489
O12 -0.00042 0.00038 -0.00462
O13 0.00552 -0.00371 0.02140
O14 -0.00039 -0.00100 0.00042
O15 0.00065 -0.00029 -0.00523
O16 -0.00503 -0.00876 -0.00929
O17 0.00002 -0.00008 -0.00462
O18 0.00016 -0.00031 -0.00469
O19 -0.00708 -0.00037 0.02226
O20 0.01400 0.00102 -0.01518
O21 0.00063 -0.00058 -0.00415
O22 0.00037 -0.00014 0.00211
O23 0.00003 0.00017 -0.00506
O24 -0.00023 0.00047 -0.00452
Fe1 0.00234 0.00089 -0.02528
Fe2 0.00043 0.00296 0.00660
Fe3 0.00000 -0.00008 0.00514
Fe4 -0.00074 0.00224 -0.02379
Fe5 -0.00006 0.00005 0.00543
Fe6 -0.00225 0.00052 0.00611
Fe7 0.00001 -0.00009 0.00526
Fe8 -0.00003 0.00006 0.00554
Ni1 0.00609 -0.00867 -0.02822
Ni2 0.00029 -0.00006 0.00467
Ni3 0.00971 0.01438 -0.03308
Ni4 0.00234 0.00436 -0.02422
Ni5 -0.00058 0.00003 -0.01126
Ni6 -0.00030 -0.00040 -0.01297
Ni7 0.00067 -0.00160 0.00362
Ni8 -0.00545 -0.00024 -0.02541
Cu1 -0.00077 0.00031 0.00411
Cu2 -0.00025 0.00094 0.00404
Cu3 -0.00089 -0.00043 0.00440
Cu4 0.00054 -0.00066 0.00414
Cu5 0.00036 -0.00015 0.00361
Cu6 -0.00073 0.00084 0.00423
Cu7 0.00120 -0.00041 0.00457
Cu8 0.00016 -0.00063 0.00416

O1 moved by -0.00157 0.00000 0.01492; energy -149285.056457
O1 0.01880 0.00732 -0.16984
O2 0.00603 -0.01047 0.01141
O3 0.00074 -0.00097 0.00473
O4 -0.01138 0.00125 0.01107
O5 0.00022 0.00032 0.00464
O6 -0.00003 -0.00030 0.00492
O7 -0.00638 -0.00361 -0.02108
O8 0.00821 0.01296 0.01572
O9 -0.00037 0.00084 0.00475
O10 0.00585 -0.00802 0.00945
O11 0.00027 -0.00039 0.00451
O12 -0.00046 0.00045 0.00494
O13 -0.00542 0.00433 -0.02120
O14 -0.00075 0.00105 -0.00127
O15 0.00050 -0.00096 0.00629
O16 0.00496 0.00869 0.00892
O17 0.00001 -0.00017 0.00459
O18 0.00022 -0.00034 0.00481
O19 0.00740 0.00105 -0.02210
O20 -0.01486 -0.00068 0.01491
O21 -0.00050 0.00100 0.00486
O22 -0.00034 -0.00005 -0.00221
O23 0.00043 0.00007 0.00458
O24 -0.00024 0.00046 0.00495
Fe1 -0.00157 -0.00130 0.02571
Fe2 -0.00023 -0.00261 -0.00642
Fe3 -0.00007 -0.00004 -0.00561
Fe4 -0.00050 -0.00161 0.02432
Fe5 -0.00003 -0.00006 -0.00530
Fe6 0.00213 -0.00073 -0.00592
Fe7 -0.00001 0.00007 -0.00551
Fe8 0.00004 0.00003 -0.00516
Ni1 -0.00537 0.00731 0.02705
Ni2 -0.00045 0.00021 -0.00444
Ni3 -0.00893 -0.01280 0.03180
Ni4 -0.00294 -0.00564 0.02517
Ni5 0.00055 -0.00029 0.01096
Ni6 0.00037 0.00044 0.01293
Ni7 -0.00060 0.00165 -0.00353
Ni8 0.00464 0.00042 0.02476
Cu1 0.00052 -0.00105 -0.00417
Cu2 -0.00025 0.00100 -0.00400
Cu3 0.00024 0.00130 -0.00446
Cu4 0.00056 -0.00070 -0.00403
Cu5 0.00051 0.00021 -0.00372
Cu6 -0.00081 0.00092 -0.00413
Cu7 -0.00093 0.00024 -0.00461
Cu8 0.00017 -0.00064 -0.00405

O2 moved by 0.00002 -0.01500 0.00000; energy -149285.056223
O1 0.00797 -0.00472 0.01166
O2 0.01356 0.20147 -0.02060
O3 0.00028 -0.00079 0.00093
O4 -0.00065 0.00006 0.00018
O5 0.00030 0.00450 0.00054
O6 -0.00009 -0.00039 0.00070
O7 -0.00083 0.00818 0.00097
O8 0.00313 -0.03915 -0.00274
O9 -0.00017 0.00037 0.00083
O10 -0.00001 -0.00148 0.00041
O11 0.00043 -0.00031 0.00020
O12 -0.00044 0.00060 0.00063
O13 -0.00082 -0.00577 0.00060
O14 -0.02122 -0.00531 -0.00530
O15 0.00069 -0.00064 0.00108
O16 -0.00020 0.00143 0.00046
O17 0.00002 -0.00017 0.00050
O18 0.00034 -0.00017 0.00077
O19 -0.00757 -0.00538 -0.01093
O20 0.01610 -0.00317 0.00087
O21 -0.00001 0.00026 0.00077
O22 0.00090 -0.00012 0.00058
O23 0.00020 -0.00003 0.00025
O24 -0.00033 0.00048 0.00051
Fe1 -0.03893 -0.07604 0.04458
Fe2 0.00016 0.00017 -0.00054
Fe3 0.00022 -0.00051 -0.00079
Fe4 -0.00234 0.00220 -0.00019
Fe5 -0.00032 0.00013 -0.00058
Fe6 -0.00005 -0.00023 -0.00062
Fe7 0.00007 -0.00004 -0.00048
Fe8 -0.00003 0.00024 -0.00043
Ni1 -0.00008 -0.00282 0.00009
Ni2 -0.00006 0.00010 -0.00029
Ni3 -0.00040 0.00274 -0.00020
Ni4 0.00451 -0.01099 0.00486
Ni5 0.00199 -0.00062 0.00058
Ni6 0.02537 -0.05473 -0.02748
Ni7 0.00001 0.00000 -0.00035
Ni8 -0.00154 -0.00002 -0.00143
Cu1 -0.00013 -0.00984 -0.00092
Cu2 -0.00026 0.00096 -0.00040
Cu3 -0.00030 -0.00005 0.00111
Cu4 0.00056 -0.00066 -0.00038
Cu5 0.00004 0.00007 0.00090
Cu6 -0.00076 0.00089 -0.00041
Cu7 0.00052 0.00009 -0.00012
Cu8 0.00016 -0.00064 -0.00033

O2 moved by -0.00002 0.01500 0.00000; energy -149285.056226
O1 -0.00825 0.00476 -0.01156
O2 -0.02075 -0.20216 0.02824
O3 0.00035 -0.00049 -0.00007
O4 0.00065 -0.00021 -0.00044
O5 0.00037 -0.00408 -0.00063
O6 0.00005 -0.00014 -0.00033
O7 0.00079 -0.00844 -0.00068
O8 -0.00346 0.03915 0.00230
O9 -0.00003 0.00000 -0.00020
O10 0.00025 0.00125 -0.00057
O11 0.00032 -0.00016 -0.00059
O12 -0.00044 0.00023 -0.00032
O13 0.00106 0.00657 -0.00048
O14 0.02027 0.00538 0.00455
O15 0.00045 -0.00060 -0.00002
O16 0.00025 -0.00134 -0.00069
O17 0.00001 -0.00008 -0.00055
O18 0.00005 -0.00048 -0.00066
O19 0.00780 0.00617 0.01104
O20 -0.01656 0.00352 -0.00146
O21 0.00013 0.00017 -0.00007
O22 -0.00089 -0.00007 -0.00085
O23 0.00025 0.00027 -0.00076
O24 -0.00014 0.00045 -0.00010
Fe1 0.04268 0.08077 -0.04913
Fe2 0.00002 0.00014 0.00075
Fe3 -0.00028 0.00039 0.00035
Fe4 0.00191 -0.00257 -0.00020
Fe5 0.00023 -0.00013 0.00073
Fe6 -0.00004 0.00002 0.00086
Fe7 -0.00008 0.00001 0.00025
Fe8 0.00004 -0.00016 0.00082
Ni1 0.00010 0.00276 -0.00028
Ni2 -0.00011 0.00005 0.00053
Ni3 0.00032 -0.00280 0.00018
Ni4 -0.00413 0.01060 -0.00471
Ni5 -0.00204 0.00038 -0.00075
Ni6 -0.02268 0.05067 0.02435
Ni7 0.00006 0.00007 0.00047
Ni8 0.00153 0.00017 0.00138
Cu1 -0.00004 0.00894 -0.00041
Cu2 -0.00024 0.00098 0.00046
Cu3 -0.00037 0.00093 -0.00124
Cu4 0.00055 -0.00070 0.00050
Cu5 0.00084 -0.00002 -0.00104
Cu6 -0.00078 0.00086 0.00052
Cu7 -0.00025 -0.00026 0.00010
Cu8 0.00018 -0.00064 0.00046

O2 moved by -0.01299 0.00751 0.00000; energy -149285.056502
O1 -0.00041 0.00825 -0.01063
O2 0.14272 -0.08298 0.00355
O3 0.00023 -0.00062 0.00047
O4 0.00097 -0.00064 -0.00007
O5 0.00413 -0.00202 0.00001
O6 0.00011 -0.00022 0.00000
O7 -0.00794 -0.00389 0.01137
O8 0.00294 0.01760 -0.00276
O9 -0.00014 0.00017 0.00042
O10 -0.00084 0.00039 0.00005
O11 0.00027 -0.00017 -0.00004
O12 -0.00031 0.00033 0.00020
O13 -0.00374 0.00214 0.00060
O14 -0.01460 -0.01222 0.00262
O15 0.00061 -0.00057 0.00051
O16 -0.00027 -0.00050 0.00003
O17 -0.00006 -0.00006 -0.00015
O18 0.00010 -0.00028 0.00008
O19 0.00658 -0.00335 0.00008
O20 -0.02652 0.01597 -0.00056
O21 0.00013 0.00017 0.00038
O22 0.00035 0.00036 -0.00017
O23 0.00016 0.00017 -0.00021
O24 -0.00022 0.00033 0.00046
Fe1 -0.00565 0.00490 -0.00192
Fe2 0.00006 0.00013 0.00001
Fe3 -0.00004 0.00018 -0.00036
Fe4 0.00462 -0.00325 0.00002
Fe5 -0.00026 -0.00015 0.00014
Fe6 0.00001 -0.00011 0.00003
Fe7 -0.00013 0.00008 -0.00015
Fe8 0.00024 -0.00006 0.00017
Ni1 -0.00228 0.00123 -0.00009
Ni2 -0.00008 0.00009 0.00011
Ni3 -0.00144 -0.00128 0.00070
Ni4 -0.05967 0.00590 -0.02996
Ni5 0.00053 0.00183 -0.00074
Ni6 -0.03379 0.04807 0.02745
Ni7 0.00001 0.00005 0.00002
Ni8 0.00221 -0.00126 -0.00004
Cu1 -0.00840 0.00448 -0.00147
Cu2 -0.00024 0.00097 0.00002
Cu3 -0.00011 0.00058 -0.00010
Cu4 0.00056 -0.00069 0.00002
Cu5 0.00042 -0.00026 -0.00004
Cu6 -0.00077 0.00088 0.00003
Cu7 -0.00027 0.00013 -0.00010
Cu8 0.00017 -0.00065 0.00001

O2 moved by 0.01299 -0.00751 0.00000; energy -149285.056494
O1 0.00038 -0.00809 0.01078
O2 -0.13985 0.08905 0.00197
O3 0.00040 -0.00066 0.00040
O4 -0.00097 0.00049 -0.00018
O5 -0.00344 0.00242 -0.00007
O6 -0.00015 -0.00031 0.00038
O7 0.00797 0.00377 -0.01127
O8 -0.00311 -0.01793 0.00228
O9 -0.00007 0.00021 0.00023
O10 0.00107 -0.00063 -0.00019
O11 0.00048 -0.00030 -0.00036
O12 -0.00056 0.00050 0.00012
O13 0.00383 -0.00158 -0.00042
O14 0.01351 0.01233 -0.00344
O15 0.00053 -0.00067 0.00057
O16 0.00031 0.00060 -0.00023
O17 0.00009 -0.00018 0.00010
O18 0.00028 -0.00037 0.00004
O19 -0.00624 0.00414 0.00019
O20 0.02608 -0.01555 -0.00019
O21 -0.00001 0.00026 0.00033
O22 -0.00033 -0.00055 -0.00008
O23 0.00029 0.00007 -0.00027
O24 -0.00026 0.00060 -0.00003
Fe1 0.00493 -0.00635 0.00221
Fe2 0.00013 0.00018 0.00017
Fe3 -0.00003 -0.00032 -0.00011
Fe4 -0.00532 0.00267 -0.00037
Fe5 0.00016 0.00013 -0.00001
Fe6 -0.00010 -0.00010 0.00018
Fe7 0.00013 -0.00009 -0.00008
Fe8 -0.00022 0.00016 0.00022
Ni1 0.00230 -0.00130 -0.00010
Ni2 -0.00008 0.00007 0.00012
Ni3 0.00134 0.00123 -0.00075
Ni4 0.05537 -0.00652 0.02732
Ni5 -0.00056 -0.00208 0.00055
Ni6 0.03568 -0.05210 -0.03034
Ni7 0.00005 0.00002 0.00008
Ni8 -0.00223 0.00141 -0.00003
Cu1 0.00807 -0.00532 0.00002
Cu2 -0.00026 0.00096 0.00002
Cu3 -0.00056 0.00027 0.00005
Cu4 0.00055 -0.00067 0.00009
Cu5 0.00045 0.00030 -0.00008
Cu6 -0.00077 0.00087 0.00007
Cu7 0.00057 -0.00030 0.00004
Cu8 0.00016 -0.00062 0.00011

O2 moved by 0.00157 0.00000 -0.01492; energy -149285.055532
O1 -0.00855 0.01233 -0.01187
O2 -0.03216 -0.02593 0.29076
O3 0.00016 -0.00034 -0.00383
O4 0.00003 -0.00032 -0.00438
O5 0.00007 0.00064 0.00055
O6 0.00030 -0.00027 -0.00413
O7 0.01711 -0.00048 -0.01470
O8 -0.00355 0.00265 0.01873
O9 0.00030 -0.00038 -0.00408
O10 0.00019 0.00022 -0.00597
O11 0.00037 -0.00010 -0.00405
O12 -0.00044 0.00042 -0.00410
O13 -0.00014 -0.00108 0.00151
O14 0.00564 -0.00007 0.01846
O15 0.00036 -0.00029 -0.00375
O16 0.00036 -0.00019 -0.00435
O17 0.00012 -0.00008 -0.00388
O18 0.00004 -0.00061 -0.00430
O19 -0.00559 -0.00919 -0.00842
O20 0.00229 -0.00042 0.01835
O21 0.00036 -0.00041 -0.00405
O22 -0.00032 0.00010 -0.00456
O23 0.00022 0.00012 -0.00392
O24 -0.00040 0.00076 -0.00419
Fe1 0.03036 0.05344 -0.05509
Fe2 0.00008 0.00075 0.00649
Fe3 -0.00086 0.00128 0.00489
Fe4 -0.00029 0.00098 -0.01842
Fe5 0.00154 -0.00003 0.00516
Fe6 -0.00054 0.00017 0.00648
Fe7 0.00002 0.00000 0.00388
Fe8 -0.00080 -0.00131 0.00531
Ni1 0.00054 0.00036 0.00567
Ni2 -0.00009 0.00008 0.00374
Ni3 -0.00187 -0.00024 0.00385
Ni4 -0.02737 0.00047 -0.03761
Ni5 0.00066 -0.00253 0.00364
Ni6 0.01960 -0.03381 -0.04263
Ni7 0.00013 -0.00013 0.00351
Ni8 0.00074 0.00187 0.00430
Cu1 0.00167 0.00148 -0.15467
Cu2 -0.00021 0.00094 0.00373
Cu3 -0.00052 -0.00002 -0.00446
Cu4 0.00055 -0.00065 0.00383
Cu5 0.00020 -0.00028 -0.00451
Cu6 -0.00077 0.00084 0.00376
Cu7 0.00028 0.00005 -0.00450
Cu8 0.00013 -0.00060 0.00383

O2 moved by -0.00157 0.00000 0.01492; energy -149285.055463
O1 0.00821 -0.01201 0.01193
O2 0.03046 0.02621 -0.30348
O3 0.00047 -0.00094 0.00473
O4 -0.00003 0.00018 0.00416
O5 0.00064 -0.00028 -0.00065
O6 -0.00034 -0.00026 0.00454
O7 -0.01670 0.00019 0.01461
O8 0.00328 -0.00303 -0.01930
O9 -0.00051 0.00075 0.00476
O10 0.00005 -0.00045 0.00584
O11 0.00038 -0.00036 0.00371
O12 -0.00043 0.00041 0.00444
O13 0.00029 0.00170 -0.00122
O14 -0.00671 0.00012 -0.01938
O15 0.00078 -0.00096 0.00486
O16 -0.00032 0.00029 0.00418
O17 -0.00009 -0.00017 0.00390
O18 0.00034 -0.00004 0.00445
O19 0.00582 0.00975 0.00852
O20 -0.00277 0.00079 -0.01914
O21 -0.00023 0.00084 0.00478
O22 0.00033 -0.00029 0.00434
O23 0.00023 0.00013 0.00347
O24 -0.00008 0.00016 0.00465
Fe1 -0.02913 -0.05118 0.05440
Fe2 0.00011 -0.00044 -0.00634
Fe3 0.00080 -0.00142 -0.00538
Fe4 -0.00032 -0.00141 0.01787
Fe5 -0.00165 0.00002 -0.00505
Fe6 0.00045 -0.00039 -0.00631
Fe7 -0.00002 -0.00002 -0.00415
Fe8 0.00081 0.00141 -0.00496
Ni1 -0.00051 -0.00041 -0.00588
Ni2 -0.00008 0.00008 -0.00353
Ni3 0.00175 0.00018 -0.00393
Ni4 0.02625 -0.00072 0.03745
Ni5 -0.00068 0.00224 -0.00387
Ni6 -0.01853 0.03190 0.04168
Ni7 -0.00007 0.00021 -0.00343
Ni8 -0.00073 -0.00167 -0.00440
Cu1 -0.00183 -0.00243 0.16852
Cu2 -0.00028 0.00100 -0.00370
Cu3 -0.00015 0.00088 0.00448
Cu4 0.00056 -0.00071 -0.00374
Cu5 0.00068 0.00034 0.00446
Cu6 -0.00077 0.00091 -0.00368
Cu7 0.00001 -0.00023 0.00457
Cu8 0.00020 -0.00067 -0.00374

O3 moved by 0.00002 -0.01500 0.00000; energy -149285.056344
O1 0.00088 0.00010 0.00056
O2 -0.00017 0.00021 -0.00005
O3 0.01284 0.18673 -0.02280
O4 -0.00766 -0.00579 -0.01325
O5 0.00030 0.00009 0.00019
O6 0.00000 0.00365 0.00015
O7 -0.00020 0.00127 0.00051
O8 -0.00015 -0.00006 0.00005
O9 0.00217 -0.03885 -0.00228
O10 -0.00220 -0.00786 0.00026
O11 0.00039 -0.00009 0.00007
O12 -0.00041 0.00041 0.00026
O13 -0.00013 -0.00112 0.00029
O14 -0.00045 0.00004 -0.00006
O15 -0.02093 -0.00872 -0.00297
O16 -0.00087 0.00755 0.00099
O17 0.00012 0.00001 0.00046
O18 0.00026 -0.00035 0.00047
O19 -0.00048 0.00038 0.00017
O20 -0.00027 0.00017 -0.00012
O21 0.01627 -0.00484 0.00181
O22 0.00756 -0.00474 0.01332
O23 0.00013 0.00014 -0.00014
O24 -0.00026 0.00033 0.00049
Fe1 -0.00010 -0.00022 -0.00057
Fe2 0.00601 -0.00769 0.00618
Fe3 -0.00018 0.00008 -0.00062
Fe4 -0.00034 -0.00030 -0.00062
Fe5 0.00008 -0.00007 -0.00012
Fe6 -0.03276 -0.06667 0.04111
Fe7 -0.00015 0.00015 -0.00056
Fe8 0.00019 -0.00033 -0.00009
Ni1 -0.00012 -0.00282 0.00010
Ni2 0.02191 -0.04782 -0.02438
Ni3 -0.00034 0.00284 0.00007
Ni4 0.00001 -0.00008 -0.00019
Ni5 0.00232 -0.00060 0.00052
Ni6 0.00005 0.00005 -0.00034
Ni7 -0.00102 0.00359 -0.00050
Ni8 -0.00165 0.00003 -0.00112
Cu1 -0.00013 -0.00037 -0.00029
Cu2 -0.00053 -0.00689 0.00189
Cu3 -0.00033 0.00044 -0.00027
Cu4 0.00063 -0.00184 0.00133
Cu5 0.00044 0.00004 -0.00034
Cu6 -0.00153 0.00072 0.00053
Cu7 0.00014 -0.00008 -0.00022
Cu8 0.00060 -0.00062 0.00012

O3 moved by -0.00002 0.01500 0.00000; energy -149285.056330
O1 -0.00096 0.00001 -0.00030
O2 -0.00004 0.00051 -0.00064
O3 -0.00542 -0.18687 0.01636
O4 0.00772 0.00556 0.01305
O5 0.00039 0.00029 -0.00042
O6 -0.00002 -0.00422 0.00007
O7 0.00021 -0.00146 -0.00027
O8 -0.00011 -0.00035 -0.00052
O9 -0.00235 0.03881 0.00292
O10 0.00227 0.00749 -0.00037
O11 0.00036 -0.00038 -0.00046
O12 -0.00047 0.00042 0.00004
O13 0.00027 0.00176 -0.00009
O14 -0.00068 -0.00002 -0.00075
O15 0.02194 0.00741 0.00400
O16 0.00095 -0.00741 -0.00126
O17 -0.00009 -0.00026 -0.00049
O18 0.00013 -0.00030 -0.00034
O19 0.00080 0.00034 0.00001
O20 -0.00017 0.00025 -0.00052
O21 -0.01617 0.00534 -0.00112
O22 -0.00738 0.00460 -0.01339
O23 0.00032 0.00010 -0.00034
O24 -0.00022 0.00060 -0.00005
Fe1 -0.00005 -0.00018 0.00027
Fe2 -0.00648 0.00810 -0.00629
Fe3 0.00010 -0.00021 0.00015
Fe4 -0.00029 -0.00016 0.00018
Fe5 -0.00016 0.00007 0.00025
Fe6 0.02928 0.06198 -0.03728
Fe7 0.00016 -0.00018 0.00031
Fe8 -0.00019 0.00042 0.00047
Ni1 0.00013 0.00273 -0.00028
Ni2 -0.02460 0.05173 0.02727
Ni3 0.00022 -0.00287 -0.00011
Ni4 -0.00002 -0.00014 0.00017
Ni5 -0.00232 0.00033 -0.00070
Ni6 0.00000 0.00000 0.00013
Ni7 0.00099 -0.00354 0.00057
Ni8 0.00163 0.00013 0.00103
Cu1 -0.00012 -0.00036 0.00022
Cu2 -0.00005 0.00893 -0.00057
Cu3 -0.00033 0.00041 0.00022
Cu4 0.00048 0.00046 -0.00114
Cu5 0.00042 0.00001 0.00022
Cu6 -0.00002 0.00103 -0.00040
Cu7 0.00015 -0.00009 0.00019
Cu8 -0.00027 -0.00065 0.00000

O3 moved by -0.01299 0.00751 0.00000; energy -149285.056346
O1 0.00041 0.00080 -0.00036
O2 -0.00018 0.00041 -0.00064
O3 0.16212 -0.08871 0.01585
O4 0.00608 -0.00481 -0.00140
O5 0.00051 0.00021 -0.00059
O6 0.00342 -0.00224 0.00004
O7 -0.00027 -0.00067 0.00000
O8 -0.00017 -0.00026 -0.00044
O9 0.00360 0.01690 -0.00116
O10 -0.00756 0.00186 -0.00028
O11 0.00051 -0.00029 -0.00045
O12 -0.00056 0.00047 -0.00010
O13 -0.00122 0.00087 -0.00016
O14 -0.00052 0.00004 -0.00075
O15 -0.01709 -0.01499 0.00391
O16 -0.00847 -0.00358 0.01282
O17 -0.00009 -0.00011 -0.00031
O18 0.00020 -0.00026 -0.00034
O19 0.00125 -0.00049 -0.00034
O20 -0.00013 0.00019 -0.00061
O21 -0.03206 0.02120 0.00282
O22 -0.00062 0.00851 -0.01334
O23 0.00020 0.00003 -0.00034
O24 -0.00023 0.00049 0.00010
Fe1 0.00000 -0.00024 0.00022
Fe2 -0.06631 0.00581 -0.03626
Fe3 0.00004 -0.00028 0.00019
Fe4 -0.00043 -0.00024 0.00022
Fe5 -0.00005 0.00014 0.00025
Fe6 -0.00362 0.00957 -0.00631
Fe7 0.00004 -0.00020 0.00026
Fe8 -0.00022 0.00039 0.00046
Ni1 -0.00245 0.00123 -0.00030
Ni2 -0.03256 0.04715 0.02722
Ni3 -0.00096 -0.00134 0.00101
Ni4 -0.00005 -0.00009 0.00021
Ni5 0.00069 0.00205 -0.00067
Ni6 0.00007 0.00005 0.00016
Ni7 0.00270 -0.00256 0.00047
Ni8 0.00233 -0.00160 -0.00011
Cu1 -0.00012 -0.00036 0.00024
Cu2 -0.00728 0.00478 -0.00036
Cu3 -0.00033 0.00042 0.00020
Cu4 0.00079 -0.00032 -0.00001
Cu5 0.00043 0.00003 0.00019
Cu6 -0.00127 0.00031 -0.00032
Cu7 0.00015 -0.00010 0.00021
Cu8 -0.00080 0.00001 -0.00108

O3 moved by 0.01299 -0.00751 0.00000; energy -149285.056359
O1 -0.00052 -0.00071 0.00062
O2 -0.00003 0.00031 -0.00005
O3 -0.16576 0.08212 -0.02220
O4 -0.00614 0.00466 0.00108
O5 0.00018 0.00017 0.00036
O6 -0.00344 0.00168 0.00018
O7 0.00029 0.00046 0.00023
O8 -0.00008 -0.00016 -0.00003
O9 -0.00385 -0.01648 0.00179
O10 0.00798 -0.00203 0.00017
O11 0.00024 -0.00017 0.00006
O12 -0.00032 0.00036 0.00044
O13 0.00137 -0.00022 0.00037
O14 -0.00060 -0.00002 -0.00006
O15 0.01834 0.01382 -0.00287
O16 0.00855 0.00358 -0.01297
O17 0.00013 -0.00014 0.00028
O18 0.00018 -0.00040 0.00046
O19 -0.00093 0.00121 0.00054
O20 -0.00031 0.00023 -0.00003
O21 0.03253 -0.02100 -0.00211
O22 0.00052 -0.00881 0.01327
O23 0.00026 0.00022 -0.00014
O24 -0.00025 0.00044 0.00031
Fe1 -0.00015 -0.00015 -0.00051
Fe2 0.07194 -0.00482 0.03999
Fe3 -0.00011 0.00014 -0.00066
Fe4 -0.00018 -0.00021 -0.00066
Fe5 -0.00004 -0.00015 -0.00013
Fe6 0.00378 -0.00913 0.00622
Fe7 -0.00004 0.00019 -0.00050
Fe8 0.00023 -0.00029 -0.00008
Ni1 0.00248 -0.00131 0.00012
Ni2 0.03041 -0.04295 -0.02434
Ni3 0.00085 0.00131 -0.00106
Ni4 0.00004 -0.00014 -0.00024
Ni5 -0.00071 -0.00233 0.00049
Ni6 -0.00002 0.00000 -0.00037
Ni7 -0.00257 0.00270 -0.00039
Ni8 -0.00235 0.00178 0.00002
Cu1 -0.00014 -0.00037 -0.00031
Cu2 0.00673 -0.00272 0.00167
Cu3 -0.00034 0.00043 -0.00026
Cu4 0.00032 -0.00104 0.00011
Cu5 0.00044 0.00002 -0.00031
Cu6 -0.00025 0.00146 0.00046
Cu7 0.00014 -0.00007 -0.00024
Cu8 0.00114 -0.00130 0.00127

O3 moved by 0.00157 0.00000 -0.01492; energy -149285.055514
O1 -0.00028 -0.00016 -0.00416
O2 0.00023 0.00086 -0.00458
O3 -0.00877 -0.02091 0.29885
O4 -0.00711 -0.01104 -0.01215
O5 0.00064 0.00018 -0.00437
O6 -0.00076 0.00034 0.00133
O7 -0.00005 -0.00027 -0.00429
O8 -0.00024 -0.00061 -0.00450
O9 -0.00482 0.00309 0.01918
O10 0.00182 -0.00108 0.00117
O11 0.00035 -0.00022 -0.00430
O12 -0.00048 0.00053 -0.00342
O13 0.00046 0.00064 -0.00544
O14 -0.00079 -0.00034 -0.00465
O15 0.00600 -0.00177 0.01794
O16 0.01427 -0.00021 -0.01435
O17 -0.00012 -0.00040 -0.00426
O18 0.00024 -0.00041 -0.00372
O19 0.00022 0.00071 -0.00401
O20 0.00006 0.00065 -0.00462
O21 0.00284 0.00275 0.01846
O22 -0.00905 0.01368 -0.01515
O23 0.00007 0.00042 -0.00454
O24 -0.00030 0.00058 -0.00336
Fe1 -0.00053 -0.00080 0.00622
Fe2 -0.03467 0.00108 -0.04423
Fe3 -0.00078 -0.00141 0.00476
Fe4 -0.00054 -0.00061 0.00590
Fe5 -0.00007 0.00002 0.00398
Fe6 0.02290 0.04062 -0.05014
Fe7 0.00156 -0.00004 0.00488
Fe8 -0.00077 0.00137 0.00518
Ni1 0.00022 0.00018 0.00592
Ni2 0.01804 -0.02960 -0.04071
Ni3 -0.00210 -0.00005 0.00311
Ni4 0.00027 0.00013 0.00349
Ni5 0.00130 -0.00298 0.00305
Ni6 -0.00002 0.00044 0.00339
Ni7 -0.00031 0.00036 -0.00944
Ni8 0.00096 0.00219 0.00343
Cu1 -0.00011 -0.00040 0.00365
Cu2 -0.00044 0.00315 -0.16106
Cu3 -0.00032 0.00046 0.00360
Cu4 0.00056 -0.00105 -0.00459
Cu5 0.00044 0.00002 0.00357
Cu6 -0.00077 0.00110 -0.00429
Cu7 0.00011 -0.00008 0.00368
Cu8 0.00056 -0.00093 -0.00439

O3 moved by -0.00157 0.00000 0.01492; energy -149285.055583
O1 0.00019 0.00027 0.00439
O2 -0.00044 -0.00014 0.00387
O3 0.01089 0.01988 -0.28631
O4 0.00720 0.01112 0.01204
O5 0.00005 0.00019 0.00411
O6 0.00067 -0.00085 -0.00108
O7 0.00006 0.00007 0.00449
O8 -0.00002 0.00020 0.00400
O9 0.00463 -0.00275 -0.01844
O10 -0.00164 0.00086 -0.00142
O11 0.00040 -0.00025 0.00388
O12 -0.00039 0.00030 0.00370
O13 -0.00032 0.00001 0.00564
O14 -0.00034 0.00036 0.00382
O15 -0.00489 0.00052 -0.01678
O16 -0.01457 0.00038 0.01444
O17 0.00016 0.00015 0.00420
O18 0.00014 -0.00024 0.00379
O19 0.00010 0.00000 0.00416
O20 -0.00050 -0.00023 0.00395
O21 -0.00270 -0.00232 -0.01763
O22 0.00931 -0.01419 0.01519
O23 0.00038 -0.00018 0.00403
O24 -0.00017 0.00035 0.00375
Fe1 0.00039 0.00040 -0.00648
Fe2 0.03604 -0.00076 0.04427
Fe3 0.00070 0.00126 -0.00520
Fe4 -0.00008 0.00015 -0.00629
Fe5 -0.00002 -0.00002 -0.00383
Fe6 -0.02426 -0.04317 0.05079
Fe7 -0.00154 0.00002 -0.00509
Fe8 0.00076 -0.00126 -0.00477
Ni1 -0.00020 -0.00028 -0.00609
Ni2 -0.01921 0.03157 0.04162
Ni3 0.00203 0.00003 -0.00311
Ni4 -0.00028 -0.00035 -0.00349
Ni5 -0.00133 0.00276 -0.00319
Ni6 0.00008 -0.00039 -0.00357
Ni7 0.00039 -0.00029 0.00963
Ni8 -0.00100 -0.00207 -0.00348
Cu1 -0.00015 -0.00033 -0.00369
Cu2 -0.00036 -0.00094 0.14777
Cu3 -0.00035 0.00039 -0.00362
Cu4 0.00055 -0.00032 0.00463
Cu5 0.00043 0.00003 -0.00366
Cu6 -0.00077 0.00065 0.00434
Cu7 0.00018 -0.00009 -0.00368
Cu8 -0.00023 -0.00035 0.00444

O4 moved by 0.00002 -0.01500 0.00000; energy -149285.056732
O1 0.00077 0.00854 -0.00121
O2 -0.00068 0.00049 -0.00066
O3 -0.00853 -0.00630 -0.01172
O4 0.00734 0.13419 -0.00525
O5 0.00037 0.00020 -0.00036
O6 0.00005 -0.00017 -0.00019
O7 0.00711 -0.00249 0.00936
O8 0.00087 -0.00022 -0.00047
O9 0.00747 -0.00579 0.01031
O10 0.02126 -0.00585 0.00608
O11 0.00034 -0.00024 -0.00038
O12 -0.00052 0.00049 0.00022
O13 -0.00656 -0.00306 -0.00987
O14 -0.00074 0.00140 -0.00065
O15 0.00032 0.00692 0.00084
O16 -0.01886 -0.00524 -0.00498
O17 0.00002 -0.00017 -0.00022
O18 0.00019 -0.00041 -0.00010
O19 0.00036 -0.00201 0.00040
O20 -0.00037 -0.00122 -0.00057
O21 0.00151 -0.00632 0.00123
O22 -0.00081 -0.04198 0.00098
O23 0.00023 0.00018 -0.00046
O24 -0.00024 0.00056 -0.00002
Fe1 -0.00004 -0.00360 0.00068
Fe2 -0.00368 -0.00409 0.00063
Fe3 -0.00004 -0.00027 -0.00002
Fe4 -0.00267 -0.00050 -0.00141
Fe5 -0.00018 -0.00005 0.00023
Fe6 0.00091 0.00643 0.00035
Fe7 0.00010 0.00004 0.00020
Fe8 0.00004 0.00025 0.00044
Ni1 -0.00717 -0.02699 0.01335
Ni2 -0.00199 -0.01071 -0.00136
Ni3 0.00278 -0.01533 -0.00811
Ni4 0.00162 -0.00036 0.00138
Ni5 0.00023 -0.01211 -0.00133
Ni6 -0.00007 0.00238 0.00024
Ni7 -0.00023 -0.00952 0.00216
Ni8 -0.00055 0.00381 -0.00082
Cu1 -0.00018 -0.00035 0.00021
Cu2 -0.00059 0.00040 0.00140
Cu3 -0.00029 0.00044 0.00012
Cu4 0.00097 -0.00114 -0.00137
Cu5 0.00044 0.00011 0.00013
Cu6 -0.00075 0.00124 -0.00015
Cu7 0.00015 -0.00016 0.00016
Cu8 0.00020 -0.00114 0.00060

O4 moved by -0.00002 0.01500 0.00000; energy -149285.056732
O1 -0.00077 -0.00848 0.00135
O2 0.00047 0.00023 -0.00004
O3 0.00900 0.00506 0.01239
O4 -0.00645 -0.13395 0.00429
O5 0.00032 0.00018 0.00011
O6 -0.00009 -0.00036 0.00056
O7 -0.00702 0.00235 -0.00905
O8 -0.00112 -0.00019 -0.00001
O9 -0.00777 0.00613 -0.00981
O10 -0.02097 0.00563 -0.00621
O11 0.00041 -0.00022 -0.00002
O12 -0.00035 0.00034 0.00009
O13 0.00681 0.00365 0.01020
O14 -0.00039 -0.00138 -0.00016
O15 0.00067 -0.00817 0.00044
O16 0.01894 0.00534 0.00481
O17 0.00002 -0.00007 0.00018
O18 0.00019 -0.00024 0.00021
O19 -0.00015 0.00273 -0.00013
O20 -0.00007 0.00164 -0.00009
O21 -0.00128 0.00664 -0.00058
O22 0.00078 0.04154 -0.00119
O23 0.00022 0.00007 -0.00003
O24 -0.00024 0.00037 0.00044
Fe1 -0.00009 0.00322 -0.00094
Fe2 0.00460 0.00308 -0.00157
Fe3 -0.00003 0.00014 -0.00043
Fe4 0.00204 0.00008 0.00100
Fe5 0.00009 0.00004 -0.00009
Fe6 -0.00086 -0.00663 -0.00006
Fe7 -0.00010 -0.00006 -0.00043
Fe8 -0.00004 -0.00016 -0.00005
Ni1 0.00601 0.02487 -0.01192
Ni2 0.00199 0.01089 0.00169
Ni3 -0.00390 0.01725 0.00941
Ni4 -0.00163 0.00012 -0.00139
Ni5 -0.00054 0.01182 0.00091
Ni6 0.00011 -0.00233 -0.00044
Ni7 0.00097 0.01108 -0.00313
Ni8 0.00045 -0.00365 0.00068
Cu1 -0.00008 -0.00038 -0.00027
Cu2 0.00008 0.00153 -0.00135
Cu3 -0.00038 0.00042 -0.00017
Cu4 0.00014 -0.00022 0.00148
Cu5 0.00043 -0.00006 -0.00024
Cu6 -0.00081 0.00052 0.00024
Cu7 0.00014 -0.00001 -0.00018
Cu8 0.00013 -0.00013 -0.00047

O4 moved by -0.01299 0.00751 0.00000; energy -149285.056717
O1 -0.00652 -0.00342 0.01021
O2 0.00083 -0.00027 -0.00010
O3 0.00701 -0.00438 0.00059
O4 0.12172 -0.06137 0.00701
O5 0.00034 0.00020 0.00014
O6 -0.00010 -0.00023 0.00039
O7 0.00019 0.00684 -0.00950
O8 0.00017 0.00036 0.00002
O9 -0.00130 0.00968 -0.00962
O10 -0.03599 0.01989 -0.00119
O11 0.00040 -0.00025 0.00004
O12 -0.00042 0.00031 0.00013
O13 0.00790 -0.00362 0.00091
O14 -0.00085 -0.00055 -0.00014
O15 -0.00857 -0.00525 0.01210
O16 -0.01418 -0.01383 0.00473
O17 0.00000 -0.00010 0.00023
O18 0.00030 -0.00031 0.00046
O19 -0.00252 0.00178 -0.00034
O20 -0.00122 0.00081 0.00002
O21 -0.00489 0.00464 -0.00058
O22 0.00560 0.02131 -0.00629
O23 0.00022 0.00009 -0.00002
O24 -0.00015 0.00042 0.00048
Fe1 -0.00296 0.00154 -0.00068
Fe2 -0.00441 -0.00221 -0.00151
Fe3 -0.00022 0.00004 -0.00048
Fe4 0.00294 -0.00206 -0.00054
Fe5 0.00016 -0.00007 -0.00022
Fe6 0.00580 -0.00264 0.00006
Fe7 0.00009 0.00005 -0.00048
Fe8 -0.00011 -0.00005 -0.00001
Ni1 -0.01016 0.00674 0.00073
Ni2 -0.01146 0.00477 -0.00378
Ni3 -0.01320 0.01166 0.00924
Ni4 0.00047 0.00130 -0.00124
Ni5 -0.02581 0.00702 -0.01269
Ni6 -0.00094 -0.00110 0.00077
Ni7 -0.01012 0.00347 0.00176
Ni8 0.00297 -0.00219 0.00057
Cu1 -0.00005 -0.00041 -0.00024
Cu2 0.00008 0.00083 0.00017
Cu3 -0.00031 0.00046 -0.00020
Cu4 0.00037 -0.00010 0.00143
Cu5 0.00041 -0.00002 -0.00029
Cu6 -0.00141 0.00087 -0.00133
Cu7 0.00006 -0.00003 -0.00023
Cu8 -0.00025 -0.00035 -0.00050

O4 moved by 0.01299 -0.00751 0.00000; energy -149285.056716
O1 0.00641 0.00341 -0.00983
O2 -0.00104 0.00099 -0.00059
O3 -0.00630 0.00323 0.00049
O4 -0.12245 0.06062 -0.00792
O5 0.00034 0.00017 -0.00039
O6 0.00006 -0.00030 -0.00001
O7 -0.00027 -0.00707 0.00981
O8 -0.00042 -0.00077 -0.00051
O9 0.00117 -0.00924 0.01013
O10 0.03644 -0.02019 0.00107
O11 0.00034 -0.00021 -0.00044
O12 -0.00045 0.00052 0.00017
O13 -0.00779 0.00416 -0.00083
O14 -0.00027 0.00057 -0.00068
O15 0.00977 0.00415 -0.01122
O16 0.01421 0.01389 -0.00491
O17 0.00004 -0.00015 -0.00027
O18 0.00008 -0.00034 -0.00036
O19 0.00288 -0.00096 0.00063
O20 0.00077 -0.00040 -0.00067
O21 0.00506 -0.00436 0.00122
O22 -0.00562 -0.02154 0.00606
O23 0.00023 0.00015 -0.00048
O24 -0.00032 0.00051 -0.00006
Fe1 0.00280 -0.00195 0.00042
Fe2 0.00538 0.00122 0.00056
Fe3 0.00015 -0.00017 0.00002
Fe4 -0.00355 0.00161 0.00012
Fe5 -0.00025 0.00006 0.00037
Fe6 -0.00597 0.00232 0.00022
Fe7 -0.00010 -0.00007 0.00025
Fe8 0.00012 0.00014 0.00040
Ni1 0.01034 -0.00660 -0.00115
Ni2 0.00960 -0.00445 0.00289
Ni3 0.01195 -0.00985 -0.00797
Ni4 -0.00046 -0.00153 0.00123
Ni5 0.02819 -0.00725 0.01414
Ni6 0.00097 0.00116 -0.00096
Ni7 0.01008 -0.00354 -0.00157
Ni8 -0.00294 0.00243 -0.00072
Cu1 -0.00021 -0.00032 0.00018
Cu2 -0.00058 0.00112 -0.00013
Cu3 -0.00036 0.00040 0.00016
Cu4 0.00074 -0.00126 -0.00132
Cu5 0.00046 0.00007 0.00019
Cu6 -0.00013 0.00089 0.00145
Cu7 0.00023 -0.00014 0.00021
Cu8 0.00058 -0.00092 0.00064

O4 moved by 0.00157 0.00000 -0.01492; energy -149285.056500
O1 0.01098 -0.00129 -0.01109
O2 0.00006 0.00074 -0.00461
O3 -0.00910 -0.01307 -0.01202
O4 -0.00937 -0.00534 0.16509
O5 0.00035 0.00017 -0.00468
O6 0.00004 -0.00011 -0.00434
O7 -0.00664 0.00821 -0.01032
O8 -0.00070 -0.00049 -0.00442
O9 -0.00686 0.01053 -0.00791
O10 0.00680 0.00216 0.02102
O11 0.00039 -0.00020 -0.00471
O12 -0.00037 0.00030 -0.00437
O13 -0.00524 -0.00829 -0.00939
O14 -0.00043 -0.00059 -0.00465
O15 0.01756 0.00075 -0.01388
O16 0.00570 -0.00274 0.02115
O17 0.00002 -0.00012 -0.00451
O18 0.00002 -0.00029 -0.00452
O19 0.00007 0.00045 0.00253
O20 0.00029 0.00083 -0.00606
O21 0.00098 -0.00061 0.00162
O22 -0.00624 -0.00102 0.02210
O23 0.00020 0.00013 -0.00484
O24 -0.00026 0.00050 -0.00418
Fe1 -0.00007 -0.00053 0.00712
Fe2 0.00066 0.00115 -0.02206
Fe3 0.00002 -0.00011 0.00490
Fe4 0.00028 0.00145 0.00624
Fe5 -0.00008 0.00007 0.00518
Fe6 -0.00054 -0.00056 -0.02059
Fe7 0.00000 -0.00009 0.00503
Fe8 -0.00003 0.00008 0.00529
Ni1 0.00736 0.01002 -0.03044
Ni2 -0.00486 0.00016 -0.02284
Ni3 0.00422 -0.00536 -0.02643
Ni4 0.00070 -0.00126 0.00335
Ni5 -0.00867 -0.00056 -0.02835
Ni6 -0.00132 0.00031 0.00308
Ni7 0.00398 0.00474 -0.02300
Ni8 -0.00030 0.00029 -0.01190
Cu1 -0.00014 -0.00040 0.00387
Cu2 -0.00059 0.00011 0.00432
Cu3 -0.00034 0.00046 0.00383
Cu4 0.00019 -0.00009 0.00399
Cu5 0.00047 0.00004 0.00381
Cu6 0.00024 0.00068 0.00463
Cu7 0.00012 -0.00012 0.00409
Cu8 0.00035 -0.00089 0.00390

O4 moved by -0.00157 0.00000 0.01492; energy -149285.056496
O1 -0.01136 0.00142 0.01163
O2 -0.00027 -0.00002 0.00391
O3 0.00945 0.01151 0.01262
O4 0.00939 0.00558 -0.16539
O5 0.00033 0.00020 0.00444
O6 -0.00008 -0.00041 0.00472
O7 0.00681 -0.00860 0.01076
O8 0.00045 0.00008 0.00394
O9 0.00653 -0.00998 0.00842
O10 -0.00659 -0.00240 -0.02112
O11 0.00036 -0.00026 0.00432
O12 -0.00051 0.00053 0.00468
O13 0.00551 0.00913 0.00978
O14 -0.00070 0.00062 0.00383
O15 -0.01597 -0.00190 0.01458
O16 -0.00567 0.00285 -0.02136
O17 0.00002 -0.00013 0.00448
O18 0.00036 -0.00036 0.00463
O19 0.00025 0.00028 -0.00250
O20 -0.00073 -0.00041 0.00543
O21 -0.00082 0.00099 -0.00080
O22 0.00627 0.00087 -0.02232
O23 0.00025 0.00012 0.00435
O24 -0.00022 0.00043 0.00460
Fe1 -0.00009 0.00014 -0.00741
Fe2 0.00018 -0.00199 0.02129
Fe3 -0.00009 -0.00002 -0.00536
Fe4 -0.00091 -0.00195 -0.00666
Fe5 -0.00001 -0.00007 -0.00505
Fe6 0.00042 0.00037 0.02057
Fe7 0.00000 0.00007 -0.00526
Fe8 0.00004 0.00001 -0.00490
Ni1 -0.00819 -0.01160 0.03146
Ni2 0.00396 0.00001 0.02245
Ni3 -0.00501 0.00651 0.02735
Ni4 -0.00071 0.00106 -0.00337
Ni5 0.00959 0.00028 0.02879
Ni6 0.00139 -0.00026 -0.00327
Ni7 -0.00333 -0.00362 0.02212
Ni8 0.00030 -0.00013 0.01194
Cu1 -0.00011 -0.00033 -0.00393
Cu2 0.00008 0.00181 -0.00426
Cu3 -0.00033 0.00039 -0.00387
Cu4 0.00091 -0.00127 -0.00388
Cu5 0.00040 0.00001 -0.00392
Cu6 -0.00176 0.00107 -0.00450
Cu7 0.00017 -0.00005 -0.00411
Cu8 -0.00001 -0.00039 -0.00378

O5 moved by 0.00002 -0.01500 0.00000; energy -149285.056584
O1 -0.00013 0.00007 0.00000
O2 -0.00019 0.00466 0.00002
O3 0.00028 -0.00074 0.00044
O4 0.00002 -0.00005 -0.00013
O5 0.00230 0.15362 -0.00320
O6 0.00011 0.00839 -0.00001
O7 -0.00005 -0.00022 0.00018
O8 -0.00018 -0.00021 -0.00035
O9 -0.00011 0.00035 0.00034
O10 0.00011 -0.00006 -0.00005
O11 0.00044 -0.04060 -0.00009
O12 -0.00051 -0.01517 0.00000
O13 0.00007 0.00041 0.00009
O14 -0.00054 -0.00010 -0.00049
O15 0.00066 -0.00049 0.00028
O16 0.00002 0.00001 -0.00010
O17 -0.01965 -0.00658 -0.00182
O18 -0.00956 -0.00890 -0.01861
O19 0.00025 0.00043 0.00024
O20 -0.00024 0.00009 -0.00033
O21 -0.00007 0.00035 0.00063
O22 -0.00002 -0.00008 -0.00009
O23 0.01972 -0.00630 0.00154
O24 0.00954 -0.00771 0.01871
Fe1 -0.00003 -0.00004 -0.00029
Fe2 0.00012 -0.00023 0.00006
Fe3 0.00945 -0.02979 -0.01741
Fe4 -0.00026 -0.00017 -0.00016
Fe5 -0.00011 -0.01313 0.00007
Fe6 0.00015 -0.00010 0.00022
Fe7 -0.00017 0.00556 -0.00022
Fe8 -0.01126 -0.03229 0.02042
Ni1 0.00001 -0.00001 -0.00012
Ni2 -0.00020 0.00007 0.00001
Ni3 -0.00005 -0.00005 -0.00004
Ni4 -0.00007 0.00003 -0.00002
Ni5 -0.00003 -0.00011 -0.00012
Ni6 0.00020 -0.00018 0.00014
Ni7 0.00004 0.00022 0.00006
Ni8 0.00002 0.00008 -0.00005
Cu1 -0.00013 -0.00966 0.00016
Cu2 -0.00026 0.00149 0.00003
Cu3 -0.00030 -0.00037 0.00002
Cu4 0.00054 -0.00144 0.00004
Cu5 -0.00005 0.00001 0.00028
Cu6 -0.00143 0.00038 0.00198
Cu7 0.00071 -0.00012 -0.00032
Cu8 0.00077 -0.00114 -0.00187

O5 moved by -0.00002 0.01500 0.00000; energy -149285.056589
O1 0.00003 0.00001 0.00028
O2 -0.00001 -0.00392 -0.00087
O3 0.00034 -0.00054 0.00046
O4 -0.00003 -0.00008 -0.00011
O5 0.00307 -0.15334 -0.00371
O6 -0.00013 -0.00893 0.00033
O7 0.00007 0.00000 0.00007
O8 -0.00007 -0.00021 -0.00013
O9 -0.00009 0.00001 0.00032
O10 0.00011 -0.00018 -0.00009
O11 0.00037 0.04011 -0.00032
O12 -0.00057 0.01601 0.00026
O13 0.00008 0.00023 0.00014
O14 -0.00058 0.00013 -0.00029
O15 0.00048 -0.00075 0.00082
O16 0.00002 0.00010 -0.00010
O17 0.01958 0.00626 0.00174
O18 0.01011 0.00819 0.01896
O19 0.00007 0.00028 -0.00003
O20 -0.00020 0.00033 -0.00032
O21 0.00020 0.00007 0.00009
O22 0.00004 -0.00010 -0.00015
O23 -0.01939 0.00662 -0.00207
O24 -0.00986 0.00870 -0.01806
Fe1 -0.00012 -0.00035 -0.00003
Fe2 0.00006 0.00054 0.00011
Fe3 -0.01168 0.03265 0.01960
Fe4 -0.00035 -0.00028 -0.00029
Fe5 -0.00021 0.01312 0.00000
Fe6 -0.00024 -0.00010 -0.00002
Fe7 0.00004 -0.00558 -0.00005
Fe8 0.00915 0.02948 -0.01738
Ni1 0.00001 -0.00007 -0.00008
Ni2 0.00003 0.00008 0.00024
Ni3 -0.00006 0.00001 -0.00001
Ni4 0.00006 -0.00025 -0.00004
Ni5 0.00001 -0.00015 -0.00008
Ni6 -0.00014 0.00022 -0.00037
Ni7 0.00003 -0.00015 0.00007
Ni8 -0.00003 0.00008 -0.00003
Cu1 -0.00020 0.00892 0.00101
Cu2 -0.00024 0.00044 0.00001
Cu3 -0.00037 0.00122 0.00002
Cu4 0.00056 0.00008 0.00006
Cu5 0.00091 0.00003 -0.00038
Cu6 -0.00010 0.00137 -0.00187
Cu7 -0.00042 -0.00004 0.00031
Cu8 -0.00043 -0.00012 0.00199

O5 moved by -0.01299 0.00751 0.00000; energy -149285.056581
O1 -0.00005 -0.00008 0.00030
O2 0.00371 -0.00181 -0.00050
O3 0.00047 -0.00063 0.00072
O4 0.00000 -0.00005 -0.00010
O5 0.13227 -0.07887 -0.00368
O6 -0.01226 -0.00458 0.01906
O7 0.00015 -0.00005 -0.00008
O8 -0.00020 -0.00024 -0.00023
O9 0.00004 0.00009 0.00032
O10 0.00012 -0.00015 -0.00011
O11 0.00454 0.02011 -0.00206
O12 -0.01381 0.00832 0.00020
O13 0.00015 0.00027 0.00011
O14 -0.00056 0.00011 -0.00038
O15 0.00047 -0.00060 0.00057
O16 0.00000 0.00008 -0.00010
O17 -0.01536 -0.01387 0.00186
O18 0.00768 -0.00459 0.00011
O19 0.00008 0.00040 0.00010
O20 -0.00030 0.00024 -0.00033
O21 0.00012 0.00002 0.00009
O22 0.00004 -0.00012 -0.00013
O23 -0.03455 0.02017 -0.00022
O24 -0.00265 0.01292 -0.01812
Fe1 -0.00003 -0.00031 -0.00012
Fe2 -0.00023 0.00037 0.00011
Fe3 -0.02267 0.02639 0.01961
Fe4 -0.00030 -0.00023 -0.00024
Fe5 -0.03011 0.00679 -0.01725
Fe6 0.00005 0.00007 -0.00002
Fe7 0.00493 -0.00282 -0.00011
Fe8 -0.01139 0.00669 0.00016
Ni1 0.00005 -0.00006 -0.00010
Ni2 0.00008 -0.00001 0.00012
Ni3 -0.00002 0.00000 -0.00003
Ni4 -0.00016 -0.00022 0.00021
Ni5 -0.00003 -0.00016 -0.00008
Ni6 0.00003 0.00026 -0.00035
Ni7 -0.00003 -0.00006 0.00017
Ni8 -0.00005 0.00010 -0.00002
Cu1 -0.00818 0.00434 0.00052
Cu2 -0.00100 0.00064 -0.00191
Cu3 -0.00013 0.00080 0.00031
Cu4 -0.00011 -0.00031 0.00005
Cu5 0.00022 -0.00033 -0.00041
Cu6 -0.00032 0.00060 0.00004
Cu7 -0.00072 0.00041 0.00000
Cu8 0.00001 0.00014 0.00199

O5 moved by 0.01299 -0.00751 0.00000; energy -149285.056588
O1 -0.00005 0.00017 -0.00003
O2 -0.00392 0.00254 -0.00035
O3 0.00015 -0.00065 0.00018
O4 -0.00001 -0.00008 -0.00014
O5 -0.13384 0.07513 -0.00321
O6 0.01220 0.00388 -0.01844
O7 -0.00013 -0.00016 0.00032
O8 -0.00004 -0.00017 -0.00022
O9 -0.00025 0.00028 0.00033
O10 0.00010 -0.00008 -0.00004
O11 -0.00380 -0.02044 0.00163
O12 0.01303 -0.00732 0.00007
O13 0.00000 0.00037 0.00012
O14 -0.00056 -0.00008 -0.00040
O15 0.00067 -0.00065 0.00054
O16 0.00004 0.00003 -0.00010
O17 0.01552 0.01368 -0.00194
O18 -0.00731 0.00393 -0.00007
O19 0.00024 0.00030 0.00011
O20 -0.00014 0.00018 -0.00033
O21 0.00001 0.00040 0.00063
O22 -0.00002 -0.00006 -0.00011
O23 0.03498 -0.01998 -0.00028
O24 0.00204 -0.01210 0.01878
Fe1 -0.00012 -0.00009 -0.00020
Fe2 0.00041 -0.00006 0.00006
Fe3 0.02110 -0.02316 -0.01742
Fe4 -0.00032 -0.00024 -0.00021
Fe5 0.03362 -0.00642 0.02003
Fe6 -0.00014 -0.00027 0.00023
Fe7 -0.00487 0.00291 -0.00016
Fe8 0.01152 -0.00640 0.00017
Ni1 -0.00003 -0.00002 -0.00010
Ni2 -0.00024 0.00016 0.00012
Ni3 -0.00008 -0.00004 -0.00002
Ni4 0.00015 0.00000 -0.00026
Ni5 0.00001 -0.00010 -0.00012
Ni6 0.00003 -0.00021 0.00012
Ni7 0.00010 0.00013 -0.00005
Ni8 0.00004 0.00006 -0.00006
Cu1 0.00796 -0.00501 0.00065
Cu2 0.00050 0.00128 0.00195
Cu3 -0.00054 0.00005 -0.00035
Cu4 0.00122 -0.00105 0.00006
Cu5 0.00065 0.00038 0.00031
Cu6 -0.00122 0.00115 0.00006
Cu7 0.00101 -0.00058 0.00006
Cu8 0.00031 -0.00142 -0.00187

O5 moved by 0.00157 0.00000 -0.01492; energy -149285.055420
O1 -0.00031 0.00018 -0.00468
O2 -0.00020 0.00095 0.00021
O3 -0.00007 -0.00033 -0.00388
O4 0.00017 -0.00030 -0.00468
O5 -0.01522 0.00052 0.31107
O6 0.02262 -0.00043 -0.01871
O7 0.00021 -0.00031 -0.00467
O8 -0.00039 -0.00046 -0.00387
O9 0.00019 -0.00035 -0.00394
O10 0.00001 0.00011 -0.00486
O11 -0.00225 -0.00037 0.01893
O12 0.00114 0.00058 -0.00293
O13 0.00022 0.00067 -0.00431
O14 -0.00055 -0.00039 -0.00405
O15 0.00051 -0.00017 -0.00373
O16 0.00014 -0.00020 -0.00466
O17 0.00402 -0.00005 0.01886
O18 -0.01071 -0.01788 -0.01563
O19 0.00022 0.00032 -0.00447
O20 0.00015 0.00071 -0.00405
O21 0.00052 -0.00054 -0.00403
O22 -0.00011 0.00009 -0.00491
O23 0.00424 -0.00006 0.01833
O24 -0.01099 0.01749 -0.01525
Fe1 -0.00152 -0.00261 0.00644
Fe2 -0.00019 0.00072 0.00636
Fe3 0.01441 -0.02250 -0.04422
Fe4 -0.00057 -0.00053 0.00516
Fe5 -0.02126 0.00011 -0.04102
Fe6 -0.00037 0.00035 0.00641
Fe7 -0.00063 -0.00003 -0.01843
Fe8 0.01430 0.02242 -0.04427
Ni1 0.00000 -0.00003 0.00442
Ni2 0.00000 -0.00008 0.00371
Ni3 -0.00008 -0.00011 0.00448
Ni4 0.00124 0.00009 0.00352
Ni5 0.00002 -0.00021 0.00424
Ni6 -0.00052 0.00123 0.00346
Ni7 0.00013 -0.00013 0.00366
Ni8 0.00007 0.00006 0.00455
Cu1 0.00098 0.00036 -0.16045
Cu2 0.00101 0.00095 0.00429
Cu3 -0.00035 0.00072 -0.00470
Cu4 0.00062 -0.00064 0.00341
Cu5 0.00070 0.00022 -0.00468
Cu6 -0.00136 -0.00009 0.00397
Cu7 0.00020 -0.00019 -0.00444
Cu8 -0.00046 0.00033 0.00404

O5 moved by -0.00157 0.00000 0.01492; energy -149285.055466
O1 0.00021 -0.00009 0.00491
O2 -0.00005 -0.00022 -0.00106
O3 0.00070 -0.00094 0.00475
O4 -0.00018 0.00017 0.00440
O5 0.01731 -0.00007 -0.30091
O6 -0.02328 -0.00009 0.01952
O7 -0.00020 0.00009 0.00487
O8 0.00014 0.00004 0.00335
O9 -0.00039 0.00071 0.00455
O10 0.00022 -0.00034 0.00468
O11 0.00298 -0.00010 -0.01924
O12 -0.00207 0.00025 0.00323
O13 -0.00007 -0.00003 0.00451
O14 -0.00058 0.00041 0.00320
O15 0.00063 -0.00108 0.00480
O16 -0.00011 0.00031 0.00442
O17 -0.00398 -0.00022 -0.01880
O18 0.01136 0.01762 0.01595
O19 0.00010 0.00038 0.00464
O20 -0.00058 -0.00028 0.00334
O21 -0.00038 0.00095 0.00472
O22 0.00013 -0.00027 0.00462
O23 -0.00379 0.00033 -0.01872
O24 0.01078 -0.01693 0.01589
Fe1 0.00136 0.00220 -0.00672
Fe2 0.00037 -0.00040 -0.00614
Fe3 -0.01568 0.02452 0.04458
Fe4 -0.00005 0.00008 -0.00557
Fe5 0.02261 -0.00012 0.04144
Fe6 0.00028 -0.00055 -0.00616
Fe7 0.00064 0.00001 0.01836
Fe8 -0.01551 -0.02455 0.04555
Ni1 0.00002 -0.00005 -0.00458
Ni2 -0.00017 0.00023 -0.00344
Ni3 -0.00003 0.00007 -0.00449
Ni4 -0.00123 -0.00031 -0.00355
Ni5 -0.00004 -0.00005 -0.00440
Ni6 0.00057 -0.00117 -0.00366
Ni7 -0.00007 0.00021 -0.00351
Ni8 -0.00008 0.00010 -0.00460
Cu1 -0.00143 -0.00113 0.14705
Cu2 -0.00153 0.00098 -0.00423
Cu3 -0.00032 0.00014 0.00458
Cu4 0.00048 -0.00072 -0.00326
Cu5 0.00017 -0.00017 0.00450
Cu6 -0.00017 0.00185 -0.00384
Cu7 0.00009 0.00002 0.00435
Cu8 0.00080 -0.00161 -0.00390

O6 moved by 0.00002 -0.01500 0.00000; energy -149285.056577
O1 -0.00008 0.00004 0.00016
O2 -0.00012 0.00024 -0.00037
O3 0.00032 0.00329 0.00111
O4 0.00009 0.00003 0.00003
O5 0.00047 0.00885 -0.00027
O6 -0.00286 0.15499 0.00400
O7 0.00001 -0.00016 0.00011
O8 -0.00014 -0.00007 -0.00025
O9 -0.00012 0.00013 0.00020
O10 0.00010 -0.00002 -0.00011
O11 0.00051 -0.01584 -0.00031
O12 -0.00044 -0.03992 0.00031
O13 0.00007 0.00037 0.00011
O14 -0.00048 0.00003 -0.00071
O15 0.00063 -0.00065 0.00044
O16 -0.00002 -0.00003 -0.00008
O17 -0.01004 -0.00864 -0.01915
O18 -0.01932 -0.00674 -0.00174
O19 0.00019 0.00035 0.00007
O20 -0.00036 0.00023 -0.00005
O21 0.00004 0.00016 0.00030
O22 -0.00007 -0.00006 -0.00029
O23 0.00997 -0.00814 0.01827
O24 0.01934 -0.00607 0.00212
Fe1 0.00013 -0.00020 -0.00001
Fe2 -0.00007 0.00020 0.00008
Fe3 -0.00990 -0.03065 0.01816
Fe4 -0.00030 0.00016 -0.00022
Fe5 -0.00009 0.00558 -0.00001
Fe6 -0.00004 0.00000 0.00001
Fe7 0.00021 -0.01298 -0.00004
Fe8 0.01241 -0.03382 -0.02046
Ni1 0.00001 -0.00001 -0.00010
Ni2 0.00008 -0.00008 0.00039
Ni3 -0.00005 -0.00005 -0.00002
Ni4 0.00001 -0.00031 -0.00002
Ni5 -0.00004 -0.00011 -0.00009
Ni6 -0.00009 0.00002 -0.00021
Ni7 0.00005 -0.00002 0.00011
Ni8 0.00001 0.00008 -0.00004
Cu1 -0.00013 0.00014 -0.00002
Cu2 -0.00018 -0.00700 -0.00135
Cu3 -0.00034 -0.00032 -0.00003
Cu4 0.00058 -0.00174 -0.00002
Cu5 -0.00021 -0.00060 0.00188
Cu6 -0.00129 0.00086 0.00039
Cu7 0.00074 -0.00071 -0.00195
Cu8 0.00074 -0.00067 -0.00030

O6 moved by -0.00002 0.01500 0.00000; energy -149285.056569
O1 -0.00001 0.00004 0.00009
O2 -0.00009 0.00049 -0.00035
O3 0.00030 -0.00458 -0.00008
O4 -0.00010 -0.00016 -0.00030
O5 0.00020 -0.00847 0.00010
O6 -0.00203 -0.15557 0.00321
O7 0.00000 -0.00005 0.00011
O8 -0.00011 -0.00034 -0.00024
O9 -0.00008 0.00024 0.00044
O10 0.00012 -0.00021 -0.00006
O11 0.00043 0.01537 -0.00004
O12 -0.00049 0.04077 0.00003
O13 0.00007 0.00026 0.00009
O14 -0.00065 -0.00001 -0.00011
O15 0.00050 -0.00059 0.00062
O16 0.00006 0.00014 -0.00015
O17 0.00991 0.00846 0.01887
O18 0.01981 0.00616 0.00190
O19 0.00014 0.00036 0.00011
O20 -0.00008 0.00020 -0.00063
O21 0.00009 0.00026 0.00038
O22 0.00009 -0.00012 0.00002
O23 -0.00968 0.00832 -0.01898
O24 -0.01970 0.00693 -0.00165
Fe1 -0.00028 -0.00019 -0.00027
Fe2 0.00025 0.00011 0.00014
Fe3 0.01200 0.03348 -0.02133
Fe4 -0.00032 -0.00062 -0.00019
Fe5 0.00012 -0.00559 0.00018
Fe6 -0.00005 -0.00021 0.00023
Fe7 0.00004 0.01296 -0.00012
Fe8 -0.01019 0.03087 0.01815
Ni1 0.00001 -0.00007 -0.00007
Ni2 -0.00024 0.00023 -0.00013
Ni3 -0.00006 0.00001 0.00000
Ni4 -0.00001 0.00009 -0.00001
Ni5 0.00002 -0.00015 -0.00008
Ni6 0.00015 0.00003 0.00000
Ni7 0.00001 0.00009 0.00003
Ni8 -0.00003 0.00008 -0.00002
Cu1 -0.00012 -0.00087 -0.00004
Cu2 -0.00025 0.00895 0.00009
Cu3 -0.00032 0.00117 -0.00002
Cu4 0.00052 0.00038 0.00004
Cu5 0.00107 0.00065 -0.00199
Cu6 -0.00024 0.00090 -0.00030
Cu7 -0.00046 0.00054 0.00192
Cu8 -0.00040 -0.00060 0.00041

O6 moved by -0.01299 0.00751 0.00000; energy -149285.056570
O1 -0.00001 0.00001 0.00012
O2 0.00000 0.00036 -0.00007
O3 0.00375 -0.00260 -0.00004
O4 -0.00010 -0.00005 -0.00017
O5 -0.01188 -0.00397 0.01853
O6 0.13561 -0.07611 0.00350
O7 -0.00003 -0.00007 0.00011
O8 0.00004 -0.00029 -0.00025
O9 -0.00016 0.00018 0.00035
O10 0.00019 -0.00017 -0.00006
O11 -0.01325 0.00751 -0.00009
O12 0.00373 0.02063 -0.00172
O13 0.00008 0.00028 0.00008
O14 -0.00069 0.00008 -0.00040
O15 0.00058 -0.00055 0.00061
O16 0.00014 0.00009 -0.00027
O17 0.00765 -0.00443 0.00013
O18 -0.01535 -0.01414 0.00187
O19 0.00017 0.00039 0.00011
O20 -0.00019 0.00012 -0.00063
O21 0.00001 0.00021 0.00046
O22 0.00000 -0.00018 0.00002
O23 -0.00202 0.01278 -0.01904
O24 -0.03501 0.02061 0.00006
Fe1 0.00004 0.00002 -0.00028
Fe2 0.00016 0.00010 0.00021
Fe3 -0.01132 0.00645 -0.00025
Fe4 -0.00042 -0.00044 -0.00006
Fe5 0.00477 -0.00294 0.00015
Fe6 -0.00008 -0.00025 0.00015
Fe7 -0.03544 0.00633 -0.02109
Fe8 -0.02161 0.02419 0.01812
Ni1 0.00004 -0.00006 -0.00008
Ni2 -0.00013 0.00029 -0.00013
Ni3 -0.00003 0.00000 -0.00002
Ni4 -0.00018 0.00000 -0.00001
Ni5 -0.00002 -0.00016 -0.00007
Ni6 0.00020 -0.00008 -0.00011
Ni7 -0.00001 0.00008 0.00003
Ni8 -0.00004 0.00010 -0.00001
Cu1 -0.00097 -0.00065 -0.00197
Cu2 -0.00719 0.00495 0.00017
Cu3 -0.00098 0.00079 -0.00002
Cu4 0.00080 -0.00018 0.00041
Cu5 0.00087 -0.00022 -0.00006
Cu6 -0.00105 0.00043 -0.00027
Cu7 -0.00001 0.00079 0.00193
Cu8 -0.00075 -0.00007 0.00007

O6 moved by 0.01299 -0.00751 0.00000; energy -149285.056574
O1 -0.00009 0.00007 0.00013
O2 -0.00021 0.00036 -0.00065
O3 -0.00311 0.00131 0.00107
O4 0.00009 -0.00008 -0.00010
O5 0.01259 0.00452 -0.01901
O6 -0.13329 0.07975 0.00371
O7 0.00004 -0.00014 0.00011
O8 -0.00029 -0.00012 -0.00024
O9 -0.00004 0.00018 0.00027
O10 0.00004 -0.00006 -0.00012
O11 0.01390 -0.00814 -0.00025
O12 -0.00460 -0.01994 0.00208
O13 0.00007 0.00035 0.00013
O14 -0.00043 -0.00006 -0.00042
O15 0.00056 -0.00069 0.00045
O16 -0.00011 0.00002 0.00004
O17 -0.00761 0.00420 -0.00009
O18 0.01562 0.01343 -0.00171
O19 0.00016 0.00032 0.00007
O20 -0.00025 0.00031 -0.00005
O21 0.00012 0.00020 0.00024
O22 0.00002 0.00000 -0.00029
O23 0.00261 -0.01244 0.01832
O24 0.03455 -0.01963 0.00038
Fe1 -0.00019 -0.00042 0.00000
Fe2 0.00002 0.00020 0.00000
Fe3 0.01112 -0.00679 -0.00015
Fe4 -0.00020 -0.00002 -0.00035
Fe5 -0.00493 0.00282 0.00002
Fe6 -0.00001 0.00006 0.00010
Fe7 0.03174 -0.00675 0.01815
Fe8 0.02315 -0.02754 -0.02043
Ni1 -0.00002 -0.00002 -0.00009
Ni2 -0.00004 -0.00014 0.00039
Ni3 -0.00007 -0.00004 0.00000
Ni4 0.00018 -0.00022 -0.00002
Ni5 0.00000 -0.00010 -0.00010
Ni6 -0.00014 0.00013 -0.00011
Ni7 0.00008 0.00000 0.00011
Ni8 0.00003 0.00006 -0.00005
Cu1 0.00072 -0.00006 0.00191
Cu2 0.00665 -0.00307 -0.00143
Cu3 0.00031 0.00006 -0.00003
Cu4 0.00030 -0.00119 -0.00031
Cu5 -0.00001 0.00027 -0.00005
Cu6 -0.00049 0.00132 0.00037
Cu7 0.00031 -0.00095 -0.00195
Cu8 0.00109 -0.00120 -0.00003

O6 moved by 0.00157 0.00000 -0.01492; energy -149285.055404
O1 -0.00019 -0.00006 -0.00460
O2 -0.00004 0.00088 -0.00471
O3 -0.00014 -0.00060 0.00174
O4 0.00001 -0.00044 -0.00465
O5 0.02359 0.00003 -0.01945
O6 -0.01689 0.00012 0.30914
O7 -0.00009 -0.00033 -0.00456
O8 -0.00034 -0.00059 -0.00438
O9 0.00034 -0.00025 -0.00348
O10 0.00003 0.00009 -0.00463
O11 0.00204 -0.00006 -0.00327
O12 -0.00298 0.00027 0.01917
O13 0.00019 0.00063 -0.00440
O14 -0.00062 -0.00024 -0.00469
O15 0.00034 -0.00024 -0.00321
O16 0.00033 -0.00016 -0.00462
O17 -0.01130 -0.01822 -0.01605
O18 0.00428 -0.00006 0.01890
O19 0.00037 0.00055 -0.00437
O20 0.00026 0.00053 -0.00466
O21 0.00023 -0.00038 -0.00346
O22 -0.00019 0.00022 -0.00477
O23 -0.01095 0.01772 -0.01606
O24 0.00388 0.00008 0.01882
Fe1 -0.00035 -0.00064 0.00617
Fe2 0.00154 0.00062 0.00642
Fe3 0.01592 0.02539 -0.04582
Fe4 -0.00062 -0.00061 0.00609
Fe5 -0.00059 -0.00002 -0.01846
Fe6 -0.00118 -0.00115 0.00644
Fe7 -0.02351 0.00010 -0.04167
Fe8 0.01607 -0.02540 -0.04485
Ni1 0.00001 -0.00004 0.00432
Ni2 -0.00045 0.00067 0.00375
Ni3 -0.00006 -0.00010 0.00438
Ni4 0.00009 0.00013 0.00338
Ni5 0.00002 -0.00021 0.00415
Ni6 0.00008 0.00028 0.00333
Ni7 0.00011 -0.00007 0.00292
Ni8 0.00005 0.00006 0.00445
Cu1 0.00116 -0.00039 0.00427
Cu2 0.00041 0.00179 -0.15493
Cu3 -0.00025 0.00047 0.00320
Cu4 0.00037 -0.00046 -0.00436
Cu5 -0.00015 -0.00092 0.00383
Cu6 -0.00059 0.00078 -0.00443
Cu7 -0.00048 0.00086 0.00394
Cu8 0.00015 -0.00048 -0.00427

O6 moved by -0.00157 0.00000 0.01492; energy -149285.055355
O1 0.00009 0.00014 0.00488
O2 -0.00018 -0.00016 0.00402
O3 0.00080 -0.00068 -0.00074
O4 -0.00002 0.00032 0.00442
O5 -0.02229 0.00034 0.01879
O6 0.01552 -0.00078 -0.31981
O7 0.00010 0.00012 0.00481
O8 0.00010 0.00018 0.00393
O9 -0.00055 0.00062 0.00417
O10 0.00020 -0.00033 0.00449
O11 -0.00124 -0.00040 0.00290
O12 0.00212 0.00056 -0.01894
O13 -0.00004 0.00000 0.00464
O14 -0.00050 0.00026 0.00390
O15 0.00080 -0.00101 0.00434
O16 -0.00029 0.00027 0.00443
O17 0.01107 0.01759 0.01580
O18 -0.00390 -0.00057 -0.01889
O19 -0.00004 0.00015 0.00459
O20 -0.00070 -0.00011 0.00401
O21 -0.00010 0.00080 0.00422
O22 0.00021 -0.00040 0.00453
O23 0.01113 -0.01710 0.01536
O24 -0.00436 0.00082 -0.01849
Fe1 0.00021 0.00024 -0.00650
Fe2 -0.00137 -0.00031 -0.00625
Fe3 -0.01476 -0.02329 0.04448
Fe4 0.00000 0.00016 -0.00656
Fe5 0.00049 0.00001 0.01843
Fe6 0.00110 0.00095 -0.00624
Fe7 0.02208 -0.00011 0.04118
Fe8 -0.01486 0.02332 0.04444
Ni1 0.00001 -0.00004 -0.00452
Ni2 0.00029 -0.00053 -0.00352
Ni3 -0.00004 0.00006 -0.00444
Ni4 -0.00010 -0.00035 -0.00345
Ni5 -0.00005 -0.00005 -0.00436
Ni6 -0.00002 -0.00023 -0.00357
Ni7 -0.00004 0.00015 -0.00281
Ni8 -0.00007 0.00010 -0.00454
Cu1 -0.00140 -0.00034 -0.00433
Cu2 -0.00077 0.00019 0.16887
Cu3 -0.00042 0.00038 -0.00328
Cu4 0.00074 -0.00092 0.00454
Cu5 0.00101 0.00096 -0.00396
Cu6 -0.00095 0.00098 0.00461
Cu7 0.00076 -0.00102 -0.00398
Cu8 0.00019 -0.00080 0.00446

O7 moved by 0.00002 -0.01500 0.00000; energy -149285.056711
O1 0.02146 -0.00618 0.00590
O2 0.00035 0.00866 -0.00076
O3 0.00046 0.00073 0.00027
O4 0.00660 -0.00252 0.00899
O5 0.00034 0.00008 -0.00032
O6 -0.00002 -0.00032 -0.00003
O7 0.00904 0.13701 -0.01174
O8 0.00131 -0.00776 0.00062
O9 0.00011 -0.00126 -0.00007
O10 0.00033 0.00836 -0.00049
O11 0.00038 -0.00013 -0.00042
O12 -0.00044 0.00047 -0.00009
O13 -0.00018 -0.04096 0.00112
O14 -0.00815 -0.00546 -0.01565
O15 -0.00040 -0.00057 0.00033
O16 -0.00038 -0.00246 0.00053
O17 0.00010 -0.00006 -0.00043
O18 0.00022 -0.00032 -0.00020
O19 -0.02024 -0.00528 -0.00454
O20 0.00675 -0.00472 0.01343
O21 0.00064 0.00027 0.00025
O22 -0.00708 -0.00270 -0.00899
O23 0.00009 0.00016 -0.00018
O24 -0.00028 0.00046 0.00001
Fe1 -0.00682 -0.00113 0.00224
Fe2 0.00013 -0.00305 0.00018
Fe3 -0.00019 -0.00007 -0.00006
Fe4 -0.00210 -0.01204 -0.00202
Fe5 -0.00003 -0.00026 0.00032
Fe6 0.00224 -0.00050 0.00171
Fe7 0.00001 0.00024 0.00015
Fe8 0.00013 0.00005 0.00056
Ni1 0.00105 -0.01107 -0.00074
Ni2 -0.00161 -0.00007 -0.00096
Ni3 -0.00048 0.00283 -0.00043
Ni4 0.00030 0.00465 -0.00019
Ni5 -0.00809 -0.02698 0.01308
Ni6 -0.00048 -0.01320 0.00584
Ni7 -0.00002 0.00226 -0.00001
Ni8 0.00477 -0.01684 -0.00848
Cu1 -0.00009 0.00007 -0.00003
Cu2 -0.00026 0.00105 0.00021
Cu3 -0.00029 -0.00001 0.00033
Cu4 0.00054 -0.00075 0.00028
Cu5 0.00000 -0.00038 0.00172
Cu6 -0.00082 0.00089 0.00028
Cu7 0.00082 -0.00038 -0.00168
Cu8 0.00021 -0.00062 0.00020

O7 moved by -0.00002 0.01500 0.00000; energy -149285.056707
O1 -0.02160 0.00628 -0.00566
O2 -0.00043 -0.00795 -0.00014
O3 0.00018 -0.00200 0.00059
O4 -0.00667 0.00232 -0.00932
O5 0.00034 0.00030 0.00008
O6 -0.00002 -0.00021 0.00042
O7 -0.01003 -0.13742 0.01291
O8 -0.00170 0.00743 -0.00105
O9 -0.00032 0.00163 0.00072
O10 -0.00020 -0.00860 0.00046
O11 0.00037 -0.00033 0.00003
O12 -0.00044 0.00036 0.00040
O13 0.00035 0.04177 -0.00095
O14 0.00717 0.00542 0.01503
O15 0.00153 -0.00067 0.00075
O16 0.00053 0.00253 -0.00083
O17 -0.00006 -0.00018 0.00040
O18 0.00016 -0.00033 0.00032
O19 0.02051 0.00597 0.00469
O20 -0.00709 0.00519 -0.01393
O21 -0.00051 0.00016 0.00046
O22 0.00699 0.00256 0.00863
O23 0.00036 0.00008 -0.00030
O24 -0.00020 0.00047 0.00041
Fe1 0.00600 0.00193 -0.00159
Fe2 0.00004 0.00335 -0.00001
Fe3 0.00012 -0.00005 -0.00040
Fe4 0.00149 0.01160 0.00162
Fe5 -0.00006 0.00025 -0.00019
Fe6 -0.00232 0.00032 -0.00150
Fe7 -0.00002 -0.00026 -0.00039
Fe8 -0.00012 0.00003 -0.00017
Ni1 -0.00080 0.01103 0.00073
Ni2 0.00144 0.00021 0.00118
Ni3 0.00047 -0.00287 0.00046
Ni4 -0.00039 -0.00488 0.00012
Ni5 0.00923 0.02889 -0.01499
Ni6 -0.00022 0.01179 -0.00497
Ni7 0.00010 -0.00218 0.00012
Ni8 -0.00383 0.01506 0.00705
Cu1 -0.00015 -0.00081 -0.00002
Cu2 -0.00024 0.00089 -0.00016
Cu3 -0.00038 0.00086 -0.00038
Cu4 0.00057 -0.00062 -0.00017
Cu5 0.00088 0.00043 -0.00184
Cu6 -0.00072 0.00087 -0.00017
Cu7 -0.00053 0.00022 0.00166
Cu8 0.00013 -0.00065 -0.00008

O7 moved by -0.01299 0.00751 0.00000; energy -149285.056804
O1 -0.03762 0.02172 -0.00007
O2 -0.00869 -0.00460 0.01373
O3 -0.00014 -0.00150 0.00043
O4 0.00050 0.00728 -0.01021
O5 0.00045 0.00019 0.00018
O6 -0.00006 -0.00023 0.00023
O7 0.10912 -0.06000 0.00543
O8 -0.00900 0.00473 0.00018
O9 -0.00128 0.00107 0.00046
O10 -0.00541 -0.00480 0.00916
O11 0.00046 -0.00028 -0.00018
O12 -0.00044 0.00039 0.00017
O13 0.00539 0.02178 -0.00531
O14 0.00648 -0.00392 -0.00027
O15 0.00182 -0.00119 0.00052
O16 -0.00168 0.00083 -0.00046
O17 -0.00006 -0.00008 0.00000
O18 0.00019 -0.00029 0.00011
O19 -0.01590 -0.01522 0.00562
O20 0.00005 0.00995 -0.01442
O21 0.00042 0.00068 0.00029
O22 0.00700 -0.00458 -0.00048
O23 0.00026 0.00003 -0.00049
O24 -0.00020 0.00043 0.00024
Fe1 -0.00229 -0.00559 -0.00382
Fe2 -0.00281 0.00182 0.00037
Fe3 0.00020 -0.00021 -0.00027
Fe4 0.00108 0.00615 0.00120
Fe5 -0.00029 0.00013 0.00004
Fe6 0.00091 0.00209 -0.00133
Fe7 -0.00008 -0.00014 -0.00004
Fe8 0.00009 0.00018 0.00006
Ni1 -0.01967 0.00674 -0.00901
Ni2 0.00195 -0.00104 0.00027
Ni3 0.00318 -0.00203 -0.00027
Ni4 0.00338 -0.00204 0.00008
Ni5 -0.01052 0.00591 0.00048
Ni6 -0.01032 0.00520 -0.00046
Ni7 -0.00097 -0.00123 0.00133
Ni8 -0.01439 0.01069 0.00659
Cu1 -0.00079 -0.00030 -0.00179
Cu2 -0.00027 0.00092 -0.00002
Cu3 -0.00075 0.00068 -0.00004
Cu4 0.00048 -0.00066 0.00001
Cu5 0.00081 -0.00015 -0.00005
Cu6 -0.00070 0.00083 0.00004
Cu7 -0.00012 0.00046 0.00170
Cu8 0.00020 -0.00061 0.00009

O7 moved by 0.01299 -0.00751 0.00000; energy -149285.056805
O1 0.03753 -0.02166 0.00025
O2 0.00843 0.00515 -0.01422
O3 0.00077 0.00023 0.00045
O4 -0.00040 -0.00738 0.00986
O5 0.00024 0.00019 -0.00040
O6 0.00002 -0.00030 0.00017
O7 -0.10876 0.06061 -0.00483
O8 0.00878 -0.00507 -0.00066
O9 0.00108 -0.00070 0.00021
O10 0.00563 0.00467 -0.00940
O11 0.00029 -0.00018 -0.00020
O12 -0.00044 0.00044 0.00016
O13 -0.00518 -0.02103 0.00545
O14 -0.00768 0.00380 -0.00082
O15 -0.00068 -0.00006 0.00055
O16 0.00168 -0.00084 0.00017
O17 0.00010 -0.00017 -0.00002
O18 0.00019 -0.00036 0.00002
O19 0.01627 0.01603 -0.00548
O20 -0.00062 -0.00966 0.01399
O21 -0.00029 -0.00025 0.00043
O22 -0.00691 0.00447 0.00034
O23 0.00019 0.00022 0.00002
O24 -0.00027 0.00050 0.00020
Fe1 0.00135 0.00642 0.00456
Fe2 0.00300 -0.00150 -0.00022
Fe3 -0.00027 0.00008 -0.00021
Fe4 -0.00008 -0.00668 -0.00039
Fe5 0.00020 -0.00014 0.00008
Fe6 -0.00103 -0.00229 0.00152
Fe7 0.00008 0.00012 -0.00021
Fe8 -0.00009 -0.00009 0.00031
Ni1 0.01752 -0.00674 0.00748
Ni2 -0.00213 0.00118 -0.00005
Ni3 -0.00334 0.00190 0.00032
Ni4 -0.00333 0.00189 -0.00013
Ni5 0.01032 -0.00639 -0.00041
Ni6 0.01048 -0.00499 0.00021
Ni7 0.00105 0.00129 -0.00123
Ni8 0.01549 -0.01237 -0.00796
Cu1 0.00053 -0.00044 0.00172
Cu2 -0.00023 0.00101 0.00006
Cu3 0.00008 0.00017 -0.00003
Cu4 0.00063 -0.00071 0.00009
Cu5 0.00005 0.00019 -0.00005
Cu6 -0.00084 0.00092 0.00006
Cu7 0.00041 -0.00063 -0.00174
Cu8 0.00013 -0.00067 0.00002

O7 moved by 0.00157 0.00000 -0.01492; energy -149285.056458
O1 0.00656 0.00339 0.02130
O2 0.01419 0.00125 -0.01507
O3 0.00045 -0.00023 -0.00393
O4 -0.00632 0.00843 -0.01071
O5 0.00013 0.00025 -0.00493
O6 -0.00001 -0.00027 -0.00448
O7 -0.01519 -0.01350 0.16986
O8 0.00013 -0.00123 0.00063
O9 0.00043 -0.00042 -0.00560
O10 0.01131 0.00039 -0.01235
O11 0.00040 -0.00021 -0.00478
O12 -0.00047 0.00041 -0.00463
O13 -0.00715 -0.00060 0.02224
O14 -0.00886 -0.01293 -0.01608
O15 0.00008 -0.00041 -0.00381
O16 0.00017 0.00071 0.00233
O17 0.00011 0.00005 -0.00470
O18 0.00021 -0.00035 -0.00464
O19 0.00567 -0.00362 0.02119
O20 -0.00649 0.01115 -0.01222
O21 0.00017 -0.00024 -0.00407
O22 -0.00611 -0.00776 -0.00992
O23 0.00035 -0.00003 -0.00497
O24 -0.00022 0.00050 -0.00454
Fe1 -0.00105 0.00306 -0.02310
Fe2 0.00019 0.00086 0.00759
Fe3 -0.00006 0.00000 0.00512
Fe4 0.00014 0.00073 -0.02721
Fe5 0.00000 -0.00004 0.00541
Fe6 0.00033 -0.00174 0.00661
Fe7 -0.00004 0.00001 0.00520
Fe8 0.00000 -0.00002 0.00555
Ni1 -0.00404 -0.00031 -0.02414
Ni2 0.00067 0.00139 0.00372
Ni3 -0.00044 -0.00014 -0.01093
Ni4 -0.00034 -0.00050 -0.01313
Ni5 0.00877 0.01273 -0.03141
Ni6 0.00320 0.00582 -0.02576
Ni7 -0.00124 -0.00021 0.00339
Ni8 0.00468 -0.00604 -0.02620
Cu1 0.00094 -0.00072 0.00455
Cu2 -0.00023 0.00094 0.00403
Cu3 -0.00042 0.00025 0.00363
Cu4 0.00054 -0.00063 0.00431
Cu5 -0.00009 -0.00088 0.00437
Cu6 -0.00077 0.00086 0.00406
Cu7 -0.00051 0.00061 0.00412
Cu8 0.00014 -0.00062 0.00411

O7 moved by -0.00157 0.00000 0.01492; energy -149285.056460
O1 -0.00667 -0.00329 -0.02109
O2 -0.01482 -0.00061 0.01474
O3 0.00018 -0.00105 0.00481
O4 0.00618 -0.00839 0.01027
O5 0.00056 0.00013 0.00470
O6 -0.00003 -0.00026 0.00487
O7 0.01478 0.01301 -0.16989
O8 -0.00040 0.00085 -0.00114
O9 -0.00063 0.00079 0.00624
O10 -0.01080 -0.00061 0.01190
O11 0.00035 -0.00026 0.00439
O12 -0.00041 0.00041 0.00495
O13 0.00730 0.00122 -0.02205
O14 0.00798 0.01331 0.01561
O15 0.00106 -0.00084 0.00490
O16 -0.00013 -0.00061 -0.00239
O17 -0.00007 -0.00030 0.00468
O18 0.00017 -0.00030 0.00477
O19 -0.00540 0.00431 -0.02102
O20 0.00618 -0.01102 0.01178
O21 -0.00005 0.00067 0.00478
O22 0.00599 0.00742 0.00949
O23 0.00010 0.00028 0.00449
O24 -0.00026 0.00043 0.00497
Fe1 0.00030 -0.00241 0.02373
Fe2 0.00001 -0.00055 -0.00741
Fe3 -0.00002 -0.00013 -0.00559
Fe4 0.00022 -0.00120 0.02751
Fe5 -0.00009 0.00003 -0.00529
Fe6 -0.00041 0.00148 -0.00640
Fe7 0.00004 -0.00003 -0.00545
Fe8 0.00000 0.00011 -0.00517
Ni1 0.00334 0.00026 0.02342
Ni2 -0.00083 -0.00121 -0.00350
Ni3 0.00032 0.00010 0.01077
Ni4 0.00034 0.00026 0.01327
Ni5 -0.00798 -0.01146 0.03006
Ni6 -0.00378 -0.00689 0.02655
Ni7 0.00128 0.00028 -0.00330
Ni8 -0.00402 0.00497 0.02514
Cu1 -0.00122 -0.00001 -0.00462
Cu2 -0.00027 0.00099 -0.00399
Cu3 -0.00025 0.00060 -0.00368
Cu4 0.00057 -0.00074 -0.00420
Cu5 0.00097 0.00094 -0.00450
Cu6 -0.00077 0.00090 -0.00396
Cu7 0.00081 -0.00079 -0.00414
Cu8 0.00019 -0.00066 -0.00399

O8 moved by 0.00002 -0.01500 0.00000; energy -149285.056340
O1 -0.00782 -0.00498 -0.01381
O2 -0.00223 -0.03898 0.00228
O3 0.00034 -0.00049 0.00002
O4 0.00064 -0.00009 -0.00035
O5 0.00030 0.00019 -0.00036
O6 -0.00004 -0.00013 -0.00020
O7 0.00137 -0.00777 -0.00081
O8 -0.02433 0.18686 0.02114
O9 -0.00004 0.00001 -0.00012
O10 0.00024 0.00126 -0.00057
O11 0.00033 0.00361 -0.00038
O12 -0.00039 0.00031 -0.00028
O13 0.00083 0.00793 -0.00068
O14 0.02104 -0.00771 0.00346
O15 0.00045 -0.00061 0.00006
O16 0.00021 -0.00147 -0.00052
O17 -0.00004 -0.00014 -0.00052
O18 0.00008 -0.00019 -0.00055
O19 0.00764 -0.00539 0.01330
O20 -0.01749 -0.00507 -0.00227
O21 0.00013 0.00016 0.00002
O22 -0.00087 -0.00005 -0.00070
O23 0.00029 -0.00001 -0.00067
O24 -0.00015 0.00047 -0.00003
Fe1 0.03782 -0.07074 -0.04268
Fe2 0.00007 0.00011 0.00065
Fe3 -0.00023 -0.00047 0.00023
Fe4 -0.00140 -0.00739 -0.00140
Fe5 -0.00017 -0.00005 0.00037
Fe6 -0.00004 -0.00005 0.00071
Fe7 0.00022 0.00014 0.00047
Fe8 0.00009 0.00024 0.00072
Ni1 -0.00017 0.00310 -0.00014
Ni2 -0.00011 0.00007 0.00047
Ni3 0.00003 -0.00293 0.00001
Ni4 0.00138 0.00333 0.00050
Ni5 -0.00216 -0.00047 -0.00067
Ni6 -0.01799 -0.04397 0.02314
Ni7 0.00005 0.00007 0.00036
Ni8 0.00184 -0.00001 0.00114
Cu1 -0.00021 -0.00165 -0.00133
Cu2 -0.00025 0.00098 0.00038
Cu3 -0.00004 -0.00723 -0.00089
Cu4 0.00056 -0.00069 0.00043
Cu5 0.00124 -0.00016 -0.00068
Cu6 -0.00078 0.00089 0.00045
Cu7 -0.00047 -0.00003 -0.00005
Cu8 0.00018 -0.00063 0.00039

O8 moved by -0.00002 0.01500 0.00000; energy -149285.056341
O1 0.00757 0.00512 0.01390
O2 0.00200 0.03931 -0.00297
O3 0.00029 -0.00078 0.00084
O4 -0.00064 -0.00006 0.00009
O5 0.00038 0.00019 0.00013
O6 0.00000 -0.00040 0.00058
O7 -0.00121 0.00744 0.00101
O8 0.01722 -0.18584 -0.01442
O9 -0.00017 0.00036 0.00076
O10 -0.00001 -0.00148 0.00039
O11 0.00041 -0.00412 0.00015
O12 -0.00049 0.00052 0.00059
O13 -0.00072 -0.00722 0.00094
O14 -0.02205 0.00769 -0.00423
O15 0.00069 -0.00064 0.00101
O16 -0.00015 0.00155 0.00031
O17 0.00008 -0.00011 0.00047
O18 0.00030 -0.00046 0.00067
O19 -0.00739 0.00602 -0.01319
O20 0.01710 0.00554 0.00166
O21 -0.00001 0.00027 0.00068
O22 0.00088 -0.00012 0.00044
O23 0.00017 0.00026 0.00017
O24 -0.00033 0.00046 0.00044
Fe1 -0.03439 0.06573 0.03865
Fe2 0.00011 0.00020 -0.00045
Fe3 0.00017 0.00034 -0.00069
Fe4 0.00158 0.00695 0.00132
Fe5 0.00007 0.00005 -0.00023
Fe6 -0.00005 -0.00016 -0.00048
Fe7 -0.00023 -0.00016 -0.00069
Fe8 -0.00008 -0.00015 -0.00033
Ni1 0.00019 -0.00316 -0.00003
Ni2 -0.00006 0.00008 -0.00022
Ni3 -0.00013 0.00287 -0.00005
Ni4 -0.00129 -0.00359 -0.00048
Ni5 0.00212 0.00020 0.00050
Ni6 0.02037 0.04761 -0.02589
Ni7 0.00001 0.00000 -0.00025
Ni8 -0.00185 0.00018 -0.00119
Cu1 -0.00005 0.00090 0.00120
Cu2 -0.00025 0.00095 -0.00033
Cu3 -0.00057 0.00821 -0.00040
Cu4 0.00055 -0.00067 -0.00031
Cu5 -0.00035 0.00021 0.00053
Cu6 -0.00076 0.00087 -0.00034
Cu7 0.00075 -0.00015 0.00002
Cu8 0.00016 -0.00064 -0.00026

O8 moved by -0.01299 0.00751 0.00000; energy -149285.056134
O1 0.00683 -0.00385 0.00023
O2 0.00559 0.02270 -0.00407
O3 0.00024 -0.00073 0.00053
O4 0.00048 0.00080 -0.00045
O5 0.00026 0.00015 -0.00025
O6 0.00014 -0.00035 0.00020
O7 -0.00880 0.00495 -0.00007
O8 0.18469 -0.10793 0.00379
O9 -0.00023 0.00028 0.00034
O10 -0.00029 -0.00095 0.00017
O11 0.00379 -0.00218 -0.00009
O12 -0.00032 0.00049 -0.00001
O13 -0.00940 -0.00366 0.01413
O14 -0.03937 0.02240 -0.00037
O15 0.00072 -0.00067 0.00054
O16 -0.00150 0.00098 -0.00014
O17 0.00007 -0.00016 -0.00001
O18 0.00020 -0.00049 0.00025
O19 -0.00084 0.01078 -0.01410
O20 -0.01616 -0.01522 0.00355
O21 0.00010 0.00027 0.00028
O22 0.00133 -0.00090 -0.00019
O23 0.00019 0.00022 -0.00004
O24 -0.00036 0.00056 0.00023
Fe1 -0.03906 0.05920 0.03523
Fe2 -0.00003 0.00021 0.00013
Fe3 -0.00007 -0.00004 -0.00027
Fe4 -0.07206 0.00386 -0.03693
Fe5 0.00007 -0.00008 0.00009
Fe6 0.00002 -0.00005 0.00007
Fe7 -0.00013 0.00002 -0.00020
Fe8 -0.00006 0.00011 0.00021
Ni1 -0.00086 -0.00176 0.00108
Ni2 -0.00003 0.00006 0.00012
Ni3 -0.00268 0.00155 -0.00017
Ni4 0.00141 -0.00088 -0.00028
Ni5 0.00267 -0.00216 0.00003
Ni6 -0.00858 0.00563 -0.00164
Ni7 0.00000 -0.00001 0.00008
Ni8 0.00086 0.00171 -0.00127
Cu1 0.00025 0.00049 0.00108
Cu2 -0.00024 0.00096 0.00000
Cu3 -0.00753 0.00435 -0.00085
Cu4 0.00056 -0.00068 0.00006
Cu5 -0.00088 0.00072 -0.00002
Cu6 -0.00076 0.00086 0.00001
Cu7 -0.00039 -0.00078 -0.00104
Cu8 0.00016 -0.00063 0.00006

O8 moved by 0.01299 -0.00751 0.00000; energy -149285.056133
O1 -0.00692 0.00395 0.00003
O2 -0.00589 -0.02220 0.00350
O3 0.00038 -0.00055 0.00032
O4 -0.00047 -0.00094 0.00017
O5 0.00043 0.00023 -0.00001
O6 -0.00018 -0.00018 0.00016
O7 0.00876 -0.00524 0.00026
O8 -0.18124 0.11412 0.00462
O9 0.00002 0.00009 0.00028
O10 0.00052 0.00072 -0.00035
O11 -0.00304 0.00170 -0.00017
O12 -0.00055 0.00034 0.00030
O13 0.00956 0.00449 -0.01407
O14 0.03828 -0.02235 -0.00037
O15 0.00043 -0.00057 0.00051
O16 0.00154 -0.00089 -0.00009
O17 -0.00004 -0.00009 -0.00004
O18 0.00018 -0.00016 -0.00015
O19 0.00132 -0.00997 0.01414
O20 0.01553 0.01545 -0.00410
O21 0.00003 0.00015 0.00041
O22 -0.00132 0.00072 -0.00010
O23 0.00027 0.00002 -0.00047
O24 -0.00012 0.00037 0.00018
Fe1 0.04153 -0.06520 -0.03951
Fe2 0.00022 0.00010 0.00009
Fe3 -0.00001 -0.00010 -0.00016
Fe4 0.06552 -0.00477 0.03271
Fe5 -0.00015 0.00008 0.00006
Fe6 -0.00011 -0.00016 0.00018
Fe7 0.00013 -0.00004 -0.00001
Fe8 0.00005 -0.00003 0.00020
Ni1 0.00088 0.00169 -0.00124
Ni2 -0.00014 0.00010 0.00014
Ni3 0.00257 -0.00161 0.00015
Ni4 -0.00146 0.00056 0.00029
Ni5 -0.00271 0.00189 -0.00019
Ni6 0.00854 -0.00587 0.00153
Ni7 0.00007 0.00008 0.00005
Ni8 -0.00086 -0.00154 0.00122
Cu1 -0.00051 -0.00123 -0.00118
Cu2 -0.00026 0.00098 0.00007
Cu3 0.00684 -0.00351 -0.00035
Cu4 0.00055 -0.00069 0.00007
Cu5 0.00175 -0.00066 -0.00020
Cu6 -0.00078 0.00090 0.00011
Cu7 0.00067 0.00060 0.00099
Cu8 0.00017 -0.00065 0.00008

O8 moved by 0.00157 0.00000 -0.01492; energy -149285.055611
O1 -0.00939 -0.01412 -0.01589
O2 -0.00503 -0.00252 0.01846
O3 0.00025 -0.00035 -0.00380
O4 0.00008 -0.00041 -0.00422
O5 0.00029 0.00008 -0.00368
O6 -0.00005 -0.00027 -0.00393
O7 0.00197 0.00058 0.00122
O8 -0.01210 0.01977 0.28226
O9 0.00023 -0.00038 -0.00396
O10 0.00007 0.00001 -0.00450
O11 -0.00021 -0.00074 0.00104
O12 -0.00016 0.00043 -0.00414
O13 0.01493 0.00010 -0.01482
O14 0.00515 0.00157 0.01690
O15 0.00035 -0.00042 -0.00368
O16 0.00039 -0.00040 -0.00575
O17 0.00008 0.00000 -0.00376
O18 0.00005 -0.00004 -0.00422
O19 -0.00689 0.01130 -0.01154
O20 0.00337 -0.00255 0.01829
O21 0.00034 -0.00026 -0.00397
O22 -0.00022 0.00012 -0.00442
O23 0.00019 -0.00001 -0.00385
O24 -0.00039 0.00017 -0.00412
Fe1 0.02777 -0.04430 -0.05040
Fe2 -0.00018 0.00070 0.00612
Fe3 -0.00079 -0.00141 0.00479
Fe4 -0.03715 0.00232 -0.04352
Fe5 -0.00008 -0.00001 0.00402
Fe6 -0.00056 0.00069 0.00641
Fe7 0.00157 -0.00002 0.00492
Fe8 -0.00075 0.00138 0.00520
Ni1 -0.00244 0.00046 0.00298
Ni2 -0.00011 -0.00027 0.00371
Ni3 0.00017 -0.00055 0.00607
Ni4 -0.00020 -0.00046 -0.00939
Ni5 0.00087 0.00265 0.00299
Ni6 0.01674 0.03070 -0.04110
Ni7 0.00034 -0.00014 0.00365
Ni8 0.00145 -0.00229 0.00353
Cu1 -0.00015 0.00002 -0.00471
Cu2 -0.00024 0.00094 0.00366
Cu3 -0.00058 -0.00154 -0.14527
Cu4 0.00057 -0.00066 0.00376
Cu5 0.00045 -0.00022 -0.00431
Cu6 -0.00077 0.00088 0.00370
Cu7 0.00055 0.00026 -0.00448
Cu8 0.00013 -0.00064 0.00377

O8 moved by -0.00157 0.00000 0.01492; energy -149285.055547
O1 0.00908 0.01393 0.01589
O2 0.00481 0.00320 -0.01925
O3 0.00038 -0.00093 0.00469
O4 -0.00008 0.00025 0.00400
O5 0.00040 0.00029 0.00349
O6 0.00001 -0.00026 0.00434
O7 -0.00191 -0.00076 -0.00089
O8 0.01025 -0.01994 -0.29444
O9 -0.00044 0.00076 0.00463
O10 0.00016 -0.00025 0.00438
O11 0.00100 0.00029 -0.00130
O12 -0.00072 0.00040 0.00448
O13 -0.01443 0.00061 0.01471
O14 -0.00624 -0.00155 -0.01780
O15 0.00079 -0.00083 0.00478
O16 -0.00034 0.00049 0.00555
O17 -0.00005 -0.00024 0.00377
O18 0.00033 -0.00061 0.00436
O19 0.00710 -0.01035 0.01156
O20 -0.00384 0.00295 -0.01907
O21 -0.00021 0.00069 0.00470
O22 0.00024 -0.00030 0.00420
O23 0.00027 0.00025 0.00341
O24 -0.00008 0.00076 0.00457
Fe1 -0.02663 0.04159 0.04971
Fe2 0.00037 -0.00040 -0.00597
Fe3 0.00073 0.00129 -0.00528
Fe4 0.03548 -0.00272 0.04332
Fe5 -0.00001 0.00001 -0.00391
Fe6 0.00047 -0.00089 -0.00623
Fe7 -0.00159 0.00000 -0.00518
Fe8 0.00077 -0.00130 -0.00484
Ni1 0.00242 -0.00052 -0.00320
Ni2 -0.00006 0.00042 -0.00349
Ni3 -0.00027 0.00048 -0.00612
Ni4 0.00018 0.00022 0.00930
Ni5 -0.00089 -0.00287 -0.00321
Ni6 -0.01576 -0.02889 0.04028
Ni7 -0.00027 0.00021 -0.00356
Ni8 -0.00144 0.00241 -0.00363
Cu1 -0.00011 -0.00076 0.00471
Cu2 -0.00026 0.00100 -0.00363
Cu3 0.00022 0.00266 0.15840
Cu4 0.00054 -0.00071 -0.00367
Cu5 0.00042 0.00027 0.00424
Cu6 -0.00077 0.00088 -0.00361
Cu7 -0.00026 -0.00043 0.00453
Cu8 0.00020 -0.00063 -0.00366

O9 moved by 0.00002 -0.01500 0.00000; energy -149285.056222
O1 -0.00099 0.00003 -0.00063
O2 -0.00002 0.00054 -0.00090
O3 -0.00284 -0.03928 0.00303
O4 0.00752 -0.00599 0.01101
O5 0.00033 0.00036 -0.00065
O6 -0.00005 -0.00033 -0.00025
O7 0.00020 -0.00154 -0.00047
O8 -0.00012 -0.00038 -0.00080
O9 -0.01891 0.20161 0.01981
O10 0.00137 0.00839 -0.00142
O11 0.00044 -0.00036 -0.00076
O12 -0.00038 0.00467 -0.00049
O13 0.00031 0.00172 -0.00052
O14 -0.00069 -0.00005 -0.00102
O15 0.02204 -0.00570 0.00537
O16 0.00120 -0.00613 -0.00071
O17 -0.00012 0.00002 -0.00078
O18 0.00017 -0.00038 -0.00054
O19 0.00075 0.00045 -0.00022
O20 -0.00014 0.00027 -0.00079
O21 -0.01583 -0.00198 -0.00110
O22 -0.00831 -0.00545 -0.01240
O23 0.00032 0.00013 -0.00060
O24 -0.00021 0.00032 -0.00035
Fe1 -0.00007 -0.00028 0.00068
Fe2 0.00235 0.00181 0.00068
Fe3 0.00001 0.00013 0.00045
Fe4 -0.00032 -0.00018 0.00055
Fe5 0.00022 0.00013 0.00078
Fe6 0.03987 -0.07688 -0.04503
Fe7 -0.00008 -0.00003 0.00031
Fe8 -0.00023 -0.00038 0.00081
Ni1 0.00000 0.00288 -0.00006
Ni2 -0.02354 -0.05368 0.02688
Ni3 0.00013 -0.00294 -0.00009
Ni4 0.00001 -0.00014 0.00041
Ni5 -0.00208 -0.00061 -0.00076
Ni6 0.00000 0.00005 0.00034
Ni7 -0.00355 -0.01148 -0.00255
Ni8 0.00152 -0.00009 0.00140
Cu1 -0.00013 -0.00035 0.00045
Cu2 -0.00034 0.00042 -0.00111
Cu3 -0.00033 0.00042 0.00045
Cu4 0.00038 -0.01003 0.00146
Cu5 0.00042 0.00004 0.00045
Cu6 -0.00030 0.00094 -0.00098
Cu7 0.00015 -0.00009 0.00043
Cu8 -0.00017 -0.00047 0.00026

O9 moved by -0.00002 0.01500 0.00000; energy -149285.056220
O1 0.00091 0.00007 0.00090
O2 -0.00019 0.00018 0.00022
O3 0.00354 0.03841 -0.00218
O4 -0.00743 0.00592 -0.01119
O5 0.00035 0.00002 0.00042
O6 0.00001 -0.00021 0.00063
O7 -0.00019 0.00135 0.00071
O8 -0.00014 -0.00003 0.00034
O9 0.02581 -0.20273 -0.02754
O10 -0.00110 -0.00870 0.00120
O11 0.00031 -0.00010 0.00038
O12 -0.00049 -0.00379 0.00065
O13 -0.00017 -0.00109 0.00075
O14 -0.00043 0.00007 0.00022
O15 -0.02106 0.00447 -0.00437
O16 -0.00124 0.00640 0.00058
O17 0.00016 -0.00027 0.00075
O18 0.00021 -0.00027 0.00067
O19 -0.00043 0.00027 0.00041
O20 -0.00030 0.00015 0.00016
O21 0.01596 0.00233 0.00176
O22 0.00852 0.00522 0.01231
O23 0.00013 0.00011 0.00012
O24 -0.00027 0.00061 0.00080
Fe1 -0.00008 -0.00012 -0.00099
Fe2 -0.00236 -0.00143 -0.00054
Fe3 -0.00008 -0.00026 -0.00092
Fe4 -0.00030 -0.00027 -0.00099
Fe5 -0.00031 -0.00013 -0.00067
Fe6 -0.04393 0.08187 0.04962
Fe7 0.00009 0.00001 -0.00056
Fe8 0.00023 0.00047 -0.00045
Ni1 -0.00001 -0.00298 -0.00014
Ni2 0.02083 0.04971 -0.02375
Ni3 -0.00024 0.00292 0.00006
Ni4 -0.00002 -0.00009 -0.00044
Ni5 0.00208 0.00037 0.00057
Ni6 0.00006 0.00000 -0.00055
Ni7 0.00316 0.01145 0.00249
Ni8 -0.00154 0.00024 -0.00149
Cu1 -0.00013 -0.00038 -0.00052
Cu2 -0.00015 0.00154 0.00124
Cu3 -0.00034 0.00044 -0.00051
Cu4 0.00066 0.00848 -0.00009
Cu5 0.00045 0.00001 -0.00058
Cu6 -0.00126 0.00081 0.00112
Cu7 0.00014 -0.00009 -0.00046
Cu8 0.00052 -0.00080 -0.00015

O9 moved by -0.01299 0.00751 0.00000; energy -149285.056211
O1 0.00126 -0.00042 0.00084
O2 -0.00021 0.00021 0.00028
O3 0.00680 0.02084 -0.00450
O4 -0.00122 0.00949 -0.01120
O5 0.00049 0.00009 0.00042
O6 -0.00008 -0.00026 0.00080
O7 -0.00117 0.00081 0.00076
O8 -0.00023 -0.00006 0.00034
O9 0.16420 -0.12363 -0.02762
O10 -0.00911 -0.00511 0.01270
O11 0.00043 -0.00015 0.00016
O12 0.00324 -0.00164 0.00065
O13 -0.00043 -0.00054 0.00084
O14 -0.00040 0.00001 0.00015
O15 -0.03455 0.01593 -0.00204
O16 -0.00473 0.00439 0.00060
O17 0.00007 -0.00032 0.00074
O18 0.00013 -0.00033 0.00049
O19 0.00050 0.00082 0.00045
O20 -0.00023 0.00020 0.00016
O21 -0.00980 -0.01252 0.00178
O22 0.00780 -0.00328 0.00103
O23 0.00015 0.00024 0.00033
O24 -0.00035 0.00056 0.00080
Fe1 -0.00003 -0.00010 -0.00100
Fe2 0.00268 0.00150 -0.00042
Fe3 0.00016 -0.00012 -0.00091
Fe4 -0.00030 -0.00025 -0.00101
Fe5 -0.00053 0.00002 -0.00057
Fe6 -0.04964 0.07895 0.04976
Fe7 -0.00006 -0.00008 -0.00056
Fe8 0.00024 0.00021 -0.00054
Ni1 -0.00150 -0.00162 0.00055
Ni2 -0.01169 0.00295 0.00267
Ni3 -0.00253 0.00160 0.00007
Ni4 -0.00005 -0.00011 -0.00045
Ni5 0.00253 -0.00163 -0.00012
Ni6 0.00006 -0.00001 -0.00053
Ni7 -0.05422 0.00677 -0.02423
Ni8 0.00074 0.00155 -0.00150
Cu1 -0.00012 -0.00037 -0.00053
Cu2 0.00005 0.00136 0.00111
Cu3 -0.00034 0.00043 -0.00048
Cu4 -0.00750 0.00380 -0.00026
Cu5 0.00044 0.00001 -0.00056
Cu6 -0.00131 0.00108 0.00122
Cu7 0.00014 -0.00007 -0.00048
Cu8 0.00013 -0.00102 -0.00019

O9 moved by 0.01299 -0.00751 0.00000; energy -149285.056213
O1 -0.00134 0.00052 -0.00056
O2 0.00000 0.00051 -0.00096
O3 -0.00611 -0.02197 0.00529
O4 0.00111 -0.00967 0.01102
O5 0.00020 0.00028 -0.00064
O6 0.00004 -0.00027 -0.00040
O7 0.00118 -0.00100 -0.00052
O8 -0.00003 -0.00035 -0.00080
O9 -0.16671 0.11709 0.01980
O10 0.00929 0.00467 -0.01269
O11 0.00031 -0.00031 -0.00054
O12 -0.00417 0.00249 -0.00049
O13 0.00058 0.00118 -0.00062
O14 -0.00073 0.00001 -0.00095
O15 0.03531 -0.01703 0.00309
O16 0.00467 -0.00414 -0.00074
O17 -0.00003 0.00007 -0.00077
O18 0.00026 -0.00033 -0.00037
O19 -0.00018 -0.00010 -0.00026
O20 -0.00021 0.00022 -0.00079
O21 0.00999 0.01291 -0.00112
O22 -0.00774 0.00303 -0.00134
O23 0.00031 0.00000 -0.00081
O24 -0.00012 0.00037 -0.00035
Fe1 -0.00012 -0.00030 0.00069
Fe2 -0.00246 -0.00099 0.00057
Fe3 -0.00023 -0.00001 0.00044
Fe4 -0.00031 -0.00020 0.00057
Fe5 0.00044 -0.00002 0.00068
Fe6 0.04697 -0.07310 -0.04514
Fe7 0.00006 0.00005 0.00031
Fe8 -0.00024 -0.00012 0.00090
Ni1 0.00149 0.00153 -0.00075
Ni2 0.01183 -0.00246 -0.00259
Ni3 0.00241 -0.00163 -0.00011
Ni4 0.00004 -0.00012 0.00042
Ni5 -0.00253 0.00139 -0.00008
Ni6 -0.00001 0.00006 0.00031
Ni7 0.05917 -0.00656 0.02728
Ni8 -0.00075 -0.00139 0.00141
Cu1 -0.00014 -0.00036 0.00046
Cu2 -0.00055 0.00059 -0.00103
Cu3 -0.00033 0.00042 0.00042
Cu4 0.00880 -0.00520 0.00163
Cu5 0.00042 0.00004 0.00044
Cu6 -0.00025 0.00068 -0.00103
Cu7 0.00015 -0.00010 0.00045
Cu8 0.00019 -0.00026 0.00030

O9 moved by 0.00157 0.00000 -0.01492; energy -149285.055468
O1 -0.00041 -0.00019 -0.00438
O2 0.00031 0.00088 -0.00478
O3 -0.00348 -0.00346 0.01939
O4 -0.00582 0.00906 -0.00816
O5 0.00033 0.00020 -0.00441
O6 -0.00003 -0.00039 -0.00370
O7 0.00005 -0.00051 -0.00587
O8 -0.00034 -0.00065 -0.00460
O9 -0.03168 0.02578 0.30271
O10 0.01721 0.00045 -0.01480
O11 0.00069 -0.00023 -0.00456
O12 -0.00062 -0.00009 0.00068
O13 0.00045 0.00065 -0.00418
O14 -0.00080 -0.00050 -0.00481
O15 0.00726 -0.00078 0.01899
O16 -0.00006 0.00093 0.00092
O17 -0.00014 0.00016 -0.00441
O18 0.00032 -0.00037 -0.00379
O19 0.00019 0.00063 -0.00411
O20 0.00009 0.00080 -0.00476
O21 0.00301 0.00043 0.01914
O22 -0.00842 -0.01272 -0.01272
O23 0.00007 -0.00018 -0.00469
O24 -0.00023 0.00047 -0.00360
Fe1 -0.00051 -0.00031 0.00642
Fe2 0.00038 -0.00156 -0.01766
Fe3 -0.00086 0.00128 0.00491
Fe4 -0.00026 -0.00060 0.00637
Fe5 0.00156 -0.00003 0.00522
Fe6 0.03027 -0.05087 -0.05417
Fe7 0.00002 0.00001 0.00393
Fe8 -0.00079 -0.00131 0.00537
Ni1 -0.00206 0.00041 0.00370
Ni2 0.01708 0.03141 -0.04187
Ni3 0.00049 -0.00059 0.00579
Ni4 0.00007 0.00011 0.00340
Ni5 0.00055 0.00220 0.00371
Ni6 -0.00001 0.00009 0.00347
Ni7 -0.02594 0.00182 -0.03736
Ni8 0.00074 -0.00169 0.00432
Cu1 -0.00013 -0.00040 0.00378
Cu2 -0.00046 0.00137 -0.00448
Cu3 -0.00030 0.00046 0.00372
Cu4 0.00232 -0.00237 -0.16675
Cu5 0.00044 0.00006 0.00370
Cu6 -0.00100 0.00121 -0.00444
Cu7 0.00011 -0.00012 0.00380
Cu8 0.00029 -0.00076 -0.00436

O9 moved by -0.00157 0.00000 0.01492; energy -149285.055536
O1 0.00032 0.00028 0.00461
O2 -0.00052 -0.00016 0.00406
O3 0.00412 0.00222 -0.01842
O4 0.00592 -0.00935 0.00799
O5 0.00036 0.00018 0.00414
O6 -0.00001 -0.00014 0.00404
O7 -0.00005 0.00032 0.00608
O8 0.00008 0.00024 0.00410
O9 0.03300 -0.02594 -0.29022
O10 -0.01739 -0.00077 0.01497
O11 0.00005 -0.00023 0.00413
O12 -0.00028 0.00090 -0.00051
O13 -0.00030 0.00000 0.00435
O14 -0.00032 0.00051 0.00396
O15 -0.00615 -0.00045 -0.01781
O16 0.00011 -0.00086 -0.00121
O17 0.00018 -0.00041 0.00434
O18 0.00007 -0.00029 0.00387
O19 0.00013 0.00010 0.00426
O20 -0.00052 -0.00038 0.00409
O21 -0.00285 -0.00004 -0.01830
O22 0.00868 0.01275 0.01266
O23 0.00038 0.00042 0.00417
O24 -0.00025 0.00046 0.00398
Fe1 0.00037 -0.00010 -0.00667
Fe2 -0.00020 0.00189 0.01798
Fe3 0.00077 -0.00139 -0.00534
Fe4 -0.00036 0.00015 -0.00675
Fe5 -0.00163 0.00003 -0.00506
Fe6 -0.03181 0.05339 0.05484
Fe7 -0.00002 -0.00003 -0.00414
Fe8 0.00079 0.00139 -0.00496
Ni1 0.00209 -0.00051 -0.00384
Ni2 -0.01820 -0.03318 0.04281
Ni3 -0.00062 0.00058 -0.00579
Ni4 -0.00008 -0.00034 -0.00339
Ni5 -0.00056 -0.00249 -0.00386
Ni6 0.00007 -0.00004 -0.00365
Ni7 0.02706 -0.00182 0.03764
Ni8 -0.00077 0.00189 -0.00436
Cu1 -0.00013 -0.00033 -0.00382
Cu2 -0.00004 0.00057 0.00445
Cu3 -0.00037 0.00039 -0.00374
Cu4 -0.00128 0.00081 0.15306
Cu5 0.00043 -0.00001 -0.00378
Cu6 -0.00055 0.00056 0.00447
Cu7 0.00018 -0.00005 -0.00380
Cu8 0.00004 -0.00052 0.00439

O10 moved by 0.00002 -0.01500 0.00000; energy -149285.056711
O1 0.00693 -0.00292 0.00894
O2 -0.00031 -0.00100 -0.00003
O3 -0.00179 -0.00826 -0.00080
O4 0.01990 -0.00582 0.00426
O5 0.00034 0.00025 0.00010
O6 -0.00003 -0.00017 0.00040
O7 -0.00052 0.00838 0.00048
O8 -0.00031 0.00117 -0.00012
O9 -0.00087 0.00872 0.00094
O10 -0.00834 0.13698 0.00657
O11 0.00037 -0.00029 0.00001
O12 -0.00044 0.00030 0.00036
O13 0.00083 -0.00214 -0.00021
O14 0.00039 0.00003 -0.00022
O15 0.00812 -0.00564 0.01572
O16 0.00051 -0.04120 -0.00114
O17 -0.00001 -0.00012 0.00022
O18 0.00011 -0.00029 0.00044
O19 -0.00624 -0.00160 -0.00876
O20 -0.00078 0.00032 -0.00023
O21 -0.00694 -0.00534 -0.01398
O22 -0.02228 -0.00670 -0.00581
O23 0.00027 0.00012 -0.00007
O24 -0.00009 0.00051 0.00011
Fe1 -0.00223 -0.00073 -0.00184
Fe2 0.00210 -0.01276 0.00299
Fe3 -0.00015 -0.00006 -0.00058
Fe4 -0.00039 -0.00343 -0.00021
Fe5 -0.00007 -0.00026 -0.00016
Fe6 0.00821 -0.00389 0.00080
Fe7 -0.00003 0.00024 -0.00036
Fe8 0.00018 0.00004 0.00005
Ni1 0.00045 0.00279 0.00046
Ni2 -0.00021 -0.01066 -0.00343
Ni3 -0.00158 -0.01051 -0.00044
Ni4 0.00005 0.00205 0.00009
Ni5 0.00816 -0.02686 -0.01253
Ni6 0.00153 -0.00005 0.00084
Ni7 -0.00022 0.00477 0.00005
Ni8 -0.00419 -0.01579 0.00806
Cu1 -0.00012 -0.00043 -0.00024
Cu2 -0.00022 0.00053 -0.00034
Cu3 -0.00033 0.00051 -0.00019
Cu4 0.00055 -0.00022 -0.00002
Cu5 0.00048 0.00003 -0.00027
Cu6 -0.00032 0.00057 -0.00159
Cu7 0.00010 -0.00007 -0.00013
Cu8 -0.00059 -0.00094 0.00184

O10 moved by -0.00002 0.01500 0.00000; energy -149285.056705
O1 -0.00692 0.00305 -0.00858
O2 0.00010 0.00172 -0.00067
O3 0.00256 0.00707 0.00162
O4 -0.01985 0.00565 -0.00448
O5 0.00035 0.00013 -0.00034
O6 -0.00001 -0.00036 -0.00002
O7 0.00062 -0.00857 -0.00037
O8 0.00005 -0.00157 -0.00034
O9 0.00053 -0.00836 -0.00009
O10 0.00948 -0.13765 -0.00752
O11 0.00038 -0.00018 -0.00040
O12 -0.00043 0.00053 -0.00005
O13 -0.00078 0.00276 0.00050
O14 -0.00151 -0.00001 -0.00060
O15 -0.00712 0.00434 -0.01486
O16 -0.00049 0.04146 0.00098
O17 0.00005 -0.00013 -0.00026
O18 0.00027 -0.00036 -0.00033
O19 0.00663 0.00226 0.00902
O20 0.00034 0.00010 -0.00041
O21 0.00698 0.00582 0.01454
O22 0.02234 0.00652 0.00557
O23 0.00018 0.00013 -0.00042
O24 -0.00038 0.00042 0.00031
Fe1 0.00207 0.00036 0.00155
Fe2 -0.00192 0.01307 -0.00282
Fe3 0.00008 -0.00007 0.00012
Fe4 -0.00022 0.00297 -0.00020
Fe5 -0.00002 0.00025 0.00030
Fe6 -0.00755 0.00500 -0.00169
Fe7 0.00003 -0.00026 0.00013
Fe8 -0.00017 0.00005 0.00034
Ni1 -0.00052 -0.00288 -0.00070
Ni2 0.00073 0.00944 0.00271
Ni3 0.00123 0.01044 0.00022
Ni4 -0.00008 -0.00227 -0.00011
Ni5 -0.00937 0.02875 0.01404
Ni6 -0.00148 0.00008 -0.00103
Ni7 0.00037 -0.00470 0.00011
Ni8 0.00329 0.01408 -0.00680
Cu1 -0.00013 -0.00030 0.00018
Cu2 -0.00027 0.00140 0.00039
Cu3 -0.00034 0.00035 0.00015
Cu4 0.00055 -0.00115 0.00012
Cu5 0.00039 0.00002 0.00015
Cu6 -0.00122 0.00118 0.00171
Cu7 0.00019 -0.00010 0.00011
Cu8 0.00092 -0.00033 -0.00172

O10 moved by -0.01299 0.00751 0.00000; energy -149285.056683
O1 -0.00036 0.00710 -0.00891
O2 -0.00103 0.00092 -0.00056
O3 -0.00754 0.00122 0.00159
O4 -0.03568 0.02111 0.00085
O5 0.00036 0.00016 -0.00032
O6 0.00006 -0.00032 0.00002
O7 -0.00509 -0.00416 0.00899
O8 -0.00038 -0.00078 -0.00037
O9 -0.00833 -0.00298 0.01413
O10 0.11779 -0.07693 -0.00453
O11 0.00034 -0.00021 -0.00036
O12 -0.00033 0.00051 0.00028
O13 -0.00230 0.00230 0.00039
O14 -0.00029 0.00053 -0.00057
O15 0.00020 0.00836 -0.01461
O16 0.00494 0.02015 -0.00449
O17 0.00005 -0.00016 -0.00021
O18 0.00018 -0.00041 -0.00029
O19 0.00710 -0.00461 -0.00078
O20 0.00069 -0.00037 -0.00043
O21 0.00726 -0.00456 0.00007
O22 -0.01700 -0.01620 0.00549
O23 0.00022 0.00016 -0.00039
O24 -0.00034 0.00051 0.00005
Fe1 0.00298 -0.00175 -0.00003
Fe2 -0.00195 0.00917 -0.00243
Fe3 0.00017 -0.00021 -0.00003
Fe4 -0.00313 0.00125 0.00003
Fe5 -0.00028 0.00010 0.00026
Fe6 -0.00992 0.00809 -0.00273
Fe7 -0.00006 -0.00012 0.00019
Fe8 0.00009 0.00019 0.00030
Ni1 0.00275 -0.00097 -0.00082
Ni2 -0.00826 0.00426 0.00286
Ni3 -0.01542 0.00417 -0.00785
Ni4 -0.00107 -0.00103 0.00110
Ni5 -0.02033 0.02215 0.01386
Ni6 0.00065 0.00126 -0.00090
Ni7 0.00381 -0.00264 0.00019
Ni8 -0.00981 0.00431 0.00013
Cu1 -0.00021 -0.00032 0.00014
Cu2 -0.00062 0.00120 0.00036
Cu3 -0.00036 0.00039 0.00010
Cu4 -0.00007 -0.00118 -0.00173
Cu5 0.00046 0.00006 0.00013
Cu6 -0.00078 0.00142 0.00166
Cu7 0.00022 -0.00013 0.00014
Cu8 0.00059 -0.00087 0.00008

O10 moved by 0.01299 -0.00751 0.00000; energy -149285.056690
O1 0.00019 -0.00707 0.00928
O2 0.00082 -0.00021 -0.00014
O3 0.00803 -0.00258 -0.00077
O4 0.03551 -0.02113 -0.00106
O5 0.00033 0.00022 0.00008
O6 -0.00010 -0.00021 0.00036
O7 0.00511 0.00388 -0.00868
O8 0.00013 0.00037 -0.00011
O9 0.00813 0.00345 -0.01363
O10 -0.11766 0.07568 0.00363
O11 0.00041 -0.00025 -0.00004
O12 -0.00054 0.00031 0.00003
O13 0.00250 -0.00157 -0.00009
O14 -0.00084 -0.00051 -0.00024
O15 0.00105 -0.00951 0.01548
O16 -0.00490 -0.02011 0.00432
O17 -0.00001 -0.00009 0.00017
O18 0.00020 -0.00024 0.00040
O19 -0.00685 0.00526 0.00084
O20 -0.00113 0.00079 -0.00021
O21 -0.00707 0.00511 0.00084
O22 0.01700 0.01598 -0.00572
O23 0.00023 0.00008 -0.00010
O24 -0.00014 0.00041 0.00037
Fe1 -0.00312 0.00137 -0.00027
Fe2 0.00055 -0.00886 0.00145
Fe3 -0.00024 0.00008 -0.00043
Fe4 0.00251 -0.00173 -0.00044
Fe5 0.00020 -0.00011 -0.00012
Fe6 0.00984 -0.00829 0.00292
Fe7 0.00006 0.00010 -0.00042
Fe8 -0.00008 -0.00011 0.00009
Ni1 -0.00268 0.00097 0.00057
Ni2 0.00895 -0.00539 -0.00359
Ni3 0.01743 -0.00435 0.00918
Ni4 0.00105 0.00082 -0.00112
Ni5 0.01909 -0.02032 -0.01238
Ni6 -0.00058 -0.00123 0.00071
Ni7 -0.00378 0.00265 -0.00004
Ni8 0.00993 -0.00398 -0.00038
Cu1 -0.00005 -0.00041 -0.00020
Cu2 0.00013 0.00073 -0.00031
Cu3 -0.00031 0.00046 -0.00014
Cu4 0.00118 -0.00018 0.00184
Cu5 0.00041 -0.00001 -0.00024
Cu6 -0.00075 0.00034 -0.00155
Cu7 0.00007 -0.00004 -0.00016
Cu8 -0.00024 -0.00040 0.00003

O10 moved by 0.00157 0.00000 -0.01492; energy -149285.056446
O1 -0.00606 0.00754 -0.00943
O2 0.00044 0.00086 -0.00619
O3 0.00132 -0.00008 0.00167
O4 0.00534 0.00383 0.02080
O5 0.00032 0.00021 -0.00488
O6 -0.00001 -0.00029 -0.00436
O7 0.01091 -0.00058 -0.01186
O8 -0.00007 -0.00069 -0.00467
O9 0.01499 -0.00128 -0.01500
O10 -0.01405 0.00749 0.17180
O11 0.00038 -0.00024 -0.00485
O12 -0.00065 0.00037 -0.00461
O13 0.00025 -0.00006 0.00229
O14 -0.00105 -0.00035 -0.00477
O15 -0.00782 0.01220 -0.01476
O16 -0.00708 0.00127 0.02197
O17 0.00002 -0.00008 -0.00470
O18 0.00029 -0.00047 -0.00455
O19 -0.00583 -0.00770 -0.01014
O20 -0.00010 0.00068 -0.00481
O21 -0.00638 -0.01177 -0.01252
O22 0.00669 -0.00330 0.02099
O23 0.00025 0.00008 -0.00498
O24 -0.00010 0.00062 -0.00451
Fe1 0.00025 0.00151 0.00638
Fe2 0.00041 0.00285 -0.02890
Fe3 -0.00005 -0.00001 0.00508
Fe4 -0.00018 -0.00085 0.00740
Fe5 0.00000 -0.00002 0.00537
Fe6 -0.00247 -0.00029 -0.02790
Fe7 -0.00003 -0.00001 0.00517
Fe8 0.00000 -0.00003 0.00552
Ni1 -0.00033 0.00014 -0.01071
Ni2 0.00369 -0.00452 -0.02404
Ni3 -0.00344 -0.00013 -0.02325
Ni4 -0.00127 0.00031 0.00323
Ni5 0.00784 -0.01139 -0.03036
Ni6 0.00080 -0.00119 0.00344
Ni7 -0.00059 0.00036 -0.01327
Ni8 0.00376 0.00403 -0.02400
Cu1 -0.00013 -0.00043 0.00421
Cu2 -0.00034 0.00119 0.00364
Cu3 -0.00031 0.00046 0.00398
Cu4 0.00164 -0.00038 0.00462
Cu5 0.00044 0.00004 0.00394
Cu6 -0.00130 0.00172 0.00420
Cu7 0.00012 -0.00010 0.00405
Cu8 -0.00058 -0.00135 0.00429

O10 moved by -0.00157 0.00000 0.01492; energy -149285.056445
O1 0.00611 -0.00761 0.00986
O2 -0.00065 -0.00014 0.00551
O3 -0.00067 -0.00117 -0.00076
O4 -0.00532 -0.00399 -0.02104
O5 0.00037 0.00017 0.00464
O6 -0.00003 -0.00024 0.00474
O7 -0.01119 0.00040 0.01238
O8 -0.00019 0.00029 0.00419
O9 -0.01477 0.00156 0.01527
O10 0.01469 -0.00838 -0.17157
O11 0.00036 -0.00023 0.00445
O12 -0.00023 0.00046 0.00492
O13 -0.00011 0.00071 -0.00223
O14 -0.00007 0.00037 0.00394
O15 0.00871 -0.01308 0.01550
O16 0.00713 -0.00120 -0.02217
O17 0.00002 -0.00016 0.00466
O18 0.00010 -0.00018 0.00466
O19 0.00629 0.00861 0.01052
O20 -0.00034 -0.00026 0.00416
O21 0.00638 0.01189 0.01300
O22 -0.00665 0.00312 -0.02120
O23 0.00020 0.00016 0.00449
O24 -0.00038 0.00031 0.00492
Fe1 -0.00041 -0.00196 -0.00666
Fe2 -0.00119 -0.00248 0.02834
Fe3 -0.00002 -0.00012 -0.00554
Fe4 -0.00045 0.00039 -0.00782
Fe5 -0.00009 0.00001 -0.00523
Fe6 0.00302 0.00131 0.02702
Fe7 0.00003 -0.00001 -0.00540
Fe8 0.00001 0.00012 -0.00513
Ni1 0.00036 -0.00021 0.01064
Ni2 -0.00327 0.00368 0.02335
Ni3 0.00405 0.00005 0.02374
Ni4 0.00128 -0.00054 -0.00323
Ni5 -0.00872 0.01266 0.03132
Ni6 -0.00075 0.00127 -0.00363
Ni7 0.00064 -0.00029 0.01323
Ni8 -0.00439 -0.00504 0.02490
Cu1 -0.00012 -0.00030 -0.00427
Cu2 -0.00016 0.00075 -0.00359
Cu3 -0.00035 0.00039 -0.00402
Cu4 -0.00051 -0.00098 -0.00450
Cu5 0.00043 0.00001 -0.00405
Cu6 -0.00025 0.00005 -0.00408
Cu7 0.00018 -0.00007 -0.00407
Cu8 0.00091 0.00006 -0.00417

O11 moved by 0.00002 -0.01500 0.00000; energy -149285.056579
O1 0.00004 0.00009 0.00030
O2 -0.00008 0.00029 -0.00022
O3 0.00033 -0.00049 0.00046
O4 -0.00004 -0.00007 -0.00010
O5 0.00046 -0.04016 -0.00025
O6 -0.00008 -0.01587 0.00034
O7 0.00001 -0.00001 0.00014
O8 -0.00013 0.00365 -0.00083
O9 -0.00008 0.00006 0.00033
O10 0.00011 -0.00017 -0.00008
O11 0.00363 0.15478 -0.00469
O12 -0.00052 0.00907 0.00017
O13 0.00012 0.00023 0.00008
O14 -0.00060 -0.00003 -0.00028
O15 0.00047 -0.00060 0.00084
O16 0.00002 0.00011 -0.00010
O17 0.01939 -0.00660 0.00173
O18 0.01019 -0.00887 0.01905
O19 0.00007 0.00043 -0.00004
O20 -0.00018 0.00014 -0.00030
O21 0.00021 0.00022 0.00008
O22 0.00005 -0.00009 -0.00016
O23 -0.01955 -0.00636 -0.00217
O24 -0.01000 -0.00777 -0.01836
Fe1 -0.00008 -0.00009 -0.00006
Fe2 0.00007 0.00054 0.00011
Fe3 -0.01265 -0.03450 0.02090
Fe4 -0.00023 -0.00019 -0.00025
Fe5 -0.00002 0.00558 0.00016
Fe6 -0.00024 -0.00010 -0.00003
Fe7 0.00007 -0.01294 -0.00001
Fe8 0.00953 -0.02975 -0.01758
Ni1 0.00001 -0.00007 -0.00009
Ni2 0.00004 0.00006 0.00023
Ni3 -0.00005 0.00001 -0.00001
Ni4 -0.00002 -0.00016 -0.00006
Ni5 0.00001 -0.00011 -0.00009
Ni6 -0.00011 -0.00009 -0.00037
Ni7 0.00003 -0.00016 0.00006
Ni8 -0.00003 0.00008 -0.00004
Cu1 -0.00016 -0.00145 0.00002
Cu2 -0.00024 0.00021 0.00000
Cu3 -0.00030 -0.00742 0.00108
Cu4 0.00056 -0.00018 0.00005
Cu5 0.00092 0.00002 -0.00040
Cu6 -0.00011 0.00025 -0.00188
Cu7 -0.00043 -0.00012 0.00035
Cu8 -0.00043 -0.00126 0.00198

O11 moved by -0.00002 0.01500 0.00000; energy -149285.056572
O1 -0.00013 -0.00001 -0.00003
O2 -0.00013 0.00044 -0.00048
O3 0.00030 -0.00079 0.00043
O4 0.00002 -0.00005 -0.00015
O5 0.00028 0.04056 -0.00001
O6 -0.00015 0.01533 0.00000
O7 0.00001 -0.00020 0.00010
O8 -0.00011 -0.00408 0.00020
O9 -0.00012 0.00031 0.00033
O10 0.00012 -0.00006 -0.00007
O11 0.00197 -0.15523 -0.00252
O12 -0.00035 -0.00823 0.00007
O13 0.00003 0.00040 0.00015
O14 -0.00052 0.00006 -0.00050
O15 0.00066 -0.00065 0.00026
O16 0.00001 0.00000 -0.00010
O17 -0.01947 0.00643 -0.00180
O18 -0.00965 0.00828 -0.01869
O19 0.00025 0.00027 0.00025
O20 -0.00025 0.00028 -0.00035
O21 -0.00008 0.00020 0.00064
O22 -0.00003 -0.00009 -0.00009
O23 0.01988 0.00653 0.00164
O24 0.00969 0.00862 0.01901
Fe1 -0.00008 -0.00031 -0.00026
Fe2 0.00012 -0.00023 0.00007
Fe3 0.01037 0.03132 -0.01864
Fe4 -0.00038 -0.00026 -0.00020
Fe5 -0.00019 -0.00558 -0.00007
Fe6 0.00015 -0.00011 0.00023
Fe7 -0.00033 0.01292 -0.00029
Fe8 -0.01167 0.03276 0.02063
Ni1 0.00001 -0.00001 -0.00010
Ni2 -0.00020 0.00009 0.00001
Ni3 -0.00006 -0.00005 -0.00004
Ni4 0.00002 -0.00006 0.00001
Ni5 -0.00003 -0.00015 -0.00011
Ni6 0.00016 0.00014 0.00014
Ni7 0.00004 0.00023 0.00006
Ni8 0.00002 0.00008 -0.00005
Cu1 -0.00009 0.00072 0.00000
Cu2 -0.00027 0.00173 0.00004
Cu3 -0.00044 0.00829 0.00018
Cu4 0.00054 -0.00119 0.00005
Cu5 -0.00006 0.00003 0.00030
Cu6 -0.00141 0.00151 0.00199
Cu7 0.00072 -0.00005 -0.00036
Cu8 0.00077 -0.00002 -0.00186

O11 moved by -0.01299 0.00751 0.00000; energy -149285.056575
O1 -0.00013 0.00009 0.00014
O2 -0.00020 0.00045 -0.00042
O3 0.00045 -0.00070 0.00043
O4 0.00002 -0.00009 -0.00012
O5 0.00448 0.02049 -0.00191
O6 -0.01354 0.00764 0.00008
O7 0.00009 -0.00016 0.00014
O8 0.00327 -0.00218 -0.00022
O9 -0.00002 0.00031 0.00061
O10 0.00008 -0.00009 -0.00007
O11 0.13285 -0.07904 -0.00257
O12 -0.01256 -0.00410 0.01889
O13 0.00016 0.00035 0.00000
O14 -0.00050 -0.00001 -0.00040
O15 0.00054 -0.00072 0.00026
O16 0.00001 0.00003 -0.00012
O17 -0.03467 0.01994 -0.00008
O18 -0.00223 0.01248 -0.01864
O19 0.00017 0.00026 0.00023
O20 -0.00032 0.00024 -0.00024
O21 -0.00004 0.00029 0.00036
O22 0.00001 -0.00005 -0.00008
O23 -0.01523 -0.01370 0.00148
O24 0.00730 -0.00393 0.00016
Fe1 -0.00010 -0.00018 -0.00027
Fe2 0.00000 -0.00002 0.00022
Fe3 -0.01095 0.00662 -0.00035
Fe4 -0.00037 -0.00019 -0.00017
Fe5 0.00474 -0.00267 0.00002
Fe6 0.00028 -0.00032 0.00008
Fe7 -0.03178 0.00677 -0.01841
Fe8 -0.02257 0.02644 0.02067
Ni1 0.00004 -0.00003 -0.00012
Ni2 -0.00003 0.00018 0.00001
Ni3 -0.00002 -0.00003 -0.00004
Ni4 -0.00002 -0.00010 -0.00003
Ni5 -0.00004 -0.00012 -0.00009
Ni6 0.00012 -0.00004 -0.00011
Ni7 -0.00014 0.00013 0.00006
Ni8 -0.00002 0.00006 -0.00004
Cu1 0.00016 0.00021 0.00031
Cu2 -0.00090 0.00136 0.00004
Cu3 -0.00715 0.00444 0.00044
Cu4 -0.00029 -0.00089 -0.00187
Cu5 -0.00034 0.00046 0.00002
Cu6 -0.00099 0.00175 0.00199
Cu7 -0.00022 -0.00063 -0.00031
Cu8 0.00061 -0.00088 0.00006

O11 moved by 0.01299 -0.00751 0.00000; energy -149285.056589
O1 0.00003 0.00000 0.00014
O2 -0.00002 0.00028 -0.00026
O3 0.00018 -0.00058 0.00046
O4 -0.00004 -0.00004 -0.00012
O5 -0.00380 -0.01998 0.00162
O6 0.01360 -0.00801 0.00025
O7 -0.00008 -0.00006 0.00010
O8 -0.00353 0.00175 -0.00040
O9 -0.00019 0.00006 0.00004
O10 0.00014 -0.00014 -0.00008
O11 -0.13444 0.07440 -0.00464
O12 0.01166 0.00476 -0.01835
O13 -0.00001 0.00029 0.00023
O14 -0.00063 0.00003 -0.00041
O15 0.00060 -0.00052 0.00084
O16 0.00002 0.00008 -0.00008
O17 0.03467 -0.02023 0.00003
O18 0.00247 -0.01324 0.01899
O19 0.00016 0.00045 -0.00003
O20 -0.00012 0.00018 -0.00041
O21 0.00017 0.00013 0.00036
O22 0.00001 -0.00013 -0.00016
O23 0.01580 0.01401 -0.00202
O24 -0.00778 0.00485 0.00019
Fe1 -0.00004 -0.00021 -0.00005
Fe2 0.00019 0.00032 -0.00004
Fe3 0.01101 -0.00652 -0.00018
Fe4 -0.00025 -0.00025 -0.00028
Fe5 -0.00476 0.00278 0.00008
Fe6 -0.00037 0.00011 0.00013
Fe7 0.03549 -0.00642 0.02088
Fe8 0.02109 -0.02303 -0.01761
Ni1 -0.00002 -0.00005 -0.00008
Ni2 -0.00014 -0.00003 0.00023
Ni3 -0.00008 -0.00001 -0.00001
Ni4 0.00001 -0.00013 -0.00003
Ni5 0.00002 -0.00014 -0.00010
Ni6 -0.00007 0.00008 -0.00012
Ni7 0.00020 -0.00006 0.00006
Ni8 0.00001 0.00010 -0.00005
Cu1 -0.00041 -0.00093 -0.00036
Cu2 0.00041 0.00058 0.00000
Cu3 0.00652 -0.00352 0.00082
Cu4 0.00139 -0.00048 0.00198
Cu5 0.00120 -0.00042 -0.00005
Cu6 -0.00055 0.00000 -0.00188
Cu7 0.00052 0.00046 0.00030
Cu8 -0.00028 -0.00039 0.00006

O11 moved by 0.00157 0.00000 -0.01492; energy -149285.055357
O1 -0.00031 -0.00029 -0.00462
O2 0.00032 0.00076 -0.00422
O3 0.00015 -0.00038 -0.00367
O4 0.00017 -0.00024 -0.00464
O5 -0.00223 0.00030 0.01902
O6 0.00161 -0.00040 -0.00290
O7 -0.00012 -0.00033 -0.00451
O8 -0.00065 -0.00046 0.00089
O9 -0.00003 -0.00040 -0.00406
O10 0.00005 0.00009 -0.00475
O11 -0.01466 -0.00142 0.31975
O12 0.02219 0.00051 -0.01874
O13 0.00041 0.00059 -0.00443
O14 -0.00080 -0.00048 -0.00422
O15 0.00053 -0.00053 -0.00369
O16 0.00011 -0.00021 -0.00466
O17 0.00406 -0.00042 0.01888
O18 -0.01082 0.01728 -0.01555
O19 0.00022 0.00076 -0.00442
O20 -0.00001 0.00073 -0.00425
O21 0.00053 -0.00015 -0.00400
O22 -0.00009 0.00002 -0.00487
O23 0.00441 0.00047 0.01863
O24 -0.01118 -0.01686 -0.01558
Fe1 -0.00122 0.00107 0.00642
Fe2 -0.00028 0.00072 0.00632
Fe3 0.01490 0.02357 -0.04468
Fe4 0.00114 -0.00059 0.00623
Fe5 -0.00056 0.00005 -0.01835
Fe6 -0.00038 0.00051 0.00635
Fe7 -0.02202 0.00005 -0.04142
Fe8 0.01443 -0.02250 -0.04418
Ni1 -0.00002 -0.00003 0.00429
Ni2 -0.00001 -0.00011 0.00366
Ni3 -0.00003 -0.00011 0.00448
Ni4 0.00006 0.00006 0.00281
Ni5 0.00001 -0.00012 0.00419
Ni6 -0.00032 -0.00048 0.00346
Ni7 0.00016 -0.00014 0.00357
Ni8 0.00006 0.00000 0.00449
Cu1 -0.00028 -0.00060 -0.00451
Cu2 -0.00016 0.00093 0.00327
Cu3 -0.00009 -0.00047 -0.16906
Cu4 0.00182 -0.00067 0.00435
Cu5 0.00058 0.00014 -0.00462
Cu6 -0.00134 0.00180 0.00395
Cu7 0.00010 -0.00025 -0.00441
Cu8 -0.00045 -0.00158 0.00403

O11 moved by -0.00157 0.00000 0.01492; energy -149285.055404
O1 0.00021 0.00037 0.00485
O2 -0.00052 -0.00002 0.00346
O3 0.00047 -0.00090 0.00453
O4 -0.00018 0.00011 0.00436
O5 0.00290 0.00008 -0.01917
O6 -0.00169 -0.00012 0.00327
O7 0.00013 0.00012 0.00471
O8 0.00037 0.00005 -0.00148
O9 -0.00016 0.00076 0.00469
O10 0.00018 -0.00032 0.00456
O11 0.01678 0.00089 -0.30910
O12 -0.02369 0.00031 0.01948
O13 -0.00026 0.00004 0.00462
O14 -0.00032 0.00050 0.00337
O15 0.00061 -0.00071 0.00476
O16 -0.00007 0.00032 0.00442
O17 -0.00401 0.00020 -0.01881
O18 0.01147 -0.01832 0.01588
O19 0.00010 -0.00005 0.00458
O20 -0.00042 -0.00030 0.00354
O21 -0.00040 0.00056 0.00468
O22 0.00011 -0.00019 0.00459
O23 -0.00395 -0.00025 -0.01902
O24 0.01097 0.01818 0.01622
Fe1 0.00106 -0.00145 -0.00669
Fe2 0.00046 -0.00041 -0.00609
Fe3 -0.01618 -0.02589 0.04502
Fe4 -0.00175 0.00014 -0.00663
Fe5 0.00048 -0.00005 0.01864
Fe6 0.00028 -0.00072 -0.00609
Fe7 0.02346 -0.00007 0.04143
Fe8 -0.01565 0.02480 0.04543
Ni1 0.00004 -0.00005 -0.00445
Ni2 -0.00016 0.00026 -0.00339
Ni3 -0.00007 0.00006 -0.00448
Ni4 -0.00007 -0.00029 -0.00284
Ni5 -0.00003 -0.00014 -0.00435
Ni6 0.00037 0.00052 -0.00366
Ni7 -0.00009 0.00021 -0.00342
Ni8 -0.00008 0.00016 -0.00454
Cu1 0.00002 -0.00013 0.00438
Cu2 -0.00034 0.00101 -0.00319
Cu3 -0.00076 0.00135 0.15511
Cu4 -0.00073 -0.00069 -0.00424
Cu5 0.00028 -0.00008 0.00444
Cu6 -0.00019 -0.00005 -0.00383
Cu7 0.00018 0.00007 0.00432
Cu8 0.00078 0.00031 -0.00389

O12 moved by 0.00002 -0.01500 0.00000; energy -149285.056581
O1 -0.00001 0.00005 0.00010
O2 -0.00010 0.00055 -0.00035
O3 0.00037 -0.00065 0.00056
O4 -0.00009 0.00000 -0.00026
O5 0.00047 -0.01540 0.00007
O6 0.00005 -0.04062 0.00007
O7 0.00001 -0.00005 0.00011
O8 -0.00010 -0.00032 -0.00023
O9 -0.00006 0.00442 -0.00009
O10 0.00016 -0.00023 -0.00013
O11 0.00027 0.00842 -0.00009
O12 -0.00187 0.15383 0.00212
O13 0.00007 0.00027 0.00011
O14 -0.00065 0.00014 -0.00014
O15 0.00053 -0.00075 0.00065
O16 0.00002 0.00014 -0.00008
O17 0.00974 -0.00870 0.01853
O18 0.01969 -0.00684 0.00177
O19 0.00013 0.00036 0.00012
O20 -0.00007 0.00035 -0.00060
O21 0.00009 0.00006 0.00035
O22 0.00009 -0.00005 0.00002
O23 -0.00958 -0.00804 -0.01884
O24 -0.01991 -0.00591 -0.00163
Fe1 -0.00027 -0.00019 -0.00028
Fe2 0.00004 0.00021 0.00005
Fe3 0.01092 -0.03171 -0.01984
Fe4 -0.00032 -0.00058 -0.00020
Fe5 0.00024 -0.01310 0.00023
Fe6 -0.00007 0.00006 0.00025
Fe7 0.00015 0.00554 0.00001
Fe8 -0.00977 -0.03035 0.01788
Ni1 0.00001 -0.00007 -0.00008
Ni2 -0.00023 -0.00012 -0.00012
Ni3 -0.00005 0.00000 0.00000
Ni4 -0.00001 0.00006 -0.00002
Ni5 0.00001 -0.00011 -0.00008
Ni6 0.00014 0.00001 0.00000
Ni7 0.00009 0.00019 0.00005
Ni8 -0.00003 0.00008 -0.00003
Cu1 -0.00011 -0.00114 -0.00005
Cu2 -0.00029 0.00013 0.00001
Cu3 -0.00033 0.00094 -0.00002
Cu4 0.00062 -0.00986 0.00010
Cu5 0.00107 -0.00047 -0.00199
Cu6 -0.00026 0.00087 -0.00026
Cu7 -0.00047 -0.00059 0.00191
Cu8 -0.00040 -0.00067 0.00039

O12 moved by -0.00002 0.01500 0.00000; energy -149285.056593
O1 -0.00009 0.00004 0.00015
O2 -0.00011 0.00018 -0.00037
O3 0.00026 -0.00064 0.00032
O4 0.00008 -0.00013 -0.00001
O5 0.00041 0.01578 -0.00027
O6 -0.00015 0.04007 0.00033
O7 0.00001 -0.00017 0.00010
O8 -0.00015 -0.00010 -0.00026
O9 -0.00016 -0.00404 0.00088
O10 0.00006 0.00000 -0.00005
O11 0.00047 -0.00888 -0.00023
O12 -0.00372 -0.15312 0.00486
O13 0.00008 0.00037 0.00010
O14 -0.00047 -0.00012 -0.00068
O15 0.00061 -0.00049 0.00042
O16 0.00001 -0.00003 -0.00015
O17 -0.00987 0.00840 -0.01879
O18 -0.01920 0.00612 -0.00161
O19 0.00019 0.00035 0.00006
O20 -0.00036 0.00008 -0.00008
O21 0.00004 0.00035 0.00034
O22 -0.00007 -0.00013 -0.00029
O23 0.00988 0.00836 0.01813
O24 0.01955 0.00691 0.00210
Fe1 0.00012 -0.00021 0.00000
Fe2 0.00013 0.00011 0.00016
Fe3 -0.00889 0.02869 0.01675
Fe4 -0.00030 0.00012 -0.00021
Fe5 -0.00010 0.01310 -0.00004
Fe6 -0.00001 -0.00026 0.00000
Fe7 -0.00002 -0.00556 -0.00022
Fe8 0.01195 0.03344 -0.02017
Ni1 0.00001 -0.00001 -0.00009
Ni2 0.00007 0.00026 0.00039
Ni3 -0.00006 -0.00005 -0.00002
Ni4 0.00000 -0.00029 -0.00002
Ni5 -0.00003 -0.00015 -0.00009
Ni6 -0.00009 0.00003 -0.00021
Ni7 -0.00003 -0.00012 0.00010
Ni8 0.00001 0.00008 -0.00003
Cu1 -0.00014 0.00042 -0.00001
Cu2 -0.00022 0.00181 -0.00005
Cu3 -0.00034 -0.00009 -0.00001
Cu4 0.00057 0.00849 -0.00121
Cu5 -0.00021 0.00051 0.00188
Cu6 -0.00127 0.00089 0.00035
Cu7 0.00075 0.00042 -0.00193
Cu8 0.00073 -0.00060 -0.00028

O12 moved by -0.01299 0.00751 0.00000; energy -149285.056602
O1 -0.00005 0.00007 0.00015
O2 0.00002 0.00028 -0.00035
O3 0.00018 -0.00061 0.00032
O4 0.00001 -0.00017 -0.00001
O5 -0.01313 0.00792 -0.00019
O6 0.00411 0.01989 -0.00149
O7 0.00001 -0.00013 0.00008
O8 0.00000 -0.00011 0.00001
O9 0.00360 -0.00187 0.00088
O10 0.00019 -0.00007 -0.00024
O11 -0.01172 -0.00456 0.01833
O12 0.13317 -0.07344 0.00424
O13 0.00005 0.00034 0.00010
O14 -0.00058 -0.00015 -0.00067
O15 0.00059 -0.00057 0.00042
O16 0.00009 0.00001 -0.00014
O17 -0.00230 0.01271 -0.01876
O18 -0.03443 0.01974 0.00021
O19 0.00019 0.00033 0.00009
O20 -0.00031 0.00027 -0.00034
O21 -0.00004 0.00030 0.00034
O22 -0.00006 0.00001 -0.00010
O23 0.00764 -0.00421 -0.00025
O24 -0.01576 -0.01340 0.00211
Fe1 0.00023 -0.00037 -0.00014
Fe2 0.00011 0.00010 0.00016
Fe3 -0.02070 0.02203 0.01682
Fe4 -0.00058 -0.00006 -0.00020
Fe5 -0.03385 0.00648 -0.01993
Fe6 0.00007 -0.00020 0.00000
Fe7 0.00476 -0.00277 -0.00018
Fe8 -0.01130 0.00644 0.00017
Ni1 0.00005 -0.00004 -0.00010
Ni2 0.00008 0.00005 0.00015
Ni3 -0.00001 -0.00003 -0.00003
Ni4 -0.00005 -0.00019 0.00008
Ni5 -0.00005 -0.00011 -0.00007
Ni6 0.00007 0.00012 -0.00021
Ni7 -0.00021 0.00000 0.00033
Ni8 -0.00003 0.00006 -0.00002
Cu1 -0.00081 0.00004 -0.00002
Cu2 0.00000 0.00141 0.00032
Cu3 -0.00109 0.00022 -0.00194
Cu4 -0.00743 0.00389 -0.00137
Cu5 0.00024 0.00079 0.00187
Cu6 -0.00150 0.00126 -0.00005
Cu7 0.00060 -0.00036 -0.00001
Cu8 -0.00015 -0.00111 -0.00031

O12 moved by 0.01299 -0.00751 0.00000; energy -149285.056584
O1 -0.00004 0.00002 0.00009
O2 -0.00023 0.00045 -0.00036
O3 0.00045 -0.00067 0.00054
O4 -0.00002 0.00004 -0.00025
O5 0.01372 -0.00771 0.00000
O6 -0.00415 -0.02055 0.00192
O7 0.00000 -0.00008 0.00014
O8 -0.00025 -0.00031 -0.00050
O9 -0.00381 0.00226 -0.00009
O10 0.00004 -0.00017 0.00007
O11 0.01249 0.00427 -0.01895
O12 -0.13169 0.07830 0.00274
O13 0.00010 0.00030 0.00010
O14 -0.00055 0.00017 -0.00015
O15 0.00054 -0.00067 0.00066
O16 -0.00006 0.00010 -0.00008
O17 0.00247 -0.01284 0.01849
O18 0.03485 -0.02034 -0.00008
O19 0.00014 0.00038 0.00009
O20 -0.00012 0.00016 -0.00034
O21 0.00018 0.00011 0.00035
O22 0.00008 -0.00019 -0.00017
O23 -0.00718 0.00447 -0.00017
O24 0.01517 0.01427 -0.00164
Fe1 -0.00038 -0.00002 -0.00014
Fe2 0.00007 0.00022 0.00006
Fe3 0.02209 -0.02542 -0.01991
Fe4 -0.00004 -0.00039 -0.00021
Fe5 0.03014 -0.00685 0.01740
Fe6 -0.00017 -0.00001 0.00025
Fe7 -0.00483 0.00264 -0.00002
Fe8 0.01118 -0.00656 0.00027
Ni1 -0.00003 -0.00004 -0.00007
Ni2 -0.00024 0.00010 0.00011
Ni3 -0.00009 -0.00001 0.00001
Ni4 0.00004 -0.00003 -0.00012
Ni5 0.00003 -0.00014 -0.00010
Ni6 -0.00001 -0.00007 0.00000
Ni7 0.00027 0.00006 -0.00019
Ni8 0.00002 0.00010 -0.00004
Cu1 0.00055 -0.00077 -0.00004
Cu2 -0.00049 0.00051 -0.00029
Cu3 0.00043 0.00064 0.00190
Cu4 0.00851 -0.00532 0.00026
Cu5 0.00063 -0.00074 -0.00199
Cu6 -0.00004 0.00050 0.00006
Cu7 -0.00031 0.00019 -0.00001
Cu8 0.00047 -0.00017 0.00041

O12 moved by 0.00157 0.00000 -0.01492; energy -149285.055469
O1 -0.00020 -0.00013 -0.00465
O2 0.00019 0.00083 -0.00458
O3 0.00008 -0.00053 -0.00312
O4 0.00001 0.00001 -0.00464
O5 0.00198 0.00005 -0.00319
O6 -0.00263 -0.00014 0.01920
O7 -0.00012 -0.00035 -0.00467
O8 -0.00057 -0.00064 -0.00461
O9 -0.00021 -0.00039 0.00100
O10 0.00036 0.00008 -0.00478
O11 0.02359 -0.00014 -0.01952
O12 -0.01721 -0.00101 0.30050
O13 0.00023 0.00063 -0.00440
O14 -0.00064 -0.00060 -0.00473
O15 0.00060 -0.00036 -0.00299
O16 0.00013 -0.00023 -0.00450
O17 -0.01110 0.01763 -0.01570
O18 0.00409 -0.00047 0.01868
O19 0.00037 0.00061 -0.00442
O20 0.00025 0.00093 -0.00472
O21 0.00041 -0.00036 -0.00342
O22 -0.00025 -0.00025 -0.00489
O23 -0.01083 -0.01740 -0.01611
O24 0.00384 0.00067 0.01884
Fe1 -0.00035 -0.00047 0.00624
Fe2 -0.00021 0.00069 0.00531
Fe3 0.01527 -0.02410 -0.04523
Fe4 -0.00054 -0.00061 0.00620
Fe5 -0.02277 0.00005 -0.04132
Fe6 -0.00157 0.00247 0.00664
Fe7 -0.00062 0.00004 -0.01859
Fe8 0.01587 0.02526 -0.04492
Ni1 -0.00004 -0.00002 0.00431
Ni2 -0.00056 -0.00106 0.00374
Ni3 -0.00004 -0.00011 0.00451
Ni4 0.00006 0.00012 0.00348
Ni5 0.00001 -0.00012 0.00421
Ni6 0.00008 0.00024 0.00337
Ni7 0.00128 -0.00014 0.00367
Ni8 0.00007 0.00000 0.00451
Cu1 -0.00005 -0.00040 0.00328
Cu2 -0.00025 0.00068 -0.00457
Cu3 0.00095 0.00044 0.00424
Cu4 0.00184 -0.00132 -0.14663
Cu5 -0.00016 0.00100 0.00385
Cu6 -0.00049 0.00068 -0.00449
Cu7 -0.00049 -0.00107 0.00397
Cu8 0.00021 -0.00054 -0.00430

O12 moved by -0.00157 0.00000 0.01492; energy -149285.055424
O1 0.00010 0.00021 0.00494
O2 -0.00041 -0.00011 0.00390
O3 0.00054 -0.00075 0.00405
O4 -0.00003 -0.00014 0.00441
O5 -0.00125 0.00032 0.00297
O6 0.00260 -0.00039 -0.01890
O7 0.00014 0.00014 0.00493
O8 0.00031 0.00023 0.00415
O9 0.00004 0.00075 -0.00022
O10 -0.00014 -0.00032 0.00465
O11 -0.02223 -0.00032 0.01871
O12 0.01492 0.00189 -0.31055
O13 -0.00008 0.00000 0.00464
O14 -0.00048 0.00062 0.00394
O15 0.00054 -0.00088 0.00412
O16 -0.00010 0.00035 0.00431
O17 0.01087 -0.01750 0.01546
O18 -0.00371 -0.00021 -0.01866
O19 -0.00004 0.00009 0.00463
O20 -0.00069 -0.00051 0.00407
O21 -0.00029 0.00078 0.00417
O22 0.00027 0.00008 0.00466
O23 0.01101 0.01726 0.01541
O24 -0.00432 0.00029 -0.01851
Fe1 0.00020 0.00008 -0.00657
Fe2 0.00039 -0.00039 -0.00514
Fe3 -0.01412 0.02178 0.04388
Fe4 -0.00008 0.00016 -0.00666
Fe5 0.02125 -0.00006 0.04117
Fe6 0.00149 -0.00269 -0.00643
Fe7 0.00060 -0.00006 0.01818
Fe8 -0.01466 -0.02299 0.04448
Ni1 0.00006 -0.00006 -0.00452
Ni2 0.00040 0.00122 -0.00350
Ni3 -0.00007 0.00007 -0.00457
Ni4 -0.00007 -0.00035 -0.00354
Ni5 -0.00003 -0.00014 -0.00441
Ni6 -0.00003 -0.00020 -0.00361
Ni7 -0.00123 0.00022 -0.00355
Ni8 -0.00008 0.00016 -0.00461
Cu1 -0.00020 -0.00032 -0.00338
Cu2 -0.00024 0.00126 0.00469
Cu3 -0.00160 0.00041 -0.00430
Cu4 -0.00052 -0.00010 0.16005
Cu5 0.00102 -0.00094 -0.00398
Cu6 -0.00106 0.00108 0.00466
Cu7 0.00077 0.00089 -0.00401
Cu8 0.00013 -0.00072 0.00449

O13 moved by 0.00002 -0.01500 0.00000; energy -149285.056707
O1 -0.02120 -0.00568 -0.00615
O2 -0.00157 -0.00585 -0.00186
O3 0.00012 -0.00208 0.00074
O4 -0.00648 -0.00340 -0.00960
O5 0.00033 0.00028 0.00023
O6 -0.00003 -0.00021 0.00051
O7 0.00084 -0.04155 -0.00073
O8 -0.00037 0.00738 -0.00064
O9 -0.00028 0.00159 0.00063
O10 0.00099 -0.00255 -0.00042
O11 0.00036 -0.00032 0.00008
O12 -0.00044 0.00037 0.00047
O13 -0.00827 0.13716 0.00848
O14 0.00784 -0.00548 0.01084
O15 0.00149 -0.00062 0.00082
O16 -0.00054 0.00885 0.00036
O17 -0.00004 -0.00005 0.00045
O18 0.00017 -0.00031 0.00040
O19 0.01940 -0.00535 0.00469
O20 -0.00771 -0.00521 -0.01031
O21 -0.00054 0.00024 0.00051
O22 0.00667 -0.00431 0.00912
O23 0.00032 0.00019 -0.00019
O24 -0.00020 0.00046 0.00050
Fe1 0.00524 -0.00377 0.00032
Fe2 0.00030 0.00373 0.00022
Fe3 0.00010 -0.00010 -0.00052
Fe4 -0.00101 0.00589 -0.00005
Fe5 -0.00008 0.00019 -0.00030
Fe6 -0.00225 -0.00101 -0.00169
Fe7 -0.00001 -0.00021 -0.00046
Fe8 -0.00008 0.00008 -0.00025
Ni1 0.00045 0.00368 0.00058
Ni2 0.00149 -0.00023 0.00119
Ni3 -0.00151 -0.01165 -0.00019
Ni4 0.00076 -0.01145 0.00202
Ni5 0.00900 -0.02974 -0.01564
Ni6 0.00036 -0.00961 -0.00147
Ni7 0.00001 -0.00215 -0.00009
Ni8 -0.00335 -0.01650 0.00911
Cu1 -0.00015 -0.00085 -0.00063
Cu2 -0.00025 0.00089 -0.00024
Cu3 -0.00031 0.00077 0.00003
Cu4 0.00056 -0.00060 -0.00023
Cu5 0.00073 -0.00044 -0.00147
Cu6 -0.00073 0.00088 -0.00025
Cu7 -0.00032 -0.00053 0.00127
Cu8 0.00012 -0.00065 -0.00015

O13 moved by -0.00002 0.01500 0.00000; energy -149285.056717
O1 0.02106 0.00580 0.00638
O2 0.00125 0.00647 0.00123
O3 0.00051 0.00080 0.00014
O4 0.00640 0.00331 0.00926
O5 0.00035 0.00010 -0.00046
O6 -0.00001 -0.00032 -0.00012
O7 -0.00077 0.04119 0.00092
O8 0.00026 -0.00779 -0.00003
O9 0.00008 -0.00122 0.00001
O10 -0.00066 0.00234 0.00018
O11 0.00038 -0.00015 -0.00047
O12 -0.00043 0.00046 -0.00015
O13 0.00730 -0.13638 -0.00744
O14 -0.00882 0.00553 -0.01146
O15 -0.00036 -0.00063 0.00026
O16 0.00048 -0.00876 -0.00045
O17 0.00007 -0.00019 -0.00048
O18 0.00021 -0.00034 -0.00027
O19 -0.01912 0.00606 -0.00455
O20 0.00735 0.00558 0.00981
O21 0.00066 0.00019 0.00020
O22 -0.00676 0.00409 -0.00948
O23 0.00013 0.00005 -0.00028
O24 -0.00027 0.00047 -0.00007
Fe1 -0.00606 0.00209 0.00051
Fe2 -0.00010 -0.00343 -0.00003
Fe3 -0.00017 -0.00003 0.00005
Fe4 0.00026 -0.00634 -0.00044
Fe5 0.00000 -0.00020 0.00043
Fe6 0.00217 0.00077 0.00190
Fe7 0.00001 0.00019 0.00021
Fe8 0.00009 0.00000 0.00063
Ni1 -0.00034 -0.00376 -0.00069
Ni2 -0.00165 0.00040 -0.00097
Ni3 0.00173 0.01164 0.00042
Ni4 -0.00093 0.01121 -0.00210
Ni5 -0.00773 0.02735 0.01378
Ni6 -0.00100 0.01115 0.00232
Ni7 0.00005 0.00223 0.00018
Ni8 0.00438 0.01861 -0.01059
Cu1 -0.00011 0.00013 0.00056
Cu2 -0.00025 0.00105 0.00028
Cu3 -0.00035 0.00009 -0.00007
Cu4 0.00055 -0.00076 0.00034
Cu5 0.00015 0.00049 0.00135
Cu6 -0.00081 0.00088 0.00035
Cu7 0.00061 0.00036 -0.00130
Cu8 0.00021 -0.00063 0.00027

O13 moved by -0.01299 0.00751 0.00000; energy -149285.056622
O1 -0.01559 -0.01450 0.00528
O2 -0.00360 0.00268 -0.00015
O3 -0.00098 -0.00010 0.00048
O4 0.00774 -0.00413 0.00046
O5 0.00042 0.00013 -0.00016
O6 -0.00001 -0.00029 0.00014
O7 0.00475 0.02037 -0.00522
O8 -0.00906 -0.00338 0.01180
O9 -0.00040 -0.00031 0.00045
O10 -0.00233 0.00176 -0.00003
O11 0.00048 -0.00015 -0.00003
O12 -0.00046 0.00043 0.00013
O13 0.12903 -0.07423 -0.00033
O14 -0.00217 0.00903 -0.01146
O15 0.00106 0.00016 0.00050
O16 -0.00636 -0.00400 0.00887
O17 0.00001 -0.00023 -0.00025
O18 0.00022 -0.00035 0.00001
O19 -0.03335 0.01978 0.00009
O20 0.00599 -0.00390 -0.00035
O21 0.00118 -0.00062 0.00027
O22 0.00051 0.00745 -0.00862
O23 0.00014 0.00016 -0.00029
O24 -0.00024 0.00049 0.00019
Fe1 -0.00923 0.00551 -0.00079
Fe2 -0.00156 -0.00142 0.00142
Fe3 0.00004 0.00004 -0.00028
Fe4 0.00640 -0.00381 -0.00045
Fe5 -0.00012 -0.00010 0.00020
Fe6 0.00297 -0.00176 -0.00030
Fe7 -0.00020 0.00009 -0.00007
Fe8 0.00019 -0.00005 0.00023
Ni1 0.00250 -0.00150 0.00006
Ni2 0.00031 0.00165 -0.00113
Ni3 -0.02759 0.00531 -0.01582
Ni4 -0.00983 0.00598 -0.00399
Ni5 -0.01744 0.02020 0.01440
Ni6 -0.01104 0.00715 0.00382
Ni7 -0.00182 0.00113 -0.00013
Ni8 -0.00973 0.00459 0.00076
Cu1 -0.00049 -0.00012 0.00000
Cu2 -0.00032 0.00101 0.00005
Cu3 -0.00095 0.00005 -0.00150
Cu4 0.00052 -0.00072 0.00002
Cu5 0.00042 0.00064 0.00144
Cu6 -0.00074 0.00092 0.00012
Cu7 0.00043 -0.00023 0.00006
Cu8 0.00024 -0.00067 0.00011

O13 moved by 0.01299 -0.00751 0.00000; energy -149285.056620
O1 0.01550 0.01459 -0.00504
O2 0.00347 -0.00185 -0.00044
O3 0.00161 -0.00118 0.00040
O4 -0.00771 0.00408 -0.00057
O5 0.00026 0.00024 -0.00008
O6 -0.00003 -0.00024 0.00025
O7 -0.00475 -0.02059 0.00544
O8 0.00881 0.00288 -0.01212
O9 0.00019 0.00068 0.00019
O10 0.00250 -0.00207 -0.00022
O11 0.00027 -0.00031 -0.00036
O12 -0.00042 0.00039 0.00018
O13 -0.12819 0.07585 0.00190
O14 0.00097 -0.00906 0.01079
O15 0.00008 -0.00140 0.00057
O16 0.00643 0.00419 -0.00919
O17 0.00003 -0.00001 0.00022
O18 0.00016 -0.00030 0.00011
O19 0.03361 -0.01907 0.00010
O20 -0.00650 0.00419 -0.00045
O21 -0.00105 0.00104 0.00042
O22 -0.00042 -0.00757 0.00827
O23 0.00031 0.00008 -0.00020
O24 -0.00023 0.00044 0.00023
Fe1 0.00907 -0.00590 0.00048
Fe2 0.00176 0.00171 -0.00124
Fe3 -0.00011 -0.00016 -0.00019
Fe4 -0.00696 0.00345 -0.00007
Fe5 0.00003 0.00010 -0.00007
Fe6 -0.00307 0.00154 0.00053
Fe7 0.00020 -0.00011 -0.00017
Fe8 -0.00018 0.00014 0.00015
Ni1 -0.00253 0.00135 -0.00020
Ni2 -0.00049 -0.00149 0.00136
Ni3 0.02501 -0.00527 0.01405
Ni4 0.01138 -0.00628 0.00495
Ni5 0.01876 -0.02262 -0.01634
Ni6 0.01023 -0.00579 -0.00306
Ni7 0.00189 -0.00105 0.00023
Ni8 0.00955 -0.00466 -0.00064
Cu1 0.00024 -0.00060 -0.00006
Cu2 -0.00018 0.00093 0.00000
Cu3 0.00028 0.00080 0.00145
Cu4 0.00059 -0.00065 0.00009
Cu5 0.00044 -0.00059 -0.00155
Cu6 -0.00080 0.00084 -0.00001
Cu7 -0.00015 0.00005 -0.00008
Cu8 0.00009 -0.00060 0.00001

O13 moved by 0.00157 0.00000 -0.01492; energy -149285.056489
O1 0.00688 -0.00240 0.02156
O2 0.00129 0.00097 0.00113
O3 0.00029 -0.00043 -0.00516
O4 -0.00538 -0.00946 -0.00980
O5 0.00031 0.00016 -0.00454
O6 -0.00005 -0.00026 -0.00434
O7 -0.00622 0.00096 0.02235
O8 0.01649 -0.00105 -0.01457
O9 0.00042 -0.00047 -0.00392
O10 0.00043 -0.00056 0.00227
O11 0.00021 -0.00027 -0.00478
O12 -0.00043 0.00042 -0.00437
O13 -0.01178 0.00928 0.16602
O14 -0.00908 0.01183 -0.01164
O15 0.00025 -0.00024 -0.00352
O16 0.01161 -0.00045 -0.01071
O17 0.00007 -0.00024 -0.00453
O18 0.00020 -0.00030 -0.00445
O19 0.00546 0.00307 0.02130
O20 -0.00691 -0.00987 -0.00893
O21 0.00032 -0.00049 -0.00391
O22 -0.00529 0.00828 -0.00923
O23 0.00031 0.00023 -0.00479
O24 -0.00022 0.00044 -0.00435
Fe1 -0.00227 -0.00307 -0.02213
Fe2 -0.00214 0.00095 0.00599
Fe3 -0.00006 -0.00015 0.00491
Fe4 -0.00102 -0.00005 -0.02045
Fe5 -0.00007 -0.00003 0.00516
Fe6 0.00026 0.00249 0.00616
Fe7 0.00006 0.00001 0.00502
Fe8 -0.00001 0.00011 0.00534
Ni1 -0.00034 0.00022 -0.01223
Ni2 0.00067 -0.00153 0.00360
Ni3 -0.01103 0.00012 -0.02983
Ni4 -0.00271 0.00119 -0.02214
Ni5 0.00958 -0.01390 -0.03353
Ni6 0.00370 -0.00395 -0.02177
Ni7 0.00031 -0.00020 0.00441
Ni8 0.00556 0.00764 -0.02796
Cu1 0.00006 -0.00010 0.00388
Cu2 -0.00022 0.00091 0.00402
Cu3 0.00066 0.00070 0.00455
Cu4 0.00056 -0.00066 0.00397
Cu5 0.00012 0.00079 0.00411
Cu6 -0.00076 0.00086 0.00389
Cu7 -0.00027 -0.00069 0.00400
Cu8 0.00015 -0.00063 0.00398

O13 moved by -0.00157 0.00000 0.01492; energy -149285.056492
O1 -0.00694 0.00251 -0.02134
O2 -0.00154 -0.00030 -0.00193
O3 0.00034 -0.00085 0.00601
O4 0.00526 0.00912 0.00937
O5 0.00037 0.00022 0.00430
O6 0.00001 -0.00027 0.00473
O7 0.00622 -0.00114 -0.02215
O8 -0.01720 0.00070 0.01450
O9 -0.00063 0.00083 0.00457
O10 -0.00019 0.00032 -0.00228
O11 0.00055 -0.00019 0.00439
O12 -0.00044 0.00041 0.00469
O13 0.01187 -0.00818 -0.16584
O14 0.00820 -0.01209 0.01107
O15 0.00088 -0.00101 0.00460
O16 -0.01129 0.00054 0.01025
O17 -0.00004 -0.00001 0.00450
O18 0.00018 -0.00035 0.00457
O19 -0.00512 -0.00234 -0.02113
O20 0.00660 0.01047 0.00842
O21 -0.00019 0.00092 0.00461
O22 0.00519 -0.00830 0.00881
O23 0.00014 0.00001 0.00431
O24 -0.00025 0.00049 0.00478
Fe1 0.00149 0.00148 0.02290
Fe2 0.00230 -0.00064 -0.00581
Fe3 -0.00001 0.00003 -0.00537
Fe4 0.00044 -0.00039 0.02025
Fe5 -0.00001 0.00002 -0.00503
Fe6 -0.00034 -0.00266 -0.00595
Fe7 -0.00006 -0.00002 -0.00526
Fe8 0.00001 -0.00002 -0.00496
Ni1 0.00034 -0.00029 0.01192
Ni2 -0.00084 0.00166 -0.00338
Ni3 0.00992 -0.00011 0.02914
Ni4 0.00342 -0.00144 0.02275
Ni5 -0.00868 0.01210 0.03219
Ni6 -0.00423 0.00505 0.02255
Ni7 -0.00024 0.00027 -0.00431
Ni8 -0.00487 -0.00624 0.02687
Cu1 -0.00032 -0.00064 -0.00394
Cu2 -0.00027 0.00102 -0.00398
Cu3 -0.00135 0.00014 -0.00461
Cu4 0.00055 -0.00070 -0.00386
Cu5 0.00075 -0.00074 -0.00423
Cu6 -0.00078 0.00089 -0.00379
Cu7 0.00057 0.00052 -0.00401
Cu8 0.00019 -0.00064 -0.00385

O14 moved by 0.00002 -0.01500 0.00000; energy -149285.056345
O1 0.00118 -0.00744 -0.00080
O2 -0.01734 -0.00496 -0.00224
O3 0.00037 -0.00061 0.00008
O4 0.00016 0.00132 -0.00073
O5 0.00039 0.00007 -0.00052
O6 0.00007 -0.00024 -0.00005
O7 -0.00768 -0.00552 -0.01394
O8 0.02137 -0.00793 0.00360
O9 -0.00013 0.00012 -0.00019
O10 0.00073 -0.00010 -0.00038
O11 0.00032 -0.00028 -0.00070
O12 -0.00055 0.00054 -0.00047
O13 0.00730 -0.00522 0.01287
O14 -0.02289 0.18584 0.02010
O15 0.00055 -0.00071 0.00009
O16 -0.00089 0.00004 -0.00074
O17 -0.00003 0.00370 -0.00021
O18 0.00022 -0.00042 -0.00039
O19 0.00107 0.00800 -0.00075
O20 -0.00227 -0.03887 0.00219
O21 0.00009 0.00027 -0.00009
O22 0.00013 -0.00149 -0.00070
O23 0.00021 0.00014 -0.00049
O24 -0.00028 0.00059 -0.00021
Fe1 -0.00128 -0.00753 -0.00149
Fe2 -0.00001 0.00021 0.00075
Fe3 -0.00014 -0.00012 0.00012
Fe4 0.03653 -0.06901 -0.04164
Fe5 -0.00024 -0.00039 0.00051
Fe6 -0.00005 0.00005 0.00074
Fe7 0.00008 0.00018 0.00042
Fe8 0.00025 0.00019 0.00077
Ni1 0.00186 -0.00021 0.00103
Ni2 -0.00006 0.00001 0.00048
Ni3 -0.00214 -0.00046 -0.00059
Ni4 -0.01847 -0.04471 0.02367
Ni5 0.00006 -0.00300 -0.00012
Ni6 0.00135 0.00352 0.00020
Ni7 0.00007 -0.00002 0.00043
Ni8 -0.00016 0.00321 -0.00006
Cu1 -0.00072 -0.00031 -0.00008
Cu2 -0.00024 0.00097 0.00036
Cu3 0.00043 0.00025 -0.00060
Cu4 0.00054 -0.00067 0.00047
Cu5 0.00072 -0.00770 -0.00032
Cu6 -0.00077 0.00086 0.00043
Cu7 0.00008 -0.00141 -0.00122
Cu8 0.00016 -0.00062 0.00044

O14 moved by -0.00002 0.01500 0.00000; energy -149285.056352
O1 -0.00114 0.00743 0.00103
O2 0.01716 0.00573 0.00157
O3 0.00026 -0.00067 0.00078
O4 -0.00016 -0.00146 0.00045
O5 0.00030 0.00031 0.00027
O6 -0.00011 -0.00028 0.00043
O7 0.00754 0.00536 0.01400
O8 -0.02151 0.00747 -0.00403
O9 -0.00007 0.00025 0.00083
O10 -0.00050 -0.00014 0.00022
O11 0.00042 -0.00019 0.00029
O12 -0.00032 0.00028 0.00078
O13 -0.00723 0.00579 -0.01273
O14 0.01498 -0.18458 -0.01380
O15 0.00059 -0.00054 0.00098
O16 0.00092 0.00007 0.00052
O17 0.00005 -0.00399 0.00034
O18 0.00016 -0.00023 0.00050
O19 -0.00078 -0.00722 0.00099
O20 0.00181 0.03892 -0.00283
O21 0.00003 0.00015 0.00079
O22 -0.00010 0.00130 0.00044
O23 0.00025 0.00011 0.00001
O24 -0.00020 0.00033 0.00063
Fe1 0.00197 0.00716 0.00156
Fe2 0.00019 0.00010 -0.00055
Fe3 0.00006 0.00000 -0.00057
Fe4 -0.03364 0.06403 0.03755
Fe5 0.00017 0.00038 -0.00036
Fe6 -0.00004 -0.00025 -0.00052
Fe7 -0.00008 -0.00020 -0.00065
Fe8 -0.00025 -0.00010 -0.00037
Ni1 -0.00184 0.00014 -0.00120
Ni2 -0.00011 0.00014 -0.00024
Ni3 0.00203 0.00041 0.00056
Ni4 0.02082 0.04807 -0.02625
Ni5 -0.00008 0.00273 -0.00006
Ni6 -0.00120 -0.00350 -0.00037
Ni7 -0.00001 0.00009 -0.00031
Ni8 0.00016 -0.00304 0.00000
Cu1 0.00046 -0.00042 0.00002
Cu2 -0.00026 0.00097 -0.00031
Cu3 -0.00108 0.00059 0.00052
Cu4 0.00057 -0.00069 -0.00035
Cu5 0.00021 0.00788 -0.00103
Cu6 -0.00077 0.00089 -0.00031
Cu7 0.00021 0.00121 0.00112
Cu8 0.00017 -0.00066 -0.00031

O14 moved by -0.01299 0.00751 0.00000; energy -149285.056143
O1 -0.00854 0.00508 -0.00011
O2 -0.01600 -0.01504 0.00346
O3 0.00039 -0.00055 0.00041
O4 -0.00046 -0.00092 0.00024
O5 0.00033 0.00027 0.00008
O6 -0.00015 -0.00020 0.00024
O7 0.00706 -0.00400 0.00012
O8 -0.03890 0.02228 -0.00010
O9 0.00001 0.00010 0.00037
O10 0.00056 0.00070 -0.00029
O11 0.00044 -0.00025 -0.00016
O12 -0.00045 0.00027 0.00038
O13 -0.00089 0.01033 -0.01361
O14 0.18503 -0.10561 0.00507
O15 0.00042 -0.00059 0.00060
O16 0.00141 -0.00078 -0.00001
O17 0.00340 -0.00205 0.00013
O18 0.00033 -0.00026 -0.00007
O19 -0.00966 -0.00327 0.01423
O20 0.00538 0.02240 -0.00405
O21 0.00001 0.00018 0.00049
O22 -0.00143 0.00075 0.00002
O23 0.00012 0.00010 -0.00037
O24 -0.00008 0.00037 0.00028
Fe1 -0.07391 0.00365 -0.03797
Fe2 0.00022 0.00011 -0.00004
Fe3 0.00008 -0.00012 -0.00031
Fe4 -0.03824 0.05744 0.03416
Fe5 -0.00007 0.00004 0.00003
Fe6 -0.00012 -0.00016 0.00006
Fe7 -0.00007 0.00006 -0.00011
Fe8 -0.00012 0.00006 0.00011
Ni1 0.00084 0.00160 -0.00132
Ni2 -0.00015 0.00011 0.00007
Ni3 0.00265 -0.00204 0.00006
Ni4 -0.00852 0.00558 -0.00144
Ni5 -0.00261 0.00141 -0.00019
Ni6 0.00146 -0.00081 -0.00009
Ni7 0.00004 0.00010 -0.00002
Ni8 -0.00094 -0.00151 0.00112
Cu1 -0.00069 -0.00105 -0.00103
Cu2 -0.00025 0.00098 -0.00001
Cu3 -0.00165 0.00114 -0.00010
Cu4 0.00056 -0.00070 -0.00001
Cu5 -0.00678 0.00394 -0.00141
Cu6 -0.00077 0.00089 0.00004
Cu7 0.00052 0.00075 0.00107
Cu8 0.00018 -0.00065 0.00000

O14 moved by 0.01299 -0.00751 0.00000; energy -149285.056130
O1 0.00840 -0.00506 0.00032
O2 0.01560 0.01557 -0.00406
O3 0.00024 -0.00072 0.00044
O4 0.00046 0.00078 -0.00051
O5 0.00036 0.00011 -0.00034
O6 0.00011 -0.00033 0.00012
O7 -0.00705 0.00381 0.00011
O8 0.03865 -0.02265 -0.00030
O9 -0.00022 0.00027 0.00026
O10 -0.00033 -0.00093 0.00011
O11 0.00030 -0.00022 -0.00024
O12 -0.00043 0.00056 -0.00009
O13 0.00119 -0.00960 0.01369
O14 -0.18232 0.11211 0.00294
O15 0.00072 -0.00066 0.00046
O16 -0.00137 0.00087 -0.00023
O17 -0.00337 0.00180 -0.00003
O18 0.00005 -0.00040 0.00017
O19 0.01000 0.00417 -0.01419
O20 -0.00591 -0.02220 0.00353
O21 0.00011 0.00025 0.00019
O22 0.00145 -0.00094 -0.00029
O23 0.00033 0.00015 -0.00014
O24 -0.00039 0.00056 0.00013
Fe1 0.06779 -0.00456 0.03383
Fe2 -0.00004 0.00020 0.00026
Fe3 -0.00015 0.00000 -0.00013
Fe4 0.04019 -0.06338 -0.03851
Fe5 -0.00002 -0.00005 0.00014
Fe6 0.00003 -0.00005 0.00019
Fe7 0.00006 -0.00008 -0.00010
Fe8 0.00013 0.00002 0.00030
Ni1 -0.00082 -0.00167 0.00116
Ni2 -0.00002 0.00004 0.00018
Ni3 -0.00277 0.00198 -0.00007
Ni4 0.00843 -0.00611 0.00152
Ni5 0.00258 -0.00168 0.00002
Ni6 -0.00146 0.00077 -0.00009
Ni7 0.00003 -0.00003 0.00015
Ni8 0.00094 0.00167 -0.00117
Cu1 0.00043 0.00032 0.00094
Cu2 -0.00024 0.00096 0.00007
Cu3 0.00098 -0.00029 -0.00005
Cu4 0.00055 -0.00067 0.00014
Cu5 0.00762 -0.00391 0.00014
Cu6 -0.00077 0.00087 0.00009
Cu7 -0.00023 -0.00093 -0.00112
Cu8 0.00016 -0.00062 0.00014

O14 moved by 0.00157 0.00000 -0.01492; energy -149285.055624
O1 0.00201 0.00073 0.00121
O2 0.00347 -0.00238 0.01824
O3 0.00010 -0.00031 -0.00379
O4 0.00021 -0.00030 -0.00435
O5 0.00029 0.00009 -0.00373
O6 -0.00017 -0.00057 -0.00410
O7 -0.00899 -0.01472 -0.01591
O8 0.00548 0.00137 0.01706
O9 0.00017 -0.00041 -0.00400
O10 -0.00005 -0.00003 -0.00439
O11 0.00044 -0.00012 -0.00394
O12 -0.00057 0.00069 -0.00417
O13 -0.00666 0.01065 -0.01113
O14 -0.01153 0.01898 0.28072
O15 0.00043 -0.00033 -0.00364
O16 -0.00004 -0.00009 -0.00419
O17 -0.00067 -0.00052 0.00126
O18 0.00049 -0.00033 -0.00419
O19 0.01519 -0.00044 -0.01485
O20 -0.00510 -0.00260 0.01852
O21 0.00047 -0.00034 -0.00400
O22 0.00005 0.00001 -0.00597
O23 0.00016 0.00001 -0.00380
O24 -0.00026 0.00046 -0.00397
Fe1 -0.03801 0.00215 -0.04407
Fe2 -0.00041 0.00046 0.00641
Fe3 -0.00006 -0.00009 0.00371
Fe4 0.02679 -0.04296 -0.04989
Fe5 -0.00080 -0.00133 0.00508
Fe6 -0.00004 0.00041 0.00636
Fe7 -0.00076 0.00134 0.00491
Fe8 0.00155 0.00005 0.00522
Ni1 0.00136 -0.00228 0.00331
Ni2 0.00003 -0.00008 0.00348
Ni3 0.00081 0.00276 0.00331
Ni4 0.01717 0.03112 -0.04139
Ni5 0.00015 -0.00055 0.00577
Ni6 -0.00021 -0.00028 -0.00950
Ni7 0.00001 0.00003 0.00365
Ni8 -0.00241 0.00056 0.00327
Cu1 0.00026 -0.00002 -0.00450
Cu2 -0.00026 0.00092 0.00367
Cu3 -0.00032 0.00017 -0.00428
Cu4 0.00053 -0.00064 0.00376
Cu5 0.00010 -0.00159 -0.14396
Cu6 -0.00073 0.00086 0.00370
Cu7 0.00014 0.00031 -0.00469
Cu8 0.00015 -0.00062 0.00377

O14 moved by -0.00157 0.00000 0.01492; energy -149285.055556
O1 -0.00206 -0.00060 -0.00086
O2 -0.00371 0.00308 -0.01906
O3 0.00052 -0.00097 0.00468
O4 -0.00022 0.00015 0.00412
O5 0.00039 0.00029 0.00353
O6 0.00013 0.00005 0.00451
O7 0.00880 0.01422 0.01588
O8 -0.00570 -0.00178 -0.01762
O9 -0.00037 0.00079 0.00467
O10 0.00028 -0.00022 0.00426
O11 0.00031 -0.00034 0.00359
O12 -0.00030 0.00013 0.00451
O13 0.00671 -0.00978 0.01117
O14 0.00877 -0.01869 -0.29315
O15 0.00071 -0.00091 0.00474
O16 0.00008 0.00020 0.00401
O17 0.00075 0.00029 -0.00116
O18 -0.00011 -0.00033 0.00433
O19 -0.01451 0.00121 0.01472
O20 0.00465 0.00298 -0.01926
O21 -0.00034 0.00077 0.00472
O22 -0.00002 -0.00020 0.00573
O23 0.00029 0.00023 0.00335
O24 -0.00021 0.00047 0.00441
Fe1 0.03683 -0.00249 0.04402
Fe2 0.00060 -0.00016 -0.00625
Fe3 -0.00001 -0.00004 -0.00420
Fe4 -0.02612 0.04022 0.04905
Fe5 0.00072 0.00134 -0.00497
Fe6 -0.00004 -0.00063 -0.00618
Fe7 0.00077 -0.00137 -0.00517
Fe8 -0.00156 0.00004 -0.00486
Ni1 -0.00133 0.00217 -0.00352
Ni2 -0.00019 0.00024 -0.00327
Ni3 -0.00090 -0.00276 -0.00337
Ni4 -0.01623 -0.02956 0.04074
Ni5 -0.00017 0.00028 -0.00597
Ni6 0.00025 0.00032 0.00922
Ni7 0.00005 0.00004 -0.00356
Ni8 0.00236 -0.00039 -0.00338
Cu1 -0.00052 -0.00071 0.00451
Cu2 -0.00024 0.00102 -0.00364
Cu3 -0.00034 0.00068 0.00428
Cu4 0.00058 -0.00073 -0.00367
Cu5 0.00111 0.00186 0.15693
Cu6 -0.00081 0.00090 -0.00361
Cu7 0.00015 -0.00049 0.00474
Cu8 0.00018 -0.00065 -0.00367

O15 moved by 0.00002 -0.01500 0.00000; energy -149285.056352
O1 -0.00020 -0.00132 0.00045
O2 -0.00006 0.00034 0.00000
O3 -0.02103 -0.00874 -0.00298
O4 -0.00104 0.00748 0.00104
O5 0.00044 0.00032 0.00035
O6 0.00005 -0.00029 0.00059
O7 -0.00062 -0.00005 0.00027
O8 -0.00018 -0.00019 -0.00004
O9 0.01602 -0.00488 0.00183
O10 0.00762 -0.00509 0.01351
O11 0.00027 -0.00021 -0.00011
O12 -0.00046 0.00028 0.00043
O13 0.00098 0.00033 0.00059
O14 -0.00057 -0.00008 -0.00011
O15 0.01105 0.18553 -0.02212
O16 -0.00737 -0.00545 -0.01281
O17 -0.00002 -0.00022 0.00027
O18 0.00021 0.00358 0.00005
O19 -0.00006 0.00171 0.00058
O20 -0.00024 0.00029 -0.00003
O21 0.00221 -0.03855 -0.00207
O22 -0.00216 -0.00765 0.00018
O23 0.00024 0.00027 0.00001
O24 -0.00021 0.00046 0.00031
Fe1 -0.00003 -0.00009 -0.00053
Fe2 -0.03151 -0.06473 0.04007
Fe3 -0.00018 0.00010 -0.00065
Fe4 -0.00022 -0.00016 -0.00065
Fe5 0.00014 -0.00036 -0.00021
Fe6 0.00604 -0.00814 0.00631
Fe7 -0.00015 0.00012 -0.00049
Fe8 0.00013 -0.00003 0.00001
Ni1 0.00226 -0.00058 0.00050
Ni2 -0.00107 0.00368 -0.00029
Ni3 -0.00170 -0.00015 -0.00105
Ni4 -0.00004 -0.00019 -0.00025
Ni5 -0.00013 -0.00290 0.00015
Ni6 -0.00001 -0.00005 -0.00036
Ni7 0.02250 -0.04849 -0.02484
Ni8 -0.00030 0.00293 0.00001
Cu1 -0.00012 -0.00035 -0.00031
Cu2 -0.00102 0.00081 0.00042
Cu3 -0.00034 0.00043 -0.00023
Cu4 0.00099 -0.00066 0.00009
Cu5 0.00043 0.00001 -0.00030
Cu6 -0.00103 -0.00703 0.00144
Cu7 0.00015 -0.00007 -0.00025
Cu8 0.00024 -0.00182 0.00122

O15 moved by -0.00002 0.01500 0.00000; energy -149285.056338
O1 0.00010 0.00141 -0.00019
O2 -0.00015 0.00038 -0.00069
O3 0.02153 0.00740 0.00381
O4 0.00107 -0.00758 -0.00135
O5 0.00024 0.00006 -0.00059
O6 -0.00008 -0.00024 -0.00019
O7 0.00064 -0.00015 -0.00004
O8 -0.00008 -0.00022 -0.00043
O9 -0.01624 0.00531 -0.00120
O10 -0.00724 0.00489 -0.01349
O11 0.00047 -0.00026 -0.00028
O12 -0.00042 0.00055 -0.00009
O13 -0.00082 0.00032 -0.00037
O14 -0.00056 0.00009 -0.00070
O15 -0.00321 -0.18579 0.01597
O16 0.00747 0.00547 0.01265
O17 0.00006 -0.00003 -0.00030
O18 0.00019 -0.00427 -0.00010
O19 0.00037 -0.00099 -0.00037
O20 -0.00020 0.00013 -0.00061
O21 -0.00207 0.03859 0.00278
O22 0.00203 0.00733 -0.00039
O23 0.00021 -0.00002 -0.00050
O24 -0.00027 0.00047 0.00010
Fe1 -0.00011 -0.00031 0.00023
Fe2 0.02839 0.06065 -0.03634
Fe3 0.00011 -0.00023 0.00018
Fe4 -0.00040 -0.00029 0.00022
Fe5 -0.00024 0.00035 0.00033
Fe6 -0.00681 0.00804 -0.00641
Fe7 0.00014 -0.00014 0.00025
Fe8 -0.00011 0.00012 0.00037
Ni1 -0.00223 0.00048 -0.00069
Ni2 0.00081 -0.00355 0.00049
Ni3 0.00159 0.00011 0.00100
Ni4 0.00004 -0.00004 0.00022
Ni5 0.00011 0.00263 -0.00033
Ni6 0.00006 0.00009 0.00015
Ni7 -0.02499 0.05233 0.02762
Ni8 0.00027 -0.00275 -0.00010
Cu1 -0.00014 -0.00038 0.00024
Cu2 0.00050 0.00112 -0.00035
Cu3 -0.00032 0.00043 0.00017
Cu4 0.00012 -0.00070 0.00002
Cu5 0.00044 0.00004 0.00018
Cu6 -0.00059 0.00889 -0.00007
Cu7 0.00014 -0.00011 0.00022
Cu8 0.00010 0.00053 -0.00102

O15 moved by -0.01299 0.00751 0.00000; energy -149285.056321
O1 -0.00136 0.00060 -0.00011
O2 -0.00003 0.00047 -0.00069
O3 -0.01742 -0.01514 0.00387
O4 -0.00871 -0.00406 0.01290
O5 0.00023 0.00020 -0.00041
O6 -0.00001 -0.00020 -0.00019
O7 0.00108 -0.00096 -0.00030
O8 -0.00002 -0.00031 -0.00051
O9 -0.03215 0.02124 0.00285
O10 -0.00028 0.00892 -0.01358
O11 0.00034 -0.00033 -0.00028
O12 -0.00043 0.00045 0.00005
O13 0.00057 0.00112 -0.00031
O14 -0.00072 0.00004 -0.00069
O15 0.16514 -0.08984 0.01644
O16 0.00589 -0.00444 -0.00127
O17 0.00019 -0.00010 -0.00048
O18 0.00361 -0.00229 -0.00007
O19 -0.00014 -0.00021 -0.00002
O20 -0.00025 0.00019 -0.00051
O21 0.00375 0.01690 -0.00118
O22 -0.00748 0.00178 -0.00041
O23 0.00036 0.00006 -0.00049
O24 -0.00036 0.00052 -0.00004
Fe1 -0.00016 -0.00025 0.00028
Fe2 -0.00363 0.00981 -0.00628
Fe3 0.00001 -0.00025 0.00014
Fe4 -0.00026 -0.00021 0.00017
Fe5 -0.00026 0.00034 0.00033
Fe6 -0.06852 0.00583 -0.03740
Fe7 0.00007 -0.00023 0.00029
Fe8 0.00000 0.00018 0.00037
Ni1 0.00076 0.00221 -0.00072
Ni2 0.00255 -0.00252 0.00060
Ni3 0.00227 -0.00166 -0.00011
Ni4 0.00004 -0.00011 0.00017
Ni5 -0.00247 0.00116 -0.00031
Ni6 -0.00002 0.00004 0.00012
Ni7 -0.03289 0.04781 0.02772
Ni8 -0.00095 -0.00136 0.00102
Cu1 -0.00013 -0.00036 0.00022
Cu2 -0.00076 0.00039 -0.00042
Cu3 -0.00033 0.00042 0.00018
Cu4 -0.00040 -0.00005 -0.00109
Cu5 0.00044 0.00003 0.00020
Cu6 -0.00781 0.00472 -0.00027
Cu7 0.00015 -0.00009 0.00021
Cu8 0.00040 -0.00027 0.00003

O15 moved by 0.01299 -0.00751 0.00000; energy -149285.056339
O1 0.00127 -0.00050 0.00037
O2 -0.00019 0.00024 0.00000
O3 0.01817 0.01395 -0.00304
O4 0.00875 0.00382 -0.01310
O5 0.00045 0.00017 0.00018
O6 -0.00003 -0.00033 0.00059
O7 -0.00107 0.00077 0.00055
O8 -0.00024 -0.00010 0.00004
O9 0.03228 -0.02109 -0.00220
O10 0.00038 -0.00927 0.01361
O11 0.00041 -0.00013 -0.00011
O12 -0.00045 0.00038 0.00026
O13 -0.00044 -0.00048 0.00052
O14 -0.00041 -0.00001 -0.00012
O15 -0.16842 0.08330 -0.02272
O16 -0.00590 0.00453 0.00101
O17 -0.00015 -0.00015 0.00045
O18 -0.00320 0.00161 0.00002
O19 0.00046 0.00092 0.00021
O20 -0.00019 0.00023 -0.00013
O21 -0.00367 -0.01642 0.00187
O22 0.00770 -0.00191 0.00020
O23 0.00009 0.00018 0.00001
O24 -0.00011 0.00041 0.00048
Fe1 0.00002 -0.00015 -0.00058
Fe2 0.00405 -0.00888 0.00617
Fe3 -0.00008 0.00013 -0.00060
Fe4 -0.00037 -0.00024 -0.00060
Fe5 0.00018 -0.00034 -0.00021
Fe6 0.07404 -0.00537 0.04125
Fe7 -0.00007 0.00020 -0.00054
Fe8 0.00000 -0.00010 0.00001
Ni1 -0.00074 -0.00231 0.00053
Ni2 -0.00265 0.00274 -0.00040
Ni3 -0.00239 0.00164 0.00006
Ni4 -0.00005 -0.00012 -0.00020
Ni5 0.00247 -0.00142 0.00013
Ni6 0.00007 0.00001 -0.00033
Ni7 0.03094 -0.04363 -0.02492
Ni8 0.00093 0.00152 -0.00111
Cu1 -0.00012 -0.00037 -0.00029
Cu2 0.00028 0.00155 0.00050
Cu3 -0.00034 0.00043 -0.00024
Cu4 0.00153 -0.00133 0.00127
Cu5 0.00043 0.00002 -0.00032
Cu6 0.00622 -0.00284 0.00163
Cu7 0.00014 -0.00008 -0.00024
Cu8 -0.00007 -0.00101 0.00009

O15 moved by 0.00157 0.00000 -0.01492; energy -149285.055523
O1 -0.00002 -0.00021 -0.00564
O2 0.00017 0.00090 -0.00461
O3 0.00562 -0.00186 0.01783
O4 0.01447 0.00019 -0.01443
O5 0.00021 -0.00009 -0.00441
O6 0.00002 -0.00036 -0.00357
O7 -0.00022 -0.00022 -0.00423
O8 -0.00039 -0.00067 -0.00449
O9 0.00266 0.00278 0.01837
O10 -0.00867 0.01412 -0.01513
O11 0.00022 0.00007 -0.00445
O12 -0.00051 0.00053 -0.00343
O13 0.00008 0.00051 -0.00393
O14 -0.00072 -0.00043 -0.00461
O15 -0.00778 -0.02015 0.29767
O16 -0.00675 -0.01029 -0.01174
O17 0.00031 -0.00013 -0.00423
O18 -0.00060 0.00023 0.00121
O19 0.00040 0.00059 -0.00406
O20 0.00019 0.00074 -0.00464
O21 -0.00463 0.00298 0.01921
O22 0.00176 -0.00108 0.00105
O23 0.00020 0.00014 -0.00438
O24 -0.00028 0.00057 -0.00335
Fe1 -0.00004 -0.00052 0.00617
Fe2 0.02237 0.03971 -0.04982
Fe3 0.00151 -0.00010 0.00476
Fe4 -0.00074 -0.00034 0.00618
Fe5 -0.00081 0.00130 0.00504
Fe6 -0.03561 0.00107 -0.04471
Fe7 -0.00075 -0.00135 0.00487
Fe8 -0.00002 0.00007 0.00410
Ni1 0.00127 -0.00288 0.00323
Ni2 -0.00048 0.00037 -0.00939
Ni3 0.00085 0.00199 0.00333
Ni4 -0.00005 -0.00004 0.00349
Ni5 0.00017 0.00001 0.00575
Ni6 0.00011 0.00023 0.00317
Ni7 0.01858 -0.03012 -0.04104
Ni8 -0.00205 0.00003 0.00325
Cu1 -0.00015 -0.00042 0.00365
Cu2 -0.00022 0.00123 -0.00432
Cu3 -0.00034 0.00048 0.00360
Cu4 0.00095 -0.00099 -0.00437
Cu5 0.00048 0.00004 0.00356
Cu6 -0.00116 0.00262 -0.15955
Cu7 0.00014 -0.00010 0.00367
Cu8 0.00018 -0.00097 -0.00459

O15 moved by -0.00157 0.00000 0.01492; energy -149285.055594
O1 -0.00008 0.00031 0.00589
O2 -0.00038 -0.00018 0.00390
O3 -0.00502 0.00058 -0.01687
O4 -0.01482 -0.00027 0.01448
O5 0.00047 0.00047 0.00414
O6 -0.00006 -0.00017 0.00392
O7 0.00023 0.00001 0.00443
O8 0.00013 0.00025 0.00399
O9 -0.00286 -0.00241 -0.01760
O10 0.00913 -0.01469 0.01526
O11 0.00053 -0.00053 0.00403
O12 -0.00037 0.00030 0.00370
O13 0.00007 0.00015 0.00411
O14 -0.00041 0.00045 0.00377
O15 0.01044 0.01916 -0.28499
O16 0.00688 0.01060 0.01167
O17 -0.00027 -0.00012 0.00417
O18 0.00093 -0.00086 -0.00122
O19 -0.00007 0.00014 0.00422
O20 -0.00063 -0.00031 0.00397
O21 0.00477 -0.00258 -0.01841
O22 -0.00178 0.00092 -0.00140
O23 0.00025 0.00011 0.00387
O24 -0.00019 0.00036 0.00374
Fe1 -0.00011 0.00012 -0.00643
Fe2 -0.02344 -0.04171 0.05046
Fe3 -0.00156 -0.00003 -0.00520
Fe4 0.00012 -0.00012 -0.00658
Fe5 0.00071 -0.00130 -0.00489
Fe6 0.03670 -0.00127 0.04477
Fe7 0.00073 0.00132 -0.00509
Fe8 0.00003 0.00001 -0.00370
Ni1 -0.00126 0.00284 -0.00338
Ni2 0.00032 -0.00022 0.00971
Ni3 -0.00098 -0.00206 -0.00334
Ni4 0.00004 -0.00019 -0.00349
Ni5 -0.00019 -0.00029 -0.00592
Ni6 -0.00005 -0.00019 -0.00335
Ni7 -0.01953 0.03203 0.04183
Ni8 0.00207 0.00014 -0.00329
Cu1 -0.00011 -0.00032 -0.00369
Cu2 -0.00028 0.00071 0.00431
Cu3 -0.00033 0.00038 -0.00363
Cu4 0.00016 -0.00037 0.00441
Cu5 0.00039 0.00001 -0.00366
Cu6 -0.00071 -0.00064 0.14643
Cu7 0.00015 -0.00007 -0.00368
Cu8 0.00015 -0.00031 0.00464

O16 moved by 0.00002 -0.01500 0.00000; energy -149285.056707
O1 -0.00708 -0.00394 -0.00932
O2 0.00006 0.00174 -0.00057
O3 0.00044 0.00685 0.00025
O4 -0.01903 -0.00537 -0.00493
O5 0.00034 0.00014 -0.00038
O6 -0.00003 -0.00035 -0.00003
O7 -0.00052 -0.00258 0.00078
O8 0.00009 -0.00171 -0.00067
O9 0.00126 -0.00613 0.00133
O10 -0.00056 -0.04155 0.00112
O11 0.00038 -0.00018 -0.00047
O12 -0.00044 0.00050 -0.00014
O13 0.00049 0.00912 -0.00043
O14 -0.00152 -0.00001 -0.00066
O15 -0.00786 -0.00607 -0.01093
O16 0.01092 0.13745 -0.01148
O17 0.00004 -0.00011 -0.00031
O18 0.00025 -0.00024 -0.00037
O19 0.00655 -0.00338 0.00969
O20 0.00034 0.00022 -0.00048
O21 0.00746 -0.00540 0.01002
O22 0.02103 -0.00595 0.00604
O23 0.00019 0.00012 -0.00048
O24 -0.00032 0.00053 0.00021
Fe1 0.00229 -0.00096 0.00177
Fe2 0.00078 0.00638 0.00010
Fe3 0.00005 -0.00002 0.00015
Fe4 -0.00027 0.00343 -0.00019
Fe5 0.00000 0.00019 0.00038
Fe6 -0.00486 -0.00166 0.00240
Fe7 0.00000 -0.00021 0.00016
Fe8 -0.00013 0.00001 0.00043
Ni1 0.00068 -0.01223 -0.00104
Ni2 -0.00091 -0.01091 0.00273
Ni3 -0.00059 0.00374 -0.00057
Ni4 -0.00001 -0.00232 0.00015
Ni5 -0.00955 -0.03061 0.01633
Ni6 -0.00153 -0.00035 -0.00108
Ni7 -0.00185 -0.01045 -0.00164
Ni8 0.00338 -0.01696 -0.00934
Cu1 -0.00013 -0.00029 0.00021
Cu2 -0.00020 0.00131 -0.00009
Cu3 -0.00034 0.00035 0.00021
Cu4 0.00059 -0.00117 0.00063
Cu5 0.00039 0.00002 0.00020
Cu6 -0.00108 0.00034 0.00144
Cu7 0.00018 -0.00009 0.00015
Cu8 0.00057 -0.00108 -0.00127

O16 moved by -0.00002 0.01500 0.00000; energy -149285.056709
O1 0.00710 0.00400 0.00970
O2 -0.00028 -0.00103 -0.00012
O3 0.00003 -0.00812 0.00083
O4 0.01906 0.00522 0.00471
O5 0.00034 0.00024 0.00014
O6 -0.00001 -0.00018 0.00041
O7 0.00043 0.00241 -0.00045
O8 -0.00034 0.00131 0.00018
O9 -0.00135 0.00639 -0.00075
O10 0.00074 0.04112 -0.00125
O11 0.00037 -0.00029 0.00007
O12 -0.00044 0.00032 0.00044
O13 -0.00024 -0.00848 0.00051
O14 0.00040 0.00003 -0.00016
O15 0.00885 0.00485 0.01181
O16 -0.00964 -0.13725 0.01029
O17 -0.00001 -0.00014 0.00027
O18 0.00013 -0.00041 0.00048
O19 -0.00615 0.00415 -0.00943
O20 -0.00078 0.00020 -0.00017
O21 -0.00742 0.00579 -0.00944
O22 -0.02094 0.00579 -0.00626
O23 0.00026 0.00013 -0.00001
O24 -0.00015 0.00040 0.00021
Fe1 -0.00245 0.00054 -0.00205
Fe2 -0.00047 -0.00605 0.00015
Fe3 -0.00012 -0.00010 -0.00061
Fe4 -0.00037 -0.00389 -0.00023
Fe5 -0.00008 -0.00020 -0.00024
Fe6 0.00542 0.00024 -0.00319
Fe7 -0.00001 0.00019 -0.00039
Fe8 0.00014 0.00008 -0.00004
Ni1 -0.00097 0.01211 0.00061
Ni2 0.00144 0.01258 -0.00362
Ni3 0.00040 -0.00378 0.00046
Ni4 0.00001 0.00210 -0.00015
Ni5 0.00823 0.02818 -0.01477
Ni6 0.00158 0.00041 0.00089
Ni7 0.00208 0.01055 0.00183
Ni8 -0.00448 0.01911 0.01067
Cu1 -0.00012 -0.00045 -0.00026
Cu2 -0.00031 0.00063 0.00012
Cu3 -0.00033 0.00051 -0.00025
Cu4 0.00053 -0.00019 -0.00051
Cu5 0.00048 0.00003 -0.00031
Cu6 -0.00046 0.00142 -0.00133
Cu7 0.00011 -0.00008 -0.00017
Cu8 -0.00024 -0.00020 0.00140

O16 moved by -0.01299 0.00751 0.00000; energy -149285.056734
O1 0.00770 -0.00376 0.00092
O2 -0.00059 -0.00053 0.00001
O3 -0.00873 -0.00512 0.01208
O4 -0.01412 -0.01382 0.00477
O5 0.00032 0.00021 0.00011
O6 0.00009 -0.00026 0.00058
O7 -0.00164 0.00080 -0.00022
O8 -0.00166 0.00070 0.00013
O9 -0.00482 0.00429 -0.00072
O10 0.00559 0.02098 -0.00629
O11 0.00037 -0.00026 0.00001
O12 -0.00036 0.00037 0.00040
O13 -0.00677 -0.00459 0.00965
O14 0.00086 -0.00076 -0.00024
O15 0.00698 -0.00424 0.00063
O16 0.11978 -0.06017 0.00689
O17 0.00002 -0.00011 0.00022
O18 0.00012 -0.00029 0.00024
O19 0.00133 0.00811 -0.00900
O20 0.00032 0.00103 -0.00026
O21 -0.00114 0.00960 -0.00966
O22 -0.03594 0.01984 -0.00124
O23 0.00026 0.00010 -0.00002
O24 -0.00022 0.00036 0.00017
Fe1 0.00071 0.00241 -0.00235
Fe2 0.00600 -0.00248 0.00004
Fe3 0.00006 -0.00001 -0.00057
Fe4 -0.00191 -0.00218 0.00127
Fe5 -0.00016 -0.00009 -0.00011
Fe6 -0.00337 -0.00475 -0.00326
Fe7 -0.00019 0.00009 -0.00034
Fe8 0.00021 -0.00002 -0.00008
Ni1 -0.02701 0.00709 -0.01374
Ni2 -0.01047 0.00375 0.00176
Ni3 0.00300 -0.00228 0.00058
Ni4 -0.00189 0.00097 -0.00027
Ni5 -0.00999 0.00634 0.00086
Ni6 0.00194 -0.00117 -0.00031
Ni7 -0.00942 0.00495 -0.00240
Ni8 -0.01418 0.01380 0.01087
Cu1 -0.00015 -0.00041 -0.00030
Cu2 -0.00088 0.00098 -0.00136
Cu3 -0.00040 0.00046 -0.00023
Cu4 0.00015 -0.00042 -0.00048
Cu5 0.00051 -0.00001 -0.00024
Cu6 -0.00045 0.00075 0.00020
Cu7 0.00018 -0.00004 -0.00012
Cu8 -0.00002 -0.00005 0.00144

O16 moved by 0.01299 -0.00751 0.00000; energy -149285.056734
O1 -0.00783 0.00377 -0.00079
O2 0.00038 0.00124 -0.00071
O3 0.00941 0.00398 -0.01141
O4 0.01411 0.01365 -0.00499
O5 0.00036 0.00016 -0.00036
O6 -0.00013 -0.00027 -0.00020
O7 0.00170 -0.00090 0.00053
O8 0.00140 -0.00112 -0.00063
O9 0.00465 -0.00407 0.00131
O10 -0.00540 -0.02126 0.00616
O11 0.00038 -0.00021 -0.00041
O12 -0.00052 0.00046 -0.00010
O13 0.00690 0.00512 -0.00933
O14 -0.00198 0.00078 -0.00057
O15 -0.00576 0.00312 0.00065
O16 -0.12048 0.05927 -0.00816
O17 0.00001 -0.00014 -0.00026
O18 0.00026 -0.00036 -0.00012
O19 -0.00110 -0.00743 0.00925
O20 -0.00076 -0.00061 -0.00038
O21 0.00134 -0.00911 0.01022
O22 0.03617 -0.02009 0.00103
O23 0.00020 0.00015 -0.00047
O24 -0.00026 0.00057 0.00025
Fe1 -0.00083 -0.00281 0.00207
Fe2 -0.00590 0.00268 0.00022
Fe3 -0.00014 -0.00012 0.00011
Fe4 0.00127 0.00174 -0.00167
Fe5 0.00007 0.00009 0.00025
Fe6 0.00400 0.00337 0.00249
Fe7 0.00019 -0.00011 0.00011
Fe8 -0.00020 0.00011 0.00047
Ni1 0.02952 -0.00718 0.01527
Ni2 0.01020 -0.00374 -0.00143
Ni3 -0.00306 0.00232 -0.00069
Ni4 0.00188 -0.00120 0.00028
Ni5 0.01017 -0.00632 -0.00130
Ni6 -0.00188 0.00123 0.00011
Ni7 0.00792 -0.00472 0.00148
Ni8 0.01294 -0.01169 -0.00951
Cu1 -0.00010 -0.00032 0.00025
Cu2 0.00039 0.00096 0.00141
Cu3 -0.00027 0.00040 0.00018
Cu4 0.00096 -0.00095 0.00060
Cu5 0.00036 0.00006 0.00013
Cu6 -0.00109 0.00102 -0.00011
Cu7 0.00011 -0.00013 0.00010
Cu8 0.00036 -0.00122 -0.00132

O16 moved by 0.00157 0.00000 -0.01492; energy -149285.056504
O1 -0.00539 -0.00833 -0.00893
O2 0.00043 0.00095 -0.00459
O3 0.01711 0.00064 -0.01393
O4 0.00556 -0.00296 0.02113
O5 0.00035 0.00019 -0.00467
O6 -0.00020 -0.00023 -0.00439
O7 0.00026 0.00062 0.00241
O8 -0.00022 -0.00064 -0.00593
O9 0.00081 -0.00060 0.00155
O10 -0.00618 -0.00123 0.02210
O11 0.00035 -0.00023 -0.00475
O12 -0.00047 0.00045 -0.00425
O13 0.01136 0.00079 -0.01025
O14 -0.00091 -0.00053 -0.00454
O15 -0.00846 -0.01266 -0.01152
O16 -0.01273 -0.01173 0.16421
O17 0.00002 -0.00013 -0.00455
O18 0.00025 -0.00018 -0.00449
O19 -0.00507 0.00962 -0.00947
O20 0.00004 0.00088 -0.00458
O21 -0.00670 0.01056 -0.00794
O22 0.00671 0.00221 0.02122
O23 0.00024 0.00015 -0.00482
O24 -0.00016 0.00035 -0.00433
Fe1 0.00035 -0.00260 0.00615
Fe2 -0.00042 -0.00039 -0.02041
Fe3 -0.00004 -0.00015 0.00493
Fe4 -0.00245 -0.00070 0.00584
Fe5 -0.00008 0.00002 0.00518
Fe6 -0.00089 0.00312 -0.01983
Fe7 0.00006 -0.00005 0.00504
Fe8 -0.00002 0.00012 0.00533
Ni1 -0.00966 -0.00053 -0.02936
Ni2 0.00454 0.00600 -0.02373
Ni3 -0.00044 0.00000 -0.01218
Ni4 0.00026 0.00014 0.00434
Ni5 0.00887 0.01252 -0.03226
Ni6 0.00069 0.00169 0.00321
Ni7 -0.00325 0.00001 -0.02145
Ni8 0.00509 -0.00687 -0.02801
Cu1 -0.00012 -0.00039 0.00391
Cu2 0.00075 0.00075 0.00460
Cu3 -0.00031 0.00048 0.00400
Cu4 0.00074 -0.00091 0.00392
Cu5 0.00045 0.00004 0.00381
Cu6 -0.00109 0.00004 0.00434
Cu7 0.00013 -0.00009 0.00392
Cu8 -0.00021 -0.00005 0.00401

O16 moved by -0.00157 0.00000 0.01492; energy -149285.056500
O1 0.00541 0.00860 0.00936
O2 -0.00064 -0.00024 0.00390
O3 -0.01603 -0.00184 0.01441
O4 -0.00558 0.00283 -0.02137
O5 0.00034 0.00019 0.00443
O6 0.00015 -0.00030 0.00477
O7 -0.00026 -0.00082 -0.00234
O8 -0.00004 0.00023 0.00546
O9 -0.00098 0.00093 -0.00079
O10 0.00642 0.00101 -0.02221
O11 0.00040 -0.00023 0.00436
O12 -0.00041 0.00038 0.00457
O13 -0.01148 -0.00016 0.01071
O14 -0.00022 0.00054 0.00371
O15 0.00934 0.01114 0.01233
O16 0.01287 0.01206 -0.16451
O17 0.00001 -0.00011 0.00451
O18 0.00013 -0.00047 0.00460
O19 0.00551 -0.00909 0.00984
O20 -0.00048 -0.00047 0.00393
O21 0.00670 -0.00994 0.00851
O22 -0.00670 -0.00239 -0.02143
O23 0.00021 0.00010 0.00433
O24 -0.00032 0.00058 0.00475
Fe1 -0.00051 0.00224 -0.00644
Fe2 0.00057 0.00072 0.02036
Fe3 -0.00003 0.00001 -0.00539
Fe4 0.00186 0.00024 -0.00625
Fe5 -0.00001 -0.00002 -0.00504
Fe6 0.00139 -0.00437 0.01913
Fe7 -0.00006 0.00003 -0.00527
Fe8 0.00003 -0.00003 -0.00495
Ni1 0.01067 0.00042 0.02983
Ni2 -0.00409 -0.00474 0.02292
Ni3 0.00034 -0.00005 0.01227
Ni4 -0.00028 -0.00036 -0.00436
Ni5 -0.00976 -0.01432 0.03324
Ni6 -0.00065 -0.00167 -0.00340
Ni7 0.00263 0.00007 0.02093
Ni8 -0.00586 0.00831 0.02896
Cu1 -0.00014 -0.00034 -0.00397
Cu2 -0.00123 0.00119 -0.00454
Cu3 -0.00036 0.00037 -0.00405
Cu4 0.00038 -0.00046 -0.00381
Cu5 0.00042 0.00001 -0.00393
Cu6 -0.00046 0.00170 -0.00423
Cu7 0.00016 -0.00008 -0.00394
Cu8 0.00054 -0.00122 -0.00390

O17 moved by 0.00002 -0.01500 0.00000; energy -149285.056580
O1 -0.00005 0.00014 0.00018
O2 -0.00006 0.00032 -0.00029
O3 0.00040 -0.00051 0.00018
O4 -0.00001 -0.00011 -0.00012
O5 -0.01932 -0.00627 -0.00212
O6 -0.00987 -0.00885 -0.01872
O7 0.00009 -0.00005 0.00031
O8 -0.00017 -0.00022 -0.00011
O9 -0.00024 0.00033 0.00060
O10 0.00008 -0.00011 -0.00004
O11 0.01980 -0.00671 0.00151
O12 0.00946 -0.00810 0.01898
O13 -0.00001 0.00038 -0.00001
O14 -0.00057 0.00385 -0.00088
O15 0.00054 -0.00072 0.00054
O16 0.00004 0.00007 -0.00011
O17 0.00269 0.15453 -0.00350
O18 0.00019 0.00835 -0.00002
O19 0.00020 0.00026 0.00008
O20 -0.00022 0.00015 -0.00021
O21 0.00006 0.00038 0.00037
O22 0.00002 -0.00003 -0.00011
O23 0.00029 -0.04023 -0.00046
O24 -0.00023 -0.01513 0.00021
Fe1 -0.00002 -0.00016 -0.00021
Fe2 0.00029 0.00015 0.00021
Fe3 -0.00007 0.00557 -0.00018
Fe4 -0.00029 -0.00016 -0.00019
Fe5 -0.01206 -0.03333 0.02065
Fe6 -0.00002 -0.00049 0.00008
Fe7 0.00987 -0.03038 -0.01775
Fe8 -0.00020 -0.01299 0.00022
Ni1 -0.00002 -0.00004 -0.00011
Ni2 -0.00008 0.00026 0.00012
Ni3 -0.00004 0.00000 -0.00003
Ni4 -0.00014 -0.00023 -0.00029
Ni5 0.00000 -0.00010 -0.00010
Ni6 0.00001 -0.00003 -0.00015
Ni7 -0.00008 0.00003 -0.00005
Ni8 -0.00001 0.00005 -0.00006
Cu1 -0.00070 -0.00041 0.00035
Cu2 -0.00090 0.00048 0.00196
Cu3 0.00018 0.00040 -0.00032
Cu4 0.00116 -0.00120 -0.00189
Cu5 0.00044 -0.00784 0.00128
Cu6 -0.00079 0.00141 0.00006
Cu7 0.00012 -0.00117 0.00011
Cu8 0.00016 -0.00140 0.00006

O17 moved by -0.00002 0.01500 0.00000; energy -149285.056576
O1 -0.00005 -0.00005 0.00009
O2 -0.00015 0.00041 -0.00039
O3 0.00022 -0.00077 0.00072
O4 -0.00001 -0.00001 -0.00013
O5 0.01989 0.00657 0.00184
O6 0.00999 0.00825 0.01934
O7 -0.00008 -0.00016 -0.00007
O8 -0.00007 -0.00019 -0.00034
O9 0.00004 0.00004 0.00006
O10 0.00015 -0.00012 -0.00011
O11 -0.01916 0.00632 -0.00195
O12 -0.01017 0.00899 -0.01843
O13 0.00016 0.00025 0.00024
O14 -0.00056 -0.00384 -0.00008
O15 0.00060 -0.00053 0.00056
O16 -0.00001 0.00004 -0.00009
O17 0.00215 -0.15483 -0.00334
O18 0.00021 -0.00901 0.00006
O19 0.00013 0.00044 0.00012
O20 -0.00022 0.00028 -0.00046
O21 0.00008 0.00003 0.00035
O22 0.00001 -0.00015 -0.00014
O23 0.00022 0.04047 -0.00005
O24 -0.00044 0.01605 0.00017
Fe1 -0.00012 -0.00023 -0.00011
Fe2 -0.00010 0.00016 -0.00003
Fe3 -0.00014 -0.00570 -0.00031
Fe4 -0.00033 -0.00030 -0.00026
Fe5 0.00980 0.03034 -0.01784
Fe6 -0.00007 0.00029 0.00013
Fe7 -0.01207 0.03336 0.02019
Fe8 -0.00004 0.01307 0.00010
Ni1 0.00004 -0.00004 -0.00009
Ni2 -0.00009 -0.00011 0.00013
Ni3 -0.00007 -0.00004 -0.00001
Ni4 0.00013 0.00001 0.00024
Ni5 -0.00002 -0.00015 -0.00009
Ni6 0.00005 0.00008 -0.00008
Ni7 0.00015 0.00004 0.00018
Ni8 -0.00001 0.00011 -0.00003
Cu1 0.00044 -0.00032 -0.00040
Cu2 0.00041 0.00145 -0.00192
Cu3 -0.00086 0.00045 0.00028
Cu4 -0.00005 -0.00016 0.00200
Cu5 0.00036 0.00790 -0.00009
Cu6 -0.00075 0.00035 0.00004
Cu7 0.00018 0.00100 -0.00005
Cu8 0.00017 0.00013 0.00006

O17 moved by -0.01299 0.00751 0.00000; energy -149285.056583
O1 0.00003 -0.00001 0.00012
O2 -0.00020 0.00039 -0.00028
O3 0.00021 -0.00062 0.00046
O4 -0.00003 -0.00004 -0.00013
O5 -0.01504 -0.01357 0.00168
O6 0.00759 -0.00463 0.00022
O7 -0.00008 -0.00007 0.00010
O8 -0.00007 -0.00025 -0.00024
O9 -0.00005 -0.00001 0.00005
O10 0.00015 -0.00014 -0.00009
O11 -0.03433 0.01979 -0.00018
O12 -0.00290 0.01313 -0.01838
O13 0.00008 0.00024 0.00022
O14 0.00280 -0.00195 -0.00054
O15 0.00073 -0.00061 0.00082
O16 0.00002 0.00007 -0.00009
O17 0.13200 -0.07925 -0.00346
O18 -0.01229 -0.00473 0.01914
O19 0.00025 0.00039 -0.00003
O20 -0.00029 0.00027 -0.00042
O21 0.00021 0.00011 0.00035
O22 0.00002 -0.00012 -0.00016
O23 0.00439 0.02047 -0.00197
O24 -0.01373 0.00843 0.00024
Fe1 -0.00009 -0.00017 -0.00003
Fe2 0.00019 0.00032 -0.00003
Fe3 0.00477 -0.00280 -0.00024
Fe4 -0.00035 -0.00018 -0.00026
Fe5 -0.01121 0.00648 0.00001
Fe6 -0.00037 0.00011 0.00013
Fe7 -0.02295 0.02706 0.02022
Fe8 -0.03057 0.00679 -0.01755
Ni1 0.00000 -0.00005 -0.00007
Ni2 -0.00015 -0.00002 0.00024
Ni3 -0.00008 -0.00001 0.00000
Ni4 0.00008 -0.00018 -0.00002
Ni5 0.00002 -0.00014 -0.00009
Ni6 0.00001 0.00004 -0.00011
Ni7 0.00019 -0.00005 0.00007
Ni8 0.00001 0.00009 -0.00004
Cu1 -0.00048 -0.00089 -0.00036
Cu2 0.00020 0.00069 0.00001
Cu3 -0.00111 0.00087 -0.00002
Cu4 0.00041 0.00010 0.00200
Cu5 -0.00641 0.00402 0.00027
Cu6 -0.00152 0.00055 -0.00189
Cu7 0.00043 0.00051 0.00028
Cu8 -0.00050 -0.00026 0.00006

O17 moved by 0.01299 -0.00751 0.00000; energy -149285.056586
O1 -0.00013 0.00009 0.00015
O2 -0.00001 0.00034 -0.00040
O3 0.00041 -0.00066 0.00044
O4 0.00002 -0.00009 -0.00011
O5 0.01585 0.01400 -0.00197
O6 -0.00763 0.00408 0.00008
O7 0.00009 -0.00015 0.00014
O8 -0.00017 -0.00016 -0.00023
O9 -0.00016 0.00038 0.00060
O10 0.00008 -0.00009 -0.00006
O11 0.03506 -0.02031 -0.00023
O12 0.00188 -0.01241 0.01893
O13 0.00007 0.00040 0.00001
O14 -0.00393 0.00196 -0.00042
O15 0.00041 -0.00064 0.00028
O16 0.00001 0.00004 -0.00011
O17 -0.13422 0.07482 -0.00337
O18 0.01264 0.00391 -0.01879
O19 0.00007 0.00032 0.00024
O20 -0.00016 0.00015 -0.00023
O21 -0.00008 0.00030 0.00037
O22 0.00000 -0.00006 -0.00009
O23 -0.00395 -0.02009 0.00144
O24 0.01336 -0.00733 0.00014
Fe1 -0.00005 -0.00021 -0.00029
Fe2 0.00000 -0.00001 0.00020
Fe3 -0.00478 0.00279 -0.00026
Fe4 -0.00026 -0.00027 -0.00019
Fe5 0.01125 -0.00627 0.00005
Fe6 0.00028 -0.00032 0.00007
Fe7 0.02143 -0.02368 -0.01778
Fe8 0.03420 -0.00633 0.02061
Ni1 0.00002 -0.00003 -0.00012
Ni2 -0.00002 0.00017 0.00000
Ni3 -0.00003 -0.00004 -0.00005
Ni4 -0.00008 -0.00005 -0.00004
Ni5 -0.00004 -0.00012 -0.00010
Ni6 0.00005 0.00001 -0.00012
Ni7 -0.00013 0.00013 0.00005
Ni8 -0.00003 0.00007 -0.00005
Cu1 0.00023 0.00017 0.00031
Cu2 -0.00070 0.00125 0.00002
Cu3 0.00043 -0.00003 0.00006
Cu4 0.00069 -0.00147 -0.00189
Cu5 0.00733 -0.00390 0.00091
Cu6 -0.00002 0.00120 0.00199
Cu7 -0.00014 -0.00067 -0.00029
Cu8 0.00083 -0.00101 0.00006

O17 moved by 0.00157 0.00000 -0.01492; energy -149285.055363
O1 -0.00021 -0.00010 -0.00451
O2 0.00007 0.00089 -0.00426
O3 0.00025 -0.00018 -0.00379
O4 0.00017 -0.00027 -0.00462
O5 0.00455 0.00046 0.01878
O6 -0.01102 -0.01795 -0.01562
O7 -0.00021 -0.00053 -0.00462
O8 -0.00039 -0.00070 -0.00406
O9 0.00033 -0.00056 -0.00400
O10 0.00003 0.00013 -0.00478
O11 0.00433 -0.00049 0.01870
O12 -0.01128 0.01775 -0.01532
O13 0.00008 0.00079 -0.00442
O14 -0.00105 -0.00025 0.00078
O15 0.00019 -0.00033 -0.00373
O16 0.00013 -0.00023 -0.00464
O17 -0.01559 -0.00026 0.31853
O18 0.02319 -0.00039 -0.01891
O19 0.00056 0.00054 -0.00443
O20 0.00023 0.00061 -0.00422
O21 0.00036 -0.00031 -0.00387
O22 -0.00013 0.00006 -0.00488
O23 -0.00233 0.00031 0.01888
O24 0.00127 0.00050 -0.00288
Fe1 0.00142 -0.00054 0.00633
Fe2 -0.00023 0.00064 0.00635
Fe3 -0.00058 0.00004 -0.01873
Fe4 -0.00139 0.00091 0.00631
Fe5 0.01455 0.02297 -0.04419
Fe6 -0.00033 0.00042 0.00630
Fe7 0.01456 -0.02280 -0.04431
Fe8 -0.02138 0.00009 -0.04097
Ni1 0.00003 -0.00006 0.00429
Ni2 0.00001 -0.00010 0.00365
Ni3 -0.00001 -0.00007 0.00442
Ni4 -0.00036 -0.00063 0.00359
Ni5 -0.00001 -0.00015 0.00425
Ni6 0.00009 0.00021 0.00269
Ni7 0.00012 -0.00011 0.00365
Ni8 0.00000 0.00003 0.00449
Cu1 -0.00017 -0.00051 -0.00442
Cu2 -0.00085 -0.00001 0.00392
Cu3 -0.00019 0.00053 -0.00455
Cu4 -0.00006 0.00030 0.00399
Cu5 0.00044 -0.00040 -0.16831
Cu6 0.00051 0.00088 0.00428
Cu7 0.00000 -0.00033 -0.00445
Cu8 0.00022 -0.00061 0.00338

O17 moved by -0.00157 0.00000 0.01492; energy -149285.055417
O1 0.00011 0.00018 0.00474
O2 -0.00027 -0.00015 0.00351
O3 0.00037 -0.00110 0.00466
O4 -0.00018 0.00014 0.00434
O5 -0.00386 -0.00011 -0.01892
O6 0.01124 0.01781 0.01622
O7 0.00022 0.00031 0.00482
O8 0.00014 0.00028 0.00354
O9 -0.00053 0.00092 0.00462
O10 0.00019 -0.00036 0.00460
O11 -0.00358 0.00005 -0.01898
O12 0.01066 -0.01730 0.01584
O13 0.00007 -0.00015 0.00462
O14 -0.00011 0.00028 -0.00170
O15 0.00095 -0.00091 0.00480
O16 -0.00010 0.00034 0.00440
O17 0.01699 -0.00006 -0.30754
O18 -0.02344 -0.00026 0.01944
O19 -0.00023 0.00016 0.00460
O20 -0.00066 -0.00018 0.00351
O21 -0.00023 0.00072 0.00456
O22 0.00015 -0.00024 0.00460
O23 0.00276 -0.00006 -0.01927
O24 -0.00179 0.00043 0.00329
Fe1 -0.00156 0.00014 -0.00660
Fe2 0.00040 -0.00032 -0.00612
Fe3 0.00052 -0.00016 0.01843
Fe4 0.00076 -0.00135 -0.00671
Fe5 -0.01584 -0.02517 0.04515
Fe6 0.00023 -0.00062 -0.00604
Fe7 -0.01577 0.02495 0.04489
Fe8 0.02283 -0.00001 0.04163
Ni1 -0.00001 -0.00002 -0.00445
Ni2 -0.00018 0.00025 -0.00337
Ni3 -0.00010 0.00003 -0.00443
Ni4 0.00035 0.00040 -0.00361
Ni5 -0.00001 -0.00010 -0.00441
Ni6 -0.00003 -0.00016 -0.00290
Ni7 -0.00005 0.00019 -0.00350
Ni8 -0.00002 0.00013 -0.00454
Cu1 -0.00009 -0.00023 0.00429
Cu2 0.00036 0.00195 -0.00386
Cu3 -0.00048 0.00032 0.00443
Cu4 0.00117 -0.00167 -0.00386
Cu5 0.00024 0.00051 0.15435
Cu6 -0.00206 0.00087 -0.00417
Cu7 0.00029 0.00015 0.00436
Cu8 0.00011 -0.00066 -0.00322

O18 moved by 0.00002 -0.01500 0.00000; energy -149285.056581
O1 -0.00005 0.00010 0.00014
O2 0.00003 0.00052 -0.00063
O3 0.00038 -0.00067 0.00035
O4 -0.00004 -0.00015 -0.00011
O5 -0.00960 -0.00832 -0.01911
O6 -0.01960 -0.00668 -0.00160
O7 0.00005 -0.00010 0.00009
O8 -0.00023 -0.00007 0.00003
O9 -0.00013 0.00013 0.00027
O10 0.00003 -0.00008 -0.00024
O11 0.01019 -0.00884 0.01864
O12 0.01906 -0.00610 0.00209
O13 0.00005 0.00033 0.00013
O14 -0.00054 -0.00009 -0.00041
O15 0.00058 0.00329 0.00117
O16 0.00011 0.00014 0.00004
O17 0.00005 0.00856 -0.00006
O18 -0.00206 0.15456 0.00300
O19 0.00016 0.00030 0.00009
O20 -0.00019 0.00037 -0.00032
O21 0.00004 0.00015 0.00025
O22 0.00000 0.00000 -0.00016
O23 0.00028 -0.01549 -0.00023
O24 -0.00017 -0.03987 0.00040
Fe1 -0.00008 -0.00059 -0.00014
Fe2 0.00009 0.00024 0.00000
Fe3 0.00039 -0.01312 -0.00006
Fe4 -0.00049 -0.00021 -0.00034
Fe5 0.01177 -0.03288 -0.02003
Fe6 -0.00019 -0.00005 0.00010
Fe7 -0.01013 -0.03100 0.01806
Fe8 0.00002 0.00568 0.00018
Ni1 -0.00002 -0.00002 -0.00009
Ni2 -0.00007 0.00002 0.00017
Ni3 -0.00003 -0.00002 -0.00001
Ni4 0.00011 -0.00012 0.00008
Ni5 -0.00001 -0.00010 -0.00010
Ni6 0.00001 0.00020 -0.00011
Ni7 0.00019 -0.00011 0.00033
Ni8 -0.00001 0.00005 -0.00004
Cu1 -0.00075 -0.00090 0.00191
Cu2 -0.00077 0.00095 0.00033
Cu3 0.00031 -0.00007 -0.00197
Cu4 0.00111 -0.00071 -0.00032
Cu5 0.00046 0.00055 -0.00005
Cu6 -0.00070 -0.00713 -0.00158
Cu7 0.00015 -0.00084 -0.00003
Cu8 0.00019 -0.00170 -0.00006

O18 moved by -0.00002 0.01500 0.00000; energy -149285.056571
O1 -0.00004 -0.00002 0.00011
O2 -0.00024 0.00021 -0.00009
O3 0.00025 -0.00061 0.00051
O4 0.00003 0.00002 -0.00016
O5 0.01012 0.00876 0.01863
O6 0.01967 0.00622 0.00203
O7 -0.00003 -0.00011 0.00012
O8 -0.00002 -0.00035 -0.00052
O9 -0.00007 0.00023 0.00035
O10 0.00019 -0.00015 0.00007
O11 -0.00961 0.00831 -0.01927
O12 -0.01983 0.00686 -0.00173
O13 0.00010 0.00030 0.00008
O14 -0.00059 0.00011 -0.00041
O15 0.00056 -0.00455 0.00007
O16 -0.00008 -0.00003 -0.00027
O17 -0.00003 -0.00880 0.00011
O18 -0.00236 -0.15531 0.00393
O19 0.00016 0.00040 0.00009
O20 -0.00024 0.00006 -0.00036
O21 0.00009 0.00026 0.00046
O22 0.00002 -0.00018 -0.00011
O23 0.00037 0.01573 -0.00021
O24 -0.00036 0.04080 0.00005
Fe1 -0.00006 0.00020 -0.00014
Fe2 0.00010 0.00007 0.00021
Fe3 -0.00022 0.01299 -0.00034
Fe4 -0.00012 -0.00024 -0.00007
Fe5 -0.00968 0.02989 0.01750
Fe6 0.00009 -0.00015 0.00015
Fe7 0.01233 0.03399 -0.02100
Fe8 0.00011 -0.00560 0.00024
Ni1 0.00004 -0.00006 -0.00008
Ni2 -0.00010 0.00013 0.00010
Ni3 -0.00008 -0.00002 -0.00001
Ni4 -0.00011 -0.00011 -0.00011
Ni5 -0.00001 -0.00016 -0.00007
Ni6 0.00004 -0.00015 -0.00010
Ni7 -0.00012 0.00018 -0.00019
Ni8 -0.00001 0.00011 -0.00002
Cu1 0.00048 0.00017 -0.00197
Cu2 0.00028 0.00099 -0.00030
Cu3 -0.00099 0.00091 0.00193
Cu4 0.00000 -0.00065 0.00042
Cu5 0.00041 -0.00051 -0.00005
Cu6 -0.00077 0.00889 0.00039
Cu7 0.00014 0.00066 0.00000
Cu8 0.00013 0.00043 0.00010

O18 moved by -0.01299 0.00751 0.00000; energy -149285.056577
O1 -0.00004 0.00002 0.00009
O2 -0.00019 0.00041 -0.00035
O3 0.00032 -0.00057 0.00052
O4 0.00012 -0.00002 -0.00029
O5 0.00785 -0.00404 0.00003
O6 -0.01553 -0.01402 0.00203
O7 0.00001 -0.00008 0.00013
O8 -0.00012 -0.00037 -0.00051
O9 -0.00016 0.00019 0.00044
O10 0.00010 -0.00021 0.00007
O11 -0.00190 0.01270 -0.01922
O12 -0.03507 0.02048 -0.00001
O13 0.00010 0.00029 0.00010
O14 -0.00042 0.00009 -0.00014
O15 0.00398 -0.00258 0.00004
O16 -0.00007 0.00007 -0.00014
O17 -0.01246 -0.00440 0.01887
O18 0.13475 -0.07554 0.00330
O19 0.00014 0.00038 0.00009
O20 -0.00010 0.00016 -0.00035
O21 0.00001 0.00021 0.00038
O22 0.00009 -0.00014 -0.00010
O23 -0.01332 0.00780 -0.00015
O24 0.00390 0.02061 -0.00170
Fe1 -0.00038 -0.00001 -0.00013
Fe2 0.00006 0.00001 0.00013
Fe3 -0.03463 0.00637 -0.02079
Fe4 -0.00002 -0.00041 -0.00021
Fe5 -0.02129 0.02333 0.01756
Fe6 0.00004 -0.00016 0.00023
Fe7 -0.01120 0.00648 -0.00014
Fe8 0.00478 -0.00287 0.00028
Ni1 0.00000 -0.00007 -0.00007
Ni2 -0.00012 0.00012 0.00009
Ni3 -0.00009 -0.00001 0.00000
Ni4 0.00004 -0.00003 -0.00011
Ni5 0.00002 -0.00014 -0.00008
Ni6 -0.00003 -0.00006 0.00000
Ni7 -0.00002 0.00025 -0.00019
Ni8 0.00001 0.00010 -0.00004
Cu1 0.00033 -0.00063 -0.00003
Cu2 -0.00053 0.00052 -0.00032
Cu3 -0.00053 0.00119 0.00192
Cu4 -0.00034 -0.00013 0.00007
Cu5 -0.00035 -0.00017 -0.00200
Cu6 -0.00774 0.00488 0.00031
Cu7 -0.00051 0.00029 0.00000
Cu8 0.00042 -0.00013 0.00043

O18 moved by 0.01299 -0.00751 0.00000; energy -149285.056586
O1 -0.00006 0.00007 0.00016
O2 -0.00002 0.00032 -0.00037
O3 0.00031 -0.00071 0.00034
O4 -0.00013 -0.00011 0.00002
O5 -0.00716 0.00443 -0.00020
O6 0.01537 0.01343 -0.00160
O7 0.00001 -0.00013 0.00008
O8 -0.00013 -0.00004 0.00002
O9 -0.00004 0.00018 0.00020
O10 0.00013 -0.00003 -0.00024
O11 0.00279 -0.01306 0.01860
O12 0.03421 -0.01960 0.00034
O13 0.00005 0.00034 0.00011
O14 -0.00071 -0.00007 -0.00069
O15 -0.00283 0.00133 0.00120
O16 0.00011 0.00005 -0.00008
O17 0.01252 0.00433 -0.01914
O18 -0.13204 0.07900 0.00362
O19 0.00019 0.00033 0.00009
O20 -0.00034 0.00026 -0.00032
O21 0.00013 0.00021 0.00030
O22 -0.00007 -0.00004 -0.00017
O23 0.01367 -0.00772 -0.00029
O24 -0.00437 -0.01982 0.00217
Fe1 0.00023 -0.00039 -0.00014
Fe2 0.00012 0.00031 0.00009
Fe3 0.03092 -0.00689 0.01765
Fe4 -0.00059 -0.00004 -0.00021
Fe5 0.02272 -0.02672 -0.02010
Fe6 -0.00013 -0.00006 0.00002
Fe7 0.01108 -0.00672 -0.00003
Fe8 -0.00484 0.00284 0.00013
Ni1 0.00002 -0.00001 -0.00010
Ni2 -0.00004 0.00003 0.00017
Ni3 -0.00002 -0.00004 -0.00002
Ni4 -0.00005 -0.00019 0.00008
Ni5 -0.00004 -0.00011 -0.00009
Ni6 0.00008 0.00011 -0.00021
Ni7 0.00008 -0.00017 0.00034
Ni8 -0.00003 0.00006 -0.00002
Cu1 -0.00059 -0.00010 -0.00002
Cu2 0.00003 0.00141 0.00035
Cu3 -0.00013 -0.00034 -0.00197
Cu4 0.00144 -0.00123 -0.00005
Cu5 0.00122 0.00023 0.00188
Cu6 0.00615 -0.00318 -0.00150
Cu7 0.00080 -0.00047 -0.00002
Cu8 -0.00009 -0.00114 -0.00032

O18 moved by 0.00157 0.00000 -0.01492; energy -149285.055416
O1 -0.00022 -0.00010 -0.00462
O2 0.00033 0.00106 -0.00465
O3 0.00008 -0.00025 -0.00332
O4 0.00036 -0.00021 -0.00463
O5 -0.01080 -0.01768 -0.01601
O6 0.00403 -0.00002 0.01903
O7 -0.00009 -0.00037 -0.00459
O8 -0.00024 -0.00080 -0.00451
O9 0.00006 -0.00041 -0.00349
O10 -0.00005 0.00027 -0.00470
O11 -0.01084 0.01768 -0.01601
O12 0.00370 0.00005 0.01880
O13 0.00021 0.00065 -0.00438
O14 -0.00097 -0.00043 -0.00473
O15 0.00016 -0.00055 0.00186
O16 -0.00001 -0.00037 -0.00464
O17 0.02363 -0.00013 -0.01940
O18 -0.01713 -0.00086 0.30762
O19 0.00037 0.00059 -0.00435
O20 0.00009 0.00071 -0.00454
O21 0.00053 -0.00022 -0.00348
O22 -0.00011 0.00005 -0.00471
O23 0.00178 0.00014 -0.00331
O24 -0.00277 0.00029 0.01922
Fe1 -0.00030 -0.00055 0.00613
Fe2 -0.00102 -0.00083 0.00645
Fe3 -0.02303 0.00004 -0.04171
Fe4 -0.00057 -0.00052 0.00613
Fe5 0.01567 -0.02480 -0.04481
Fe6 0.00140 0.00033 0.00643
Fe7 0.01598 0.02551 -0.04539
Fe8 -0.00055 0.00001 -0.01844
Ni1 0.00005 -0.00008 0.00426
Ni2 -0.00002 -0.00004 0.00296
Ni3 -0.00002 -0.00009 0.00438
Ni4 0.00007 0.00009 0.00347
Ni5 -0.00001 -0.00017 0.00422
Ni6 0.00010 0.00026 0.00332
Ni7 -0.00033 0.00063 0.00373
Ni8 0.00001 0.00004 0.00445
Cu1 -0.00075 -0.00137 0.00390
Cu2 -0.00010 0.00085 -0.00442
Cu3 -0.00093 0.00141 0.00386
Cu4 0.00052 -0.00052 -0.00428
Cu5 0.00173 0.00002 0.00417
Cu6 -0.00025 0.00137 -0.15420
Cu7 0.00021 -0.00010 0.00328
Cu8 -0.00001 -0.00044 -0.00431

O18 moved by -0.00157 0.00000 0.01492; energy -149285.055363
O1 0.00013 0.00018 0.00491
O2 -0.00054 -0.00034 0.00397
O3 0.00054 -0.00104 0.00425
O4 -0.00038 0.00009 0.00440
O5 0.01122 0.01767 0.01557
O6 -0.00407 -0.00049 -0.01875
O7 0.00011 0.00016 0.00484
O8 -0.00001 0.00039 0.00406
O9 -0.00026 0.00079 0.00417
O10 0.00028 -0.00050 0.00456
O11 0.01132 -0.01776 0.01541
O12 -0.00458 0.00075 -0.01859
O13 -0.00006 -0.00002 0.00462
O14 -0.00016 0.00046 0.00394
O15 0.00100 -0.00069 -0.00066
O16 0.00005 0.00048 0.00446
O17 -0.02296 -0.00011 0.01895
O18 0.01620 0.00008 -0.31855
O19 -0.00004 0.00012 0.00457
O20 -0.00053 -0.00029 0.00390
O21 -0.00041 0.00064 0.00423
O22 0.00013 -0.00023 0.00448
O23 -0.00129 0.00010 0.00284
O24 0.00232 0.00064 -0.01889
Fe1 0.00016 0.00016 -0.00646
Fe2 0.00121 0.00115 -0.00628
Fe3 0.02152 -0.00017 0.04097
Fe4 -0.00005 0.00007 -0.00659
Fe5 -0.01456 0.02263 0.04413
Fe6 -0.00150 -0.00054 -0.00623
Fe7 -0.01477 -0.02334 0.04433
Fe8 0.00054 0.00008 0.01866
Ni1 -0.00003 0.00000 -0.00447
Ni2 -0.00015 0.00019 -0.00272
Ni3 -0.00009 0.00004 -0.00444
Ni4 -0.00007 -0.00032 -0.00354
Ni5 -0.00001 -0.00009 -0.00442
Ni6 -0.00004 -0.00021 -0.00356
Ni7 0.00040 -0.00057 -0.00362
Ni8 -0.00002 0.00012 -0.00455
Cu1 0.00049 0.00064 -0.00398
Cu2 -0.00039 0.00109 0.00454
Cu3 0.00026 -0.00056 -0.00393
Cu4 0.00060 -0.00086 0.00446
Cu5 -0.00085 0.00003 -0.00429
Cu6 -0.00115 0.00046 0.16815
Cu7 0.00008 -0.00008 -0.00334
Cu8 0.00034 -0.00084 0.00450

O19 moved by 0.00002 -0.01500 0.00000; energy -149285.056729
O1 0.00084 -0.04187 -0.00050
O2 -0.00773 -0.00544 -0.01059
O3 -0.00066 -0.00062 0.00069
O4 0.00027 -0.00245 -0.00006
O5 0.00044 0.00026 -0.00013
O6 0.00002 -0.00027 0.00040
O7 -0.02129 -0.00572 -0.00612
O8 0.00862 -0.00590 0.01167
O9 0.00047 0.00027 0.00065
O10 -0.00674 -0.00202 -0.00902
O11 0.00031 -0.00015 0.00021
O12 -0.00046 0.00042 0.00042
O13 0.01922 -0.00538 0.00480
O14 -0.00037 0.00762 -0.00134
O15 0.00070 0.00073 0.00078
O16 0.00676 -0.00374 0.00996
O17 0.00001 -0.00021 0.00018
O18 0.00019 -0.00037 0.00030
O19 -0.00529 0.13413 0.00207
O20 -0.00174 -0.00620 -0.00167
O21 0.00021 -0.00124 0.00057
O22 -0.00118 0.00816 0.00125
O23 0.00022 0.00022 0.00004
O24 -0.00025 0.00052 0.00045
Fe1 -0.00107 0.00626 -0.00027
Fe2 0.00251 0.00002 0.00108
Fe3 -0.00009 0.00014 -0.00052
Fe4 0.00397 -0.00659 0.00204
Fe5 0.00009 -0.00005 -0.00014
Fe6 -0.00013 -0.00344 -0.00066
Fe7 -0.00010 0.00004 -0.00047
Fe8 0.00002 -0.00016 -0.00006
Ni1 -0.00273 -0.01454 0.00761
Ni2 0.00005 0.00241 -0.00022
Ni3 0.00678 -0.02644 -0.01267
Ni4 -0.00039 -0.00805 -0.00080
Ni5 -0.00094 -0.01145 0.00018
Ni6 0.00081 -0.01161 0.00167
Ni7 -0.00157 -0.00030 -0.00146
Ni8 0.00042 0.00380 0.00097
Cu1 -0.00059 -0.00083 0.00133
Cu2 -0.00030 0.00098 -0.00015
Cu3 -0.00002 -0.00007 -0.00143
Cu4 0.00060 -0.00067 -0.00021
Cu5 0.00050 0.00038 0.00008
Cu6 -0.00078 0.00096 -0.00016
Cu7 0.00013 -0.00058 -0.00058
Cu8 0.00015 -0.00071 -0.00014

O19 moved by -0.00002 0.01500 0.00000; energy -149285.056743
O1 -0.00088 0.04175 0.00072
O2 0.00761 0.00611 0.01004
O3 0.00128 -0.00066 0.00018
O4 -0.00016 0.00230 -0.00028
O5 0.00024 0.00011 -0.00009
O6 -0.00006 -0.00026 -0.00001
O7 0.02126 0.00553 0.00634
O8 -0.00873 0.00552 -0.01194
O9 -0.00068 0.00010 0.00000
O10 0.00690 0.00184 0.00880
O11 0.00044 -0.00031 -0.00060
O12 -0.00041 0.00041 -0.00010
O13 -0.01913 0.00603 -0.00465
O14 -0.00060 -0.00761 0.00033
O15 0.00044 -0.00197 0.00030
O16 -0.00683 0.00379 -0.01029
O17 0.00003 -0.00003 -0.00021
O18 0.00019 -0.00028 -0.00017
O19 0.00465 -0.13296 -0.00132
O20 0.00120 0.00652 0.00108
O21 -0.00009 0.00168 0.00015
O22 0.00110 -0.00839 -0.00138
O23 0.00023 0.00002 -0.00052
O24 -0.00023 0.00041 -0.00002
Fe1 0.00079 -0.00666 -0.00009
Fe2 -0.00233 0.00032 -0.00091
Fe3 0.00001 -0.00026 0.00005
Fe4 -0.00537 0.00476 -0.00123
Fe5 -0.00018 0.00004 0.00026
Fe6 0.00003 0.00324 0.00085
Fe7 0.00010 -0.00006 0.00023
Fe8 -0.00001 0.00025 0.00044
Ni1 0.00370 0.01636 -0.00911
Ni2 -0.00020 -0.00226 0.00045
Ni3 -0.00570 0.02437 0.01107
Ni4 -0.00028 0.00927 0.00177
Ni5 0.00122 0.01122 -0.00012
Ni6 -0.00093 0.01165 -0.00194
Ni7 0.00165 0.00036 0.00156
Ni8 -0.00035 -0.00365 -0.00097
Cu1 0.00034 0.00010 -0.00139
Cu2 -0.00020 0.00096 0.00019
Cu3 -0.00064 0.00092 0.00138
Cu4 0.00051 -0.00069 0.00031
Cu5 0.00038 -0.00032 -0.00019
Cu6 -0.00076 0.00080 0.00026
Cu7 0.00015 0.00041 0.00055
Cu8 0.00018 -0.00056 0.00025

O19 moved by -0.01299 0.00751 0.00000; energy -149285.056656
O1 0.00474 0.02075 -0.00531
O2 0.00627 -0.00346 0.00004
O3 0.00157 -0.00120 0.00043
O4 -0.00270 0.00128 -0.00058
O5 0.00026 0.00023 -0.00006
O6 -0.00002 -0.00024 0.00027
O7 -0.01564 -0.01496 0.00529
O8 -0.00183 0.00913 -0.01188
O9 0.00025 0.00065 0.00025
O10 0.00731 -0.00469 -0.00043
O11 0.00037 -0.00035 -0.00035
O12 -0.00042 0.00039 0.00020
O13 -0.03335 0.01980 -0.00016
O14 -0.00999 -0.00305 0.01202
O15 0.00010 -0.00148 0.00058
O16 0.00105 0.00746 -0.00937
O17 0.00013 -0.00004 0.00024
O18 0.00017 -0.00030 0.00011
O19 0.12614 -0.07015 0.00501
O20 -0.00390 0.00242 -0.00020
O21 -0.00111 0.00110 0.00050
O22 -0.00543 -0.00505 0.00838
O23 0.00031 0.00007 -0.00020
O24 -0.00023 0.00044 0.00025
Fe1 0.00683 -0.00425 -0.00006
Fe2 0.00100 0.00234 -0.00122
Fe3 -0.00010 -0.00017 -0.00021
Fe4 -0.00952 0.00596 -0.00072
Fe5 0.00002 0.00010 -0.00008
Fe6 -0.00283 0.00147 0.00036
Fe7 0.00019 -0.00012 -0.00018
Fe8 -0.00019 0.00016 0.00014
Ni1 -0.00918 0.00476 0.00027
Ni2 -0.00106 -0.00115 0.00135
Ni3 -0.01558 0.01686 0.01157
Ni4 -0.00998 0.00553 0.00340
Ni5 -0.02569 0.00481 -0.01443
Ni6 -0.01154 0.00670 -0.00506
Ni7 0.00198 -0.00109 0.00022
Ni8 0.00242 -0.00135 -0.00017
Cu1 0.00017 -0.00048 -0.00005
Cu2 -0.00018 0.00092 -0.00001
Cu3 -0.00036 0.00106 0.00145
Cu4 0.00059 -0.00065 0.00007
Cu5 -0.00022 -0.00033 -0.00163
Cu6 -0.00079 0.00083 -0.00002
Cu7 -0.00023 0.00016 -0.00005
Cu8 0.00010 -0.00061 0.00000

O19 moved by 0.01299 -0.00751 0.00000; energy -149285.056653
O1 -0.00484 -0.02065 0.00556
O2 -0.00655 0.00406 -0.00089
O3 -0.00094 -0.00008 0.00042
O4 0.00266 -0.00152 0.00023
O5 0.00043 0.00015 -0.00018
O6 -0.00002 -0.00029 0.00012
O7 0.01564 0.01473 -0.00507
O8 0.00150 -0.00959 0.01155
O9 -0.00045 -0.00028 0.00040
O10 -0.00701 0.00452 0.00041
O11 0.00038 -0.00011 -0.00004
O12 -0.00046 0.00044 0.00011
O13 0.03351 -0.01920 0.00037
O14 0.00886 0.00298 -0.01267
O15 0.00104 0.00024 0.00049
O16 -0.00093 -0.00731 0.00906
O17 -0.00009 -0.00020 -0.00027
O18 0.00021 -0.00035 0.00000
O19 -0.12544 0.07185 -0.00367
O20 0.00354 -0.00187 -0.00035
O21 0.00124 -0.00067 0.00021
O22 0.00546 0.00496 -0.00873
O23 0.00014 0.00017 -0.00029
O24 -0.00024 0.00049 0.00018
Fe1 -0.00691 0.00394 -0.00033
Fe2 -0.00085 -0.00203 0.00140
Fe3 0.00003 0.00004 -0.00025
Fe4 0.00889 -0.00639 0.00026
Fe5 -0.00011 -0.00011 0.00021
Fe6 0.00275 -0.00167 -0.00016
Fe7 -0.00019 0.00010 -0.00005
Fe8 0.00020 -0.00007 0.00025
Ni1 0.00904 -0.00506 -0.00029
Ni2 0.00090 0.00129 -0.00112
Ni3 0.01676 -0.01892 -0.01324
Ni4 0.00914 -0.00450 -0.00251
Ni5 0.02325 -0.00492 0.01257
Ni6 0.01324 -0.00671 0.00590
Ni7 -0.00192 0.00115 -0.00011
Ni8 -0.00248 0.00144 0.00014
Cu1 -0.00043 -0.00026 0.00000
Cu2 -0.00032 0.00101 0.00006
Cu3 -0.00032 -0.00021 -0.00150
Cu4 0.00052 -0.00071 0.00004
Cu5 0.00108 0.00038 0.00152
Cu6 -0.00075 0.00092 0.00012
Cu7 0.00052 -0.00032 0.00003
Cu8 0.00024 -0.00066 0.00012

O19 moved by 0.00157 0.00000 -0.01492; energy -149285.056493
O1 -0.00625 0.00083 0.02240
O2 -0.00674 -0.00968 -0.00885
O3 -0.00024 -0.00049 -0.00371
O4 -0.00009 0.00017 0.00247
O5 0.00042 0.00031 -0.00467
O6 -0.00001 -0.00029 -0.00430
O7 0.00691 -0.00255 0.02134
O8 -0.00893 0.01203 -0.01186
O9 0.00005 -0.00019 -0.00385
O10 -0.00646 -0.00839 -0.01055
O11 0.00044 -0.00037 -0.00470
O12 -0.00043 0.00044 -0.00439
O13 0.00559 0.00292 0.02134
O14 0.01618 -0.00090 -0.01477
O15 0.00077 -0.00012 -0.00360
O16 -0.00556 0.00898 -0.00988
O17 -0.00016 -0.00015 -0.00459
O18 0.00019 -0.00033 -0.00442
O19 -0.00884 0.00287 0.16582
O20 0.00116 0.00090 0.00115
O21 0.00054 -0.00049 -0.00542
O22 0.01113 0.00111 -0.01147
O23 0.00020 0.00006 -0.00465
O24 -0.00026 0.00046 -0.00437
Fe1 -0.00078 -0.00008 -0.02056
Fe2 0.00074 -0.00140 0.00642
Fe3 -0.00006 -0.00009 0.00486
Fe4 -0.00114 -0.00095 -0.02452
Fe5 -0.00008 -0.00008 0.00519
Fe6 -0.00011 0.00030 0.00718
Fe7 -0.00001 0.00007 0.00502
Fe8 0.00007 0.00005 0.00533
Ni1 0.00457 0.00563 -0.02615
Ni2 -0.00140 -0.00002 0.00336
Ni3 0.00815 -0.01138 -0.03171
Ni4 0.00292 -0.00277 -0.02080
Ni5 -0.00929 -0.00001 -0.02830
Ni6 -0.00404 0.00120 -0.02363
Ni7 0.00071 0.00127 0.00343
Ni8 -0.00021 0.00006 -0.01191
Cu1 -0.00053 -0.00098 0.00397
Cu2 -0.00026 0.00094 0.00385
Cu3 -0.00066 0.00120 0.00416
Cu4 0.00054 -0.00065 0.00392
Cu5 0.00144 0.00027 0.00452
Cu6 -0.00074 0.00087 0.00389
Cu7 0.00033 0.00021 0.00389
Cu8 0.00014 -0.00060 0.00414

O19 moved by -0.00157 0.00000 0.01492; energy -149285.056495
O1 0.00614 -0.00069 -0.02217
O2 0.00665 0.01058 0.00829
O3 0.00086 -0.00078 0.00459
O4 0.00010 -0.00031 -0.00257
O5 0.00026 0.00006 0.00444
O6 -0.00003 -0.00024 0.00469
O7 -0.00687 0.00236 -0.02115
O8 0.00893 -0.01273 0.01164
O9 -0.00026 0.00056 0.00450
O10 0.00654 0.00797 0.01019
O11 0.00030 -0.00009 0.00431
O12 -0.00045 0.00038 0.00470
O13 -0.00544 -0.00225 -0.02114
O14 -0.01776 0.00100 0.01435
O15 0.00038 -0.00111 0.00469
O16 0.00547 -0.00870 0.00948
O17 0.00020 -0.00010 0.00456
O18 0.00019 -0.00033 0.00454
O19 0.00913 -0.00154 -0.16578
O20 -0.00164 -0.00053 -0.00190
O21 -0.00041 0.00091 0.00611
O22 -0.01083 -0.00126 0.01094
O23 0.00025 0.00018 0.00416
O24 -0.00021 0.00047 0.00479
Fe1 0.00067 -0.00029 0.02050
Fe2 -0.00054 0.00166 -0.00624
Fe3 -0.00001 -0.00004 -0.00532
Fe4 -0.00019 -0.00081 0.02521
Fe5 -0.00001 0.00007 -0.00506
Fe6 0.00003 -0.00051 -0.00696
Fe7 0.00001 -0.00009 -0.00526
Fe8 -0.00006 0.00004 -0.00494
Ni1 -0.00393 -0.00457 0.02503
Ni2 0.00121 0.00018 -0.00314
Ni3 -0.00736 0.00984 0.03050
Ni4 -0.00348 0.00353 0.02171
Ni5 0.00835 -0.00020 0.02750
Ni6 0.00486 -0.00116 0.02406
Ni7 -0.00064 -0.00117 -0.00333
Ni8 0.00019 0.00011 0.01172
Cu1 0.00027 0.00026 -0.00402
Cu2 -0.00024 0.00100 -0.00381
Cu3 0.00000 -0.00036 -0.00422
Cu4 0.00057 -0.00071 -0.00381
Cu5 -0.00059 -0.00022 -0.00466
Cu6 -0.00080 0.00089 -0.00378
Cu7 -0.00004 -0.00039 -0.00391
Cu8 0.00019 -0.00067 -0.00402

O20 moved by 0.00002 -0.01500 0.00000; energy -149285.056224
O1 -0.00092 0.00823 0.00091
O2 0.01619 -0.00302 0.00077
O3 0.00026 -0.00068 0.00087
O4 -0.00012 -0.00150 0.00048
O5 0.00031 0.00007 0.00036
O6 -0.00012 -0.00025 0.00049
O7 0.00837 -0.00508 0.01207
O8 -0.02080 -0.00549 -0.00515
O9 -0.00008 0.00025 0.00091
O10 -0.00050 -0.00001 0.00033
O11 0.00036 -0.00031 0.00031
O12 -0.00030 0.00055 0.00089
O13 -0.00777 -0.00504 -0.01097
O14 0.00266 -0.03869 -0.00285
O15 0.00059 -0.00055 0.00106
O16 0.00097 0.00006 0.00066
O17 0.00005 -0.00019 0.00038
O18 0.00022 -0.00017 0.00056
O19 -0.00098 -0.00592 0.00065
O20 0.01167 0.20151 -0.01934
O21 0.00003 0.00016 0.00088
O22 -0.00019 0.00120 0.00059
O23 0.00018 0.00448 0.00044
O24 -0.00028 0.00033 0.00074
Fe1 -0.00213 0.00216 0.00021
Fe2 0.00020 0.00012 -0.00067
Fe3 -0.00035 0.00006 -0.00088
Fe4 -0.03813 -0.07468 0.04343
Fe5 0.00020 -0.00041 -0.00047
Fe6 -0.00004 -0.00027 -0.00067
Fe7 -0.00001 0.00022 -0.00075
Fe8 0.00007 0.00002 -0.00023
Ni1 -0.00160 0.00000 -0.00150
Ni2 -0.00008 0.00013 -0.00029
Ni3 0.00197 -0.00051 0.00063
Ni4 0.02611 -0.05632 -0.02818
Ni5 -0.00036 0.00264 -0.00026
Ni6 0.00451 -0.01095 0.00485
Ni7 -0.00002 0.00004 -0.00040
Ni8 -0.00008 -0.00273 0.00018
Cu1 0.00026 -0.00021 -0.00014
Cu2 -0.00026 0.00098 -0.00038
Cu3 -0.00070 0.00051 0.00095
Cu4 0.00057 -0.00067 -0.00043
Cu5 0.00046 -0.00045 0.00099
Cu6 -0.00077 0.00090 -0.00039
Cu7 0.00020 -0.00969 -0.00125
Cu8 0.00016 -0.00065 -0.00038

O20 moved by -0.00002 0.01500 0.00000; energy -149285.056224
O1 0.00078 -0.00819 -0.00059
O2 -0.01642 0.00367 -0.00141
O3 0.00036 -0.00060 -0.00001
O4 0.00013 0.00136 -0.00074
O5 0.00038 0.00031 -0.00063
O6 0.00008 -0.00028 -0.00012
O7 -0.00855 0.00482 -0.01201
O8 0.02072 0.00512 0.00474
O9 -0.00013 0.00012 -0.00028
O10 0.00072 -0.00022 -0.00049
O11 0.00038 -0.00016 -0.00072
O12 -0.00058 0.00028 -0.00059
O13 0.00782 0.00576 0.01110
O14 -0.00387 0.03910 0.00205
O15 0.00055 -0.00070 0.00000
O16 -0.00094 0.00003 -0.00089
O17 -0.00001 -0.00006 -0.00042
O18 0.00016 -0.00048 -0.00045
O19 0.00140 0.00681 -0.00055
O20 -0.01909 -0.20236 0.02706
O21 0.00010 0.00026 -0.00019
O22 0.00022 -0.00139 -0.00087
O23 0.00027 -0.00419 -0.00076
O24 -0.00019 0.00060 -0.00033
Fe1 0.00218 -0.00247 -0.00047
Fe2 -0.00002 0.00018 0.00087
Fe3 0.00028 -0.00019 0.00044
Fe4 0.04134 0.07931 -0.04805
Fe5 -0.00028 0.00040 0.00062
Fe6 -0.00005 0.00006 0.00091
Fe7 0.00001 -0.00024 0.00052
Fe8 -0.00007 0.00006 0.00062
Ni1 0.00162 -0.00008 0.00133
Ni2 -0.00008 0.00002 0.00053
Ni3 -0.00210 0.00048 -0.00065
Ni4 -0.02344 0.05194 0.02518
Ni5 0.00036 -0.00292 0.00009
Ni6 -0.00407 0.01084 -0.00489
Ni7 0.00008 0.00003 0.00051
Ni8 0.00008 0.00291 -0.00026
Cu1 -0.00053 -0.00052 0.00008
Cu2 -0.00024 0.00096 0.00043
Cu3 0.00005 0.00035 -0.00103
Cu4 0.00054 -0.00069 0.00055
Cu5 0.00040 0.00053 -0.00119
Cu6 -0.00077 0.00086 0.00050
Cu7 0.00018 0.00935 -0.00006
Cu8 0.00017 -0.00062 0.00052

O20 moved by -0.01299 0.00751 0.00000; energy -149285.056496
O1 -0.00776 -0.00396 0.01139
O2 -0.02639 0.01614 -0.00065
O3 0.00040 -0.00067 0.00046
O4 -0.00101 0.00051 -0.00010
O5 0.00026 0.00023 -0.00006
O6 0.00000 -0.00039 0.00045
O7 -0.00039 0.00840 -0.01108
O8 -0.01422 -0.01249 0.00281
O9 -0.00008 0.00022 0.00029
O10 0.00105 -0.00066 -0.00011
O11 0.00029 -0.00017 -0.00029
O12 -0.00053 0.00047 0.00019
O13 0.00645 -0.00345 0.00005
O14 0.00247 0.01775 -0.00293
O15 0.00052 -0.00068 0.00063
O16 0.00037 0.00052 -0.00018
O17 -0.00006 -0.00009 0.00015
O18 0.00031 -0.00038 0.00009
O19 -0.00374 0.00222 0.00053
O20 0.14259 -0.08469 0.00312
O21 -0.00001 0.00027 0.00039
O22 -0.00027 -0.00062 -0.00003
O23 0.00403 -0.00211 -0.00009
O24 -0.00012 0.00052 0.00003
Fe1 0.00485 -0.00323 -0.00013
Fe2 0.00012 0.00016 0.00008
Fe3 -0.00022 -0.00020 -0.00018
Fe4 -0.00562 0.00508 -0.00215
Fe5 -0.00003 0.00021 -0.00009
Fe6 -0.00009 -0.00009 0.00010
Fe7 0.00022 -0.00015 -0.00016
Fe8 -0.00012 0.00012 0.00015
Ni1 0.00224 -0.00137 -0.00009
Ni2 -0.00009 0.00006 0.00007
Ni3 0.00054 0.00189 -0.00070
Ni4 -0.03450 0.04917 0.02828
Ni5 -0.00135 -0.00148 0.00063
Ni6 -0.05929 0.00612 -0.02972
Ni7 0.00006 0.00003 0.00003
Ni8 -0.00231 0.00137 -0.00007
Cu1 -0.00053 -0.00016 -0.00005
Cu2 -0.00024 0.00095 -0.00004
Cu3 -0.00034 0.00014 -0.00001
Cu4 0.00055 -0.00068 0.00003
Cu5 0.00065 0.00021 -0.00011
Cu6 -0.00076 0.00087 0.00002
Cu7 -0.00811 0.00483 -0.00101
Cu8 0.00017 -0.00063 0.00006

O20 moved by 0.01299 -0.00751 0.00000; energy -149285.056487
O1 0.00768 0.00414 -0.01125
O2 0.02619 -0.01542 -0.00015
O3 0.00023 -0.00061 0.00041
O4 0.00101 -0.00065 -0.00015
O5 0.00042 0.00015 -0.00017
O6 -0.00004 -0.00014 -0.00006
O7 0.00048 -0.00855 0.01120
O8 0.01399 0.01218 -0.00328
O9 -0.00012 0.00015 0.00036
O10 -0.00082 0.00042 -0.00005
O11 0.00045 -0.00030 -0.00011
O12 -0.00034 0.00036 0.00013
O13 -0.00628 0.00416 0.00024
O14 -0.00351 -0.01765 0.00211
O15 0.00062 -0.00057 0.00046
O16 -0.00032 -0.00043 -0.00003
O17 0.00010 -0.00016 -0.00020
O18 0.00007 -0.00027 0.00003
O19 0.00400 -0.00159 -0.00037
O20 -0.14004 0.09053 0.00250
O21 0.00013 0.00016 0.00032
O22 0.00028 0.00044 -0.00022
O23 -0.00357 0.00238 -0.00021
O24 -0.00036 0.00041 0.00039
Fe1 -0.00508 0.00271 -0.00009
Fe2 0.00007 0.00015 0.00010
Fe3 0.00014 0.00006 -0.00029
Fe4 0.00445 -0.00657 0.00229
Fe5 -0.00006 -0.00023 0.00022
Fe6 0.00000 -0.00012 0.00012
Fe7 -0.00022 0.00014 -0.00008
Fe8 0.00013 -0.00003 0.00023
Ni1 -0.00223 0.00129 -0.00009
Ni2 -0.00008 0.00009 0.00016
Ni3 -0.00066 -0.00193 0.00066
Ni4 0.03634 -0.05354 -0.03103
Ni5 0.00133 0.00122 -0.00082
Ni6 0.05506 -0.00646 0.02691
Ni7 0.00001 0.00004 0.00007
Ni8 0.00230 -0.00121 -0.00001
Cu1 0.00028 -0.00057 -0.00005
Cu2 -0.00026 0.00098 0.00008
Cu3 -0.00032 0.00071 -0.00005
Cu4 0.00056 -0.00069 0.00007
Cu5 0.00021 -0.00016 -0.00001
Cu6 -0.00078 0.00089 0.00009
Cu7 0.00833 -0.00511 -0.00041
Cu8 0.00016 -0.00064 0.00006

O20 moved by 0.00157 0.00000 -0.01492; energy -149285.055518
O1 0.01689 0.00012 -0.01483
O2 0.00252 -0.00020 0.01834
O3 0.00009 -0.00044 -0.00389
O4 0.00039 -0.00029 -0.00587
O5 0.00035 0.00018 -0.00382
O6 -0.00018 0.00004 -0.00419
O7 -0.00904 0.01289 -0.01227
O8 0.00612 -0.00034 0.01867
O9 0.00016 -0.00029 -0.00409
O10 -0.00003 0.00003 -0.00457
O11 0.00050 -0.00021 -0.00407
O12 -0.00058 0.00014 -0.00428
O13 -0.00600 -0.00898 -0.00854
O14 -0.00404 0.00275 0.01858
O15 0.00052 -0.00033 -0.00380
O16 -0.00010 -0.00017 -0.00438
O17 -0.00001 0.00000 -0.00390
O18 0.00017 -0.00031 -0.00418
O19 -0.00001 -0.00087 0.00150
O20 -0.03202 -0.02466 0.29263
O21 0.00042 -0.00037 -0.00407
O22 0.00011 0.00001 -0.00464
O23 -0.00004 0.00047 0.00030
O24 0.00008 0.00047 -0.00418
Fe1 0.00001 0.00083 -0.01832
Fe2 -0.00040 0.00100 0.00659
Fe3 0.00158 -0.00009 0.00490
Fe4 0.02919 0.05216 -0.05432
Fe5 -0.00086 0.00132 0.00520
Fe6 -0.00036 0.00042 0.00627
Fe7 -0.00081 -0.00138 0.00504
Fe8 0.00003 0.00007 0.00425
Ni1 0.00073 0.00176 0.00408
Ni2 0.00022 -0.00009 0.00378
Ni3 0.00065 -0.00254 0.00390
Ni4 0.02016 -0.03496 -0.04328
Ni5 -0.00182 -0.00031 0.00362
Ni6 -0.02678 0.00066 -0.03755
Ni7 0.00003 -0.00031 0.00374
Ni8 0.00060 0.00036 0.00597
Cu1 -0.00001 -0.00021 -0.00451
Cu2 -0.00026 0.00095 0.00375
Cu3 -0.00058 0.00010 -0.00449
Cu4 0.00053 -0.00067 0.00385
Cu5 0.00024 -0.00040 -0.00446
Cu6 -0.00075 0.00086 0.00379
Cu7 0.00215 0.00164 -0.15606
Cu8 0.00018 -0.00062 0.00386

O20 moved by -0.00157 0.00000 0.01492; energy -149285.055450
O1 -0.01659 -0.00011 0.01477
O2 -0.00278 0.00087 -0.01918
O3 0.00054 -0.00085 0.00478
O4 -0.00039 0.00015 0.00564
O5 0.00033 0.00020 0.00363
O6 0.00014 -0.00057 0.00462
O7 0.00880 -0.01285 0.01229
O8 -0.00632 -0.00005 -0.01925
O9 -0.00037 0.00067 0.00476
O10 0.00027 -0.00026 0.00445
O11 0.00025 -0.00026 0.00373
O12 -0.00029 0.00069 0.00463
O13 0.00605 0.00947 0.00866
O14 0.00291 -0.00269 -0.01950
O15 0.00062 -0.00092 0.00491
O16 0.00014 0.00026 0.00420
O17 0.00005 -0.00025 0.00392
O18 0.00021 -0.00034 0.00433
O19 0.00033 0.00156 -0.00123
O20 0.03010 0.02467 -0.30537
O21 -0.00029 0.00080 0.00480
O22 -0.00009 -0.00020 0.00443
O23 0.00051 -0.00024 -0.00064
O24 -0.00055 0.00046 0.00464
Fe1 -0.00016 -0.00120 0.01790
Fe2 0.00059 -0.00070 -0.00644
Fe3 -0.00167 -0.00004 -0.00540
Fe4 -0.02845 -0.05000 0.05349
Fe5 0.00078 -0.00134 -0.00509
Fe6 0.00027 -0.00063 -0.00610
Fe7 0.00082 0.00138 -0.00531
Fe8 -0.00002 0.00002 -0.00389
Ni1 -0.00070 -0.00179 -0.00430
Ni2 -0.00038 0.00024 -0.00357
Ni3 -0.00076 0.00246 -0.00398
Ni4 -0.01913 0.03274 0.04251
Ni5 0.00177 0.00004 -0.00384
Ni6 0.02575 -0.00062 0.03720
Ni7 0.00003 0.00038 -0.00366
Ni8 -0.00060 -0.00018 -0.00607
Cu1 -0.00024 -0.00053 0.00454
Cu2 -0.00024 0.00098 -0.00374
Cu3 -0.00008 0.00076 0.00451
Cu4 0.00058 -0.00069 -0.00377
Cu5 0.00063 0.00046 0.00442
Cu6 -0.00079 0.00090 -0.00371
Cu7 -0.00179 -0.00200 0.17005
Cu8 0.00016 -0.00065 -0.00376

O21 moved by 0.00002 -0.01500 0.00000; energy -149285.056221
O1 0.00015 0.00138 -0.00063
O2 -0.00013 0.00041 -0.00097
O3 0.02172 -0.00571 0.00519
O4 0.00141 -0.00648 -0.00074
O5 0.00020 0.00033 -0.00088
O6 -0.00004 -0.00032 -0.00039
O7 0.00058 -0.00004 -0.00028
O8 -0.00009 -0.00026 -0.00071
O9 -0.01602 -0.00201 -0.00113
O10 -0.00860 -0.00573 -0.01280
O11 0.00047 -0.00022 -0.00054
O12 -0.00042 0.00027 -0.00040
O13 -0.00087 0.00035 -0.00070
O14 -0.00057 0.00007 -0.00096
O15 -0.00247 -0.03901 0.00301
O16 0.00763 -0.00551 0.01104
O17 0.00001 0.00005 -0.00053
O18 0.00016 -0.00038 -0.00037
O19 0.00034 -0.00110 -0.00059
O20 -0.00018 0.00016 -0.00090
O21 -0.01678 0.20177 0.01889
O22 0.00123 0.00827 -0.00134
O23 0.00029 -0.00001 -0.00081
O24 -0.00018 0.00477 -0.00047
Fe1 -0.00008 -0.00036 0.00066
Fe2 0.03897 -0.07511 -0.04396
Fe3 -0.00012 -0.00009 0.00020
Fe4 -0.00043 -0.00027 0.00061
Fe5 -0.00027 -0.00042 0.00068
Fe6 0.00223 0.00149 0.00040
Fe7 0.00005 0.00018 0.00056
Fe8 0.00026 0.00017 0.00090
Ni1 -0.00206 -0.00052 -0.00074
Ni2 -0.00373 -0.01156 -0.00258
Ni3 0.00155 -0.00005 0.00143
Ni4 0.00004 -0.00009 0.00045
Ni5 -0.00005 0.00282 -0.00008
Ni6 0.00006 0.00011 0.00034
Ni7 -0.02418 -0.05515 0.02753
Ni8 0.00016 -0.00284 -0.00015
Cu1 -0.00015 -0.00036 0.00048
Cu2 0.00023 0.00104 -0.00098
Cu3 -0.00032 0.00043 0.00041
Cu4 0.00023 -0.00051 0.00029
Cu5 0.00044 0.00005 0.00041
Cu6 -0.00087 0.00035 -0.00098
Cu7 0.00015 -0.00010 0.00047
Cu8 -0.00002 -0.01011 0.00172

O21 moved by -0.00002 0.01500 0.00000; energy -149285.056221
O1 -0.00024 -0.00129 0.00091
O2 -0.00008 0.00031 0.00029
O3 -0.02124 0.00445 -0.00440
O4 -0.00151 0.00650 0.00057
O5 0.00048 0.00005 0.00065
O6 0.00000 -0.00021 0.00079
O7 -0.00056 -0.00016 0.00052
O8 -0.00016 -0.00015 0.00025
O9 0.01582 0.00230 0.00173
O10 0.00902 0.00543 0.01282
O11 0.00028 -0.00024 0.00016
O12 -0.00047 0.00056 0.00074
O13 0.00103 0.00030 0.00092
O14 -0.00055 -0.00005 0.00016
O15 0.00367 0.03816 -0.00195
O16 -0.00751 0.00568 -0.01118
O17 0.00003 -0.00030 0.00051
O18 0.00022 -0.00027 0.00049
O19 -0.00003 0.00182 0.00078
O20 -0.00026 0.00026 0.00027
O21 0.02397 -0.20267 -0.02660
O22 -0.00117 -0.00852 0.00103
O23 0.00016 0.00025 0.00033
O24 -0.00029 -0.00380 0.00073
Fe1 -0.00006 -0.00004 -0.00097
Fe2 -0.04268 0.08056 0.04845
Fe3 0.00005 -0.00005 -0.00068
Fe4 -0.00019 -0.00019 -0.00105
Fe5 0.00018 0.00042 -0.00056
Fe6 -0.00252 -0.00162 -0.00021
Fe7 -0.00005 -0.00020 -0.00080
Fe8 -0.00025 -0.00008 -0.00054
Ni1 0.00210 0.00046 0.00055
Ni2 0.00311 0.01162 0.00266
Ni3 -0.00166 0.00001 -0.00147
Ni4 -0.00004 -0.00014 -0.00048
Ni5 0.00000 -0.00310 -0.00012
Ni6 -0.00001 -0.00006 -0.00055
Ni7 0.02165 0.05104 -0.02446
Ni8 -0.00018 0.00302 0.00008
Cu1 -0.00011 -0.00037 -0.00056
Cu2 -0.00074 0.00090 0.00106
Cu3 -0.00035 0.00042 -0.00046
Cu4 0.00089 -0.00085 -0.00019
Cu5 0.00043 0.00000 -0.00053
Cu6 -0.00066 0.00143 0.00117
Cu7 0.00014 -0.00007 -0.00050
Cu8 0.00028 0.00865 -0.00032

O21 moved by -0.01299 0.00751 0.00000; energy -149285.056230
O1 -0.00051 -0.00075 0.00098
O2 -0.00006 0.00027 0.00023
O3 -0.03481 0.01598 -0.00210
O4 -0.00507 0.00446 0.00057
O5 0.00040 0.00000 0.00066
O6 -0.00008 -0.00026 0.00063
O7 0.00036 0.00037 0.00048
O8 -0.00008 -0.00012 0.00025
O9 -0.00995 -0.01253 0.00170
O10 0.00822 -0.00339 0.00114
O11 0.00029 -0.00011 0.00038
O12 -0.00055 0.00051 0.00075
O13 0.00136 -0.00021 0.00082
O14 -0.00059 0.00001 0.00023
O15 0.00692 0.02061 -0.00431
O16 -0.00134 0.00927 -0.01120
O17 0.00016 -0.00022 0.00052
O18 0.00013 -0.00032 0.00068
O19 -0.00103 0.00122 0.00073
O20 -0.00033 0.00020 0.00027
O21 0.16213 -0.12184 -0.02689
O22 -0.00893 -0.00476 0.01247
O23 0.00028 0.00020 0.00013
O24 0.00347 -0.00162 0.00074
Fe1 -0.00012 -0.00007 -0.00096
Fe2 -0.04813 0.07727 0.04843
Fe3 -0.00010 -0.00013 -0.00068
Fe4 -0.00017 -0.00021 -0.00104
Fe5 0.00020 0.00016 -0.00068
Fe6 0.00252 0.00127 -0.00032
Fe7 0.00020 -0.00006 -0.00082
Fe8 -0.00048 0.00007 -0.00045
Ni1 0.00260 -0.00149 -0.00016
Ni2 -0.05372 0.00687 -0.02372
Ni3 0.00065 0.00133 -0.00146
Ni4 -0.00003 -0.00012 -0.00047
Ni5 -0.00148 -0.00166 0.00057
Ni6 0.00000 -0.00004 -0.00058
Ni7 -0.01147 0.00304 0.00257
Ni8 -0.00246 0.00170 0.00006
Cu1 -0.00012 -0.00038 -0.00055
Cu2 -0.00079 0.00115 0.00119
Cu3 -0.00034 0.00043 -0.00050
Cu4 0.00053 -0.00106 -0.00016
Cu5 0.00044 0.00001 -0.00055
Cu6 -0.00047 0.00127 0.00107
Cu7 0.00015 -0.00008 -0.00048
Cu8 -0.00789 0.00392 -0.00014

O21 moved by 0.01299 -0.00751 0.00000; energy -149285.056235
O1 0.00041 0.00084 -0.00071
O2 -0.00015 0.00044 -0.00091
O3 0.03505 -0.01712 0.00295
O4 0.00496 -0.00444 -0.00075
O5 0.00029 0.00038 -0.00089
O6 0.00004 -0.00027 -0.00024
O7 -0.00035 -0.00057 -0.00024
O8 -0.00018 -0.00029 -0.00072
O9 0.00981 0.01285 -0.00109
O10 -0.00795 0.00307 -0.00135
O11 0.00045 -0.00036 -0.00077
O12 -0.00032 0.00032 -0.00041
O13 -0.00121 0.00085 -0.00060
O14 -0.00053 0.00001 -0.00103
O15 -0.00572 -0.02172 0.00532
O16 0.00127 -0.00921 0.01106
O17 -0.00013 -0.00003 -0.00055
O18 0.00025 -0.00033 -0.00055
O19 0.00135 -0.00050 -0.00054
O20 -0.00011 0.00022 -0.00090
O21 -0.16435 0.11548 0.01924
O22 0.00890 0.00439 -0.01255
O23 0.00017 0.00004 -0.00060
O24 -0.00399 0.00257 -0.00047
Fe1 -0.00003 -0.00033 0.00065
Fe2 0.04582 -0.07104 -0.04394
Fe3 0.00003 -0.00001 0.00021
Fe4 -0.00045 -0.00025 0.00059
Fe5 -0.00030 -0.00016 0.00079
Fe6 -0.00258 -0.00127 0.00050
Fe7 -0.00020 0.00004 0.00057
Fe8 0.00049 0.00003 0.00081
Ni1 -0.00256 0.00143 -0.00004
Ni2 0.05841 -0.00657 0.02687
Ni3 -0.00075 -0.00137 0.00142
Ni4 0.00002 -0.00010 0.00044
Ni5 0.00144 0.00139 -0.00076
Ni6 0.00005 0.00009 0.00037
Ni7 0.01185 -0.00261 -0.00263
Ni8 0.00243 -0.00153 -0.00013
Cu1 -0.00014 -0.00035 0.00048
Cu2 0.00027 0.00079 -0.00106
Cu3 -0.00033 0.00042 0.00044
Cu4 0.00057 -0.00032 0.00026
Cu5 0.00043 0.00004 0.00043
Cu6 -0.00107 0.00050 -0.00093
Cu7 0.00014 -0.00010 0.00045
Cu8 0.00842 -0.00522 0.00154

O21 moved by 0.00157 0.00000 -0.01492; energy -149285.055455
O1 0.00005 -0.00001 -0.00445
O2 0.00017 0.00079 -0.00478
O3 0.00691 -0.00085 0.01894
O4 0.00001 0.00067 0.00095
O5 0.00019 0.00048 -0.00457
O6 0.00010 -0.00030 -0.00367
O7 -0.00021 -0.00027 -0.00436
O8 -0.00040 -0.00054 -0.00464
O9 0.00291 0.00040 0.01912
O10 -0.00885 -0.01347 -0.01302
O11 0.00022 -0.00053 -0.00462
O12 -0.00043 0.00042 -0.00369
O13 -0.00002 0.00054 -0.00421
O14 -0.00063 -0.00043 -0.00483
O15 -0.00318 -0.00326 0.01950
O16 -0.00605 0.00887 -0.00822
O17 0.00000 -0.00011 -0.00428
O18 0.00019 -0.00043 -0.00387
O19 0.00058 0.00056 -0.00568
O20 0.00014 0.00075 -0.00477
O21 -0.03118 0.02469 0.30450
O22 0.01685 0.00006 -0.01491
O23 0.00054 0.00012 -0.00467
O24 -0.00043 0.00001 0.00070
Fe1 -0.00034 -0.00056 0.00617
Fe2 0.02962 -0.04957 -0.05344
Fe3 -0.00002 -0.00006 0.00385
Fe4 -0.00077 -0.00090 0.00643
Fe5 -0.00084 -0.00136 0.00526
Fe6 0.00036 -0.00158 -0.01760
Fe7 -0.00082 0.00134 0.00505
Fe8 0.00162 0.00002 0.00537
Ni1 0.00057 0.00235 0.00384
Ni2 -0.02559 0.00182 -0.03721
Ni3 0.00068 -0.00177 0.00421
Ni4 -0.00003 0.00030 0.00363
Ni5 -0.00208 0.00029 0.00360
Ni6 0.00031 0.00027 0.00351
Ni7 0.01767 0.03226 -0.04250
Ni8 0.00058 -0.00038 0.00594
Cu1 -0.00015 -0.00038 0.00380
Cu2 -0.00044 0.00132 -0.00448
Cu3 -0.00034 0.00044 0.00374
Cu4 0.00067 -0.00083 -0.00435
Cu5 0.00046 0.00004 0.00371
Cu6 -0.00100 0.00124 -0.00442
Cu7 0.00016 -0.00010 0.00382
Cu8 0.00218 -0.00214 -0.16837

O21 moved by -0.00157 0.00000 0.01492; energy -149285.055524
O1 -0.00014 0.00011 0.00467
O2 -0.00037 -0.00006 0.00406
O3 -0.00631 -0.00041 -0.01797
O4 -0.00001 -0.00084 -0.00129
O5 0.00049 -0.00010 0.00430
O6 -0.00013 -0.00023 0.00401
O7 0.00022 0.00007 0.00455
O8 0.00014 0.00013 0.00414
O9 -0.00308 -0.00007 -0.01833
O10 0.00933 0.01346 0.01307
O11 0.00053 0.00006 0.00419
O12 -0.00045 0.00041 0.00396
O13 0.00017 0.00010 0.00438
O14 -0.00049 0.00045 0.00399
O15 0.00432 0.00205 -0.01832
O16 0.00620 -0.00891 0.00810
O17 0.00004 -0.00013 0.00422
O18 0.00019 -0.00022 0.00394
O19 -0.00027 0.00017 0.00585
O20 -0.00058 -0.00033 0.00410
O21 0.03279 -0.02477 -0.29187
O22 -0.01723 -0.00031 0.01499
O23 -0.00009 0.00012 0.00415
O24 -0.00007 0.00090 -0.00042
Fe1 0.00019 0.00016 -0.00642
Fe2 -0.03088 0.05258 0.05409
Fe3 -0.00005 -0.00007 -0.00428
Fe4 0.00015 0.00044 -0.00681
Fe5 0.00074 0.00134 -0.00510
Fe6 -0.00045 0.00140 0.01795
Fe7 0.00081 -0.00134 -0.00526
Fe8 -0.00159 0.00007 -0.00496
Ni1 -0.00055 -0.00247 -0.00398
Ni2 0.02646 -0.00175 0.03762
Ni3 -0.00080 0.00177 -0.00421
Ni4 0.00002 -0.00053 -0.00362
Ni5 0.00207 -0.00056 -0.00374
Ni6 -0.00026 -0.00022 -0.00368
Ni7 -0.01857 -0.03415 0.04332
Ni8 -0.00062 0.00056 -0.00598
Cu1 -0.00011 -0.00035 -0.00383
Cu2 -0.00006 0.00063 0.00445
Cu3 -0.00033 0.00041 -0.00376
Cu4 0.00043 -0.00054 0.00436
Cu5 0.00041 0.00001 -0.00380
Cu6 -0.00054 0.00052 0.00445
Cu7 0.00013 -0.00007 -0.00382
Cu8 -0.00190 0.00069 0.15458

O22 moved by 0.00002 -0.01500 0.00000; energy -149285.056675
O1 0.00006 -0.00254 0.00014
O2 0.00041 0.00034 -0.00010
O3 0.00754 -0.00533 0.01512
O4 0.00058 -0.04172 -0.00099
O5 0.00032 0.00020 0.00005
O6 -0.00010 -0.00023 0.00050
O7 -0.00671 -0.00275 -0.00818
O8 -0.00104 -0.00017 -0.00012
O9 -0.00688 -0.00512 -0.01325
O10 -0.02225 -0.00673 -0.00565
O11 0.00041 -0.00023 -0.00009
O12 -0.00030 0.00045 0.00000
O13 0.00636 -0.00387 0.00916
O14 -0.00039 -0.00138 -0.00029
O15 -0.00154 -0.00806 -0.00072
O16 0.01976 -0.00583 0.00429
O17 0.00002 -0.00006 0.00013
O18 0.00018 -0.00023 0.00019
O19 -0.00078 0.00866 0.00111
O20 -0.00009 0.00151 -0.00020
O21 -0.00042 0.00861 0.00058
O22 -0.00534 0.14166 0.00103
O23 0.00022 0.00007 -0.00011
O24 -0.00025 0.00035 0.00033
Fe1 0.00015 0.00319 -0.00053
Fe2 0.00778 -0.00462 0.00100
Fe3 -0.00006 0.00017 -0.00039
Fe4 0.00195 -0.00060 0.00099
Fe5 0.00012 -0.00001 0.00000
Fe6 0.00210 -0.01259 0.00264
Fe7 -0.00012 0.00000 -0.00038
Fe8 -0.00002 -0.00020 0.00005
Ni1 0.00844 -0.02765 -0.01343
Ni2 -0.00051 0.00462 -0.00005
Ni3 -0.00664 -0.02007 0.01143
Ni4 -0.00148 -0.00066 -0.00122
Ni5 0.00044 0.00279 0.00068
Ni6 -0.00005 -0.00206 -0.00043
Ni7 -0.00037 -0.00909 -0.00261
Ni8 -0.00114 -0.01056 -0.00016
Cu1 -0.00009 -0.00037 -0.00022
Cu2 0.00020 0.00069 -0.00153
Cu3 -0.00038 0.00042 -0.00011
Cu4 -0.00017 -0.00097 0.00182
Cu5 0.00042 -0.00005 -0.00018
Cu6 -0.00075 0.00044 -0.00025
Cu7 0.00014 -0.00001 -0.00012
Cu8 0.00018 -0.00017 0.00008

O22 moved by -0.00002 0.01500 0.00000; energy -149285.056671
O1 -0.00025 0.00265 0.00020
O2 -0.00062 0.00038 -0.00059
O3 -0.00705 0.00400 -0.01446
O4 -0.00061 0.04181 0.00078
O5 0.00037 0.00018 -0.00030
O6 0.00006 -0.00030 -0.00012
O7 0.00680 0.00251 0.00849
O8 0.00079 -0.00024 -0.00035
O9 0.00658 0.00554 0.01375
O10 0.02253 0.00650 0.00552
O11 0.00033 -0.00023 -0.00031
O12 -0.00057 0.00037 0.00030
O13 -0.00612 0.00454 -0.00884
O14 -0.00073 0.00140 -0.00053
O15 0.00282 0.00690 0.00175
O16 -0.01966 0.00591 -0.00446
O17 0.00002 -0.00018 -0.00017
O18 0.00020 -0.00042 -0.00008
O19 0.00120 -0.00789 -0.00104
O20 -0.00035 -0.00109 -0.00044
O21 0.00042 -0.00818 0.00032
O22 0.00647 -0.14216 -0.00232
O23 0.00023 0.00018 -0.00038
O24 -0.00023 0.00057 0.00009
Fe1 -0.00031 -0.00358 0.00023
Fe2 -0.00685 0.00625 -0.00195
Fe3 -0.00002 -0.00030 -0.00007
Fe4 -0.00257 0.00011 -0.00140
Fe5 -0.00020 0.00001 0.00013
Fe6 -0.00220 0.01237 -0.00246
Fe7 0.00012 -0.00002 0.00014
Fe8 0.00002 0.00029 0.00034
Ni1 -0.00966 0.02971 0.01497
Ni2 0.00042 -0.00446 0.00033
Ni3 0.00551 0.01799 -0.00997
Ni4 0.00146 0.00044 0.00121
Ni5 -0.00055 -0.00305 -0.00093
Ni6 0.00011 0.00210 0.00025
Ni7 0.00106 0.00786 0.00182
Ni8 0.00087 0.01069 -0.00011
Cu1 -0.00017 -0.00036 0.00016
Cu2 -0.00070 0.00124 0.00158
Cu3 -0.00029 0.00043 0.00007
Cu4 0.00127 -0.00040 -0.00171
Cu5 0.00044 0.00011 0.00007
Cu6 -0.00078 0.00131 0.00037
Cu7 0.00015 -0.00016 0.00010
Cu8 0.00014 -0.00111 0.00003

O22 moved by -0.01299 0.00751 0.00000; energy -149285.056703
O1 -0.00154 0.00148 0.00034
O2 0.00042 0.00114 -0.00067
O3 -0.00011 0.00821 -0.01473
O4 0.00491 0.02012 -0.00456
O5 0.00037 0.00015 -0.00031
O6 -0.00003 -0.00035 -0.00015
O7 0.00679 -0.00490 -0.00068
O8 0.00122 -0.00098 -0.00039
O9 0.00686 -0.00438 0.00011
O10 -0.01686 -0.01616 0.00558
O11 0.00037 -0.00020 -0.00034
O12 -0.00054 0.00046 0.00000
O13 0.00074 0.00821 -0.00851
O14 -0.00203 0.00080 -0.00059
O15 -0.00703 0.00127 0.00177
O16 -0.03548 0.02118 0.00088
O17 0.00003 -0.00015 -0.00021
O18 0.00027 -0.00038 -0.00011
O19 -0.00536 -0.00482 0.00851
O20 -0.00067 -0.00062 -0.00033
O21 -0.00804 -0.00291 0.01416
O22 0.11509 -0.07667 -0.00603
O23 0.00019 0.00015 -0.00040
O24 -0.00013 0.00056 0.00034
Fe1 -0.00182 -0.00190 0.00176
Fe2 -0.00994 0.00826 -0.00254
Fe3 -0.00010 -0.00017 0.00007
Fe4 0.00066 0.00205 -0.00169
Fe5 0.00004 0.00014 0.00016
Fe6 0.00033 0.00897 -0.00058
Fe7 0.00021 -0.00015 0.00007
Fe8 -0.00024 0.00015 0.00038
Ni1 -0.02096 0.02348 0.01519
Ni2 0.00378 -0.00260 0.00027
Ni3 -0.00958 0.00437 0.00002
Ni4 0.00184 -0.00107 0.00001
Ni5 0.00278 -0.00116 -0.00079
Ni6 -0.00176 0.00101 0.00014
Ni7 -0.00761 0.00284 0.00169
Ni8 -0.01638 0.00419 -0.00865
Cu1 -0.00009 -0.00033 0.00020
Cu2 -0.00029 0.00150 0.00163
Cu3 -0.00027 0.00039 0.00012
Cu4 0.00096 -0.00090 0.00007
Cu5 0.00037 0.00005 0.00009
Cu6 -0.00113 0.00111 0.00039
Cu7 0.00012 -0.00013 0.00006
Cu8 -0.00046 -0.00112 -0.00171

O22 moved by 0.01299 -0.00751 0.00000; energy -149285.056706
O1 0.00150 -0.00130 0.00000
O2 -0.00064 -0.00043 -0.00002
O3 0.00086 -0.00939 0.01539
O4 -0.00492 -0.02032 0.00434
O5 0.00031 0.00022 0.00007
O6 -0.00001 -0.00018 0.00053
O7 -0.00684 0.00464 0.00079
O8 -0.00147 0.00057 -0.00007
O9 -0.00700 0.00486 0.00073
O10 0.01706 0.01589 -0.00572
O11 0.00037 -0.00027 -0.00005
O12 -0.00034 0.00037 0.00031
O13 -0.00068 -0.00764 0.00882
O14 0.00090 -0.00079 -0.00024
O15 0.00803 -0.00259 -0.00074
O16 0.03537 -0.02096 -0.00105
O17 0.00001 -0.00010 0.00018
O18 0.00012 -0.00027 0.00023
O19 0.00568 0.00545 -0.00825
O20 0.00022 0.00103 -0.00031
O21 0.00817 0.00344 -0.01360
O22 -0.11537 0.07536 0.00468
O23 0.00026 0.00010 -0.00009
O24 -0.00034 0.00037 0.00008
Fe1 0.00166 0.00152 -0.00205
Fe2 0.01013 -0.00795 0.00271
Fe3 0.00003 0.00004 -0.00053
Fe4 -0.00126 -0.00252 0.00127
Fe5 -0.00013 -0.00015 -0.00003
Fe6 -0.00186 -0.00916 -0.00024
Fe7 -0.00021 0.00013 -0.00031
Fe8 0.00025 -0.00006 0.00001
Ni1 0.01969 -0.02141 -0.01362
Ni2 -0.00398 0.00269 0.00001
Ni3 0.00964 -0.00417 -0.00026
Ni4 -0.00185 0.00086 -0.00003
Ni5 -0.00275 0.00098 0.00054
Ni6 0.00181 -0.00097 -0.00032
Ni7 0.00848 -0.00396 -0.00247
Ni8 0.01857 -0.00420 0.01002
Cu1 -0.00016 -0.00040 -0.00026
Cu2 -0.00021 0.00044 -0.00157
Cu3 -0.00040 0.00046 -0.00017
Cu4 0.00016 -0.00046 0.00003
Cu5 0.00049 0.00000 -0.00020
Cu6 -0.00041 0.00064 -0.00027
Cu7 0.00017 -0.00004 -0.00008
Cu8 0.00079 -0.00015 0.00183

O22 moved by 0.00157 0.00000 -0.01492; energy -149285.056453
O1 0.00028 0.00031 0.00221
O2 0.00016 0.00098 -0.00474
O3 -0.00780 0.01203 -0.01478
O4 -0.00711 0.00106 0.02200
O5 0.00035 0.00022 -0.00487
O6 0.00008 -0.00041 -0.00443
O7 -0.00588 -0.00805 -0.00949
O8 -0.00061 -0.00068 -0.00458
O9 -0.00634 -0.01138 -0.01223
O10 0.00668 -0.00344 0.02103
O11 0.00040 -0.00027 -0.00492
O12 -0.00030 0.00056 -0.00458
O13 -0.00469 0.00878 -0.00880
O14 -0.00055 -0.00057 -0.00625
O15 0.00143 -0.00011 0.00169
O16 0.00535 0.00397 0.02108
O17 -0.00002 -0.00011 -0.00475
O18 0.00021 -0.00035 -0.00452
O19 0.01135 0.00179 -0.01095
O20 0.00035 0.00095 -0.00481
O21 0.01498 -0.00112 -0.01503
O22 -0.01859 0.00186 0.17053
O23 0.00023 0.00011 -0.00496
O24 -0.00045 0.00042 -0.00458
Fe1 -0.00214 -0.00048 0.00596
Fe2 -0.00195 0.00037 -0.02827
Fe3 -0.00007 -0.00007 0.00508
Fe4 0.00015 -0.00280 0.00654
Fe5 -0.00005 -0.00009 0.00542
Fe6 0.00233 0.00241 -0.02701
Fe7 -0.00001 0.00005 0.00523
Fe8 0.00005 0.00004 0.00553
Ni1 0.00856 -0.01249 -0.03176
Ni2 -0.00069 0.00043 -0.01297
Ni3 0.00528 0.00669 -0.02619
Ni4 0.00055 0.00154 0.00335
Ni5 -0.00049 -0.00014 -0.01100
Ni6 0.00036 0.00017 0.00439
Ni7 0.00297 -0.00318 -0.02268
Ni8 -0.00403 -0.00007 -0.02394
Cu1 -0.00013 -0.00039 0.00405
Cu2 -0.00079 0.00179 0.00417
Cu3 -0.00033 0.00046 0.00400
Cu4 -0.00018 -0.00137 0.00430
Cu5 0.00048 0.00006 0.00412
Cu6 -0.00085 0.00111 0.00369
Cu7 0.00014 -0.00009 0.00409
Cu8 0.00125 -0.00035 0.00464

O22 moved by -0.00157 0.00000 0.01492; energy -149285.056450
O1 -0.00038 -0.00022 -0.00211
O2 -0.00037 -0.00026 0.00404
O3 0.00818 -0.01295 0.01531
O4 0.00711 -0.00124 -0.02224
O5 0.00034 0.00015 0.00463
O6 -0.00011 -0.00012 0.00481
O7 0.00602 0.00802 0.00989
O8 0.00036 0.00027 0.00410
O9 0.00602 0.01146 0.01266
O10 -0.00643 0.00320 -0.02113
O11 0.00035 -0.00019 0.00452
O12 -0.00057 0.00027 0.00489
O13 0.00494 -0.00830 0.00916
O14 -0.00058 0.00059 0.00545
O15 -0.00027 -0.00111 -0.00057
O16 -0.00528 -0.00389 -0.02128
O17 0.00005 -0.00014 0.00471
O18 0.00018 -0.00030 0.00464
O19 -0.01130 -0.00110 0.01140
O20 -0.00080 -0.00054 0.00416
O21 -0.01443 0.00146 0.01536
O22 0.01903 -0.00269 -0.17040
O23 0.00022 0.00013 0.00447
O24 -0.00003 0.00050 0.00499
Fe1 0.00203 0.00008 -0.00623
Fe2 0.00279 0.00120 0.02733
Fe3 -0.00001 -0.00006 -0.00554
Fe4 -0.00078 0.00239 -0.00695
Fe5 -0.00004 0.00008 -0.00528
Fe6 -0.00332 -0.00256 0.02648
Fe7 0.00001 -0.00007 -0.00546
Fe8 -0.00004 0.00005 -0.00514
Ni1 -0.00947 0.01402 0.03279
Ni2 0.00051 -0.00028 0.01305
Ni3 -0.00604 -0.00798 0.02713
Ni4 -0.00056 -0.00179 -0.00336
Ni5 0.00047 -0.00012 0.01093
Ni6 -0.00032 -0.00013 -0.00459
Ni7 -0.00235 0.00231 0.02188
Ni8 0.00477 0.00019 0.02443
Cu1 -0.00012 -0.00034 -0.00410
Cu2 0.00028 0.00016 -0.00412
Cu3 -0.00033 0.00039 -0.00404
Cu4 0.00127 -0.00001 -0.00419
Cu5 0.00039 -0.00001 -0.00424
Cu6 -0.00069 0.00066 -0.00359
Cu7 0.00015 -0.00009 -0.00411
Cu8 -0.00090 -0.00092 -0.00451

O23 moved by 0.00002 -0.01500 0.00000; energy -149285.056583
O1 -0.00011 -0.00007 0.00018
O2 -0.00014 0.00022 -0.00035
O3 0.00021 -0.00062 0.00074
O4 -0.00001 -0.00001 -0.00011
O5 0.01978 -0.00624 0.00170
O6 0.00987 -0.00846 0.01885
O7 -0.00008 -0.00006 -0.00004
O8 -0.00009 -0.00034 -0.00035
O9 0.00004 0.00019 0.00005
O10 0.00016 -0.00012 -0.00011
O11 -0.01939 -0.00671 -0.00193
O12 -0.01011 -0.00782 -0.01816
O13 0.00016 0.00039 0.00024
O14 -0.00058 0.00003 -0.00051
O15 0.00058 -0.00048 0.00057
O16 -0.00001 0.00005 -0.00008
O17 0.00014 -0.04047 0.00018
O18 0.00005 -0.01593 0.00005
O19 0.00016 0.00045 0.00005
O20 -0.00030 0.00455 -0.00006
O21 0.00008 0.00008 0.00036
O22 0.00001 -0.00015 -0.00013
O23 0.00280 0.15380 -0.00445
O24 -0.00019 0.00908 0.00010
Fe1 -0.00003 -0.00014 -0.00009
Fe2 -0.00010 0.00016 -0.00004
Fe3 0.00016 -0.01306 -0.00015
Fe4 -0.00029 -0.00011 -0.00028
Fe5 0.00905 -0.02909 -0.01720
Fe6 -0.00007 0.00028 0.00012
Fe7 -0.01186 -0.03342 0.02068
Fe8 -0.00011 0.00556 0.00013
Ni1 0.00003 -0.00004 -0.00009
Ni2 -0.00009 -0.00012 0.00012
Ni3 -0.00007 0.00000 -0.00002
Ni4 0.00016 -0.00031 0.00023
Ni5 -0.00001 -0.00015 -0.00010
Ni6 -0.00003 0.00017 -0.00010
Ni7 0.00015 0.00003 0.00017
Ni8 -0.00001 0.00011 -0.00005
Cu1 0.00043 -0.00040 -0.00038
Cu2 0.00040 0.00035 -0.00190
Cu3 -0.00085 0.00041 0.00029
Cu4 -0.00003 -0.00131 0.00196
Cu5 0.00047 -0.00078 -0.00008
Cu6 -0.00076 0.00012 0.00002
Cu7 0.00017 -0.00935 -0.00002
Cu8 0.00019 -0.00013 0.00006

O23 moved by -0.00002 0.01500 0.00000; energy -149285.056587
O1 0.00001 0.00015 0.00009
O2 -0.00008 0.00051 -0.00034
O3 0.00041 -0.00066 0.00016
O4 -0.00001 -0.00012 -0.00013
O5 -0.01921 0.00669 -0.00199
O6 -0.00975 0.00800 -0.01824
O7 0.00009 -0.00015 0.00028
O8 -0.00016 -0.00007 -0.00010
O9 -0.00025 0.00017 0.00061
O10 0.00007 -0.00011 -0.00004
O11 0.02002 0.00618 0.00150
O12 0.00940 0.00858 0.01870
O13 -0.00001 0.00025 -0.00001
O14 -0.00054 -0.00001 -0.00029
O15 0.00056 -0.00077 0.00053
O16 0.00005 0.00006 -0.00012
O17 -0.00004 0.04023 -0.00022
O18 0.00013 0.01528 0.00002
O19 0.00017 0.00025 0.00016
O20 -0.00012 -0.00412 -0.00075
O21 0.00005 0.00034 0.00036
O22 0.00001 -0.00003 -0.00011
O23 0.00238 -0.15362 -0.00274
O24 -0.00027 -0.00815 0.00026
Fe1 -0.00011 -0.00025 -0.00022
Fe2 0.00029 0.00015 0.00022
Fe3 -0.00048 0.01294 -0.00037
Fe4 -0.00034 -0.00034 -0.00017
Fe5 -0.01126 0.03200 0.01998
Fe6 -0.00002 -0.00049 0.00008
Fe7 0.00970 0.03044 -0.01822
Fe8 -0.00001 -0.00547 0.00022
Ni1 -0.00001 -0.00004 -0.00011
Ni2 -0.00008 0.00027 0.00012
Ni3 -0.00004 -0.00004 -0.00002
Ni4 -0.00017 0.00008 -0.00029
Ni5 -0.00001 -0.00011 -0.00010
Ni6 0.00008 -0.00013 -0.00014
Ni7 -0.00009 0.00005 -0.00005
Ni8 0.00000 0.00005 -0.00004
Cu1 -0.00069 -0.00033 0.00034
Cu2 -0.00088 0.00158 0.00195
Cu3 0.00017 0.00044 -0.00032
Cu4 0.00115 -0.00005 -0.00185
Cu5 0.00040 0.00083 0.00006
Cu6 -0.00079 0.00164 0.00008
Cu7 0.00005 0.00917 0.00122
Cu8 0.00014 -0.00114 0.00006

O23 moved by -0.01299 0.00751 0.00000; energy -149285.056581
O1 0.00009 0.00010 -0.00005
O2 -0.00016 0.00041 -0.00036
O3 0.00028 -0.00073 0.00016
O4 -0.00001 -0.00009 -0.00015
O5 -0.03441 0.02029 -0.00018
O6 -0.00240 0.01231 -0.01831
O7 0.00001 -0.00024 0.00031
O8 -0.00015 -0.00009 -0.00019
O9 -0.00021 0.00026 0.00033
O10 0.00011 -0.00008 -0.00003
O11 -0.01509 -0.01406 0.00162
O12 0.00698 -0.00391 0.00011
O13 0.00000 0.00037 0.00012
O14 -0.00067 -0.00002 -0.00040
O15 0.00071 -0.00068 0.00053
O16 0.00005 0.00003 -0.00010
O17 0.00416 0.02017 -0.00191
O18 -0.01325 0.00752 -0.00006
O19 0.00024 0.00030 0.00012
O20 0.00360 -0.00199 -0.00043
O21 0.00015 0.00033 0.00064
O22 -0.00002 -0.00007 -0.00012
O23 0.13263 -0.07854 -0.00281
O24 -0.01214 -0.00395 0.01873
Fe1 -0.00007 -0.00021 -0.00017
Fe2 0.00041 -0.00006 0.00006
Fe3 -0.03125 0.00676 -0.01805
Fe4 -0.00025 -0.00032 -0.00021
Fe5 -0.02229 0.02573 0.01998
Fe6 -0.00014 -0.00028 0.00023
Fe7 -0.01117 0.00682 -0.00025
Fe8 0.00491 -0.00269 0.00015
Ni1 -0.00004 -0.00002 -0.00009
Ni2 -0.00025 0.00017 0.00012
Ni3 -0.00008 -0.00006 -0.00002
Ni4 0.00000 0.00011 -0.00028
Ni5 0.00003 -0.00011 -0.00012
Ni6 -0.00013 -0.00009 0.00011
Ni7 0.00008 0.00015 -0.00005
Ni8 0.00004 0.00006 -0.00006
Cu1 -0.00101 0.00014 0.00005
Cu2 -0.00047 0.00183 0.00194
Cu3 -0.00055 0.00005 -0.00036
Cu4 0.00100 -0.00092 0.00005
Cu5 0.00064 0.00038 0.00032
Cu6 -0.00142 0.00127 0.00007
Cu7 -0.00787 0.00462 0.00083
Cu8 -0.00067 -0.00084 -0.00185

O23 moved by 0.01299 -0.00751 0.00000; energy -149285.056585
O1 -0.00018 -0.00002 0.00032
O2 -0.00005 0.00031 -0.00034
O3 0.00034 -0.00054 0.00074
O4 -0.00001 -0.00004 -0.00009
O5 0.03506 -0.01997 -0.00008
O6 0.00222 -0.01295 0.01893
O7 0.00000 0.00003 -0.00007
O8 -0.00010 -0.00032 -0.00026
O9 0.00000 0.00011 0.00033
O10 0.00012 -0.00016 -0.00011
O11 0.01595 0.01366 -0.00206
O12 -0.00787 0.00473 0.00013
O13 0.00015 0.00027 0.00011
O14 -0.00046 0.00004 -0.00038
O15 0.00043 -0.00056 0.00057
O16 -0.00001 0.00008 -0.00010
O17 -0.00413 -0.02028 0.00183
O18 0.01373 -0.00800 0.00013
O19 0.00008 0.00041 0.00009
O20 -0.00404 0.00242 -0.00039
O21 -0.00002 0.00009 0.00008
O22 0.00004 -0.00011 -0.00013
O23 -0.13454 0.07467 -0.00440
O24 0.01165 0.00471 -0.01808
Fe1 -0.00008 -0.00020 -0.00014
Fe2 -0.00023 0.00037 0.00011
Fe3 0.03485 -0.00651 0.02027
Fe4 -0.00037 -0.00014 -0.00024
Fe5 0.02073 -0.02244 -0.01720
Fe6 0.00005 0.00007 -0.00003
Fe7 0.01129 -0.00663 -0.00005
Fe8 -0.00484 0.00289 0.00020
Ni1 0.00005 -0.00006 -0.00010
Ni2 0.00009 -0.00002 0.00012
Ni3 -0.00003 0.00001 -0.00003
Ni4 0.00000 -0.00034 0.00022
Ni5 -0.00005 -0.00014 -0.00008
Ni6 0.00018 0.00014 -0.00034
Ni7 -0.00002 -0.00007 0.00017
Ni8 -0.00005 0.00010 -0.00003
Cu1 0.00075 -0.00087 -0.00002
Cu2 -0.00004 0.00010 -0.00190
Cu3 -0.00011 0.00080 0.00032
Cu4 0.00011 -0.00044 0.00005
Cu5 0.00022 -0.00033 -0.00042
Cu6 -0.00012 0.00049 0.00003
Cu7 0.00819 -0.00474 0.00037
Cu8 0.00100 -0.00044 0.00197

O23 moved by 0.00157 0.00000 -0.01492; energy -149285.055414
O1 0.00013 -0.00006 -0.00466
O2 0.00023 0.00086 -0.00404
O3 0.00027 -0.00053 -0.00384
O4 0.00014 -0.00028 -0.00471
O5 0.00442 -0.00004 0.01846
O6 -0.01095 0.01703 -0.01541
O7 -0.00024 -0.00003 -0.00467
O8 -0.00012 -0.00063 -0.00389
O9 0.00035 -0.00019 -0.00405
O10 0.00004 0.00006 -0.00484
O11 0.00434 -0.00008 0.01866
O12 -0.01129 -0.01678 -0.01550
O13 0.00005 0.00035 -0.00446
O14 -0.00082 -0.00024 -0.00402
O15 0.00041 -0.00037 -0.00361
O16 0.00014 -0.00018 -0.00468
O17 -0.00258 -0.00034 0.01910
O18 0.00187 -0.00033 -0.00301
O19 0.00037 0.00063 -0.00430
O20 -0.00028 0.00081 0.00010
O21 0.00015 -0.00037 -0.00409
O22 -0.00009 0.00005 -0.00487
O23 -0.01490 -0.00070 0.31208
O24 0.02202 0.00046 -0.01862
Fe1 -0.00033 -0.00048 0.00521
Fe2 -0.00024 0.00081 0.00641
Fe3 -0.02186 0.00005 -0.04143
Fe4 -0.00172 -0.00264 0.00634
Fe5 0.01427 -0.02220 -0.04408
Fe6 -0.00042 0.00044 0.00638
Fe7 0.01467 0.02310 -0.04481
Fe8 -0.00059 -0.00003 -0.01803
Ni1 0.00004 0.00000 0.00434
Ni2 0.00004 -0.00010 0.00363
Ni3 0.00001 -0.00016 0.00447
Ni4 -0.00057 0.00115 0.00362
Ni5 -0.00006 -0.00015 0.00425
Ni6 0.00128 0.00023 0.00339
Ni7 0.00011 -0.00015 0.00367
Ni8 0.00003 0.00002 0.00462
Cu1 -0.00007 -0.00047 -0.00450
Cu2 -0.00083 0.00187 0.00396
Cu3 -0.00005 0.00061 -0.00466
Cu4 -0.00005 -0.00161 0.00404
Cu5 0.00041 0.00031 -0.00476
Cu6 -0.00067 0.00085 0.00333
Cu7 0.00151 0.00025 -0.16090
Cu8 0.00142 -0.00064 0.00440

O23 moved by -0.00157 0.00000 0.01492; energy -149285.055457
O1 -0.00023 0.00014 0.00489
O2 -0.00044 -0.00014 0.00329
O3 0.00036 -0.00074 0.00470
O4 -0.00015 0.00015 0.00444
O5 -0.00373 0.00045 -0.01860
O6 0.01118 -0.01794 0.01601
O7 0.00025 -0.00018 0.00486
O8 -0.00013 0.00022 0.00337
O9 -0.00055 0.00055 0.00467
O10 0.00018 -0.00029 0.00466
O11 -0.00360 -0.00042 -0.01895
O12 0.01068 0.01799 0.01603
O13 0.00010 0.00028 0.00465
O14 -0.00031 0.00026 0.00317
O15 0.00073 -0.00087 0.00467
O16 -0.00010 0.00029 0.00444
O17 0.00260 0.00009 -0.01904
O18 -0.00155 -0.00032 0.00311
O19 -0.00004 0.00008 0.00447
O20 -0.00019 -0.00039 -0.00091
O21 -0.00002 0.00078 0.00478
O22 0.00011 -0.00023 0.00459
O23 0.01673 0.00103 -0.30214
O24 -0.02310 0.00047 0.01946
Fe1 0.00018 0.00008 -0.00548
Fe2 0.00042 -0.00050 -0.00618
Fe3 0.02322 -0.00019 0.04123
Fe4 0.00110 0.00217 -0.00674
Fe5 -0.01557 0.02438 0.04508
Fe6 0.00033 -0.00064 -0.00612
Fe7 -0.01590 -0.02534 0.04544
Fe8 0.00062 0.00012 0.01858
Ni1 -0.00002 -0.00008 -0.00450
Ni2 -0.00021 0.00025 -0.00336
Ni3 -0.00011 0.00011 -0.00448
Ni4 0.00056 -0.00136 -0.00364
Ni5 0.00004 -0.00010 -0.00441
Ni6 -0.00121 -0.00018 -0.00360
Ni7 -0.00005 0.00022 -0.00352
Ni8 -0.00004 0.00014 -0.00467
Cu1 -0.00019 -0.00026 0.00437
Cu2 0.00034 0.00006 -0.00389
Cu3 -0.00061 0.00024 0.00454
Cu4 0.00116 0.00026 -0.00391
Cu5 0.00046 -0.00026 0.00458
Cu6 -0.00087 0.00090 -0.00319
Cu7 -0.00138 -0.00048 0.14750
Cu8 -0.00110 -0.00063 -0.00427

O24 moved by 0.00002 -0.01500 0.00000; energy -149285.056579
O1 -0.00005 -0.00001 0.00012
O2 -0.00025 0.00038 -0.00007
O3 0.00027 -0.00077 0.00054
O4 -0.00001 0.00003 -0.00010
O5 0.00997 -0.00805 0.01811
O6 0.01956 -0.00680 0.00188
O7 -0.00004 -0.00011 0.00014
O8 -0.00001 -0.00020 -0.00053
O9 -0.00008 0.00004 0.00031
O10 0.00020 -0.00007 0.00007
O11 -0.00952 -0.00839 -0.01894
O12 -0.02004 -0.00596 -0.00170
O13 0.00010 0.00031 0.00008
O14 -0.00060 0.00014 -0.00042
O15 0.00063 -0.00063 0.00065
O16 -0.00007 0.00012 -0.00024
O17 0.00022 -0.01571 0.00005
O18 0.00019 -0.04066 -0.00011
O19 0.00017 0.00041 0.00009
O20 -0.00023 0.00008 -0.00034
O21 0.00011 0.00450 -0.00001
O22 0.00006 -0.00020 -0.00017
O23 0.00022 0.00874 -0.00024
O24 -0.00229 0.15408 0.00324
Fe1 -0.00006 0.00020 -0.00015
Fe2 0.00008 0.00029 0.00022
Fe3 0.00005 0.00543 -0.00016
Fe4 -0.00012 -0.00023 -0.00008
Fe5 -0.00948 -0.02991 0.01789
Fe6 -0.00009 -0.00005 0.00008
Fe7 0.01148 -0.03257 -0.02028
Fe8 0.00010 -0.01297 0.00026
Ni1 0.00003 -0.00002 -0.00008
Ni2 -0.00003 0.00023 0.00011
Ni3 -0.00008 -0.00002 -0.00001
Ni4 -0.00011 -0.00011 -0.00011
Ni5 -0.00001 -0.00015 -0.00009
Ni6 0.00004 -0.00016 -0.00011
Ni7 -0.00011 -0.00015 -0.00019
Ni8 0.00000 0.00011 -0.00002
Cu1 0.00046 -0.00099 -0.00195
Cu2 0.00027 0.00095 -0.00028
Cu3 -0.00097 -0.00018 0.00189
Cu4 0.00000 -0.00071 0.00042
Cu5 0.00044 -0.00071 -0.00007
Cu6 -0.00081 0.00004 0.00009
Cu7 0.00013 0.00042 0.00000
Cu8 0.00023 -0.00983 0.00024

O24 moved by -0.00002 0.01500 0.00000; energy -149285.056592
O1 -0.00005 0.00010 0.00012
O2 0.00004 0.00035 -0.00065
O3 0.00036 -0.00051 0.00032
O4 -0.00001 -0.00016 -0.00017
O5 -0.00944 0.00836 -0.01857
O6 -0.01948 0.00620 -0.00146
O7 0.00005 -0.00010 0.00007
O8 -0.00023 -0.00021 0.00004
O9 -0.00013 0.00032 0.00031
O10 0.00003 -0.00016 -0.00025
O11 0.01011 0.00800 0.01832
O12 0.01928 0.00686 0.00206
O13 0.00005 0.00033 0.00013
O14 -0.00053 -0.00012 -0.00040
O15 0.00051 -0.00062 0.00043
O16 0.00011 -0.00001 0.00001
O17 0.00001 0.01547 -0.00004
O18 0.00013 0.04000 0.00023
O19 0.00016 0.00030 0.00009
O20 -0.00020 0.00035 -0.00034
O21 0.00001 -0.00407 0.00087
O22 -0.00004 0.00002 -0.00010
O23 0.00022 -0.00850 -0.00017
O24 -0.00293 -0.15326 0.00389
Fe1 -0.00009 -0.00059 -0.00013
Fe2 0.00011 0.00003 0.00000
Fe3 0.00001 -0.00556 -0.00027
Fe4 -0.00050 -0.00023 -0.00033
Fe5 0.01153 0.03285 -0.02044
Fe6 -0.00001 -0.00015 0.00017
Fe7 -0.00935 0.02962 0.01738
Fe8 0.00016 0.01306 0.00018
Ni1 -0.00001 -0.00006 -0.00009
Ni2 -0.00013 -0.00008 0.00016
Ni3 -0.00003 -0.00002 -0.00001
Ni4 0.00011 -0.00011 0.00008
Ni5 -0.00001 -0.00010 -0.00008
Ni6 0.00002 0.00021 -0.00010
Ni7 0.00018 0.00022 0.00033
Ni8 -0.00001 0.00005 -0.00004
Cu1 -0.00073 0.00026 0.00189
Cu2 -0.00076 0.00098 0.00031
Cu3 0.00029 0.00103 -0.00194
Cu4 0.00111 -0.00065 -0.00032
Cu5 0.00044 0.00076 -0.00005
Cu6 -0.00074 0.00172 -0.00007
Cu7 0.00016 -0.00060 -0.00002
Cu8 0.00018 0.00855 -0.00135

O24 moved by -0.01299 0.00751 0.00000; energy -149285.056590
O1 -0.00008 0.00007 0.00012
O2 -0.00006 0.00027 -0.00065
O3 0.00034 -0.00059 0.00033
O4 0.00008 -0.00011 -0.00016
O5 -0.00193 0.01275 -0.01862
O6 -0.03478 0.01988 0.00033
O7 0.00005 -0.00014 0.00011
O8 -0.00025 -0.00013 -0.00025
O9 -0.00021 0.00027 0.00031
O10 0.00004 -0.00001 -0.00005
O11 0.00790 -0.00465 -0.00020
O12 -0.01600 -0.01351 0.00201
O13 0.00007 0.00035 0.00013
O14 -0.00041 -0.00009 -0.00041
O15 0.00043 -0.00059 0.00042
O16 0.00003 -0.00005 0.00001
O17 -0.01358 0.00767 -0.00010
O18 0.00436 0.01988 -0.00160
O19 0.00016 0.00032 0.00007
O20 -0.00011 0.00024 -0.00006
O21 0.00380 -0.00188 0.00088
O22 0.00009 -0.00004 -0.00029
O23 -0.01164 -0.00408 0.01803
O24 0.13448 -0.07399 0.00418
Fe1 -0.00019 -0.00041 0.00001
Fe2 0.00020 0.00006 -0.00001
Fe3 0.00477 -0.00285 -0.00028
Fe4 -0.00019 -0.00003 -0.00034
Fe5 -0.01142 0.00645 0.00005
Fe6 -0.00002 -0.00016 0.00017
Fe7 -0.02098 0.02281 0.01735
Fe8 -0.03468 0.00644 -0.02024
Ni1 -0.00003 -0.00002 -0.00008
Ni2 -0.00032 0.00004 0.00039
Ni3 -0.00008 -0.00004 0.00000
Ni4 0.00016 -0.00021 -0.00002
Ni5 0.00003 -0.00012 -0.00010
Ni6 -0.00015 0.00013 -0.00010
Ni7 0.00020 0.00001 0.00009
Ni8 0.00003 0.00007 -0.00005
Cu1 -0.00029 0.00050 0.00189
Cu2 -0.00100 0.00136 -0.00007
Cu3 0.00010 0.00017 -0.00002
Cu4 0.00024 -0.00115 -0.00029
Cu5 -0.00020 0.00039 -0.00004
Cu6 -0.00052 0.00132 0.00034
Cu7 -0.00066 -0.00039 -0.00193
Cu8 -0.00781 0.00394 -0.00120

O24 moved by 0.01299 -0.00751 0.00000; energy -149285.056577
O1 -0.00002 0.00002 0.00012
O2 -0.00015 0.00045 -0.00007
O3 0.00028 -0.00069 0.00055
O4 -0.00009 -0.00002 -0.00010
O5 0.00276 -0.01226 0.01815
O6 0.03478 -0.02036 0.00007
O7 -0.00003 -0.00008 0.00010
O8 0.00000 -0.00028 -0.00024
O9 0.00001 0.00009 0.00031
O10 0.00019 -0.00022 -0.00012
O11 -0.00715 0.00419 -0.00012
O12 0.01500 0.01428 -0.00165
O13 0.00008 0.00028 0.00008
O14 -0.00072 0.00011 -0.00041
O15 0.00070 -0.00065 0.00064
O16 0.00000 0.00016 -0.00024
O17 0.01351 -0.00809 0.00012
O18 -0.00398 -0.02067 0.00176
O19 0.00017 0.00039 0.00011
O20 -0.00032 0.00019 -0.00062
O21 -0.00367 0.00231 -0.00003
O22 -0.00007 -0.00014 0.00001
O23 0.01211 0.00450 -0.01874
O24 -0.13251 0.07898 0.00296
Fe1 0.00004 0.00002 -0.00029
Fe2 -0.00003 0.00024 0.00023
Fe3 -0.00490 0.00260 -0.00014
Fe4 -0.00042 -0.00043 -0.00006
Fe5 0.01121 -0.00666 0.00014
Fe6 -0.00007 -0.00003 0.00008
Fe7 0.02246 -0.02614 -0.02025
Fe8 0.03101 -0.00672 0.01794
Ni1 0.00005 -0.00006 -0.00009
Ni2 0.00016 0.00011 -0.00012
Ni3 -0.00003 -0.00001 -0.00002
Ni4 -0.00017 -0.00001 -0.00001
Ni5 -0.00005 -0.00013 -0.00007
Ni6 0.00020 -0.00008 -0.00011
Ni7 -0.00013 0.00006 0.00006
Ni8 -0.00005 0.00009 -0.00001
Cu1 0.00004 -0.00122 -0.00195
Cu2 0.00051 0.00057 0.00003
Cu3 -0.00076 0.00067 -0.00002
Cu4 0.00086 -0.00021 0.00039
Cu5 0.00106 -0.00035 -0.00007
Cu6 -0.00101 0.00042 -0.00025
Cu7 0.00096 0.00023 0.00191
Cu8 0.00812 -0.00529 0.00009

O24 moved by 0.00157 0.00000 -0.01492; energy -149285.055460
O1 -0.00018 -0.00009 -0.00461
O2 0.00035 0.00067 -0.00469
O3 0.00035 -0.00037 -0.00309
O4 0.00017 -0.00030 -0.00449
O5 -0.01072 0.01763 -0.01580
O6 0.00389 -0.00044 0.01878
O7 -0.00008 -0.00030 -0.00464
O8 -0.00022 -0.00045 -0.00457
O9 0.00023 -0.00039 -0.00342
O10 -0.00012 -0.00023 -0.00482
O11 -0.01084 -0.01799 -0.01620
O12 0.00370 0.00064 0.01880
O13 0.00022 0.00060 -0.00443
O14 -0.00073 -0.00040 -0.00460
O15 0.00034 -0.00052 -0.00300
O16 -0.00002 0.00006 -0.00464
O17 0.00175 -0.00011 -0.00307
O18 -0.00243 -0.00017 0.01906
O19 0.00034 0.00059 -0.00445
O20 -0.00013 0.00075 -0.00476
O21 -0.00002 -0.00039 0.00100
O22 0.00022 0.00003 -0.00486
O23 0.02309 0.00006 -0.01950
O24 -0.01665 0.00014 0.30177
Fe1 -0.00040 -0.00056 0.00621
Fe2 -0.00143 0.00276 0.00663
Fe3 -0.00065 0.00001 -0.01859
Fe4 -0.00059 -0.00069 0.00618
Fe5 0.01574 0.02506 -0.04532
Fe6 -0.00035 0.00042 0.00531
Fe7 0.01564 -0.02466 -0.04530
Fe8 -0.02326 0.00010 -0.04130
Ni1 0.00004 0.00001 0.00431
Ni2 0.00117 -0.00011 0.00369
Ni3 0.00000 -0.00014 0.00444
Ni4 0.00006 0.00015 0.00350
Ni5 -0.00007 -0.00015 0.00421
Ni6 0.00012 0.00027 0.00330
Ni7 -0.00044 -0.00111 0.00371
Ni8 0.00003 0.00003 0.00458
Cu1 -0.00074 0.00057 0.00394
Cu2 0.00002 0.00076 -0.00453
Cu3 -0.00092 -0.00049 0.00391
Cu4 0.00061 -0.00057 -0.00435
Cu5 0.00054 0.00004 0.00320
Cu6 -0.00077 0.00063 -0.00458
Cu7 0.00142 -0.00009 0.00433
Cu8 0.00168 -0.00108 -0.14716

O24 moved by -0.00157 0.00000 0.01492; energy -149285.055416
O1 0.00009 0.00018 0.00489
O2 -0.00056 0.00005 0.00401
O3 0.00028 -0.00091 0.00401
O4 -0.00018 0.00017 0.00426
O5 0.01114 -0.01688 0.01535
O6 -0.00393 -0.00012 -0.01849
O7 0.00010 0.00009 0.00489
O8 -0.00003 0.00004 0.00411
O9 -0.00044 0.00076 0.00410
O10 0.00035 0.00000 0.00468
O11 0.01132 0.01714 0.01560
O12 -0.00458 0.00021 -0.01857
O13 -0.00007 0.00004 0.00467
O14 -0.00039 0.00043 0.00381
O15 0.00080 -0.00073 0.00413
O16 0.00006 0.00005 0.00445
O17 -0.00166 -0.00013 0.00306
O18 0.00283 -0.00049 -0.01903
O19 -0.00001 0.00012 0.00467
O20 -0.00031 -0.00032 0.00411
O21 0.00019 0.00081 -0.00015
O22 -0.00020 -0.00021 0.00462
O23 -0.02202 0.00018 0.01859
O24 0.01479 0.00084 -0.31173
Fe1 0.00025 0.00016 -0.00654
Fe2 0.00163 -0.00247 -0.00646
Fe3 0.00056 -0.00014 0.01796
Fe4 -0.00003 0.00023 -0.00665
Fe5 -0.01461 -0.02285 0.04458
Fe6 0.00026 -0.00063 -0.00511
Fe7 -0.01442 0.02245 0.04420
Fe8 0.02184 -0.00001 0.04142
Ni1 -0.00002 -0.00009 -0.00451
Ni2 -0.00136 0.00026 -0.00345
Ni3 -0.00011 0.00010 -0.00450
Ni4 -0.00006 -0.00037 -0.00356
Ni5 0.00005 -0.00011 -0.00442
Ni6 -0.00007 -0.00022 -0.00354
Ni7 0.00052 0.00119 -0.00359
Ni8 -0.00004 0.00013 -0.00468
Cu1 0.00047 -0.00129 -0.00402
Cu2 -0.00053 0.00117 0.00464
Cu3 0.00025 0.00134 -0.00397
Cu4 0.00050 -0.00079 0.00453
Cu5 0.00033 0.00001 -0.00335
Cu6 -0.00077 0.00114 0.00475
Cu7 -0.00111 -0.00008 -0.00436
Cu8 -0.00116 -0.00026 0.16063

Fe1 moved by 0.00002 -0.01500 0.00000; energy -149285.055804
O1 0.00007 -0.01142 0.00131
O2 -0.04099 -0.08088 0.05048
O3 0.00025 -0.00066 -0.00017
O4 0.00005 -0.00347 -0.00044
O5 0.00031 0.00035 -0.00253
O6 0.00023 -0.00027 -0.00023
O7 -0.00744 -0.00233 0.00153
O8 0.03050 -0.06597 -0.03819
O9 -0.00003 0.00010 0.00022
O10 -0.00200 -0.00063 0.00141
O11 0.00045 -0.00013 0.00109
O12 -0.00064 0.00042 -0.00014
O13 0.00536 -0.00186 -0.00224
O14 -0.00033 -0.00732 0.00181
O15 0.00058 -0.00051 0.00022
O16 0.00259 -0.00071 -0.00224
O17 0.00006 -0.00009 -0.00034
O18 0.00018 -0.00072 -0.00030
O19 -0.00077 0.00683 0.00014
O20 -0.00240 0.00249 0.00043
O21 0.00012 0.00005 0.00000
O22 -0.00004 0.00329 -0.00043
O23 0.00025 0.00018 -0.00052
O24 -0.00026 0.00086 -0.00016
Fe1 -0.00296 0.25814 -0.01451
Fe2 -0.00034 0.00024 0.00007
Fe3 -0.00013 0.00164 0.00018
Fe4 0.05997 -0.00921 0.01574
Fe5 0.00102 -0.00001 0.00109
Fe6 -0.00009 0.00074 0.00063
Fe7 -0.00090 0.00000 -0.00043
Fe8 -0.00008 -0.00165 0.00061
Ni1 -0.01006 -0.00264 -0.01426
Ni2 -0.00006 -0.00040 0.00043
Ni3 0.01028 -0.00289 0.01380
Ni4 -0.04154 -0.00647 -0.01499
Ni5 -0.00066 0.01521 0.00000
Ni6 0.00034 -0.07268 -0.00217
Ni7 0.00029 0.00001 0.00085
Ni8 -0.00025 -0.01526 0.00012
Cu1 -0.00071 -0.00197 0.01371
Cu2 -0.00023 0.00096 0.00036
Cu3 -0.00019 -0.00078 -0.01272
Cu4 0.00055 -0.00069 0.00034
Cu5 0.00020 0.00032 -0.00014
Cu6 -0.00077 0.00085 0.00036
Cu7 0.00001 -0.00028 -0.00012
Cu8 0.00016 -0.00061 0.00038

Fe1 moved by -0.00002 0.01500 0.00000; energy -149285.055801
O1 -0.00012 0.01146 -0.00094
O2 0.03679 0.07601 -0.04677
O3 0.00038 -0.00061 0.00105
O4 -0.00004 0.00334 0.00022
O5 0.00039 0.00005 0.00232
O6 -0.00027 -0.00026 0.00060
O7 0.00818 0.00073 -0.00230
O8 -0.03444 0.07054 0.04154
O9 -0.00017 0.00026 0.00042
O10 0.00223 0.00045 -0.00158
O11 0.00030 -0.00035 -0.00145
O12 -0.00024 0.00040 0.00045
O13 -0.00447 0.00396 0.00131
O14 -0.00149 0.00735 -0.00300
O15 0.00055 -0.00073 0.00087
O16 -0.00255 0.00077 0.00203
O17 -0.00003 -0.00016 0.00034
O18 0.00020 0.00007 0.00041
O19 0.00123 -0.00610 0.00013
O20 0.00182 -0.00212 -0.00112
O21 0.00001 0.00037 0.00072
O22 0.00001 -0.00347 0.00015
O23 0.00020 0.00006 0.00004
O24 -0.00022 0.00007 0.00057
Fe1 0.01015 -0.25797 0.00828
Fe2 0.00053 0.00007 0.00012
Fe3 0.00006 -0.00177 -0.00064
Fe4 -0.06064 0.00894 -0.01614
Fe5 -0.00110 0.00003 -0.00096
Fe6 0.00001 -0.00095 -0.00040
Fe7 0.00090 -0.00004 0.00019
Fe8 0.00007 0.00173 -0.00024
Ni1 0.01002 0.00271 0.01403
Ni2 -0.00011 0.00055 -0.00018
Ni3 -0.01042 0.00271 -0.01389
Ni4 0.04137 0.00612 0.01490
Ni5 0.00053 -0.01548 -0.00007
Ni6 -0.00027 0.07272 0.00183
Ni7 -0.00022 0.00006 -0.00072
Ni8 0.00030 0.01543 -0.00013
Cu1 0.00040 0.00116 -0.01370
Cu2 -0.00027 0.00098 -0.00031
Cu3 -0.00053 0.00169 0.01275
Cu4 0.00056 -0.00067 -0.00023
Cu5 0.00066 -0.00028 -0.00011
Cu6 -0.00077 0.00090 -0.00025
Cu7 0.00029 0.00011 0.00016
Cu8 0.00017 -0.00066 -0.00025

Fe1 moved by -0.01299 0.00751 0.00000; energy -149285.055752
O1 0.00106 0.00403 0.00088
O2 -0.00616 0.00465 -0.00165
O3 0.00041 -0.00065 0.00036
O4 -0.00290 0.00165 -0.00024
O5 0.00044 0.00015 -0.00013
O6 0.00007 -0.00009 0.00018
O7 -0.00070 -0.00556 -0.00250
O8 -0.03998 0.06802 0.04300
O9 -0.00009 0.00022 0.00000
O10 0.00315 -0.00168 -0.00036
O11 0.00031 -0.00029 -0.00181
O12 -0.00013 0.00024 0.00008
O13 -0.00868 0.00664 -0.00124
O14 -0.06951 0.00238 -0.03991
O15 0.00049 -0.00064 0.00073
O16 0.00070 0.00245 0.00153
O17 -0.00001 -0.00010 0.00147
O18 -0.00012 -0.00014 0.00000
O19 0.00704 -0.00370 0.00016
O20 0.00474 -0.00277 -0.00025
O21 -0.00001 0.00028 0.00030
O22 -0.00161 -0.00158 -0.00195
O23 0.00023 0.00013 -0.00032
O24 -0.00034 0.00028 0.00009
Fe1 0.22611 -0.13783 -0.00172
Fe2 -0.00005 -0.00017 0.00072
Fe3 -0.00047 -0.00086 0.00045
Fe4 -0.09815 0.05609 -0.00053
Fe5 0.00037 0.00076 -0.00048
Fe6 0.00057 -0.00052 0.00021
Fe7 0.00134 -0.00078 -0.00004
Fe8 -0.00130 0.00083 0.00025
Ni1 0.01294 -0.00753 0.00020
Ni2 0.00003 0.00030 -0.00029
Ni3 0.00304 0.00989 -0.01369
Ni4 -0.02496 -0.03109 0.01239
Ni5 -0.00743 -0.00757 0.01369
Ni6 0.01346 0.03574 -0.01029
Ni7 -0.00033 0.00025 0.00011
Ni8 -0.01295 0.00756 0.00011
Cu1 -0.00001 -0.00048 -0.00020
Cu2 -0.00024 0.00098 0.00008
Cu3 -0.00015 0.00168 0.01265
Cu4 0.00057 -0.00068 0.00014
Cu5 -0.00034 -0.00042 -0.01234
Cu6 -0.00080 0.00089 0.00008
Cu7 0.00012 -0.00013 0.00002
Cu8 0.00015 -0.00064 0.00011

Fe1 moved by 0.01299 -0.00751 0.00000; energy -149285.055754
O1 -0.00276 -0.00387 -0.00180
O2 0.00636 -0.00319 0.00051
O3 0.00022 -0.00063 0.00052
O4 0.00288 -0.00179 0.00001
O5 0.00025 0.00023 -0.00007
O6 -0.00012 -0.00044 0.00020
O7 0.00154 0.00400 0.00164
O8 0.03698 -0.06271 -0.03958
O9 -0.00011 0.00014 0.00064
O10 -0.00290 0.00149 0.00017
O11 0.00044 -0.00019 0.00145
O12 -0.00074 0.00059 0.00022
O13 0.00882 -0.00609 0.00161
O14 0.07451 -0.00197 0.04290
O15 0.00064 -0.00060 0.00036
O16 -0.00063 -0.00238 -0.00175
O17 0.00003 -0.00015 -0.00147
O18 0.00050 -0.00051 0.00011
O19 -0.00676 0.00435 0.00010
O20 -0.00514 0.00327 -0.00042
O21 0.00015 0.00013 0.00041
O22 0.00159 0.00142 0.00169
O23 0.00022 0.00012 -0.00016
O24 -0.00014 0.00064 0.00032
Fe1 -0.22958 0.13135 -0.00401
Fe2 0.00023 0.00048 -0.00053
Fe3 0.00041 0.00071 -0.00091
Fe4 0.09761 -0.05641 0.00019
Fe5 -0.00047 -0.00076 0.00061
Fe6 -0.00066 0.00031 0.00001
Fe7 -0.00134 0.00076 -0.00019
Fe8 0.00132 -0.00073 0.00013
Ni1 -0.01287 0.00755 -0.00026
Ni2 -0.00020 -0.00015 0.00054
Ni3 -0.00303 -0.00997 0.01362
Ni4 0.02514 0.03095 -0.01249
Ni5 0.00733 0.00743 -0.01391
Ni6 -0.01345 -0.03556 0.01005
Ni7 0.00039 -0.00018 0.00002
Ni8 0.01292 -0.00743 -0.00011
Cu1 -0.00025 -0.00023 0.00000
Cu2 -0.00026 0.00095 -0.00003
Cu3 -0.00056 -0.00076 -0.01262
Cu4 0.00054 -0.00068 -0.00002
Cu5 0.00128 0.00047 0.01229
Cu6 -0.00074 0.00086 0.00003
Cu7 0.00017 -0.00004 0.00000
Cu8 0.00018 -0.00063 0.00002

Fe1 moved by 0.00157 0.00000 -0.01492; energy -149285.056287
O1 0.00079 -0.00126 -0.02579
O2 0.02681 0.04978 -0.05503
O3 0.00048 -0.00105 0.00687
O4 0.00018 0.00073 0.00719
O5 0.00031 0.00005 0.00663
O6 -0.00014 -0.00016 0.00655
O7 -0.00281 0.00196 -0.02402
O8 0.02141 -0.04309 -0.05053
O9 -0.00060 0.00101 0.00687
O10 -0.00096 -0.00156 0.00629
O11 0.00031 -0.00013 0.00649
O12 -0.00055 0.00030 0.00659
O13 0.00039 0.00025 -0.02277
O14 -0.03339 -0.00137 -0.04407
O15 0.00085 -0.00100 0.00688
O16 -0.00165 0.00169 0.00596
O17 0.00013 -0.00018 0.00633
O18 0.00023 -0.00032 0.00639
O19 -0.00049 0.00035 -0.02052
O20 -0.00053 0.00076 -0.01854
O21 -0.00039 0.00102 0.00665
O22 0.00216 -0.00049 0.00641
O23 0.00024 0.00018 0.00515
O24 -0.00007 0.00045 0.00665
Fe1 -0.03183 -0.01080 0.19154
Fe2 0.00091 -0.00123 -0.00936
Fe3 0.00067 -0.00007 -0.00754
Fe4 0.01696 0.00904 0.05802
Fe5 -0.00050 0.00043 -0.00711
Fe6 0.00039 -0.00086 -0.00876
Fe7 -0.00045 -0.00043 -0.00728
Fe8 0.00021 0.00007 -0.00745
Ni1 -0.00905 -0.01378 -0.01336
Ni2 -0.00071 0.00035 -0.00518
Ni3 -0.00984 0.01345 -0.01433
Ni4 0.01402 -0.00663 0.03751
Ni5 0.01772 -0.00107 -0.01648
Ni6 -0.01267 0.00206 0.03685
Ni7 0.00013 0.00068 -0.00533
Ni8 0.00155 0.00049 -0.00958
Cu1 0.00174 0.00335 -0.01205
Cu2 -0.00027 0.00103 -0.00544
Cu3 0.00145 -0.00312 -0.01135
Cu4 0.00056 -0.00073 -0.00551
Cu5 -0.00326 0.00008 -0.00879
Cu6 -0.00079 0.00091 -0.00540
Cu7 0.00008 -0.00029 -0.00078
Cu8 0.00020 -0.00066 -0.00546

Fe1 moved by -0.00157 0.00000 0.01492; energy -149285.056290
O1 -0.00174 0.00137 0.02536
O2 -0.02854 -0.05193 0.05487
O3 0.00015 -0.00022 -0.00596
O4 -0.00018 -0.00086 -0.00737
O5 0.00038 0.00033 -0.00683
O6 0.00010 -0.00037 -0.00615
O7 0.00341 -0.00320 0.02332
O8 -0.02309 0.04524 0.05062
O9 0.00041 -0.00065 -0.00620
O10 0.00119 0.00136 -0.00646
O11 0.00044 -0.00034 -0.00684
O12 -0.00033 0.00053 -0.00626
O13 0.00041 0.00163 0.02189
O14 0.03350 0.00138 0.04314
O15 0.00028 -0.00024 -0.00577
O16 0.00169 -0.00161 -0.00618
O17 -0.00010 -0.00007 -0.00632
O18 0.00015 -0.00033 -0.00625
O19 0.00084 0.00036 0.02050
O20 0.00005 -0.00040 0.01782
O21 0.00052 -0.00061 -0.00591
O22 -0.00216 0.00032 -0.00668
O23 0.00021 0.00006 -0.00559
O24 -0.00041 0.00048 -0.00620
Fe1 0.03300 0.01049 -0.19027
Fe2 -0.00072 0.00152 0.00950
Fe3 -0.00075 -0.00006 0.00705
Fe4 -0.01750 -0.00937 -0.05817
Fe5 0.00042 -0.00044 0.00721
Fe6 -0.00048 0.00066 0.00896
Fe7 0.00045 0.00041 0.00701
Fe8 -0.00021 0.00002 0.00781
Ni1 0.00890 0.01348 0.01305
Ni2 0.00052 -0.00020 0.00540
Ni3 0.00956 -0.01328 0.01418
Ni4 -0.01397 0.00633 -0.03722
Ni5 -0.01742 0.00081 0.01607
Ni6 0.01263 -0.00200 -0.03681
Ni7 -0.00006 -0.00059 0.00543
Ni8 -0.00153 -0.00033 0.00960
Cu1 -0.00203 -0.00415 0.01197
Cu2 -0.00022 0.00091 0.00546
Cu3 -0.00215 0.00404 0.01128
Cu4 0.00055 -0.00063 0.00560
Cu5 0.00418 -0.00003 0.00859
Cu6 -0.00075 0.00085 0.00548
Cu7 0.00020 0.00011 0.00070
Cu8 0.00013 -0.00062 0.00556

Fe2 moved by 0.00002 -0.01500 0.00000; energy -149285.055789
O1 -0.00230 -0.00045 0.00267
O2 -0.00012 0.00038 0.00024
O3 0.00234 -0.00857 0.00180
O4 -0.00446 -0.00291 0.00157
O5 0.00037 -0.00020 0.00045
O6 -0.00005 -0.00022 0.00063
O7 0.00007 -0.00330 0.00081
O8 -0.00009 -0.00025 0.00032
O9 0.00235 0.00176 -0.00114
O10 0.00302 -0.01302 0.00284
O11 0.00040 0.00015 0.00038
O12 -0.00048 0.00046 0.00069
O13 0.00036 0.00389 0.00095
O14 -0.00058 0.00006 -0.00009
O15 -0.02329 -0.06097 0.03702
O16 0.00055 0.00628 -0.00064
O17 0.00021 -0.00013 0.00049
O18 0.00006 -0.00025 -0.00097
O19 0.00258 0.00023 -0.00115
O20 -0.00023 0.00019 0.00051
O21 0.04285 -0.08043 -0.04905
O22 0.00583 -0.00627 0.00072
O23 -0.00002 0.00012 0.00039
O24 -0.00027 0.00061 0.00283
Fe1 -0.00040 -0.00011 -0.00156
Fe2 -0.00050 0.25989 0.01152
Fe3 0.00080 -0.00008 -0.00017
Fe4 -0.00028 -0.00085 -0.00105
Fe5 0.00005 0.00165 -0.00061
Fe6 -0.06739 -0.00960 -0.01871
Fe7 0.00012 -0.00166 -0.00076
Fe8 -0.00107 0.00007 -0.00105
Ni1 0.00058 0.01576 -0.00060
Ni2 0.03927 -0.00653 0.01305
Ni3 -0.00003 -0.01525 -0.00049
Ni4 -0.00005 0.00042 -0.00048
Ni5 -0.01081 -0.00346 -0.01429
Ni6 0.00031 -0.00005 -0.00008
Ni7 -0.00115 -0.07288 0.00282
Ni8 0.01006 -0.00225 0.01385
Cu1 -0.00012 -0.00038 -0.00052
Cu2 -0.00007 0.00119 0.00015
Cu3 -0.00033 0.00044 -0.00050
Cu4 0.00073 -0.00090 0.00017
Cu5 0.00044 0.00002 -0.00052
Cu6 -0.00062 -0.00025 0.01198
Cu7 0.00014 -0.00008 -0.00053
Cu8 0.00116 -0.00211 -0.01385

Fe2 moved by -0.00002 0.01500 0.00000; energy -149285.055798
O1 0.00220 0.00048 -0.00240
O2 -0.00009 0.00035 -0.00095
O3 -0.00105 0.00723 -0.00052
O4 0.00363 0.00425 -0.00070
O5 0.00032 0.00057 -0.00068
O6 0.00001 -0.00031 -0.00029
O7 -0.00008 0.00309 -0.00062
O8 -0.00016 -0.00017 -0.00080
O9 -0.00242 -0.00144 0.00180
O10 -0.00287 0.01280 -0.00314
O11 0.00035 -0.00062 -0.00076
O12 -0.00040 0.00036 -0.00038
O13 -0.00016 -0.00325 -0.00071
O14 -0.00054 -0.00004 -0.00072
O15 0.02768 0.06443 -0.03960
O16 -0.00064 -0.00617 0.00035
O17 -0.00017 -0.00012 -0.00051
O18 0.00031 -0.00042 0.00105
O19 -0.00227 0.00053 0.00135
O20 -0.00021 0.00024 -0.00118
O21 -0.03865 0.07527 0.04537
O22 -0.00661 0.00458 0.00021
O23 0.00047 0.00012 -0.00087
O24 -0.00021 0.00034 -0.00244
Fe1 0.00026 -0.00028 0.00127
Fe2 -0.00618 -0.25864 -0.00577
Fe3 -0.00088 -0.00006 -0.00029
Fe4 -0.00033 0.00039 0.00062
Fe5 -0.00015 -0.00166 0.00073
Fe6 0.06751 0.00958 0.01899
Fe7 -0.00011 0.00164 0.00053
Fe8 0.00107 0.00004 0.00144
Ni1 -0.00045 -0.01585 0.00032
Ni2 -0.03935 0.00660 -0.01280
Ni3 -0.00014 0.01523 0.00039
Ni4 0.00004 -0.00065 0.00044
Ni5 0.01087 0.00306 0.01418
Ni6 -0.00025 0.00009 -0.00013
Ni7 0.00122 0.07293 -0.00259
Ni8 -0.01005 0.00255 -0.01387
Cu1 -0.00013 -0.00034 0.00046
Cu2 -0.00042 0.00074 0.00002
Cu3 -0.00033 0.00041 0.00045
Cu4 0.00037 -0.00046 -0.00011
Cu5 0.00042 0.00002 0.00040
Cu6 -0.00088 0.00208 -0.01193
Cu7 0.00016 -0.00009 0.00051
Cu8 -0.00076 0.00075 0.01390

Fe2 moved by -0.01299 0.00751 0.00000; energy -149285.055797
O1 0.00314 -0.00161 -0.00063
O2 -0.00010 0.00041 -0.00067
O3 -0.06941 0.00838 -0.03974
O4 -0.00538 -0.00113 -0.00065
O5 0.00002 0.00040 -0.00067
O6 0.00000 -0.00043 0.00121
O7 -0.00291 0.00153 -0.00048
O8 -0.00028 -0.00020 -0.00077
O9 0.00243 0.00136 0.00170
O10 -0.00073 0.00804 -0.00032
O11 0.00025 -0.00044 -0.00081
O12 -0.00042 0.00035 -0.00038
O13 -0.00159 -0.00131 -0.00237
O14 -0.00048 -0.00011 -0.00099
O15 -0.00565 0.00456 -0.00048
O16 0.00601 -0.00246 0.00032
O17 0.00012 0.00005 -0.00051
O18 0.00022 -0.00038 -0.00043
O19 0.00107 0.00254 0.00150
O20 -0.00013 0.00032 -0.00118
O21 -0.04548 0.07131 0.04535
O22 -0.00946 0.00899 -0.00306
O23 0.00057 -0.00005 -0.00082
O24 -0.00012 0.00040 -0.00244
Fe1 -0.00027 -0.00061 0.00123
Fe2 0.22727 -0.12369 -0.00545
Fe3 0.00040 0.00067 -0.00029
Fe4 -0.00019 0.00012 0.00005
Fe5 -0.00058 -0.00093 0.00131
Fe6 -0.04272 -0.05421 0.01929
Fe7 -0.00139 0.00091 0.00053
Fe8 0.00151 -0.00070 0.00085
Ni1 -0.00816 -0.00796 0.01411
Ni2 -0.06372 0.03553 -0.00248
Ni3 -0.01326 0.00772 0.00029
Ni4 0.00052 -0.00040 0.00042
Ni5 0.01393 -0.00762 0.00023
Ni6 -0.00039 0.00032 0.00033
Ni7 0.01411 0.03744 -0.01282
Ni8 0.00298 0.01007 -0.01393
Cu1 -0.00015 -0.00035 0.00042
Cu2 -0.00124 0.00169 -0.01200
Cu3 -0.00035 0.00042 0.00045
Cu4 0.00046 -0.00042 -0.00010
Cu5 0.00045 0.00004 0.00043
Cu6 -0.00049 0.00092 0.00008
Cu7 0.00017 -0.00010 0.00051
Cu8 -0.00063 0.00081 0.01390

Fe2 moved by 0.01299 -0.00751 0.00000; energy -149285.055792
O1 -0.00326 0.00165 0.00091
O2 -0.00011 0.00031 -0.00004
O3 0.06433 -0.01013 0.03695
O4 0.00449 0.00245 0.00154
O5 0.00066 -0.00003 0.00044
O6 -0.00002 -0.00011 -0.00086
O7 0.00293 -0.00172 0.00068
O8 0.00003 -0.00021 0.00029
O9 -0.00266 -0.00113 -0.00104
O10 0.00272 -0.00834 0.00139
O11 0.00049 -0.00002 0.00042
O12 -0.00046 0.00048 0.00069
O13 0.00178 0.00192 0.00260
O14 -0.00065 0.00013 0.00018
O15 0.00651 -0.00640 0.00196
O16 -0.00591 0.00268 -0.00062
O17 -0.00008 -0.00029 0.00049
O18 0.00016 -0.00028 0.00051
O19 -0.00078 -0.00179 -0.00129
O20 -0.00031 0.00011 0.00051
O21 0.04840 -0.07720 -0.04903
O22 0.00950 -0.00910 0.00266
O23 -0.00012 0.00029 0.00034
O24 -0.00036 0.00055 0.00283
Fe1 0.00012 0.00022 -0.00152
Fe2 -0.22453 0.13041 0.01115
Fe3 -0.00045 -0.00080 -0.00016
Fe4 -0.00042 -0.00057 -0.00047
Fe5 0.00048 0.00093 -0.00118
Fe6 0.04236 0.05391 -0.01901
Fe7 0.00139 -0.00094 -0.00076
Fe8 -0.00150 0.00079 -0.00047
Ni1 0.00825 0.00774 -0.01423
Ni2 0.06357 -0.03539 0.00283
Ni3 0.01316 -0.00770 -0.00039
Ni4 -0.00052 0.00018 -0.00046
Ni5 -0.01399 0.00726 -0.00051
Ni6 0.00045 -0.00027 -0.00055
Ni7 -0.01400 -0.03747 0.01295
Ni8 -0.00313 -0.00986 0.01392
Cu1 -0.00010 -0.00038 -0.00049
Cu2 0.00066 0.00024 0.01199
Cu3 -0.00032 0.00043 -0.00050
Cu4 0.00065 -0.00094 0.00016
Cu5 0.00042 0.00001 -0.00054
Cu6 -0.00104 0.00082 0.00016
Cu7 0.00012 -0.00007 -0.00054
Cu8 0.00101 -0.00219 -0.01385

Fe2 moved by 0.00157 0.00000 -0.01492; energy -149285.056267
O1 -0.00140 -0.00083 0.00647
O2 -0.00056 -0.00028 0.00600
O3 -0.03253 0.00487 -0.04344
O4 -0.00004 0.00205 -0.02131
O5 0.00039 0.00016 0.00616
O6 0.00009 -0.00028 0.00637
O7 0.00074 -0.00001 0.00765
O8 0.00023 0.00034 0.00586
O9 -0.00075 0.00050 -0.01759
O10 0.00008 0.00255 -0.02848
O11 0.00055 -0.00021 0.00606
O12 -0.00041 0.00037 0.00539
O13 0.00188 0.00042 0.00643
O14 -0.00037 0.00067 0.00599
O15 0.01832 0.04170 -0.05050
O16 -0.00085 -0.00002 -0.02043
O17 -0.00007 -0.00002 0.00623
O18 0.00016 -0.00043 0.00652
O19 -0.00104 0.00111 0.00625
O20 -0.00069 -0.00056 0.00617
O21 0.03056 -0.05141 -0.05377
O22 -0.00172 -0.00003 -0.02727
O23 0.00009 0.00001 0.00607
O24 -0.00033 0.00058 0.00689
Fe1 0.00067 -0.00016 -0.00956
Fe2 -0.03259 0.00873 0.19341
Fe3 -0.00043 0.00036 -0.00721
Fe4 -0.00057 0.00037 -0.00967
Fe5 0.00066 0.00011 -0.00709
Fe6 0.01985 -0.01220 0.06179
Fe7 0.00021 -0.00010 -0.00762
Fe8 -0.00051 -0.00037 -0.00686
Ni1 0.01744 0.00033 -0.01687
Ni2 0.01244 0.00415 0.03532
Ni3 0.00176 -0.00028 -0.00919
Ni4 -0.00018 -0.00045 -0.00479
Ni5 -0.00968 -0.01312 -0.01425
Ni6 0.00016 0.00003 -0.00530
Ni7 -0.01207 -0.00240 0.03722
Ni8 -0.00931 0.01326 -0.01335
Cu1 -0.00012 -0.00031 -0.00547
Cu2 -0.00390 0.00118 -0.00837
Cu3 -0.00034 0.00038 -0.00536
Cu4 0.00044 -0.00048 -0.00073
Cu5 0.00039 0.00001 -0.00543
Cu6 0.00081 0.00434 -0.01051
Cu7 0.00016 -0.00007 -0.00548
Cu8 0.00234 -0.00436 -0.01230

Fe2 moved by -0.00157 0.00000 0.01492; energy -149285.056262
O1 0.00130 0.00088 -0.00620
O2 0.00036 0.00101 -0.00673
O3 0.03192 -0.00613 0.04439
O4 -0.00064 -0.00100 0.02204
O5 0.00030 0.00022 -0.00641
O6 -0.00012 -0.00025 -0.00603
O7 -0.00074 -0.00020 -0.00749
O8 -0.00048 -0.00076 -0.00636
O9 0.00058 -0.00020 0.01827
O10 0.00109 -0.00282 0.02903
O11 0.00020 -0.00026 -0.00646
O12 -0.00046 0.00046 -0.00513
O13 -0.00170 0.00021 -0.00620
O14 -0.00075 -0.00065 -0.00682
O15 -0.01589 -0.04051 0.05099
O16 0.00088 0.00014 0.02041
O17 0.00011 -0.00022 -0.00628
O18 0.00022 -0.00022 -0.00644
O19 0.00135 -0.00037 -0.00604
O20 0.00025 0.00099 -0.00687
O21 -0.02886 0.04890 0.05387
O22 0.00107 -0.00142 0.02813
O23 0.00036 0.00023 -0.00657
O24 -0.00015 0.00036 -0.00651
Fe1 -0.00083 -0.00021 0.00931
Fe2 0.03155 -0.00784 -0.19481
Fe3 0.00035 -0.00049 0.00678
Fe4 -0.00002 -0.00083 0.00929
Fe5 -0.00074 -0.00012 0.00725
Fe6 -0.02002 0.01212 -0.06182
Fe7 -0.00021 0.00008 0.00741
Fe8 0.00051 0.00046 0.00728
Ni1 -0.01775 -0.00041 0.01691
Ni2 -0.01266 -0.00406 -0.03532
Ni3 -0.00190 0.00025 0.00905
Ni4 0.00018 0.00022 0.00476
Ni5 0.00983 0.01307 0.01420
Ni6 -0.00011 0.00001 0.00511
Ni7 0.01223 0.00249 -0.03736
Ni8 0.00947 -0.01333 0.01340
Cu1 -0.00014 -0.00041 0.00543
Cu2 0.00336 0.00075 0.00849
Cu3 -0.00033 0.00047 0.00533
Cu4 0.00067 -0.00088 0.00090
Cu5 0.00047 0.00004 0.00533
Cu6 -0.00232 -0.00252 0.01064
Cu7 0.00013 -0.00010 0.00548
Cu8 -0.00197 0.00303 0.01243

Fe3 moved by 0.00002 -0.01500 0.00000; energy -149285.055654
O1 -0.00005 -0.00020 0.00011
O2 -0.00008 -0.00008 0.00100
O3 0.00015 -0.00049 -0.00091
O4 -0.00001 -0.00027 -0.00018
O5 0.01194 -0.03260 -0.02393
O6 -0.01191 -0.03388 0.02480
O7 -0.00016 -0.00012 0.00015
O8 -0.00033 -0.00062 -0.00162
O9 -0.00005 0.00037 0.00167
O10 -0.00005 -0.00011 -0.00004
O11 -0.01006 -0.03155 0.02219
O12 0.00858 -0.02828 -0.02065
O13 0.00017 0.00028 0.00003
O14 -0.00067 -0.00005 -0.00044
O15 0.00045 -0.00046 0.00050
O16 0.00011 0.00010 -0.00017
O17 0.00011 0.00552 0.00010
O18 0.00009 -0.01338 0.00001
O19 0.00016 0.00055 0.00007
O20 -0.00029 0.00034 -0.00038
O21 -0.00002 0.00018 0.00035
O22 0.00003 0.00015 -0.00014
O23 0.00070 -0.01288 0.00013
O24 -0.00028 0.00596 0.00027
Fe1 0.00001 0.00151 -0.00015
Fe2 0.00093 0.00015 0.00062
Fe3 0.00208 0.27790 -0.00325
Fe4 0.00056 -0.00027 0.00030
Fe5 0.06599 -0.00757 0.02288
Fe6 0.00006 -0.00176 0.00004
Fe7 -0.06650 -0.00719 -0.02317
Fe8 0.00015 -0.12207 0.00024
Ni1 0.00001 -0.00005 -0.00009
Ni2 -0.00006 0.00083 0.00016
Ni3 -0.00005 -0.00001 -0.00002
Ni4 -0.00046 -0.00013 -0.00028
Ni5 0.00000 -0.00013 -0.00009
Ni6 0.00008 -0.00071 -0.00009
Ni7 -0.00045 0.00004 -0.00020
Ni8 -0.00001 0.00007 -0.00004
Cu1 -0.00038 -0.00045 -0.01042
Cu2 -0.00023 0.00137 0.01040
Cu3 -0.00026 0.00027 0.01044
Cu4 0.00021 -0.00020 -0.01018
Cu5 0.00037 0.00008 -0.00011
Cu6 -0.00084 0.00079 0.00002
Cu7 0.00007 -0.00029 0.00005
Cu8 0.00011 -0.00049 0.00005

Fe3 moved by -0.00002 0.01500 0.00000; energy -149285.055652
O1 -0.00004 0.00029 0.00015
O2 -0.00013 0.00082 -0.00172
O3 0.00048 -0.00078 0.00181
O4 0.00000 0.00014 -0.00008
O5 -0.00926 0.02985 0.02118
O6 0.00989 0.03025 -0.02187
O7 0.00018 -0.00009 0.00007
O8 0.00007 0.00019 0.00113
O9 -0.00015 -0.00002 -0.00101
O10 0.00027 -0.00013 -0.00012
O11 0.01285 0.03429 -0.02515
O12 -0.01138 0.03213 0.02344
O13 -0.00002 0.00036 0.00019
O14 -0.00046 0.00007 -0.00036
O15 0.00069 -0.00079 0.00060
O16 -0.00007 0.00001 -0.00004
O17 0.00006 -0.00576 -0.00011
O18 -0.00025 0.01273 -0.00030
O19 0.00017 0.00015 0.00012
O20 -0.00014 0.00009 -0.00031
O21 0.00015 0.00023 0.00035
O22 -0.00001 -0.00033 -0.00012
O23 0.00029 0.01312 -0.00021
O24 -0.00033 -0.00503 0.00012
Fe1 -0.00016 -0.00190 -0.00016
Fe2 -0.00075 0.00017 -0.00042
Fe3 -0.00229 -0.27801 0.00282
Fe4 -0.00119 -0.00020 -0.00073
Fe5 -0.06607 0.00756 -0.02275
Fe6 -0.00016 0.00155 0.00018
Fe7 0.06650 0.00718 0.02294
Fe8 -0.00015 0.12216 0.00017
Ni1 0.00001 -0.00003 -0.00009
Ni2 -0.00010 -0.00068 0.00010
Ni3 -0.00006 -0.00003 -0.00002
Ni4 0.00045 -0.00009 0.00024
Ni5 -0.00002 -0.00013 -0.00009
Ni6 -0.00002 0.00075 -0.00012
Ni7 0.00051 0.00003 0.00033
Ni8 -0.00001 0.00009 -0.00003
Cu1 0.00016 -0.00034 0.01032
Cu2 -0.00031 0.00051 -0.01032
Cu3 -0.00037 0.00064 -0.01053
Cu4 0.00086 -0.00110 0.01034
Cu5 0.00049 -0.00003 -0.00005
Cu6 -0.00071 0.00097 0.00000
Cu7 0.00023 0.00012 0.00002
Cu8 0.00022 -0.00079 0.00012

Fe3 moved by -0.01299 0.00751 0.00000; energy -149285.055668
O1 -0.00029 0.00016 0.00015
O2 0.00000 0.00081 -0.00175
O3 0.00040 -0.00083 0.00049
O4 -0.00019 0.00003 -0.00007
O5 -0.02071 0.02329 0.02126
O6 -0.01113 0.00655 -0.00011
O7 0.00025 -0.00024 0.00009
O8 -0.00015 -0.00018 -0.00023
O9 0.00010 0.00012 -0.00102
O10 0.00034 -0.00022 -0.00010
O11 -0.01078 0.00604 -0.00007
O12 -0.02271 0.02567 0.02348
O13 0.00017 0.00046 0.00014
O14 -0.00044 -0.00004 -0.00040
O15 0.00059 -0.00083 0.00191
O16 0.00012 0.00011 -0.00006
O17 0.00477 -0.00297 -0.00003
O18 -0.03068 0.00650 -0.02160
O19 0.00007 0.00021 0.00008
O20 -0.00051 -0.00012 0.00105
O21 0.00000 0.00015 0.00035
O22 -0.00007 -0.00023 -0.00016
O23 -0.03463 0.00678 -0.02470
O24 0.00463 -0.00221 0.00014
Fe1 -0.00061 -0.00113 0.00041
Fe2 0.00051 0.00089 -0.00041
Fe3 0.23954 -0.13696 0.00149
Fe4 0.00021 0.00072 -0.00077
Fe5 -0.10528 0.06086 0.00003
Fe6 -0.00143 0.00082 0.00019
Fe7 -0.03974 -0.05408 0.02292
Fe8 0.02664 0.06133 -0.02271
Ni1 -0.00002 -0.00002 -0.00006
Ni2 -0.00032 -0.00034 0.00040
Ni3 -0.00007 -0.00002 0.00002
Ni4 0.00069 -0.00051 -0.00005
Ni5 0.00001 -0.00013 -0.00013
Ni6 -0.00066 0.00042 -0.00010
Ni7 0.00071 -0.00032 0.00004
Ni8 0.00001 0.00008 -0.00006
Cu1 0.00002 -0.00050 0.01030
Cu2 -0.00036 0.00095 -0.00002
Cu3 -0.00052 0.00054 -0.00001
Cu4 0.00076 -0.00116 0.01034
Cu5 0.00057 -0.00006 -0.00007
Cu6 -0.00034 0.00070 -0.01030
Cu7 0.00025 -0.00014 -0.01039
Cu8 0.00026 -0.00076 0.00011

Fe3 moved by 0.01299 -0.00751 0.00000; energy -149285.055668
O1 0.00020 -0.00007 0.00011
O2 -0.00022 -0.00007 0.00103
O3 0.00023 -0.00045 0.00041
O4 0.00018 -0.00016 -0.00018
O5 0.02311 -0.02620 -0.02401
O6 0.01137 -0.00660 0.00008
O7 -0.00023 0.00002 0.00014
O8 -0.00010 -0.00024 -0.00026
O9 -0.00029 0.00023 0.00168
O10 -0.00012 -0.00001 -0.00006
O11 0.01125 -0.00699 0.00009
O12 0.02016 -0.02166 -0.02069
O13 -0.00002 0.00018 0.00008
O14 -0.00068 0.00007 -0.00040
O15 0.00053 -0.00042 -0.00080
O16 -0.00008 0.00000 -0.00015
O17 -0.00479 0.00261 0.00003
O18 0.03474 -0.00700 0.02424
O19 0.00025 0.00050 0.00011
O20 0.00009 0.00055 -0.00174
O21 0.00013 0.00027 0.00035
O22 0.00009 0.00005 -0.00010
O23 0.03136 -0.00670 0.02167
O24 -0.00504 0.00325 0.00026
Fe1 0.00045 0.00075 -0.00071
Fe2 -0.00034 -0.00057 0.00061
Fe3 -0.23959 0.13696 -0.00193
Fe4 -0.00082 -0.00118 0.00034
Fe5 0.10518 -0.06086 0.00012
Fe6 0.00135 -0.00102 0.00003
Fe7 0.03974 0.05405 -0.02316
Fe8 -0.02664 -0.06125 0.02310
Ni1 0.00004 -0.00006 -0.00013
Ni2 0.00016 0.00049 -0.00015
Ni3 -0.00004 -0.00002 -0.00005
Ni4 -0.00070 0.00029 0.00000
Ni5 -0.00003 -0.00013 -0.00005
Ni6 0.00072 -0.00038 -0.00012
Ni7 -0.00064 0.00039 0.00009
Ni8 -0.00003 0.00008 -0.00001
Cu1 -0.00024 -0.00028 -0.01040
Cu2 -0.00013 0.00099 -0.00003
Cu3 -0.00016 0.00030 0.00005
Cu4 0.00032 -0.00015 -0.01019
Cu5 0.00029 0.00011 -0.00009
Cu6 -0.00114 0.00106 0.01044
Cu7 -0.00002 -0.00003 0.01032
Cu8 0.00007 -0.00051 0.00005

Fe3 moved by 0.00157 0.00000 -0.01492; energy -149285.056424
O1 0.00015 0.00020 0.00552
O2 -0.00060 -0.00023 0.00482
O3 0.00057 -0.00100 0.00553
O4 -0.00015 0.00014 0.00498
O5 0.01351 -0.02024 -0.04522
O6 0.01276 0.01953 -0.04470
O7 0.00005 0.00008 0.00547
O8 0.00009 0.00027 0.00490
O9 -0.00051 0.00085 0.00549
O10 0.00012 -0.00045 0.00523
O11 0.01420 0.02159 -0.04572
O12 0.01160 -0.01783 -0.04415
O13 -0.00016 0.00002 0.00523
O14 -0.00048 0.00037 0.00356
O15 0.00076 -0.00102 0.00538
O16 -0.00017 0.00042 0.00503
O17 -0.00050 -0.00006 -0.01862
O18 -0.01729 -0.00025 -0.04069
O19 0.00004 0.00008 0.00518
O20 -0.00050 -0.00041 0.00461
O21 -0.00018 0.00065 0.00440
O22 0.00027 -0.00025 0.00521
O23 -0.01828 0.00017 -0.04124
O24 -0.00087 0.00051 -0.01803
Fe1 0.00101 0.00022 -0.00741
Fe2 -0.00005 0.00012 -0.00687
Fe3 -0.02892 -0.00331 0.17333
Fe4 -0.00043 0.00067 -0.00737
Fe5 0.02171 0.01584 0.05357
Fe6 0.00049 -0.00072 -0.00734
Fe7 0.02198 -0.01595 0.05363
Fe8 -0.02952 0.00006 0.05792
Ni1 0.00001 -0.00005 -0.00508
Ni2 0.00017 0.00027 -0.00388
Ni3 -0.00007 0.00009 -0.00507
Ni4 -0.00028 -0.00058 -0.00394
Ni5 -0.00002 -0.00009 -0.00494
Ni6 0.00003 -0.00026 -0.00420
Ni7 -0.00029 -0.00002 -0.00393
Ni8 -0.00007 0.00014 -0.00516
Cu1 0.00128 -0.00278 -0.00975
Cu2 0.00124 0.00346 -0.00985
Cu3 0.00114 0.00299 -0.00987
Cu4 0.00193 -0.00305 -0.00971
Cu5 0.00036 -0.00011 -0.00017
Cu6 -0.00373 0.00088 -0.00793
Cu7 -0.00268 -0.00004 -0.00790
Cu8 0.00023 -0.00074 -0.00023

Fe3 moved by -0.00157 0.00000 0.01492; energy -149285.056416
O1 -0.00024 -0.00011 -0.00526
O2 0.00038 0.00096 -0.00552
O3 0.00005 -0.00027 -0.00464
O4 0.00014 -0.00027 -0.00524
O5 -0.01178 0.01872 0.04409
O6 -0.01389 -0.02203 0.04603
O7 -0.00003 -0.00029 -0.00524
O8 -0.00034 -0.00069 -0.00537
O9 0.00031 -0.00050 -0.00485
O10 0.00011 0.00022 -0.00540
O11 -0.01240 -0.02012 0.04445
O12 -0.01355 0.02059 0.04542
O13 0.00031 0.00061 -0.00501
O14 -0.00065 -0.00034 -0.00438
O15 0.00038 -0.00023 -0.00429
O16 0.00021 -0.00031 -0.00525
O17 0.00054 -0.00018 0.01854
O18 0.01879 -0.00041 0.04110
O19 0.00029 0.00063 -0.00498
O20 0.00006 0.00084 -0.00529
O21 0.00031 -0.00024 -0.00368
O22 -0.00025 0.00007 -0.00547
O23 0.01762 0.00007 0.04047
O24 0.00039 0.00042 0.01851
Fe1 -0.00115 -0.00061 0.00711
Fe2 0.00024 0.00018 0.00707
Fe3 0.02889 0.00319 -0.17396
Fe4 -0.00019 -0.00111 0.00694
Fe5 -0.02180 -0.01585 -0.05345
Fe6 -0.00059 0.00052 0.00757
Fe7 -0.02199 0.01593 -0.05388
Fe8 0.02954 0.00003 -0.05755
Ni1 0.00001 -0.00003 0.00490
Ni2 -0.00034 -0.00012 0.00414
Ni3 -0.00003 -0.00013 0.00503
Ni4 0.00027 0.00035 0.00390
Ni5 0.00000 -0.00017 0.00476
Ni6 0.00003 0.00031 0.00398
Ni7 0.00036 0.00009 0.00406
Ni8 0.00005 0.00002 0.00509
Cu1 -0.00150 0.00198 0.00966
Cu2 -0.00178 -0.00159 0.00993
Cu3 -0.00177 -0.00207 0.00979
Cu4 -0.00086 0.00176 0.00985
Cu5 0.00051 0.00016 0.00010
Cu6 0.00225 0.00088 0.00803
Cu7 0.00292 -0.00013 0.00790
Cu8 0.00010 -0.00053 0.00031

Fe4 moved by 0.00002 -0.01500 0.00000; energy -149285.055800
O1 -0.00660 -0.00366 0.00080
O2 -0.00224 0.00270 0.00061
O3 0.00025 -0.00071 0.00006
O4 -0.00228 -0.00033 0.00131
O5 0.00038 0.00025 -0.00042
O6 -0.00004 0.00013 -0.00020
O7 0.00065 -0.01194 0.00124
O8 0.00045 -0.00736 0.00222
O9 -0.00010 0.00023 -0.00006
O10 0.00000 -0.00331 -0.00071
O11 0.00043 -0.00020 -0.00054
O12 -0.00045 0.00006 -0.00023
O13 -0.00052 0.00645 0.00026
O14 0.02903 -0.06410 -0.03715
O15 0.00062 -0.00056 0.00043
O16 -0.00016 0.00371 -0.00061
O17 0.00012 -0.00006 0.00115
O18 -0.00001 -0.00031 -0.00027
O19 0.00444 -0.00453 -0.00020
O20 -0.04000 -0.07958 0.04934
O21 0.00007 0.00017 -0.00031
O22 0.00243 -0.00047 -0.00246
O23 0.00019 0.00025 -0.00265
O24 0.00000 0.00047 -0.00023
Fe1 0.05975 -0.00919 0.01538
Fe2 0.00013 -0.00046 0.00070
Fe3 0.00104 -0.00009 0.00078
Fe4 -0.00348 0.25875 -0.01567
Fe5 -0.00014 0.00166 0.00051
Fe6 0.00027 -0.00012 0.00128
Fe7 -0.00009 -0.00171 0.00034
Fe8 -0.00088 0.00005 -0.00002
Ni1 -0.00022 -0.01529 0.00020
Ni2 -0.00038 0.00008 0.00000
Ni3 -0.00072 0.01572 0.00020
Ni4 0.00053 -0.07294 -0.00223
Ni5 0.01045 -0.00319 0.01387
Ni6 -0.04168 -0.00641 -0.01522
Ni7 0.00004 0.00061 0.00040
Ni8 -0.01018 -0.00266 -0.01417
Cu1 -0.00029 -0.00056 -0.00019
Cu2 -0.00025 0.00099 0.00035
Cu3 -0.00057 0.00070 -0.00009
Cu4 0.00055 -0.00070 0.00038
Cu5 0.00046 -0.00103 -0.01265
Cu6 -0.00078 0.00088 0.00035
Cu7 -0.00046 -0.00156 0.01372
Cu8 0.00018 -0.00063 0.00042

Fe4 moved by -0.00002 0.01500 0.00000; energy -149285.055795
O1 0.00724 0.00235 -0.00158
O2 0.00188 -0.00203 -0.00132
O3 0.00037 -0.00057 0.00083
O4 0.00228 0.00026 -0.00157
O5 0.00030 0.00013 0.00018
O6 0.00000 -0.00065 0.00057
O7 -0.00056 0.01168 -0.00087
O8 -0.00139 0.00697 -0.00307
O9 -0.00010 0.00013 0.00070
O10 0.00025 0.00308 0.00057
O11 0.00031 -0.00027 0.00019
O12 -0.00043 0.00077 0.00054
O13 0.00080 -0.00579 0.00004
O14 -0.03375 0.06899 0.04008
O15 0.00051 -0.00069 0.00066
O16 0.00014 -0.00360 0.00037
O17 -0.00007 -0.00021 -0.00115
O18 0.00039 -0.00034 0.00037
O19 -0.00329 0.00679 -0.00086
O20 0.03566 0.07448 -0.04565
O21 0.00006 0.00025 0.00102
O22 -0.00240 0.00024 0.00219
O23 0.00027 0.00002 0.00219
O24 -0.00047 0.00047 0.00064
Fe1 -0.05994 0.00897 -0.01566
Fe2 0.00005 0.00078 -0.00051
Fe3 -0.00111 -0.00002 -0.00124
Fe4 0.00989 -0.25869 0.00958
Fe5 0.00006 -0.00167 -0.00037
Fe6 -0.00036 -0.00008 -0.00106
Fe7 0.00007 0.00169 -0.00058
Fe8 0.00089 0.00002 0.00041
Ni1 0.00030 0.01521 -0.00032
Ni2 0.00022 0.00007 0.00025
Ni3 0.00050 -0.01577 -0.00013
Ni4 -0.00053 0.07270 0.00206
Ni5 -0.01050 0.00280 -0.01411
Ni6 0.04157 0.00635 0.01495
Ni7 0.00003 -0.00053 -0.00027
Ni8 0.01010 0.00297 0.01404
Cu1 0.00003 -0.00017 0.00018
Cu2 -0.00025 0.00095 -0.00030
Cu3 -0.00010 0.00014 -0.00010
Cu4 0.00056 -0.00066 -0.00027
Cu5 0.00035 0.00114 0.01260
Cu6 -0.00076 0.00087 -0.00024
Cu7 0.00070 0.00130 -0.01367
Cu8 0.00016 -0.00064 -0.00030

Fe4 moved by -0.01299 0.00751 0.00000; energy -149285.055755
O1 -0.00182 -0.00403 -0.00172
O2 0.00485 -0.00263 -0.00042
O3 0.00020 -0.00063 0.00042
O4 0.00321 -0.00193 -0.00014
O5 0.00036 0.00020 -0.00019
O6 -0.00011 -0.00045 0.00010
O7 -0.00145 0.00429 -0.00112
O8 -0.06716 0.00217 -0.03870
O9 -0.00011 0.00015 0.00055
O10 -0.00269 0.00140 0.00007
O11 0.00031 -0.00018 0.00126
O12 -0.00071 0.00058 0.00012
O13 0.00674 -0.00331 0.00012
O14 -0.03928 0.06644 0.04157
O15 0.00065 -0.00058 0.00024
O16 -0.00149 -0.00172 -0.00188
O17 -0.00006 -0.00015 -0.00151
O18 0.00048 -0.00049 0.00001
O19 -0.00863 0.00720 -0.00113
O20 -0.00602 0.00472 -0.00180
O21 0.00014 0.00012 0.00030
O22 0.00090 0.00203 0.00165
O23 0.00032 0.00009 -0.00023
O24 -0.00015 0.00063 0.00020
Fe1 -0.09769 0.05652 0.00002
Fe2 0.00020 0.00049 -0.00043
Fe3 0.00037 0.00071 -0.00074
Fe4 0.22580 -0.13818 -0.00085
Fe5 -0.00048 -0.00078 0.00065
Fe6 -0.00055 0.00026 0.00012
Fe7 -0.00131 0.00078 -0.00008
Fe8 0.00131 -0.00071 0.00025
Ni1 -0.01288 0.00732 -0.00010
Ni2 -0.00021 -0.00018 0.00059
Ni3 -0.00765 -0.00744 0.01376
Ni4 0.01329 0.03546 -0.01006
Ni5 0.00301 0.00997 -0.01393
Ni6 -0.02506 -0.03101 0.01236
Ni7 0.00051 -0.00025 0.00008
Ni8 0.01323 -0.00759 0.00018
Cu1 -0.00015 -0.00042 0.00004
Cu2 -0.00026 0.00095 0.00006
Cu3 -0.00099 -0.00013 -0.01227
Cu4 0.00054 -0.00067 0.00006
Cu5 0.00071 0.00111 0.01251
Cu6 -0.00075 0.00086 0.00012
Cu7 0.00026 -0.00017 -0.00020
Cu8 0.00017 -0.00063 0.00011

Fe4 moved by 0.01299 -0.00751 0.00000; energy -149285.055751
O1 0.00255 0.00275 0.00086
O2 -0.00501 0.00342 -0.00028
O3 0.00042 -0.00065 0.00046
O4 -0.00320 0.00184 -0.00015
O5 0.00033 0.00018 -0.00005
O6 0.00007 -0.00008 0.00027
O7 -0.00026 -0.00444 0.00008
O8 0.07293 -0.00225 0.04196
O9 -0.00010 0.00022 0.00009
O10 0.00290 -0.00165 -0.00021
O11 0.00042 -0.00028 -0.00162
O12 -0.00017 0.00025 0.00018
O13 -0.00664 0.00389 0.00017
O14 0.03546 -0.06082 -0.03857
O15 0.00050 -0.00067 0.00085
O16 0.00148 0.00185 0.00166
O17 0.00011 -0.00011 0.00151
O18 -0.00010 -0.00016 0.00010
O19 0.00893 -0.00660 0.00151
O20 0.00598 -0.00356 0.00069
O21 -0.00001 0.00029 0.00041
O22 -0.00085 -0.00224 -0.00191
O23 0.00013 0.00016 -0.00022
O24 -0.00033 0.00030 0.00021
Fe1 0.09761 -0.05677 -0.00023
Fe2 -0.00002 -0.00018 0.00063
Fe3 -0.00046 -0.00084 0.00028
Fe4 -0.22955 0.13189 -0.00477
Fe5 0.00040 0.00076 -0.00052
Fe6 0.00047 -0.00046 0.00011
Fe7 0.00132 -0.00079 -0.00016
Fe8 -0.00131 0.00080 0.00015
Ni1 0.01289 -0.00743 -0.00001
Ni2 0.00004 0.00033 -0.00034
Ni3 0.00746 0.00752 -0.01384
Ni4 -0.01335 -0.03556 0.00999
Ni5 -0.00292 -0.01027 0.01370
Ni6 0.02530 0.03115 -0.01265
Ni7 -0.00045 0.00032 0.00005
Ni8 -0.01319 0.00785 -0.00013
Cu1 -0.00011 -0.00031 -0.00005
Cu2 -0.00024 0.00098 -0.00001
Cu3 0.00040 0.00098 0.01229
Cu4 0.00057 -0.00069 0.00005
Cu5 0.00012 -0.00099 -0.01255
Cu6 -0.00079 0.00089 -0.00001
Cu7 0.00004 0.00002 0.00003
Cu8 0.00016 -0.00064 0.00002

Fe4 moved by 0.00157 0.00000 -0.01492; energy -149285.056270
O1 -0.00231 0.00154 -0.02466
O2 -0.00037 0.00057 -0.01858
O3 0.00060 -0.00103 0.00661
O4 -0.00133 -0.00100 0.00612
O5 0.00036 0.00025 0.00530
O6 0.00015 -0.00028 0.00658
O7 -0.00053 -0.00173 -0.02761
O8 -0.03189 -0.00145 -0.04328
O9 -0.00057 0.00095 0.00684
O10 0.00073 -0.00012 0.00761
O11 0.00042 -0.00027 0.00611
O12 -0.00040 0.00042 0.00663
O13 -0.00078 0.00057 -0.02034
O14 0.02035 -0.04173 -0.05009
O15 0.00075 -0.00107 0.00700
O16 0.00189 0.00008 0.00635
O17 0.00000 -0.00009 0.00662
O18 0.00009 -0.00044 0.00645
O19 0.00174 0.00217 -0.02517
O20 0.02581 0.04844 -0.05417
O21 -0.00040 0.00105 0.00699
O22 -0.00125 0.00084 0.00643
O23 0.00020 0.00007 0.00646
O24 -0.00035 0.00057 0.00665
Fe1 0.01688 0.00944 0.05805
Fe2 -0.00012 -0.00068 -0.00940
Fe3 -0.00049 0.00035 -0.00743
Fe4 -0.03185 -0.01207 0.19379
Fe5 0.00063 -0.00002 -0.00725
Fe6 0.00080 -0.00032 -0.00938
Fe7 0.00020 0.00003 -0.00776
Fe8 -0.00041 -0.00035 -0.00700
Ni1 0.00162 0.00031 -0.00945
Ni2 0.00001 -0.00002 -0.00529
Ni3 0.01765 -0.00090 -0.01685
Ni4 -0.01272 0.00210 0.03724
Ni5 -0.00974 0.01324 -0.01433
Ni6 0.01422 -0.00655 0.03764
Ni7 -0.00017 0.00033 -0.00494
Ni8 -0.00922 -0.01345 -0.01364
Cu1 -0.00019 -0.00059 -0.00077
Cu2 -0.00025 0.00101 -0.00542
Cu3 -0.00393 0.00043 -0.00877
Cu4 0.00057 -0.00072 -0.00550
Cu5 0.00213 -0.00338 -0.01136
Cu6 -0.00080 0.00090 -0.00543
Cu7 0.00200 0.00347 -0.01203
Cu8 0.00019 -0.00065 -0.00552

Fe4 moved by -0.00157 0.00000 0.01492; energy -149285.056272
O1 0.00283 -0.00253 0.02397
O2 0.00011 0.00009 0.01783
O3 0.00002 -0.00025 -0.00570
O4 0.00132 0.00091 -0.00639
O5 0.00033 0.00013 -0.00549
O6 -0.00019 -0.00025 -0.00617
O7 -0.00038 0.00154 0.02713
O8 0.03284 0.00101 0.04270
O9 0.00036 -0.00058 -0.00617
O10 -0.00049 -0.00013 -0.00771
O11 0.00033 -0.00020 -0.00646
O12 -0.00048 0.00041 -0.00629
O13 0.00094 0.00007 0.02036
O14 -0.02287 0.04426 0.04986
O15 0.00039 -0.00018 -0.00589
O16 -0.00188 0.00004 -0.00658
O17 0.00004 -0.00015 -0.00662
O18 0.00029 -0.00021 -0.00631
O19 -0.00069 -0.00010 0.02422
O20 -0.02772 -0.05083 0.05405
O21 0.00054 -0.00062 -0.00625
O22 0.00128 -0.00106 -0.00669
O23 0.00025 0.00018 -0.00691
O24 -0.00012 0.00036 -0.00621
Fe1 -0.01695 -0.00971 -0.05808
Fe2 0.00027 0.00099 0.00955
Fe3 0.00042 -0.00049 0.00694
Fe4 0.03246 0.01165 -0.19258
Fe5 -0.00072 0.00001 0.00736
Fe6 -0.00088 0.00014 0.00956
Fe7 -0.00021 -0.00005 0.00750
Fe8 0.00042 0.00044 0.00735
Ni1 -0.00157 -0.00039 0.00936
Ni2 -0.00017 0.00016 0.00552
Ni3 -0.01743 0.00085 0.01659
Ni4 0.01262 -0.00231 -0.03702
Ni5 0.00955 -0.01327 0.01404
Ni6 -0.01411 0.00653 -0.03753
Ni7 0.00024 -0.00025 0.00506
Ni8 0.00903 0.01339 0.01344
Cu1 -0.00007 -0.00014 0.00066
Cu2 -0.00025 0.00092 0.00545
Cu3 0.00331 0.00042 0.00864
Cu4 0.00054 -0.00064 0.00559
Cu5 -0.00129 0.00350 0.01123
Cu6 -0.00074 0.00086 0.00552
Cu7 -0.00174 -0.00371 0.01199
Cu8 0.00014 -0.00062 0.00562

Fe5 moved by 0.00002 -0.01500 0.00000; energy -149285.055655
O1 -0.00020 0.00003 0.00017
O2 -0.00019 0.00049 -0.00040
O3 0.00044 -0.00071 0.00047
O4 -0.00011 -0.00011 -0.00007
O5 0.00070 -0.01293 0.00024
O6 -0.00019 0.00532 0.00015
O7 0.00002 -0.00036 0.00008
O8 -0.00024 -0.00025 -0.00026
O9 -0.00001 0.00031 0.00031
O10 0.00009 -0.00037 -0.00010
O11 0.00051 0.00535 -0.00012
O12 -0.00053 -0.01268 0.00006
O13 0.00007 0.00051 0.00008
O14 -0.00074 -0.00038 -0.00177
O15 0.00076 -0.00099 0.00188
O16 0.00002 0.00025 -0.00009
O17 -0.01003 -0.03040 0.02177
O18 0.00999 -0.03015 -0.02143
O19 0.00026 0.00031 0.00003
O20 -0.00020 -0.00019 0.00100
O21 0.00001 -0.00020 -0.00099
O22 0.00017 -0.00010 -0.00019
O23 0.01140 -0.03196 -0.02387
O24 -0.01180 -0.03247 0.02446
Fe1 0.00079 -0.00022 0.00038
Fe2 -0.00002 0.00181 0.00020
Fe3 0.06601 -0.00763 0.02261
Fe4 -0.00024 0.00144 -0.00023
Fe5 0.00057 0.27770 -0.00114
Fe6 -0.00090 -0.00009 -0.00038
Fe7 0.00014 -0.12218 -0.00006
Fe8 -0.06644 -0.00710 -0.02281
Ni1 0.00001 -0.00002 -0.00009
Ni2 0.00040 0.00004 0.00041
Ni3 -0.00005 -0.00001 0.00000
Ni4 0.00004 -0.00084 -0.00002
Ni5 -0.00002 -0.00012 -0.00009
Ni6 -0.00044 0.00000 -0.00037
Ni7 0.00000 -0.00071 0.00005
Ni8 -0.00001 0.00008 -0.00003
Cu1 -0.00019 -0.00057 0.00003
Cu2 -0.00017 0.00102 0.00004
Cu3 -0.00041 0.00050 -0.00008
Cu4 0.00062 -0.00091 0.00008
Cu5 0.00049 -0.00012 0.01033
Cu6 -0.00081 0.00076 -0.01031
Cu7 -0.00011 -0.00019 -0.01032
Cu8 0.00045 -0.00075 0.01038

Fe5 moved by -0.00002 0.01500 0.00000; energy -149285.055655
O1 0.00010 0.00006 0.00009
O2 -0.00002 0.00024 -0.00032
O3 0.00019 -0.00057 0.00041
O4 0.00009 -0.00002 -0.00018
O5 0.00051 0.01332 -0.00008
O6 0.00002 -0.00585 0.00020
O7 0.00000 0.00015 0.00014
O8 -0.00001 -0.00016 -0.00021
O9 -0.00020 0.00006 0.00035
O10 0.00014 0.00014 -0.00006
O11 0.00036 -0.00581 -0.00024
O12 -0.00088 0.01352 -0.00015
O13 0.00008 0.00013 0.00014
O14 -0.00039 0.00039 0.00094
O15 0.00038 -0.00027 -0.00077
O16 0.00001 -0.00014 -0.00013
O17 0.01207 0.03329 -0.02433
O18 -0.01161 0.03263 0.02406
O19 0.00007 0.00040 0.00016
O20 -0.00024 0.00062 -0.00168
O21 0.00013 0.00063 0.00172
O22 -0.00015 -0.00008 -0.00007
O23 -0.00900 0.02913 0.02088
O24 0.00936 0.03030 -0.02150
Fe1 -0.00094 -0.00018 -0.00068
Fe2 0.00021 -0.00150 0.00000
Fe3 -0.06608 0.00750 -0.02308
Fe4 -0.00038 -0.00189 -0.00021
Fe5 -0.00063 -0.27777 0.00126
Fe6 0.00082 -0.00013 0.00060
Fe7 -0.00014 0.12213 -0.00018
Fe8 0.06645 0.00719 0.02319
Ni1 0.00001 -0.00006 -0.00010
Ni2 -0.00057 0.00011 -0.00016
Ni3 -0.00006 -0.00003 -0.00003
Ni4 -0.00005 0.00062 -0.00002
Ni5 -0.00001 -0.00013 -0.00010
Ni6 0.00049 0.00005 0.00015
Ni7 0.00006 0.00078 0.00007
Ni8 -0.00001 0.00008 -0.00005
Cu1 -0.00006 -0.00015 0.00000
Cu2 -0.00033 0.00091 0.00005
Cu3 -0.00026 0.00035 -0.00001
Cu4 0.00047 -0.00045 -0.00006
Cu5 0.00041 0.00023 -0.01049
Cu6 -0.00077 0.00106 0.01045
Cu7 0.00043 -0.00004 0.01025
Cu8 -0.00015 -0.00058 -0.01021

Fe5 moved by -0.01299 0.00751 0.00000; energy -149285.055670
O1 0.00019 -0.00007 0.00012
O2 -0.00040 0.00006 0.00101
O3 0.00031 -0.00050 0.00041
O4 0.00018 -0.00016 -0.00017
O5 -0.03337 0.00668 -0.02391
O6 0.00486 -0.00309 0.00022
O7 -0.00023 0.00003 0.00015
O8 -0.00001 -0.00028 -0.00025
O9 -0.00051 0.00035 0.00169
O10 -0.00013 -0.00001 -0.00006
O11 0.00510 -0.00300 -0.00016
O12 -0.03061 0.00714 -0.02117
O13 -0.00002 0.00019 0.00009
O14 -0.00060 0.00002 -0.00040
O15 0.00035 -0.00029 -0.00079
O16 -0.00008 0.00000 -0.00016
O17 -0.01129 0.00612 0.00011
O18 -0.02272 0.02629 0.02410
O19 0.00025 0.00049 0.00011
O20 -0.00010 0.00063 -0.00170
O21 0.00023 0.00022 0.00037
O22 0.00010 0.00005 -0.00009
O23 -0.02047 0.02256 0.02096
O24 -0.01138 0.00732 -0.00003
Fe1 0.00045 0.00073 -0.00071
Fe2 -0.00033 -0.00059 0.00060
Fe3 -0.10527 0.06078 -0.00032
Fe4 -0.00084 -0.00114 0.00032
Fe5 0.23862 -0.13825 -0.00005
Fe6 0.00135 -0.00104 0.00002
Fe7 0.02665 0.06131 -0.02306
Fe8 -0.03967 -0.05399 0.02317
Ni1 0.00003 -0.00006 -0.00013
Ni2 0.00013 0.00051 -0.00016
Ni3 -0.00004 -0.00002 -0.00006
Ni4 -0.00069 0.00029 0.00000
Ni5 -0.00003 -0.00013 -0.00006
Ni6 0.00072 -0.00039 -0.00012
Ni7 -0.00062 0.00039 0.00008
Ni8 -0.00003 0.00008 -0.00002
Cu1 0.00003 -0.00043 -0.01034
Cu2 -0.00018 0.00101 0.00005
Cu3 -0.00019 0.00032 -0.00003
Cu4 0.00066 -0.00036 -0.01023
Cu5 0.00024 0.00015 -0.00004
Cu6 -0.00096 0.00096 0.01046
Cu7 0.00026 -0.00022 0.01024
Cu8 0.00000 -0.00047 -0.00004

Fe5 moved by 0.01299 -0.00751 0.00000; energy -149285.055669
O1 -0.00028 0.00016 0.00014
O2 0.00021 0.00067 -0.00173
O3 0.00032 -0.00078 0.00047
O4 -0.00019 0.00003 -0.00008
O5 0.03042 -0.00645 0.02117
O6 -0.00484 0.00267 0.00013
O7 0.00025 -0.00024 0.00008
O8 -0.00023 -0.00013 -0.00022
O9 0.00029 0.00002 -0.00103
O10 0.00035 -0.00022 -0.00010
O11 -0.00441 0.00243 -0.00020
O12 0.03340 -0.00617 0.02400
O13 0.00017 0.00045 0.00013
O14 -0.00053 0.00000 -0.00042
O15 0.00080 -0.00097 0.00189
O16 0.00012 0.00011 -0.00006
O17 0.01105 -0.00684 0.00026
O18 0.02137 -0.02365 -0.02146
O19 0.00008 0.00021 0.00008
O20 -0.00035 -0.00019 0.00102
O21 -0.00010 0.00020 0.00035
O22 -0.00008 -0.00023 -0.00017
O23 0.02261 -0.02554 -0.02394
O24 0.01118 -0.00592 0.00005
Fe1 -0.00058 -0.00113 0.00042
Fe2 0.00052 0.00089 -0.00041
Fe3 0.10521 -0.06091 -0.00016
Fe4 0.00021 0.00070 -0.00075
Fe5 -0.23869 0.13819 0.00015
Fe6 -0.00144 0.00083 0.00021
Fe7 -0.02666 -0.06133 0.02282
Fe8 0.03968 0.05407 -0.02278
Ni1 -0.00002 -0.00002 -0.00005
Ni2 -0.00030 -0.00036 0.00041
Ni3 -0.00007 -0.00002 0.00002
Ni4 0.00068 -0.00052 -0.00004
Ni5 0.00001 -0.00013 -0.00012
Ni6 -0.00067 0.00044 -0.00010
Ni7 0.00069 -0.00031 0.00005
Ni8 0.00001 0.00008 -0.00005
Cu1 -0.00035 -0.00030 0.01023
Cu2 -0.00032 0.00092 0.00004
Cu3 -0.00047 0.00054 -0.00006
Cu4 0.00052 -0.00100 0.01038
Cu5 0.00062 -0.00011 0.00001
Cu6 -0.00061 0.00085 -0.01031
Cu7 0.00006 -0.00001 -0.01030
Cu8 0.00034 -0.00079 0.00007

Fe5 moved by 0.00157 0.00000 -0.01492; energy -149285.056425
O1 0.00004 0.00013 0.00550
O2 -0.00036 -0.00026 0.00456
O3 0.00042 -0.00084 0.00437
O4 -0.00027 0.00011 0.00497
O5 -0.01774 0.00019 -0.04104
O6 -0.00058 -0.00035 -0.01823
O7 0.00016 0.00015 0.00547
O8 0.00006 0.00010 0.00375
O9 -0.00036 0.00088 0.00527
O10 0.00023 -0.00034 0.00523
O11 -0.00016 -0.00013 -0.01872
O12 -0.01737 0.00051 -0.04047
O13 0.00003 -0.00004 0.00521
O14 -0.00036 0.00046 0.00472
O15 0.00074 -0.00091 0.00561
O16 0.00000 0.00036 0.00501
O17 0.01362 0.02111 -0.04537
O18 0.01253 -0.01913 -0.04421
O19 -0.00014 0.00014 0.00519
O20 -0.00073 -0.00035 0.00484
O21 -0.00043 0.00085 0.00557
O22 0.00006 -0.00017 0.00523
O23 0.01342 -0.02037 -0.04553
O24 0.01221 0.01964 -0.04450
Fe1 -0.00022 0.00072 -0.00727
Fe2 0.00119 -0.00052 -0.00703
Fe3 0.02174 0.01576 0.05328
Fe4 0.00068 0.00022 -0.00749
Fe5 -0.02975 -0.00124 0.17280
Fe6 -0.00011 -0.00120 -0.00689
Fe7 -0.02954 -0.00002 0.05764
Fe8 0.02195 -0.01584 0.05400
Ni1 0.00000 -0.00005 -0.00505
Ni2 -0.00039 0.00047 -0.00381
Ni3 -0.00008 0.00008 -0.00504
Ni4 0.00000 -0.00041 -0.00414
Ni5 0.00000 -0.00009 -0.00497
Ni6 -0.00025 -0.00044 -0.00397
Ni7 0.00000 0.00024 -0.00415
Ni8 -0.00006 0.00013 -0.00519
Cu1 -0.00295 -0.00034 -0.00792
Cu2 -0.00033 0.00111 -0.00017
Cu3 -0.00042 0.00029 -0.00018
Cu4 -0.00221 -0.00068 -0.00782
Cu5 0.00193 0.00258 -0.00989
Cu6 0.00068 -0.00159 -0.00966
Cu7 0.00156 -0.00249 -0.00978
Cu8 0.00153 0.00175 -0.00969

Fe5 moved by -0.00157 0.00000 0.01492; energy -149285.056427
O1 -0.00014 -0.00004 -0.00525
O2 0.00015 0.00099 -0.00527
O3 0.00021 -0.00044 -0.00347
O4 0.00026 -0.00023 -0.00522
O5 0.01731 0.00018 0.04050
O6 0.00053 -0.00018 0.01866
O7 -0.00014 -0.00036 -0.00525
O8 -0.00031 -0.00052 -0.00423
O9 0.00015 -0.00051 -0.00462
O10 0.00000 0.00011 -0.00539
O11 0.00092 -0.00034 0.01828
O12 0.01761 0.00032 0.04108
O13 0.00012 0.00068 -0.00499
O14 -0.00076 -0.00044 -0.00553
O15 0.00040 -0.00034 -0.00452
O16 0.00004 -0.00025 -0.00522
O17 -0.01252 -0.01944 0.04443
O18 -0.01320 0.02038 0.04522
O19 0.00046 0.00057 -0.00500
O20 0.00029 0.00078 -0.00551
O21 0.00057 -0.00043 -0.00486
O22 -0.00004 -0.00001 -0.00549
O23 -0.01190 0.01868 0.04411
O24 -0.01375 -0.02067 0.04587
Fe1 0.00007 -0.00110 0.00697
Fe2 -0.00102 0.00083 0.00722
Fe3 -0.02181 -0.01588 -0.05374
Fe4 -0.00129 -0.00067 0.00705
Fe5 0.02967 0.00128 -0.17265
Fe6 0.00003 0.00100 0.00711
Fe7 0.02954 0.00001 -0.05788
Fe8 -0.02195 0.01592 -0.05362
Ni1 0.00002 -0.00003 0.00487
Ni2 0.00023 -0.00032 0.00406
Ni3 -0.00002 -0.00013 0.00500
Ni4 0.00000 0.00018 0.00410
Ni5 -0.00002 -0.00016 0.00479
Ni6 0.00030 0.00048 0.00375
Ni7 0.00007 -0.00017 0.00428
Ni8 0.00004 0.00003 0.00512
Cu1 0.00265 -0.00039 0.00788
Cu2 -0.00017 0.00083 0.00017
Cu3 -0.00025 0.00056 0.00017
Cu4 0.00337 -0.00068 0.00791
Cu5 -0.00103 -0.00246 0.00975
Cu6 -0.00225 0.00342 0.00979
Cu7 -0.00124 0.00225 0.00972
Cu8 -0.00123 -0.00308 0.00984

Fe6 moved by 0.00002 -0.01500 0.00000; energy -149285.055793
O1 0.00017 0.00347 0.00078
O2 -0.00019 0.00024 -0.00008
O3 -0.02444 -0.06257 0.03797
O4 0.00083 0.00648 -0.00054
O5 0.00054 0.00019 0.00036
O6 -0.00014 -0.00016 -0.00089
O7 0.00228 -0.00048 -0.00123
O8 -0.00003 -0.00015 0.00056
O9 0.04399 -0.08203 -0.05004
O10 0.00660 -0.00532 0.00045
O11 0.00013 -0.00023 0.00040
O12 -0.00047 0.00058 0.00274
O13 -0.00235 -0.00059 0.00241
O14 -0.00054 0.00016 0.00012
O15 0.00281 -0.00876 0.00218
O16 -0.00557 -0.00021 0.00360
O17 0.00005 -0.00051 0.00051
O18 0.00016 -0.00027 0.00047
O19 0.00004 -0.00298 0.00047
O20 -0.00030 0.00004 0.00018
O21 0.00250 0.00172 -0.00087
O22 0.00325 -0.01255 0.00265
O23 0.00025 0.00051 0.00031
O24 -0.00028 0.00052 0.00073
Fe1 -0.00007 0.00065 -0.00091
Fe2 -0.06773 -0.00934 -0.01927
Fe3 0.00008 -0.00172 -0.00084
Fe4 0.00009 -0.00025 -0.00040
Fe5 -0.00111 0.00003 -0.00115
Fe6 -0.00066 0.25955 0.00998
Fe7 0.00085 -0.00004 -0.00002
Fe8 0.00009 0.00172 -0.00045
Ni1 -0.01052 -0.00321 -0.01403
Ni2 -0.00102 -0.07269 0.00272
Ni3 0.00996 -0.00231 0.01405
Ni4 -0.00027 -0.00010 -0.00092
Ni5 0.00054 0.01535 -0.00047
Ni6 0.00006 -0.00047 -0.00052
Ni7 0.03912 -0.00655 0.01280
Ni8 0.00001 -0.01516 -0.00033
Cu1 -0.00012 -0.00037 -0.00047
Cu2 -0.00017 -0.00029 0.01208
Cu3 -0.00035 0.00042 -0.00051
Cu4 0.00154 -0.00226 -0.01388
Cu5 0.00043 0.00000 -0.00052
Cu6 -0.00058 0.00108 0.00020
Cu7 0.00015 -0.00006 -0.00048
Cu8 0.00033 -0.00087 0.00011

Fe6 moved by -0.00002 0.01500 0.00000; energy -149285.055796
O1 -0.00021 -0.00338 -0.00050
O2 -0.00003 0.00049 -0.00063
O3 0.02840 0.06611 -0.04083
O4 -0.00097 -0.00661 0.00021
O5 0.00015 0.00019 -0.00059
O6 0.00009 -0.00038 0.00124
O7 -0.00228 0.00032 0.00146
O8 -0.00022 -0.00025 -0.00104
O9 -0.04003 0.07675 0.04623
O10 -0.00717 0.00356 0.00058
O11 0.00062 -0.00024 -0.00079
O12 -0.00042 0.00027 -0.00245
O13 0.00249 0.00117 -0.00220
O14 -0.00058 -0.00014 -0.00093
O15 -0.00101 0.00743 -0.00069
O16 0.00489 0.00169 -0.00280
O17 -0.00001 0.00027 -0.00054
O18 0.00022 -0.00037 -0.00040
O19 0.00026 0.00369 -0.00031
O20 -0.00014 0.00038 -0.00086
O21 -0.00224 -0.00135 0.00160
O22 -0.00328 0.01238 -0.00303
O23 0.00020 -0.00026 -0.00078
O24 -0.00020 0.00041 -0.00031
Fe1 -0.00008 -0.00104 0.00062
Fe2 0.06813 0.00984 0.01951
Fe3 -0.00014 0.00159 0.00039
Fe4 -0.00071 -0.00021 -0.00002
Fe5 0.00102 -0.00002 0.00128
Fe6 -0.00659 -0.25872 -0.00394
Fe7 -0.00086 0.00000 -0.00022
Fe8 -0.00009 -0.00163 0.00083
Ni1 0.01062 0.00299 0.01391
Ni2 0.00085 0.07281 -0.00236
Ni3 -0.01004 0.00241 -0.01403
Ni4 0.00027 -0.00012 0.00088
Ni5 -0.00045 -0.01562 0.00018
Ni6 0.00000 0.00052 0.00030
Ni7 -0.03897 0.00653 -0.01267
Ni8 -0.00009 0.01535 0.00020
Cu1 -0.00014 -0.00036 0.00041
Cu2 -0.00029 0.00229 -0.01210
Cu3 -0.00032 0.00043 0.00046
Cu4 -0.00036 0.00081 0.01392
Cu5 0.00043 0.00005 0.00040
Cu6 -0.00095 0.00067 0.00003
Cu7 0.00015 -0.00011 0.00046
Cu8 -0.00001 -0.00041 -0.00005

Fe6 moved by -0.01299 0.00751 0.00000; energy -149285.055798
O1 -0.00183 -0.00169 -0.00225
O2 -0.00001 0.00042 -0.00092
O3 -0.00583 0.00443 -0.00057
O4 0.00591 -0.00252 0.00026
O5 0.00044 0.00036 -0.00061
O6 0.00001 -0.00031 -0.00028
O7 0.00095 0.00208 0.00132
O8 -0.00011 -0.00022 -0.00107
O9 -0.04703 0.07291 0.04634
O10 -0.00926 0.00895 -0.00312
O11 0.00072 -0.00041 -0.00075
O12 -0.00033 0.00032 -0.00247
O13 0.00319 -0.00117 -0.00058
O14 -0.00064 -0.00007 -0.00068
O15 -0.07140 0.00866 -0.04074
O16 -0.00402 -0.00327 -0.00285
O17 -0.00030 0.00009 -0.00055
O18 0.00023 -0.00048 0.00109
O19 -0.00260 0.00197 -0.00047
O20 -0.00022 0.00030 -0.00087
O21 0.00260 0.00144 0.00171
O22 0.00136 0.00796 0.00167
O23 0.00011 -0.00009 -0.00085
O24 -0.00021 0.00040 -0.00031
Fe1 0.00052 -0.00066 0.00067
Fe2 -0.04235 -0.05354 0.01918
Fe3 -0.00143 0.00085 0.00041
Fe4 -0.00087 0.00005 0.00057
Fe5 0.00146 -0.00075 0.00071
Fe6 0.22705 -0.12363 -0.00493
Fe7 0.00044 0.00074 -0.00020
Fe8 -0.00054 -0.00089 0.00143
Ni1 0.01363 -0.00742 0.00021
Ni2 0.01388 0.03719 -0.01272
Ni3 0.00279 0.00979 -0.01398
Ni4 -0.00010 -0.00031 0.00091
Ni5 -0.00807 -0.00771 0.01401
Ni6 0.00014 0.00030 -0.00016
Ni7 -0.06320 0.03529 -0.00247
Ni8 -0.01321 0.00774 0.00030
Cu1 -0.00012 -0.00036 0.00045
Cu2 0.00003 0.00101 0.00004
Cu3 -0.00031 0.00042 0.00047
Cu4 -0.00025 0.00089 0.01395
Cu5 0.00041 0.00004 0.00039
Cu6 -0.00187 0.00155 -0.01206
Cu7 0.00013 -0.00010 0.00046
Cu8 0.00006 -0.00037 -0.00008

Fe6 moved by 0.01299 -0.00751 0.00000; energy -149285.055794
O1 0.00178 0.00176 0.00251
O2 -0.00020 0.00030 0.00021
O3 0.00617 -0.00632 0.00186
O4 -0.00586 0.00250 -0.00060
O5 0.00025 0.00002 0.00038
O6 -0.00005 -0.00022 0.00063
O7 -0.00097 -0.00225 -0.00109
O8 -0.00014 -0.00018 0.00060
O9 0.04970 -0.07899 -0.05018
O10 0.00950 -0.00913 0.00283
O11 0.00002 -0.00006 0.00037
O12 -0.00056 0.00053 0.00276
O13 -0.00307 0.00176 0.00082
O14 -0.00047 0.00009 -0.00013
O15 0.06668 -0.01036 0.03806
O16 0.00324 0.00468 0.00364
O17 0.00034 -0.00034 0.00052
O18 0.00017 -0.00018 -0.00101
O19 0.00294 -0.00124 0.00063
O20 -0.00021 0.00013 0.00020
O21 -0.00249 -0.00116 -0.00099
O22 0.00029 -0.00822 -0.00081
O23 0.00034 0.00034 0.00037
O24 -0.00026 0.00053 0.00073
Fe1 -0.00066 0.00027 -0.00097
Fe2 0.04225 0.05375 -0.01893
Fe3 0.00135 -0.00099 -0.00086
Fe4 0.00024 -0.00051 -0.00100
Fe5 -0.00154 0.00075 -0.00058
Fe6 -0.22441 0.13014 0.01108
Fe7 -0.00042 -0.00076 -0.00003
Fe8 0.00053 0.00099 -0.00105
Ni1 -0.01366 0.00723 -0.00050
Ni2 -0.01401 -0.03716 0.01297
Ni3 -0.00303 -0.00978 0.01400
Ni4 0.00009 0.00009 -0.00095
Ni5 0.00813 0.00731 -0.01413
Ni6 -0.00009 -0.00025 -0.00006
Ni7 0.06329 -0.03523 0.00271
Ni8 0.01320 -0.00751 -0.00043
Cu1 -0.00014 -0.00037 -0.00051
Cu2 -0.00052 0.00092 0.00014
Cu3 -0.00036 0.00043 -0.00052
Cu4 0.00140 -0.00236 -0.01392
Cu5 0.00046 0.00001 -0.00050
Cu6 0.00025 0.00020 0.01210
Cu7 0.00016 -0.00007 -0.00049
Cu8 0.00028 -0.00090 0.00014

Fe6 moved by 0.00157 0.00000 -0.01492; energy -149285.056281
O1 0.00218 0.00060 0.00660
O2 -0.00063 -0.00037 0.00602
O3 0.01864 0.04280 -0.05094
O4 -0.00075 0.00005 -0.02064
O5 0.00024 0.00029 0.00618
O6 -0.00005 -0.00038 0.00663
O7 -0.00097 0.00127 0.00648
O8 0.00014 0.00039 0.00615
O9 0.03132 -0.05269 -0.05453
O10 -0.00203 -0.00033 -0.02689
O11 0.00024 -0.00034 0.00604
O12 -0.00052 0.00054 0.00683
O13 -0.00167 -0.00125 0.00595
O14 -0.00026 0.00064 0.00588
O15 -0.03334 0.00500 -0.04385
O16 -0.00122 0.00390 -0.01910
O17 0.00007 -0.00015 0.00618
O18 0.00030 -0.00034 0.00623
O19 0.00036 -0.00038 0.00716
O20 -0.00068 -0.00057 0.00582
O21 -0.00065 0.00022 -0.01753
O22 0.00148 0.00220 -0.02671
O23 0.00040 0.00015 0.00605
O24 -0.00021 0.00042 0.00543
Fe1 0.00027 0.00032 -0.00901
Fe2 0.02040 -0.01146 0.06181
Fe3 0.00018 -0.00014 -0.00771
Fe4 0.00040 0.00089 -0.00967
Fe5 -0.00055 -0.00040 -0.00697
Fe6 -0.03337 0.00682 0.19141
Fe7 -0.00040 0.00041 -0.00709
Fe8 0.00070 0.00014 -0.00696
Ni1 -0.00960 -0.01307 -0.01421
Ni2 -0.01216 -0.00216 0.03696
Ni3 -0.00932 0.01348 -0.01320
Ni4 0.00013 -0.00078 -0.00520
Ni5 0.01750 0.00029 -0.01650
Ni6 -0.00052 -0.00029 -0.00516
Ni7 0.01238 0.00407 0.03504
Ni8 0.00172 -0.00022 -0.00939
Cu1 -0.00013 -0.00031 -0.00548
Cu2 0.00136 0.00450 -0.01057
Cu3 -0.00036 0.00036 -0.00538
Cu4 0.00272 -0.00449 -0.01228
Cu5 0.00040 0.00000 -0.00540
Cu6 -0.00445 0.00108 -0.00832
Cu7 0.00018 -0.00007 -0.00543
Cu8 0.00005 -0.00047 -0.00072

Fe6 moved by -0.00157 0.00000 0.01492; energy -149285.056278
O1 -0.00225 -0.00052 -0.00634
O2 0.00041 0.00109 -0.00676
O3 -0.01670 -0.04160 0.05124
O4 0.00072 -0.00017 0.02057
O5 0.00044 0.00009 -0.00644
O6 0.00001 -0.00016 -0.00629
O7 0.00098 -0.00145 -0.00625
O8 -0.00040 -0.00079 -0.00665
O9 -0.02991 0.05008 0.05457
O10 0.00159 -0.00114 0.02783
O11 0.00050 -0.00012 -0.00645
O12 -0.00036 0.00029 -0.00655
O13 0.00182 0.00185 -0.00572
O14 -0.00085 -0.00062 -0.00672
O15 0.03322 -0.00622 0.04502
O16 0.00066 -0.00272 0.01983
O17 -0.00004 -0.00009 -0.00623
O18 0.00009 -0.00031 -0.00615
O19 -0.00005 0.00110 -0.00703
O20 0.00024 0.00100 -0.00652
O21 0.00082 0.00013 0.01828
O22 -0.00058 -0.00242 0.02716
O23 0.00006 0.00010 -0.00656
O24 -0.00026 0.00051 -0.00506
Fe1 -0.00041 -0.00071 0.00874
Fe2 -0.02030 0.01190 -0.06189
Fe3 -0.00025 0.00001 0.00727
Fe4 -0.00104 -0.00137 0.00930
Fe5 0.00046 0.00039 0.00713
Fe6 0.03201 -0.00637 -0.19271
Fe7 0.00040 -0.00043 0.00688
Fe8 -0.00069 -0.00006 0.00737
Ni1 0.00978 0.01319 0.01415
Ni2 0.01208 0.00232 -0.03697
Ni3 0.00939 -0.01375 0.01329
Ni4 -0.00015 0.00057 0.00519
Ni5 -0.01785 -0.00054 0.01654
Ni6 0.00060 0.00034 0.00497
Ni7 -0.01237 -0.00406 -0.03517
Ni8 -0.00177 0.00039 0.00922
Cu1 -0.00013 -0.00042 0.00544
Cu2 -0.00182 -0.00250 0.01064
Cu3 -0.00031 0.00049 0.00535
Cu4 -0.00158 0.00307 0.01241
Cu5 0.00046 0.00005 0.00531
Cu6 0.00286 0.00068 0.00850
Cu7 0.00011 -0.00011 0.00542
Cu8 0.00029 -0.00081 0.00090

Fe7 moved by 0.00002 -0.01500 0.00000; energy -149285.055652
O1 0.00011 0.00006 0.00007
O2 -0.00002 0.00034 -0.00033
O3 0.00019 -0.00048 0.00040
O4 0.00009 -0.00002 -0.00019
O5 0.00031 0.00576 -0.00014
O6 -0.00018 -0.01324 0.00013
O7 0.00000 0.00014 0.00013
O8 0.00000 -0.00006 -0.00024
O9 -0.00019 0.00016 0.00033
O10 0.00013 0.00013 -0.00008
O11 0.00085 -0.01316 0.00012
O12 -0.00042 0.00597 0.00020
O13 0.00007 0.00012 0.00012
O14 -0.00037 0.00021 0.00097
O15 0.00040 -0.00049 -0.00080
O16 0.00001 -0.00014 -0.00014
O17 0.01194 -0.03357 -0.02417
O18 -0.01198 -0.03440 0.02473
O19 0.00006 0.00040 0.00016
O20 -0.00026 0.00043 -0.00173
O21 0.00012 0.00039 0.00171
O22 -0.00015 -0.00008 -0.00009
O23 -0.00949 -0.03025 0.02172
O24 0.00911 -0.02910 -0.02117
Fe1 -0.00096 -0.00017 -0.00066
Fe2 0.00020 -0.00150 0.00002
Fe3 -0.06658 -0.00725 -0.02328
Fe4 -0.00038 -0.00192 -0.00018
Fe5 0.00014 -0.12214 0.00011
Fe6 0.00081 -0.00011 0.00062
Fe7 0.00070 0.27820 -0.00139
Fe8 0.06606 -0.00757 0.02307
Ni1 0.00001 -0.00005 -0.00008
Ni2 -0.00057 0.00008 -0.00015
Ni3 -0.00006 -0.00004 -0.00002
Ni4 -0.00005 0.00063 -0.00002
Ni5 -0.00001 -0.00014 -0.00009
Ni6 0.00050 0.00002 0.00016
Ni7 0.00006 0.00080 0.00009
Ni8 0.00000 0.00009 -0.00003
Cu1 -0.00006 -0.00023 -0.00005
Cu2 -0.00034 0.00088 -0.00001
Cu3 -0.00025 0.00031 0.00008
Cu4 0.00048 -0.00054 0.00003
Cu5 0.00040 0.00036 -0.01051
Cu6 -0.00078 0.00125 0.01051
Cu7 0.00043 0.00030 0.01029
Cu8 -0.00015 -0.00020 -0.01023

Fe7 moved by -0.00002 0.01500 0.00000; energy -149285.055652
O1 -0.00021 0.00002 0.00019
O2 -0.00019 0.00039 -0.00037
O3 0.00044 -0.00081 0.00049
O4 -0.00010 -0.00011 -0.00006
O5 0.00050 -0.00538 -0.00007
O6 -0.00041 0.01270 -0.00016
O7 0.00001 -0.00036 0.00010
O8 -0.00024 -0.00036 -0.00025
O9 -0.00002 0.00020 0.00031
O10 0.00009 -0.00037 -0.00009
O11 0.00045 0.01269 -0.00010
O12 -0.00059 -0.00514 0.00008
O13 0.00008 0.00052 0.00009
O14 -0.00076 -0.00017 -0.00180
O15 0.00074 -0.00075 0.00191
O16 0.00002 0.00026 -0.00007
O17 -0.00990 0.03018 0.02162
O18 0.01035 0.03059 -0.02206
O19 0.00027 0.00030 0.00003
O20 -0.00019 -0.00002 0.00104
O21 0.00002 0.00001 -0.00099
O22 0.00017 -0.00010 -0.00017
O23 0.01192 0.03361 -0.02475
O24 -0.01155 0.03311 0.02410
Fe1 0.00081 -0.00021 0.00037
Fe2 -0.00003 0.00181 0.00017
Fe3 0.06651 0.00712 0.02281
Fe4 -0.00023 0.00147 -0.00024
Fe5 -0.00022 0.12216 0.00002
Fe6 -0.00090 -0.00008 -0.00040
Fe7 -0.00071 -0.27812 0.00116
Fe8 -0.06606 0.00766 -0.02268
Ni1 0.00001 -0.00003 -0.00010
Ni2 0.00040 0.00007 0.00040
Ni3 -0.00005 0.00000 -0.00002
Ni4 0.00004 -0.00085 -0.00003
Ni5 -0.00001 -0.00012 -0.00010
Ni6 -0.00045 0.00002 -0.00038
Ni7 0.00001 -0.00073 0.00005
Ni8 -0.00001 0.00007 -0.00004
Cu1 -0.00020 -0.00050 -0.00005
Cu2 -0.00017 0.00106 -0.00004
Cu3 -0.00040 0.00054 -0.00004
Cu4 0.00063 -0.00082 0.00012
Cu5 0.00050 -0.00037 0.01035
Cu6 -0.00079 0.00045 -0.01036
Cu7 -0.00010 -0.00042 -0.01036
Cu8 0.00045 -0.00102 0.01039

Fe7 moved by -0.01299 0.00751 0.00000; energy -149285.055648
O1 0.00003 0.00015 0.00019
O2 -0.00024 0.00044 -0.00035
O3 0.00033 -0.00086 0.00181
O4 0.00009 0.00000 -0.00008
O5 0.00521 -0.00274 -0.00013
O6 -0.03176 0.00633 -0.02200
O7 -0.00006 -0.00022 0.00007
O8 -0.00020 -0.00009 0.00112
O9 -0.00016 0.00012 0.00032
O10 0.00003 -0.00027 -0.00011
O11 -0.03514 0.00628 -0.02487
O12 0.00439 -0.00223 0.00008
O13 -0.00012 0.00041 0.00013
O14 -0.00069 -0.00001 -0.00177
O15 0.00065 -0.00081 0.00059
O16 -0.00017 0.00016 -0.00005
O17 -0.02128 0.02364 0.02162
O18 -0.01085 0.00646 -0.00024
O19 0.00035 0.00024 0.00007
O20 0.00001 0.00009 -0.00033
O21 0.00027 0.00015 -0.00099
O22 0.00024 -0.00020 -0.00015
O23 -0.01118 0.00654 -0.00012
O24 -0.02277 0.02664 0.02413
Fe1 0.00126 -0.00099 -0.00019
Fe2 -0.00130 0.00108 0.00018
Fe3 -0.03975 -0.05409 0.02278
Fe4 -0.00163 0.00055 -0.00019
Fe5 0.02659 0.06128 -0.02283
Fe6 0.00038 0.00065 -0.00040
Fe7 0.24188 -0.13832 0.00153
Fe8 -0.10530 0.06095 0.00016
Ni1 0.00003 -0.00004 -0.00013
Ni2 0.00060 -0.00029 0.00010
Ni3 -0.00004 -0.00002 -0.00005
Ni4 -0.00020 -0.00043 0.00026
Ni5 -0.00004 -0.00012 -0.00006
Ni6 0.00022 0.00036 -0.00040
Ni7 -0.00021 -0.00039 0.00034
Ni8 -0.00003 0.00008 -0.00001
Cu1 -0.00009 -0.00037 -0.00004
Cu2 0.00015 0.00078 -0.01038
Cu3 -0.00013 0.00069 -0.01049
Cu4 0.00065 -0.00082 0.00011
Cu5 0.00040 -0.00035 0.01037
Cu6 -0.00089 0.00086 0.00001
Cu7 0.00003 -0.00004 0.00002
Cu8 0.00035 -0.00108 0.01040

Fe7 moved by 0.01299 -0.00751 0.00000; energy -149285.055648
O1 -0.00013 -0.00006 0.00007
O2 0.00003 0.00029 -0.00035
O3 0.00028 -0.00042 -0.00091
O4 -0.00010 -0.00012 -0.00018
O5 -0.00459 0.00300 -0.00008
O6 0.03546 -0.00670 0.02493
O7 0.00008 0.00000 0.00016
O8 -0.00004 -0.00033 -0.00161
O9 -0.00004 0.00024 0.00032
O10 0.00019 0.00003 -0.00005
O11 0.03214 -0.00690 0.02192
O12 -0.00520 0.00317 0.00020
O13 0.00027 0.00022 0.00008
O14 -0.00045 0.00004 0.00095
O15 0.00049 -0.00043 0.00051
O16 0.00021 -0.00005 -0.00016
O17 0.02305 -0.02720 -0.02417
O18 0.01151 -0.00663 -0.00005
O19 -0.00003 0.00046 0.00012
O20 -0.00045 0.00034 -0.00035
O21 -0.00013 0.00025 0.00172
O22 -0.00022 0.00002 -0.00012
O23 0.01136 -0.00677 0.00004
O24 0.02059 -0.02247 -0.02120
Fe1 -0.00140 0.00060 -0.00011
Fe2 0.00148 -0.00076 0.00001
Fe3 0.03968 0.05396 -0.02324
Fe4 0.00101 -0.00101 -0.00023
Fe5 -0.02668 -0.06128 0.02296
Fe6 -0.00048 -0.00085 0.00063
Fe7 -0.24191 0.13836 -0.00175
Fe8 0.10530 -0.06086 0.00025
Ni1 -0.00001 -0.00004 -0.00006
Ni2 -0.00076 0.00043 0.00015
Ni3 -0.00007 -0.00003 0.00001
Ni4 0.00019 0.00021 -0.00031
Ni5 0.00002 -0.00014 -0.00013
Ni6 -0.00016 -0.00032 0.00018
Ni7 0.00028 0.00046 -0.00021
Ni8 0.00001 0.00008 -0.00007
Cu1 -0.00016 -0.00036 -0.00007
Cu2 -0.00058 0.00116 0.01047
Cu3 -0.00061 0.00017 0.01040
Cu4 0.00046 -0.00055 0.00004
Cu5 0.00050 0.00034 -0.01053
Cu6 -0.00065 0.00091 0.00000
Cu7 0.00025 -0.00014 0.00005
Cu8 -0.00005 -0.00013 -0.01024

Fe7 moved by 0.00157 0.00000 -0.01492; energy -149285.056416
O1 0.00004 0.00028 0.00552
O2 -0.00034 -0.00001 0.00363
O3 0.00051 -0.00105 0.00529
O4 -0.00026 0.00024 0.00499
O5 -0.00025 0.00011 -0.01854
O6 -0.01790 -0.00026 -0.04064
O7 0.00027 0.00016 0.00547
O8 0.00010 0.00035 0.00467
O9 -0.00034 0.00063 0.00434
O10 0.00033 -0.00035 0.00523
O11 -0.01860 -0.00013 -0.04131
O12 -0.00105 0.00052 -0.01820
O13 -0.00004 -0.00001 0.00523
O14 -0.00026 0.00053 0.00475
O15 0.00083 -0.00098 0.00563
O16 -0.00006 0.00033 0.00503
O17 0.01350 -0.02106 -0.04530
O18 0.01286 0.01930 -0.04458
O19 -0.00013 0.00002 0.00520
O20 -0.00066 -0.00042 0.00488
O21 -0.00037 0.00088 0.00555
O22 0.00006 -0.00034 0.00522
O23 0.01385 0.02157 -0.04607
O24 0.01201 -0.01835 -0.04431
Fe1 -0.00028 -0.00041 -0.00727
Fe2 0.00062 -0.00050 -0.00738
Fe3 0.02198 -0.01602 0.05353
Fe4 0.00017 0.00024 -0.00782
Fe5 -0.02962 0.00000 0.05782
Fe6 -0.00019 -0.00010 -0.00685
Fe7 -0.02816 -0.00137 0.17430
Fe8 0.02181 0.01594 0.05367
Ni1 -0.00001 -0.00005 -0.00505
Ni2 -0.00041 0.00003 -0.00383
Ni3 -0.00009 0.00008 -0.00504
Ni4 0.00028 -0.00039 -0.00402
Ni5 0.00000 -0.00009 -0.00497
Ni6 -0.00028 0.00000 -0.00398
Ni7 0.00028 0.00023 -0.00399
Ni8 -0.00006 0.00014 -0.00518
Cu1 -0.00008 -0.00026 -0.00024
Cu2 -0.00322 0.00098 -0.00797
Cu3 -0.00334 0.00041 -0.00797
Cu4 0.00061 -0.00081 -0.00020
Cu5 0.00194 -0.00256 -0.00989
Cu6 0.00073 0.00337 -0.00979
Cu7 0.00157 0.00238 -0.00984
Cu8 0.00157 -0.00300 -0.00971

Fe7 moved by -0.00157 0.00000 0.01492; energy -149285.056412
O1 -0.00014 -0.00020 -0.00526
O2 0.00013 0.00074 -0.00435
O3 0.00012 -0.00023 -0.00440
O4 0.00025 -0.00037 -0.00525
O5 0.00094 0.00027 0.01825
O6 0.01898 -0.00027 0.04130
O7 -0.00025 -0.00037 -0.00524
O8 -0.00035 -0.00076 -0.00515
O9 0.00013 -0.00026 -0.00368
O10 -0.00011 0.00012 -0.00539
O11 0.01823 -0.00033 0.04064
O12 0.00016 0.00031 0.01856
O13 0.00019 0.00065 -0.00501
O14 -0.00086 -0.00051 -0.00555
O15 0.00031 -0.00026 -0.00454
O16 0.00010 -0.00022 -0.00524
O17 -0.01241 0.01891 0.04438
O18 -0.01355 -0.02188 0.04560
O19 0.00046 0.00069 -0.00501
O20 0.00022 0.00084 -0.00555
O21 0.00050 -0.00047 -0.00484
O22 -0.00004 0.00016 -0.00548
O23 -0.01233 -0.01936 0.04465
O24 -0.01355 0.02122 0.04567
Fe1 0.00012 0.00001 0.00697
Fe2 -0.00045 0.00081 0.00758
Fe3 -0.02205 0.01589 -0.05398
Fe4 -0.00078 -0.00069 0.00739
Fe5 0.02953 -0.00001 -0.05769
Fe6 0.00010 -0.00012 0.00707
Fe7 0.02816 0.00131 -0.17455
Fe8 -0.02180 -0.01586 -0.05330
Ni1 0.00003 -0.00003 0.00487
Ni2 0.00024 0.00013 0.00408
Ni3 -0.00002 -0.00012 0.00500
Ni4 -0.00028 0.00016 0.00397
Ni5 -0.00002 -0.00017 0.00479
Ni6 0.00033 0.00005 0.00376
Ni7 -0.00022 -0.00016 0.00412
Ni8 0.00004 0.00002 0.00511
Cu1 -0.00017 -0.00047 0.00022
Cu2 0.00277 0.00095 0.00800
Cu3 0.00262 0.00044 0.00793
Cu4 0.00049 -0.00056 0.00027
Cu5 -0.00104 0.00254 0.00974
Cu6 -0.00230 -0.00169 0.00993
Cu7 -0.00125 -0.00249 0.00979
Cu8 -0.00127 0.00180 0.00987

Fe8 moved by 0.00002 -0.01500 0.00000; energy -149285.055652
O1 -0.00005 0.00028 0.00014
O2 -0.00012 0.00055 -0.00173
O3 0.00049 -0.00102 0.00179
O4 0.00000 0.00014 -0.00009
O5 -0.00899 -0.02918 0.02117
O6 0.01017 -0.03102 -0.02188
O7 0.00017 -0.00010 0.00007
O8 0.00007 -0.00001 0.00112
O9 -0.00016 -0.00023 -0.00103
O10 0.00028 -0.00012 -0.00014
O11 0.01189 -0.03303 -0.02416
O12 -0.01238 -0.03306 0.02454
O13 -0.00001 0.00036 0.00016
O14 -0.00046 0.00016 -0.00040
O15 0.00069 -0.00069 0.00058
O16 -0.00008 0.00002 -0.00004
O17 0.00039 -0.01315 0.00028
O18 0.00008 0.00532 0.00000
O19 0.00018 0.00015 0.00010
O20 -0.00015 0.00019 -0.00030
O21 0.00016 0.00034 0.00034
O22 -0.00001 -0.00034 -0.00014
O23 0.00025 0.00564 -0.00031
O24 -0.00037 -0.01255 0.00011
Fe1 -0.00015 -0.00189 -0.00013
Fe2 -0.00076 0.00016 -0.00041
Fe3 0.00013 -0.12218 -0.00017
Fe4 -0.00118 -0.00021 -0.00071
Fe5 -0.06653 -0.00715 -0.02291
Fe6 -0.00016 0.00157 0.00021
Fe7 0.06607 -0.00762 0.02278
Fe8 -0.00082 0.27810 0.00074
Ni1 0.00000 -0.00004 -0.00008
Ni2 -0.00011 -0.00067 0.00011
Ni3 -0.00006 -0.00002 0.00000
Ni4 0.00044 -0.00011 0.00024
Ni5 -0.00002 -0.00012 -0.00008
Ni6 -0.00003 0.00077 -0.00012
Ni7 0.00052 0.00000 0.00035
Ni8 -0.00001 0.00008 -0.00002
Cu1 0.00018 0.00008 0.01022
Cu2 -0.00028 0.00081 -0.01040
Cu3 -0.00042 0.00081 -0.01041
Cu4 0.00083 -0.00084 0.01045
Cu5 0.00052 -0.00010 0.00005
Cu6 -0.00070 0.00091 0.00006
Cu7 0.00019 0.00006 -0.00003
Cu8 0.00021 -0.00085 0.00009

Fe8 moved by -0.00002 0.01500 0.00000; energy -149285.055653
O1 -0.00005 -0.00019 0.00012
O2 -0.00009 0.00016 0.00101
O3 0.00014 -0.00028 -0.00089
O4 -0.00001 -0.00026 -0.00016
O5 0.01161 0.03260 -0.02391
O6 -0.01225 0.03368 0.02482
O7 -0.00016 -0.00012 0.00016
O8 -0.00032 -0.00040 -0.00161
O9 -0.00004 0.00062 0.00169
O10 -0.00006 -0.00011 -0.00002
O11 -0.00918 0.02949 0.02126
O12 0.00950 0.03074 -0.02169
O13 0.00016 0.00028 0.00005
O14 -0.00067 -0.00013 -0.00042
O15 0.00045 -0.00055 0.00050
O16 0.00011 0.00009 -0.00017
O17 0.00019 0.01291 0.00010
O18 0.00017 -0.00597 0.00008
O19 0.00015 0.00056 0.00009
O20 -0.00029 0.00024 -0.00036
O21 -0.00003 0.00008 0.00038
O22 0.00003 0.00016 -0.00012
O23 0.00034 -0.00539 -0.00015
O24 -0.00064 0.01348 -0.00009
Fe1 0.00001 0.00149 -0.00016
Fe2 0.00095 0.00013 0.00060
Fe3 -0.00020 0.12205 -0.00032
Fe4 0.00055 -0.00023 0.00028
Fe5 0.06643 0.00714 0.02304
Fe6 0.00007 -0.00178 0.00003
Fe7 -0.06607 0.00760 -0.02302
Fe8 0.00097 -0.27801 -0.00041
Ni1 0.00001 -0.00005 -0.00010
Ni2 -0.00006 0.00082 0.00014
Ni3 -0.00005 -0.00002 -0.00003
Ni4 -0.00045 -0.00012 -0.00029
Ni5 -0.00001 -0.00013 -0.00010
Ni6 0.00008 -0.00072 -0.00011
Ni7 -0.00045 0.00008 -0.00022
Ni8 -0.00001 0.00008 -0.00005
Cu1 -0.00040 -0.00075 -0.01033
Cu2 -0.00025 0.00119 0.01049
Cu3 -0.00022 -0.00001 0.01032
Cu4 0.00025 -0.00058 -0.01030
Cu5 0.00035 0.00015 -0.00007
Cu6 -0.00083 0.00085 0.00009
Cu7 0.00010 -0.00023 -0.00003
Cu8 0.00011 -0.00042 -0.00006

Fe8 moved by -0.01299 0.00751 0.00000; energy -149285.055650
O1 -0.00012 -0.00006 0.00009
O2 0.00011 0.00023 -0.00035
O3 0.00010 -0.00030 -0.00090
O4 -0.00010 -0.00013 -0.00018
O5 -0.01120 0.00658 0.00003
O6 -0.02324 0.02736 0.02485
O7 0.00008 -0.00001 0.00015
O8 -0.00024 -0.00023 -0.00159
O9 0.00006 0.00020 0.00034
O10 0.00020 0.00004 -0.00004
O11 -0.02057 0.02294 0.02125
O12 -0.01150 0.00722 -0.00009
O13 0.00026 0.00022 0.00009
O14 -0.00061 0.00015 0.00093
O15 0.00057 -0.00048 0.00051
O16 0.00020 -0.00004 -0.00015
O17 -0.03429 0.00621 -0.02399
O18 0.00503 -0.00312 0.00008
O19 -0.00003 0.00047 0.00013
O20 -0.00035 0.00028 -0.00034
O21 -0.00034 0.00037 0.00173
O22 -0.00023 0.00002 -0.00011
O23 0.00507 -0.00274 -0.00021
O24 -0.03131 0.00698 -0.02167
Fe1 -0.00138 0.00058 -0.00012
Fe2 0.00148 -0.00078 0.00001
Fe3 0.02659 0.06121 -0.02314
Fe4 0.00099 -0.00100 -0.00025
Fe5 -0.03970 -0.05400 0.02302
Fe6 -0.00047 -0.00087 0.00062
Fe7 -0.10530 0.06088 -0.00020
Fe8 0.24090 -0.13970 -0.00008
Ni1 -0.00001 -0.00004 -0.00006
Ni2 -0.00075 0.00043 0.00014
Ni3 -0.00007 -0.00003 0.00000
Ni4 0.00019 0.00020 -0.00031
Ni5 0.00002 -0.00014 -0.00013
Ni6 -0.00018 -0.00029 0.00017
Ni7 0.00025 0.00048 -0.00022
Ni8 0.00001 0.00008 -0.00008
Cu1 -0.00023 -0.00031 -0.00001
Cu2 -0.00042 0.00107 0.01049
Cu3 -0.00035 0.00000 0.01034
Cu4 0.00040 -0.00051 -0.00005
Cu5 0.00065 0.00027 -0.01047
Cu6 -0.00069 0.00092 0.00008
Cu7 0.00019 -0.00011 -0.00002
Cu8 0.00027 -0.00034 -0.01029

Fe8 moved by 0.01299 -0.00751 0.00000; energy -149285.055649
O1 0.00003 0.00014 0.00017
O2 -0.00032 0.00050 -0.00037
O3 0.00053 -0.00099 0.00180
O4 0.00009 0.00000 -0.00008
O5 0.01162 -0.00667 0.00014
O6 0.02145 -0.02453 -0.02192
O7 -0.00006 -0.00021 0.00007
O8 -0.00002 -0.00018 0.00110
O9 -0.00026 0.00017 0.00032
O10 0.00003 -0.00027 -0.00013
O11 0.02302 -0.02665 -0.02416
O12 0.01090 -0.00592 0.00000
O13 -0.00011 0.00041 0.00013
O14 -0.00050 -0.00013 -0.00176
O15 0.00057 -0.00076 0.00057
O16 -0.00017 0.00015 -0.00007
O17 0.03066 -0.00660 0.02144
O18 -0.00458 0.00259 0.00000
O19 0.00036 0.00024 0.00006
O20 -0.00009 0.00014 -0.00032
O21 0.00046 0.00005 -0.00100
O22 0.00025 -0.00020 -0.00015
O23 -0.00468 0.00287 -0.00025
O24 0.03456 -0.00590 0.02464
Fe1 0.00123 -0.00098 -0.00018
Fe2 -0.00130 0.00109 0.00019
Fe3 -0.02666 -0.06133 0.02267
Fe4 -0.00161 0.00055 -0.00019
Fe5 0.03961 0.05399 -0.02289
Fe6 0.00039 0.00065 -0.00040
Fe7 0.10531 -0.06091 -0.00006
Fe8 -0.24093 0.13965 0.00044
Ni1 0.00003 -0.00004 -0.00012
Ni2 0.00058 -0.00027 0.00011
Ni3 -0.00004 -0.00002 -0.00004
Ni4 -0.00019 -0.00043 0.00026
Ni5 -0.00004 -0.00012 -0.00005
Ni6 0.00024 0.00035 -0.00039
Ni7 -0.00019 -0.00041 0.00035
Ni8 -0.00003 0.00008 0.00000
Cu1 -0.00003 -0.00042 0.00004
Cu2 -0.00011 0.00092 -0.01041
Cu3 -0.00029 0.00080 -0.01043
Cu4 0.00072 -0.00084 0.00007
Cu5 0.00015 -0.00022 0.01031
Cu6 -0.00085 0.00084 0.00007
Cu7 0.00010 -0.00006 -0.00004
Cu8 0.00013 -0.00093 0.01045

Fe8 moved by 0.00157 0.00000 -0.01492; energy -149285.056416
O1 0.00025 0.00020 0.00551
O2 -0.00052 -0.00026 0.00482
O3 0.00048 -0.00094 0.00551
O4 -0.00009 0.00018 0.00496
O5 0.01375 0.02103 -0.04573
O6 0.01253 -0.01966 -0.04427
O7 0.00005 0.00024 0.00547
O8 0.00018 0.00031 0.00490
O9 -0.00058 0.00083 0.00552
O10 0.00012 -0.00028 0.00525
O11 0.01393 -0.02129 -0.04569
O12 0.01194 0.01950 -0.04434
O13 -0.00015 -0.00011 0.00524
O14 -0.00034 0.00055 0.00449
O15 0.00066 -0.00082 0.00446
O16 -0.00018 0.00030 0.00502
O17 -0.01849 -0.00008 -0.04103
O18 -0.00032 -0.00035 -0.01846
O19 -0.00002 0.00011 0.00520
O20 -0.00050 -0.00022 0.00369
O21 -0.00020 0.00089 0.00533
O22 0.00017 -0.00023 0.00521
O23 -0.00041 0.00008 -0.01858
O24 -0.01760 0.00048 -0.04052
Fe1 0.00041 0.00024 -0.00776
Fe2 0.00002 -0.00097 -0.00693
Fe3 -0.02959 -0.00009 0.05751
Fe4 -0.00048 -0.00035 -0.00736
Fe5 0.02191 -0.01591 0.05389
Fe6 0.00107 -0.00074 -0.00701
Fe7 0.02182 0.01587 0.05338
Fe8 -0.02908 0.00071 0.17392
Ni1 0.00001 -0.00006 -0.00508
Ni2 -0.00011 0.00028 -0.00405
Ni3 -0.00008 0.00008 -0.00507
Ni4 -0.00031 -0.00012 -0.00395
Ni5 -0.00002 -0.00009 -0.00494
Ni6 0.00031 -0.00025 -0.00404
Ni7 -0.00028 0.00043 -0.00392
Ni8 -0.00007 0.00014 -0.00516
Cu1 0.00129 0.00208 -0.00986
Cu2 0.00122 -0.00151 -0.00971
Cu3 0.00115 -0.00214 -0.00992
Cu4 0.00191 0.00171 -0.00966
Cu5 -0.00257 0.00000 -0.00801
Cu6 -0.00088 0.00100 -0.00011
Cu7 0.00020 0.00003 -0.00026
Cu8 -0.00261 -0.00062 -0.00783

Fe8 moved by -0.00157 0.00000 0.01492; energy -149285.056423
O1 -0.00034 -0.00012 -0.00525
O2 0.00031 0.00098 -0.00553
O3 0.00015 -0.00034 -0.00463
O4 0.00007 -0.00030 -0.00522
O5 -0.01200 -0.01869 0.04453
O6 -0.01362 0.02104 0.04553
O7 -0.00004 -0.00046 -0.00525
O8 -0.00043 -0.00072 -0.00537
O9 0.00039 -0.00046 -0.00488
O10 0.00010 0.00005 -0.00541
O11 -0.01211 0.01888 0.04436
O12 -0.01387 -0.02059 0.04556
O13 0.00030 0.00074 -0.00502
O14 -0.00078 -0.00053 -0.00530
O15 0.00048 -0.00043 -0.00336
O16 0.00022 -0.00019 -0.00523
O17 0.01740 -0.00017 0.04070
O18 0.00069 -0.00030 0.01863
O19 0.00035 0.00060 -0.00501
O20 0.00006 0.00065 -0.00438
O21 0.00033 -0.00048 -0.00461
O22 -0.00015 0.00005 -0.00547
O23 0.00087 0.00016 0.01804
O24 0.01823 0.00044 0.04123
Fe1 -0.00055 -0.00063 0.00745
Fe2 0.00016 0.00129 0.00712
Fe3 0.02951 -0.00004 -0.05795
Fe4 -0.00015 -0.00011 0.00693
Fe5 -0.02200 0.01590 -0.05374
Fe6 -0.00117 0.00054 0.00724
Fe7 -0.02182 -0.01589 -0.05360
Fe8 0.02905 -0.00062 -0.17337
Ni1 0.00000 -0.00002 0.00490
Ni2 -0.00005 -0.00013 0.00430
Ni3 -0.00003 -0.00012 0.00504
Ni4 0.00030 -0.00010 0.00390
Ni5 0.00000 -0.00016 0.00475
Ni6 -0.00025 0.00030 0.00382
Ni7 0.00035 -0.00036 0.00405
Ni8 0.00005 0.00002 0.00509
Cu1 -0.00151 -0.00274 0.00977
Cu2 -0.00175 0.00351 0.00979
Cu3 -0.00179 0.00292 0.00983
Cu4 -0.00084 -0.00314 0.00980
Cu5 0.00338 0.00005 0.00791
Cu6 -0.00066 0.00076 0.00017
Cu7 0.00009 -0.00020 0.00027
Cu8 0.00299 -0.00065 0.00794

Ni1 moved by 0.00002 -0.01500 0.00000; energy -149285.056375
O1 0.00551 -0.01854 -0.00639
O2 -0.00026 -0.00243 0.00001
O3 0.00018 -0.00341 0.00066
O4 -0.00657 -0.02500 0.00903
O5 0.00034 0.00022 -0.00011
O6 -0.00002 -0.00024 0.00019
O7 0.00143 -0.01116 -0.00001
O8 -0.00029 0.00292 0.00025
O9 -0.00025 0.00311 0.00076
O10 0.00068 0.00272 0.00019
O11 0.00037 -0.00026 -0.00019
O12 -0.00045 0.00039 0.00017
O13 0.00054 0.00404 0.00038
O14 0.00122 -0.00014 -0.00246
O15 0.00287 -0.00117 -0.00210
O16 0.00133 -0.01211 -0.00040
O17 0.00000 -0.00012 -0.00004
O18 0.00016 -0.00031 0.00002
O19 -0.00371 -0.01607 0.00569
O20 -0.00175 0.00022 0.00130
O21 -0.00191 -0.00026 0.00257
O22 0.01012 -0.02985 -0.01348
O23 0.00025 0.00012 -0.00020
O24 -0.00021 0.00048 0.00027
Fe1 -0.01033 -0.00291 -0.01486
Fe2 0.00014 0.01595 0.00045
Fe3 -0.00002 -0.00007 -0.00024
Fe4 -0.00060 -0.01549 0.00007
Fe5 -0.00006 0.00001 0.00006
Fe6 -0.01032 -0.00317 -0.01421
Fe7 -0.00001 -0.00002 -0.00012
Fe8 0.00000 0.00005 0.00018
Ni1 -0.00169 0.18168 0.00983
Ni2 0.00700 -0.00272 0.01126
Ni3 0.00042 -0.05005 -0.00033
Ni4 0.00014 0.00856 -0.00002
Ni5 -0.02711 -0.00670 -0.00502
Ni6 0.00731 -0.00245 0.01139
Ni7 0.00007 -0.01045 0.00020
Ni8 0.02549 -0.00550 0.00500
Cu1 -0.00011 -0.00056 -0.00003
Cu2 -0.00024 0.00076 0.00007
Cu3 -0.00030 0.00063 -0.00002
Cu4 0.00060 -0.00050 0.00003
Cu5 0.00056 0.00002 0.00011
Cu6 -0.00060 0.00077 0.00029
Cu7 0.00002 -0.00006 -0.00008
Cu8 0.00000 -0.00074 -0.00009

Ni1 moved by -0.00002 0.01500 0.00000; energy -149285.056374
O1 -0.00692 0.02081 0.00844
O2 0.00003 0.00314 -0.00073
O3 0.00046 0.00214 0.00023
O4 0.00799 0.02687 -0.01115
O5 0.00035 0.00016 -0.00013
O6 -0.00002 -0.00029 0.00019
O7 -0.00143 0.01093 0.00025
O8 0.00008 -0.00333 -0.00071
O9 0.00000 -0.00275 -0.00014
O10 -0.00036 -0.00295 -0.00027
O11 0.00038 -0.00021 -0.00020
O12 -0.00043 0.00044 0.00014
O13 -0.00047 -0.00340 -0.00024
O14 -0.00235 0.00021 0.00165
O15 -0.00174 -0.00011 0.00317
O16 -0.00117 0.01224 0.00026
O17 0.00004 -0.00012 0.00001
O18 0.00022 -0.00034 0.00010
O19 0.00281 0.01481 -0.00391
O20 0.00130 0.00015 -0.00195
O21 0.00204 0.00072 -0.00185
O22 -0.00863 0.02753 0.01121
O23 0.00021 0.00013 -0.00028
O24 -0.00027 0.00045 0.00015
Fe1 0.01021 0.00244 0.01469
Fe2 -0.00002 -0.01564 -0.00026
Fe3 -0.00005 -0.00005 -0.00022
Fe4 -0.00004 0.01503 -0.00058
Fe5 -0.00003 -0.00002 0.00008
Fe6 0.01022 0.00304 0.01433
Fe7 0.00000 0.00000 -0.00011
Fe8 0.00000 0.00004 0.00021
Ni1 0.00124 -0.18183 -0.00956
Ni2 -0.00718 0.00283 -0.01113
Ni3 -0.00053 0.05001 0.00028
Ni4 -0.00008 -0.00878 -0.00004
Ni5 0.02708 0.00644 0.00483
Ni6 -0.00722 0.00255 -0.01147
Ni7 0.00001 0.01053 -0.00002
Ni8 -0.02551 0.00566 -0.00509
Cu1 -0.00015 -0.00017 -0.00003
Cu2 -0.00026 0.00117 -0.00002
Cu3 -0.00036 0.00022 -0.00003
Cu4 0.00050 -0.00086 0.00008
Cu5 0.00031 0.00003 -0.00023
Cu6 -0.00094 0.00098 -0.00018
Cu7 0.00026 -0.00012 0.00005
Cu8 0.00034 -0.00053 0.00021

Ni1 moved by -0.01299 0.00751 0.00000; energy -149285.056347
O1 -0.01727 0.01654 0.00827
O2 -0.00236 0.00168 -0.00034
O3 -0.00215 0.00063 0.00026
O4 -0.00996 0.00719 0.00019
O5 0.00039 0.00017 -0.00012
O6 0.00001 -0.00028 0.00020
O7 -0.01770 0.00626 -0.00418
O8 -0.00097 -0.00194 -0.00269
O9 -0.00155 -0.00127 -0.00185
O10 0.00279 -0.00115 -0.00014
O11 0.00040 -0.00022 -0.00023
O12 -0.00039 0.00043 0.00010
O13 0.00255 -0.00116 -0.00010
O14 0.00028 0.00171 0.00197
O15 0.00131 0.00158 0.00315
O16 -0.02977 0.00671 -0.01269
O17 0.00000 -0.00015 0.00001
O18 0.00018 -0.00036 0.00011
O19 -0.00889 0.00525 0.00027
O20 0.00196 -0.00122 -0.00036
O21 0.00260 -0.00132 -0.00011
O22 -0.01988 0.02092 0.01117
O23 0.00018 0.00014 -0.00024
O24 -0.00028 0.00047 0.00021
Fe1 0.01294 -0.00755 0.00029
Fe2 -0.00793 -0.00729 0.01432
Fe3 -0.00007 -0.00006 -0.00023
Fe4 -0.01318 0.00718 -0.00039
Fe5 -0.00001 -0.00001 0.00006
Fe6 0.01346 -0.00767 -0.00031
Fe7 0.00002 0.00000 -0.00013
Fe8 -0.00002 0.00004 0.00020
Ni1 0.16106 -0.09193 -0.00554
Ni2 0.00115 0.00758 -0.01122
Ni3 0.00773 0.02492 -0.00500
Ni4 -0.00615 -0.00424 0.01190
Ni5 -0.01918 -0.02000 0.00460
Ni6 0.00101 0.00739 -0.01133
Ni7 -0.00909 0.00526 -0.00008
Ni8 -0.04287 0.02521 0.00010
Cu1 -0.00034 -0.00024 -0.00003
Cu2 -0.00042 0.00108 -0.00003
Cu3 -0.00042 0.00032 0.00012
Cu4 0.00038 -0.00077 0.00020
Cu5 0.00047 0.00017 -0.00021
Cu6 -0.00077 0.00108 -0.00019
Cu7 0.00033 -0.00021 -0.00001
Cu8 0.00035 -0.00068 0.00008

Ni1 moved by 0.01299 -0.00751 0.00000; energy -149285.056348
O1 0.01613 -0.01429 -0.00633
O2 0.00216 -0.00095 -0.00039
O3 0.00277 -0.00192 0.00063
O4 0.00990 -0.00742 -0.00039
O5 0.00030 0.00021 -0.00011
O6 -0.00005 -0.00025 0.00018
O7 0.01998 -0.00633 0.00601
O8 0.00076 0.00150 0.00220
O9 0.00132 0.00165 0.00251
O10 -0.00261 0.00084 0.00007
O11 0.00034 -0.00024 -0.00016
O12 -0.00048 0.00040 0.00020
O13 -0.00236 0.00187 0.00025
O14 -0.00144 -0.00168 -0.00280
O15 -0.00013 -0.00284 -0.00207
O16 0.02721 -0.00683 0.01049
O17 0.00004 -0.00010 -0.00005
O18 0.00020 -0.00029 0.00000
O19 0.00923 -0.00459 -0.00006
O20 -0.00242 0.00160 -0.00027
O21 -0.00245 0.00178 0.00080
O22 0.02110 -0.02348 -0.01346
O23 0.00027 0.00010 -0.00024
O24 -0.00019 0.00046 0.00021
Fe1 -0.01310 0.00713 -0.00053
Fe2 0.00805 0.00765 -0.01424
Fe3 0.00000 -0.00007 -0.00023
Fe4 0.01258 -0.00761 -0.00010
Fe5 -0.00007 0.00001 0.00007
Fe6 -0.01353 0.00751 0.00051
Fe7 -0.00003 -0.00002 -0.00011
Fe8 0.00002 0.00005 0.00018
Ni1 -0.16080 0.09222 0.00604
Ni2 -0.00126 -0.00744 0.01135
Ni3 -0.00784 -0.02496 0.00495
Ni4 0.00618 0.00400 -0.01181
Ni5 0.01917 0.01976 -0.00480
Ni6 -0.00102 -0.00735 0.01124
Ni7 0.00915 -0.00519 0.00027
Ni8 0.04281 -0.02504 -0.00019
Cu1 0.00008 -0.00049 -0.00003
Cu2 -0.00008 0.00086 0.00008
Cu3 -0.00024 0.00053 -0.00017
Cu4 0.00073 -0.00059 -0.00008
Cu5 0.00039 -0.00012 0.00010
Cu6 -0.00076 0.00068 0.00030
Cu7 -0.00004 0.00004 -0.00001
Cu8 -0.00002 -0.00059 0.00005

Ni1 moved by 0.00157 0.00000 -0.01492; energy -149285.056261
O1 0.00672 -0.01058 -0.02689
O2 0.00028 0.00055 0.00539
O3 0.00048 -0.00043 0.00646
O4 0.01051 0.01409 -0.03142
O5 0.00032 0.00017 0.00438
O6 -0.00003 -0.00028 0.00460
O7 -0.00715 -0.00095 -0.02383
O8 0.00131 -0.00024 0.00328
O9 0.00083 0.00021 0.00439
O10 -0.00071 0.00041 -0.01082
O11 0.00035 -0.00023 0.00418
O12 -0.00046 0.00042 0.00457
O13 0.00027 0.00091 -0.01188
O14 -0.00156 0.00095 0.00279
O15 -0.00002 -0.00028 0.00362
O16 -0.01442 -0.00087 -0.03038
O17 0.00004 -0.00013 0.00436
O18 0.00020 -0.00033 0.00441
O19 0.00620 0.00826 -0.02482
O20 -0.00122 -0.00105 0.00370
O21 -0.00054 -0.00021 0.00412
O22 0.01085 -0.01610 -0.03285
O23 0.00024 0.00013 0.00418
O24 -0.00023 0.00046 0.00461
Fe1 -0.00882 -0.01312 -0.01327
Fe2 0.01723 -0.00034 -0.01698
Fe3 0.00001 -0.00006 -0.00522
Fe4 0.00136 0.00006 -0.00967
Fe5 -0.00009 0.00000 -0.00489
Fe6 -0.00875 -0.01301 -0.01403
Fe7 -0.00004 0.00000 -0.00508
Fe8 0.00005 0.00005 -0.00479
Ni1 -0.02062 0.00974 0.19598
Ni2 -0.00710 0.01041 -0.01118
Ni3 -0.00703 0.00022 0.02570
Ni4 0.01410 -0.00033 -0.01329
Ni5 0.00687 -0.00204 0.02377
Ni6 -0.00702 0.01043 -0.01079
Ni7 0.00119 0.00007 -0.00676
Ni8 0.00650 0.00260 0.02479
Cu1 -0.00006 -0.00028 -0.00427
Cu2 -0.00026 0.00104 -0.00410
Cu3 -0.00027 0.00040 -0.00366
Cu4 0.00067 -0.00070 -0.00370
Cu5 0.00036 0.00004 -0.00367
Cu6 -0.00083 0.00093 -0.00354
Cu7 0.00010 -0.00012 -0.00381
Cu8 0.00012 -0.00071 -0.00367

Ni1 moved by -0.00157 0.00000 0.01492; energy -149285.056262
O1 -0.00765 0.01229 0.02807
O2 -0.00051 0.00016 -0.00612
O3 0.00014 -0.00083 -0.00554
O4 -0.00948 -0.01243 0.03002
O5 0.00036 0.00021 -0.00462
O6 -0.00001 -0.00025 -0.00423
O7 0.00822 0.00073 0.02458
O8 -0.00151 -0.00016 -0.00371
O9 -0.00106 0.00014 -0.00378
O10 0.00093 -0.00064 0.01063
O11 0.00040 -0.00024 -0.00456
O12 -0.00042 0.00041 -0.00427
O13 -0.00011 -0.00027 0.01215
O14 0.00043 -0.00087 -0.00355
O15 0.00118 -0.00100 -0.00259
O16 0.01312 0.00099 0.02956
O17 0.00000 -0.00011 -0.00438
O18 0.00018 -0.00032 -0.00431
O19 -0.00666 -0.00904 0.02589
O20 0.00076 0.00143 -0.00434
O21 0.00071 0.00064 -0.00346
O22 -0.00975 0.01402 0.03142
O23 0.00021 0.00012 -0.00466
O24 -0.00025 0.00046 -0.00420
Fe1 0.00882 0.01295 0.01311
Fe2 -0.01675 0.00065 0.01693
Fe3 -0.00008 -0.00006 0.00476
Fe4 -0.00198 -0.00051 0.00913
Fe5 0.00000 -0.00001 0.00503
Fe6 0.00853 0.01259 0.01411
Fe7 0.00003 -0.00002 0.00484
Fe8 -0.00004 0.00003 0.00518
Ni1 0.02037 -0.00985 -0.19555
Ni2 0.00680 -0.01006 0.01127
Ni3 0.00693 -0.00026 -0.02574
Ni4 -0.01443 0.00011 0.01352
Ni5 -0.00689 0.00178 -0.02395
Ni6 0.00722 -0.01059 0.01074
Ni7 -0.00112 0.00000 0.00696
Ni8 -0.00651 -0.00245 -0.02488
Cu1 -0.00019 -0.00045 0.00422
Cu2 -0.00023 0.00089 0.00414
Cu3 -0.00040 0.00045 0.00360
Cu4 0.00044 -0.00066 0.00383
Cu5 0.00050 0.00001 0.00355
Cu6 -0.00071 0.00082 0.00366
Cu7 0.00019 -0.00006 0.00378
Cu8 0.00021 -0.00056 0.00381

Ni2 moved by 0.00002 -0.01500 0.00000; energy -149285.056022
O1 -0.00001 -0.00206 -0.00001
O2 -0.00008 0.00039 -0.00035
O3 0.02495 -0.05224 -0.02939
O4 -0.00088 -0.01089 -0.00013
O5 0.00024 0.00018 -0.00028
O6 0.00014 -0.00042 0.00080
O7 -0.00137 -0.00027 0.00128
O8 -0.00015 -0.00021 -0.00058
O9 -0.02558 -0.04946 0.02860
O10 -0.00053 -0.00951 -0.00358
O11 0.00049 -0.00024 -0.00037
O12 -0.00058 0.00022 -0.00101
O13 0.00171 0.00000 -0.00133
O14 -0.00056 -0.00006 -0.00057
O15 -0.00037 0.00299 0.00074
O16 -0.00288 -0.01246 0.00571
O17 0.00001 0.00006 -0.00019
O18 0.00021 -0.00038 -0.00006
O19 0.00012 0.00268 0.00000
O20 -0.00020 0.00027 -0.00050
O21 0.00150 -0.01136 0.00246
O22 -0.00045 0.00445 0.00017
O23 0.00022 -0.00007 -0.00042
O24 -0.00019 0.00062 0.00002
Fe1 -0.00009 -0.00067 0.00013
Fe2 0.03730 -0.00644 0.00809
Fe3 -0.00008 0.00069 -0.00004
Fe4 -0.00060 -0.00022 -0.00033
Fe5 0.00044 -0.00004 0.00051
Fe6 0.00090 -0.07284 -0.00213
Fe7 -0.00042 0.00000 -0.00021
Fe8 -0.00002 -0.00070 0.00040
Ni1 0.00709 -0.00279 0.01099
Ni2 -0.00541 0.22868 -0.00152
Ni3 -0.00694 -0.00287 -0.01170
Ni4 0.00020 -0.00011 0.00047
Ni5 0.00001 -0.01056 -0.00023
Ni6 0.00001 0.00046 0.00006
Ni7 -0.02731 -0.00528 -0.00633
Ni8 -0.00022 0.00903 -0.00026
Cu1 -0.00013 -0.00036 0.00010
Cu2 -0.00055 0.00145 -0.00645
Cu3 -0.00032 0.00043 0.00014
Cu4 0.00065 -0.00005 0.00689
Cu5 0.00043 0.00004 0.00009
Cu6 -0.00085 0.00103 0.00006
Cu7 0.00015 -0.00010 0.00014
Cu8 -0.00006 -0.00081 0.00012

Ni2 moved by -0.00002 0.01500 0.00000; energy -149285.056024
O1 -0.00010 0.00215 0.00025
O2 -0.00013 0.00034 -0.00035
O3 -0.02169 0.04725 0.02747
O4 0.00093 0.01073 -0.00008
O5 0.00045 0.00020 0.00005
O6 -0.00017 -0.00011 -0.00044
O7 0.00138 0.00003 -0.00105
O8 -0.00010 -0.00020 0.00011
O9 0.02803 0.05385 -0.03088
O10 -0.00009 0.01064 0.00467
O11 0.00026 -0.00022 -0.00002
O12 -0.00030 0.00060 0.00131
O13 -0.00156 0.00066 0.00155
O14 -0.00057 0.00008 -0.00024
O15 0.00156 -0.00422 0.00035
O16 0.00200 0.01109 -0.00454
O17 0.00002 -0.00031 0.00016
O18 0.00017 -0.00027 0.00017
O19 0.00024 -0.00198 0.00021
O20 -0.00024 0.00015 -0.00016
O21 -0.00083 0.01177 -0.00148
O22 0.00041 -0.00464 -0.00046
O23 0.00023 0.00032 -0.00006
O24 -0.00029 0.00031 0.00039
Fe1 -0.00006 0.00027 -0.00042
Fe2 -0.03718 0.00670 -0.00795
Fe3 0.00000 -0.00082 -0.00042
Fe4 -0.00002 -0.00023 -0.00009
Fe5 -0.00053 0.00003 -0.00038
Fe6 -0.00083 0.07265 0.00216
Fe7 0.00042 -0.00001 -0.00003
Fe8 0.00003 0.00079 -0.00001
Ni1 -0.00704 0.00276 -0.01108
Ni2 0.00097 -0.22864 0.00474
Ni3 0.00683 0.00279 0.01175
Ni4 -0.00021 -0.00011 -0.00050
Ni5 -0.00005 0.01030 -0.00002
Ni6 0.00004 -0.00041 -0.00027
Ni7 0.02733 0.00534 0.00647
Ni8 0.00028 -0.00886 0.00012
Cu1 -0.00012 -0.00037 -0.00017
Cu2 0.00006 0.00046 0.00649
Cu3 -0.00034 0.00042 -0.00019
Cu4 0.00046 -0.00129 -0.00679
Cu5 0.00043 0.00001 -0.00021
Cu6 -0.00068 0.00072 0.00003
Cu7 0.00014 -0.00007 -0.00016
Cu8 0.00037 -0.00046 0.00004

Ni2 moved by -0.01299 0.00751 0.00000; energy -149285.056025
O1 -0.00191 0.00114 0.00031
O2 -0.00011 0.00037 -0.00035
O3 -0.03022 0.04229 0.02744
O4 -0.01021 0.00365 -0.00447
O5 0.00050 0.00009 0.00005
O6 -0.00007 -0.00005 -0.00045
O7 0.00196 -0.00136 0.00032
O8 -0.00007 -0.00023 -0.00008
O9 -0.00968 0.00662 -0.00149
O10 -0.00902 0.00522 0.00469
O11 0.00043 -0.00012 -0.00003
O12 -0.00028 0.00038 0.00032
O13 0.00042 0.00186 0.00161
O14 -0.00062 0.00007 -0.00023
O15 0.00315 -0.00327 0.00033
O16 -0.00969 0.00488 -0.00004
O17 -0.00004 -0.00021 0.00015
O18 0.00015 -0.00028 0.00017
O19 -0.00072 -0.00072 -0.00108
O20 -0.00024 0.00018 0.00001
O21 -0.06067 0.00278 -0.03090
O22 0.00390 -0.00273 -0.00044
O23 0.00005 0.00022 -0.00006
O24 -0.00047 0.00043 0.00137
Fe1 0.00007 0.00006 -0.00080
Fe2 -0.06255 0.03735 0.00230
Fe3 -0.00025 -0.00042 -0.00013
Fe4 -0.00044 -0.00049 -0.00010
Fe5 0.00018 0.00044 -0.00038
Fe6 0.01304 0.03553 -0.00796
Fe7 0.00065 -0.00043 -0.00031
Fe8 -0.00066 0.00039 -0.00001
Ni1 0.00120 0.00749 -0.01112
Ni2 0.19738 -0.11510 0.00472
Ni3 0.00748 -0.00472 0.00008
Ni4 -0.00030 0.00006 -0.00017
Ni5 -0.00906 0.00507 -0.00009
Ni6 0.00040 -0.00021 -0.00028
Ni7 -0.01834 -0.02104 0.00644
Ni8 -0.00581 -0.00454 0.01160
Cu1 -0.00012 -0.00037 -0.00016
Cu2 -0.00002 0.00043 0.00652
Cu3 -0.00033 0.00043 -0.00016
Cu4 0.00029 -0.00078 0.00006
Cu5 0.00043 0.00002 -0.00021
Cu6 -0.00068 0.00073 0.00004
Cu7 0.00014 -0.00008 -0.00018
Cu8 0.00073 -0.00084 -0.00682

Ni2 moved by 0.01299 -0.00751 0.00000; energy -149285.056023
O1 0.00182 -0.00105 -0.00007
O2 -0.00010 0.00036 -0.00035
O3 0.03275 -0.04770 -0.02934
O4 0.01197 -0.00373 0.00561
O5 0.00019 0.00028 -0.00028
O6 0.00002 -0.00048 0.00081
O7 -0.00196 0.00113 -0.00008
O8 -0.00018 -0.00019 -0.00040
O9 0.00921 -0.00672 0.00240
O10 0.00847 -0.00404 -0.00359
O11 0.00032 -0.00034 -0.00036
O12 -0.00060 0.00044 -0.00003
O13 -0.00030 -0.00121 -0.00140
O14 -0.00050 -0.00004 -0.00058
O15 -0.00206 0.00198 0.00077
O16 0.00971 -0.00484 -0.00013
O17 0.00008 -0.00003 -0.00018
O18 0.00023 -0.00037 -0.00006
O19 0.00107 0.00141 0.00127
O20 -0.00020 0.00024 -0.00067
O21 0.05598 -0.00265 0.02866
O22 -0.00384 0.00260 0.00016
O23 0.00040 0.00003 -0.00042
O24 0.00001 0.00050 -0.00097
Fe1 -0.00021 -0.00046 0.00052
Fe2 0.06266 -0.03716 -0.00229
Fe3 0.00017 0.00030 -0.00033
Fe4 -0.00018 0.00004 -0.00032
Fe5 -0.00026 -0.00044 0.00051
Fe6 -0.01305 -0.03571 0.00814
Fe7 -0.00065 0.00041 0.00007
Fe8 0.00067 -0.00031 0.00040
Ni1 -0.00124 -0.00757 0.01103
Ni2 -0.19529 0.11888 -0.00151
Ni3 -0.00764 0.00461 -0.00018
Ni4 0.00029 -0.00029 0.00014
Ni5 0.00906 -0.00531 -0.00015
Ni6 -0.00035 0.00026 0.00007
Ni7 0.01844 0.02115 -0.00629
Ni8 0.00583 0.00468 -0.01158
Cu1 -0.00014 -0.00036 0.00009
Cu2 -0.00046 0.00148 -0.00648
Cu3 -0.00034 0.00042 0.00012
Cu4 0.00082 -0.00056 0.00008
Cu5 0.00044 0.00003 0.00009
Cu6 -0.00086 0.00102 0.00005
Cu7 0.00015 -0.00010 0.00016
Cu8 -0.00043 -0.00042 0.00694

Ni2 moved by 0.00157 0.00000 -0.01492; energy -149285.056440
O1 0.00023 0.00042 0.00465
O2 -0.00035 -0.00004 0.00326
O3 0.01800 -0.02966 -0.04118
O4 -0.00277 -0.00140 -0.02232
O5 0.00026 0.00008 0.00344
O6 -0.00018 -0.00001 0.00384
O7 -0.00058 -0.00103 0.00361
O8 0.00006 0.00014 0.00339
O9 0.02074 0.02866 -0.04204
O10 0.00277 -0.00249 -0.02335
O11 0.00029 -0.00013 0.00332
O12 -0.00058 0.00017 0.00381
O13 -0.00089 0.00124 0.00344
O14 -0.00041 0.00037 0.00298
O15 0.00066 -0.00090 -0.00900
O16 0.00462 0.00263 -0.02281
O17 0.00016 -0.00013 0.00351
O18 0.00017 -0.00029 0.00288
O19 0.00152 0.00000 0.00365
O20 -0.00051 -0.00020 0.00328
O21 -0.02405 -0.00204 -0.03683
O22 -0.00038 -0.00024 -0.01309
O23 0.00024 0.00012 0.00324
O24 0.00007 0.00044 0.00368
Fe1 -0.00038 0.00010 -0.00541
Fe2 0.00978 0.00891 0.03515
Fe3 0.00033 -0.00004 -0.00423
Fe4 0.00019 -0.00031 -0.00558
Fe5 -0.00026 0.00023 -0.00386
Fe6 -0.01499 0.00250 0.03681
Fe7 -0.00024 -0.00023 -0.00407
Fe8 0.00010 0.00003 -0.00397
Ni1 -0.00703 0.01025 -0.01126
Ni2 -0.02214 -0.00266 0.17116
Ni3 -0.00689 -0.01093 -0.01098
Ni4 0.00013 -0.00001 -0.00296
Ni5 0.00103 0.00012 -0.00690
Ni6 -0.00008 -0.00016 -0.00267
Ni7 0.00758 -0.00343 0.02155
Ni8 0.01384 -0.00032 -0.01310
Cu1 -0.00013 -0.00035 -0.00310
Cu2 0.00155 -0.00212 -0.00769
Cu3 -0.00035 0.00040 -0.00304
Cu4 0.00239 0.00241 -0.00767
Cu5 0.00043 0.00001 -0.00306
Cu6 -0.00069 0.00075 -0.00096
Cu7 0.00016 -0.00007 -0.00307
Cu8 -0.00349 -0.00061 -0.00642

Ni2 moved by -0.00157 0.00000 0.01492; energy -149285.056434
O1 -0.00034 -0.00034 -0.00443
O2 0.00014 0.00078 -0.00396
O3 -0.01634 0.02649 0.04147
O4 0.00382 0.00123 0.02275
O5 0.00042 0.00029 -0.00367
O6 0.00013 -0.00050 -0.00347
O7 0.00059 0.00078 -0.00334
O8 -0.00031 -0.00056 -0.00386
O9 -0.01994 -0.02631 0.04207
O10 -0.00327 0.00351 0.02413
O11 0.00045 -0.00033 -0.00369
O12 -0.00031 0.00064 -0.00350
O13 0.00102 -0.00057 -0.00319
O14 -0.00071 -0.00034 -0.00378
O15 0.00046 -0.00033 0.01001
O16 -0.00535 -0.00393 0.02369
O17 -0.00012 -0.00012 -0.00352
O18 0.00021 -0.00036 -0.00277
O19 -0.00116 0.00069 -0.00342
O20 0.00007 0.00062 -0.00395
O21 0.02311 0.00250 0.03746
O22 0.00041 0.00005 0.01287
O23 0.00021 0.00012 -0.00372
O24 -0.00053 0.00049 -0.00326
Fe1 0.00026 -0.00049 0.00511
Fe2 -0.00958 -0.00860 -0.03490
Fe3 -0.00040 -0.00009 0.00376
Fe4 -0.00082 -0.00013 0.00514
Fe5 0.00017 -0.00024 0.00399
Fe6 0.01489 -0.00271 -0.03654
Fe7 0.00024 0.00021 0.00382
Fe8 -0.00009 0.00006 0.00435
Ni1 0.00718 -0.01052 0.01122
Ni2 0.02146 0.00290 -0.17292
Ni3 0.00692 0.01111 0.01111
Ni4 -0.00014 -0.00023 0.00291
Ni5 -0.00106 -0.00038 0.00664
Ni6 0.00014 0.00021 0.00244
Ni7 -0.00750 0.00345 -0.02137
Ni8 -0.01416 0.00048 0.01328
Cu1 -0.00013 -0.00038 0.00303
Cu2 -0.00200 0.00395 0.00770
Cu3 -0.00032 0.00044 0.00298
Cu4 -0.00124 -0.00366 0.00774
Cu5 0.00044 0.00004 0.00293
Cu6 -0.00085 0.00101 0.00109
Cu7 0.00014 -0.00010 0.00304
Cu8 0.00373 -0.00066 0.00653

Ni3 moved by 0.00002 -0.01500 0.00000; energy -149285.056377
O1 -0.01106 -0.03030 0.01372
O2 0.00007 0.00312 -0.00053
O3 0.00041 0.00222 0.00040
O4 0.00364 -0.01736 -0.00662
O5 0.00035 0.00016 -0.00020
O6 -0.00002 -0.00029 0.00012
O7 -0.00066 0.00275 -0.00011
O8 0.00002 -0.00311 -0.00075
O9 0.00008 -0.00274 -0.00023
O10 -0.00100 -0.01056 -0.00028
O11 0.00038 -0.00021 -0.00028
O12 -0.00043 0.00044 0.00006
O13 -0.00055 -0.01134 0.00013
O14 -0.00314 -0.00044 0.00209
O15 -0.00141 -0.00073 0.00237
O16 -0.00042 0.00381 -0.00009
O17 0.00005 -0.00010 -0.00006
O18 0.00021 -0.00032 -0.00001
O19 0.00547 -0.02406 -0.00903
O20 0.00170 -0.00027 -0.00264
O21 0.00161 0.00016 -0.00127
O22 -0.00541 -0.01804 0.00575
O23 0.00020 0.00014 -0.00038
O24 -0.00026 0.00046 0.00009
Fe1 0.00978 -0.00295 0.01438
Fe2 0.00021 -0.01509 -0.00012
Fe3 -0.00003 -0.00005 -0.00012
Fe4 0.00019 0.01551 -0.00105
Fe5 -0.00004 0.00001 0.00017
Fe6 0.00987 -0.00251 0.01480
Fe7 0.00000 -0.00003 -0.00002
Fe8 -0.00001 0.00004 0.00029
Ni1 -0.00011 -0.05007 0.00016
Ni2 -0.00711 -0.00273 -0.01175
Ni3 0.00563 0.18153 -0.00798
Ni4 -0.00001 -0.01060 -0.00002
Ni5 0.02586 -0.00604 0.00510
Ni6 -0.00702 -0.00320 -0.01153
Ni7 -0.00009 0.00881 -0.00020
Ni8 -0.02675 -0.00611 -0.00475
Cu1 -0.00015 -0.00020 0.00003
Cu2 -0.00027 0.00116 0.00004
Cu3 -0.00035 0.00023 0.00003
Cu4 0.00053 -0.00087 0.00014
Cu5 0.00026 -0.00007 -0.00020
Cu6 -0.00090 0.00089 -0.00002
Cu7 0.00031 -0.00020 0.00021
Cu8 0.00029 -0.00062 0.00021

Ni3 moved by -0.00002 0.01500 0.00000; energy -149285.056376
O1 0.00947 0.02824 -0.01142
O2 -0.00024 -0.00241 -0.00014
O3 0.00017 -0.00349 0.00045
O4 -0.00241 0.01519 0.00472
O5 0.00034 0.00022 -0.00003
O6 -0.00002 -0.00024 0.00027
O7 0.00058 -0.00295 0.00026
O8 -0.00029 0.00270 0.00025
O9 -0.00027 0.00311 0.00091
O10 0.00122 0.01037 0.00012
O11 0.00037 -0.00026 -0.00011
O12 -0.00044 0.00039 0.00025
O13 0.00060 0.01195 -0.00001
O14 0.00201 0.00043 -0.00291
O15 0.00256 -0.00047 -0.00129
O16 0.00055 -0.00371 -0.00005
O17 -0.00001 -0.00014 0.00003
O18 0.00017 -0.00033 0.00012
O19 -0.00653 0.02677 0.01105
O20 -0.00214 0.00072 0.00198
O21 -0.00147 0.00022 0.00198
O22 0.00673 0.02000 -0.00776
O23 0.00025 0.00010 -0.00010
O24 -0.00022 0.00047 0.00033
Fe1 -0.00991 0.00265 -0.01459
Fe2 -0.00001 0.01541 0.00039
Fe3 -0.00004 -0.00008 -0.00034
Fe4 -0.00075 -0.01596 0.00064
Fe5 -0.00005 -0.00001 -0.00004
Fe6 -0.01000 0.00221 -0.01469
Fe7 0.00000 0.00001 -0.00022
Fe8 0.00001 0.00005 0.00009
Ni1 0.00013 0.04999 -0.00032
Ni2 0.00694 0.00292 0.01187
Ni3 -0.00528 -0.18152 0.00751
Ni4 -0.00001 0.01037 -0.00007
Ni5 -0.02587 0.00579 -0.00527
Ni6 0.00706 0.00321 0.01144
Ni7 0.00008 -0.00872 0.00034
Ni8 0.02675 0.00627 0.00469
Cu1 -0.00011 -0.00054 -0.00010
Cu2 -0.00023 0.00077 0.00001
Cu3 -0.00032 0.00063 -0.00008
Cu4 0.00058 -0.00049 -0.00004
Cu5 0.00061 0.00012 0.00008
Cu6 -0.00064 0.00087 0.00012
Cu7 -0.00002 0.00003 -0.00023
Cu8 0.00004 -0.00066 -0.00008

Ni3 moved by -0.01299 0.00751 0.00000; energy -149285.056405
O1 -0.01039 0.00686 0.00028
O2 -0.00174 -0.00135 -0.00199
O3 -0.00082 -0.00230 -0.00146
O4 -0.01187 0.00991 0.00480
O5 0.00037 0.00020 -0.00009
O6 0.00000 -0.00025 0.00023
O7 0.00336 -0.00190 0.00015
O8 -0.00278 0.00132 -0.00007
O9 -0.00257 0.00180 0.00085
O10 -0.01760 0.00386 -0.00589
O11 0.00040 -0.00024 -0.00013
O12 -0.00040 0.00041 0.00022
O13 -0.02542 0.00478 -0.01087
O14 0.00238 -0.00159 -0.00072
O15 0.00308 -0.00196 0.00056
O16 0.00302 -0.00229 -0.00011
O17 -0.00001 -0.00012 0.00005
O18 0.00016 -0.00031 0.00012
O19 -0.01651 0.01961 0.01143
O20 0.00042 0.00223 0.00162
O21 0.00081 0.00161 0.00198
O22 -0.00961 0.00416 0.00008
O23 0.00021 0.00010 -0.00012
O24 -0.00026 0.00045 0.00032
Fe1 0.00317 0.01019 -0.01493
Fe2 -0.01316 0.00782 0.00046
Fe3 -0.00006 -0.00007 -0.00031
Fe4 -0.00838 -0.00866 0.01470
Fe5 -0.00003 -0.00001 -0.00001
Fe6 0.00295 0.00973 -0.01464
Fe7 0.00002 0.00000 -0.00020
Fe8 -0.00001 0.00004 0.00012
Ni1 0.00809 0.02542 -0.00543
Ni2 0.00756 -0.00443 0.00047
Ni3 0.15556 -0.08618 0.00246
Ni4 -0.00926 0.00519 -0.00005
Ni5 -0.04344 0.02487 -0.00021
Ni6 0.00792 -0.00443 -0.00017
Ni7 -0.00596 -0.00457 0.01197
Ni8 -0.01901 -0.02026 0.00482
Cu1 -0.00025 -0.00047 0.00002
Cu2 -0.00031 0.00085 0.00012
Cu3 -0.00049 0.00051 -0.00009
Cu4 0.00038 -0.00061 -0.00001
Cu5 0.00060 -0.00003 -0.00008
Cu6 -0.00061 0.00077 0.00006
Cu7 0.00018 0.00008 -0.00021
Cu8 0.00025 -0.00054 -0.00006

Ni3 moved by 0.01299 -0.00751 0.00000; energy -149285.056403
O1 0.01038 -0.00666 -0.00010
O2 0.00156 0.00205 0.00129
O3 0.00140 0.00104 0.00233
O4 0.01294 -0.01211 -0.00666
O5 0.00031 0.00017 -0.00014
O6 -0.00004 -0.00028 0.00016
O7 -0.00331 0.00177 -0.00001
O8 0.00253 -0.00172 -0.00041
O9 0.00236 -0.00144 -0.00018
O10 0.01551 -0.00413 0.00410
O11 0.00034 -0.00022 -0.00026
O12 -0.00048 0.00042 0.00010
O13 0.02824 -0.00401 0.01311
O14 -0.00352 0.00158 -0.00006
O15 -0.00192 0.00075 0.00049
O16 -0.00302 0.00232 -0.00003
O17 0.00005 -0.00013 -0.00007
O18 0.00022 -0.00034 0.00000
O19 0.01560 -0.01663 -0.00930
O20 -0.00089 -0.00179 -0.00226
O21 -0.00064 -0.00122 -0.00127
O22 0.00957 -0.00432 -0.00033
O23 0.00024 0.00015 -0.00036
O24 -0.00021 0.00048 0.00011
Fe1 -0.00340 -0.01055 0.01473
Fe2 0.01332 -0.00752 -0.00021
Fe3 -0.00002 -0.00006 -0.00016
Fe4 0.00781 0.00816 -0.01501
Fe5 -0.00006 0.00000 0.00014
Fe6 -0.00294 -0.00996 0.01474
Fe7 -0.00002 -0.00002 -0.00004
Fe8 0.00002 0.00004 0.00026
Ni1 -0.00807 -0.02549 0.00526
Ni2 -0.00770 0.00465 -0.00020
Ni3 -0.15593 0.08577 -0.00321
Ni4 0.00925 -0.00542 -0.00004
Ni5 0.04346 -0.02514 0.00005
Ni6 -0.00790 0.00441 -0.00008
Ni7 0.00599 0.00466 -0.01197
Ni8 0.01899 0.02041 -0.00488
Cu1 0.00000 -0.00026 -0.00008
Cu2 -0.00020 0.00108 -0.00007
Cu3 -0.00018 0.00035 0.00005
Cu4 0.00073 -0.00075 0.00012
Cu5 0.00027 0.00008 -0.00004
Cu6 -0.00092 0.00099 0.00005
Cu7 0.00011 -0.00025 0.00018
Cu8 0.00009 -0.00074 0.00019

Ni3 moved by 0.00157 0.00000 -0.01492; energy -149285.056260
O1 0.01114 0.01515 -0.03147
O2 0.00082 0.00021 0.00384
O3 0.00166 -0.00051 0.00389
O4 0.00658 -0.00987 -0.02730
O5 0.00032 0.00017 0.00437
O6 -0.00004 -0.00027 0.00460
O7 -0.00095 -0.00050 -0.01078
O8 0.00002 -0.00018 0.00583
O9 0.00026 0.00008 0.00609
O10 -0.00830 -0.00028 -0.02427
O11 0.00036 -0.00022 0.00429
O12 -0.00046 0.00043 0.00469
O13 -0.01330 0.00014 -0.02944
O14 -0.00103 -0.00036 0.00283
O15 -0.00029 -0.00145 0.00367
O16 0.00011 -0.00040 -0.01230
O17 0.00004 -0.00013 0.00441
O18 0.00021 -0.00033 0.00446
O19 0.00865 -0.01121 -0.03031
O20 -0.00084 0.00065 0.00349
O21 -0.00093 0.00145 0.00438
O22 0.00826 0.01198 -0.02701
O23 0.00023 0.00012 0.00423
O24 -0.00023 0.00046 0.00467
Fe1 -0.00872 0.01239 -0.01424
Fe2 0.00182 -0.00028 -0.00898
Fe3 0.00001 -0.00006 -0.00528
Fe4 0.01646 0.00003 -0.01688
Fe5 -0.00009 0.00001 -0.00496
Fe6 -0.00908 0.01291 -0.01316
Fe7 -0.00004 -0.00001 -0.00514
Fe8 0.00004 0.00006 -0.00486
Ni1 -0.00686 -0.00040 0.02564
Ni2 -0.00724 -0.01099 -0.01103
Ni3 -0.02033 -0.00825 0.19588
Ni4 0.00117 -0.00040 -0.00676
Ni5 0.00677 0.00216 0.02460
Ni6 -0.00702 -0.01060 -0.01170
Ni7 0.01438 -0.00003 -0.01328
Ni8 0.00651 -0.00194 0.02410
Cu1 -0.00001 -0.00031 -0.00387
Cu2 -0.00018 0.00102 -0.00363
Cu3 -0.00035 0.00034 -0.00420
Cu4 0.00062 -0.00077 -0.00423
Cu5 0.00035 -0.00005 -0.00374
Cu6 -0.00085 0.00085 -0.00359
Cu7 0.00012 -0.00001 -0.00381
Cu8 0.00014 -0.00061 -0.00374

Ni3 moved by -0.00157 0.00000 0.01492; energy -149285.056256
O1 -0.01233 -0.01700 0.03291
O2 -0.00100 0.00051 -0.00451
O3 -0.00108 -0.00076 -0.00305
O4 -0.00577 0.00822 0.02615
O5 0.00036 0.00021 -0.00460
O6 0.00000 -0.00025 -0.00422
O7 0.00097 0.00028 0.01104
O8 -0.00026 -0.00022 -0.00634
O9 -0.00044 0.00027 -0.00542
O10 0.00747 0.00009 0.02360
O11 0.00039 -0.00025 -0.00467
O12 -0.00042 0.00040 -0.00438
O13 0.01480 0.00045 0.03027
O14 -0.00012 0.00035 -0.00358
O15 0.00144 0.00025 -0.00263
O16 -0.00008 0.00052 0.01204
O17 0.00000 -0.00011 -0.00443
O18 0.00017 -0.00032 -0.00435
O19 -0.00938 0.01368 0.03163
O20 0.00037 -0.00020 -0.00411
O21 0.00108 -0.00109 -0.00369
O22 -0.00742 -0.01057 0.02584
O23 0.00022 0.00012 -0.00471
O24 -0.00025 0.00047 -0.00426
Fe1 0.00871 -0.01298 0.01407
Fe2 -0.00164 0.00060 0.00928
Fe3 -0.00008 -0.00007 0.00481
Fe4 -0.01738 -0.00047 0.01669
Fe5 0.00000 -0.00001 0.00509
Fe6 0.00884 -0.01290 0.01325
Fe7 0.00003 -0.00001 0.00490
Fe8 -0.00003 0.00003 0.00524
Ni1 0.00688 0.00032 -0.02582
Ni2 0.00694 0.01091 0.01111
Ni3 0.02048 0.00829 -0.19652
Ni4 -0.00118 0.00017 0.00665
Ni5 -0.00679 -0.00242 -0.02477
Ni6 0.00720 0.01088 0.01166
Ni7 -0.01399 0.00010 0.01314
Ni8 -0.00653 0.00210 -0.02417
Cu1 -0.00024 -0.00042 0.00380
Cu2 -0.00033 0.00092 0.00368
Cu3 -0.00032 0.00051 0.00416
Cu4 0.00049 -0.00060 0.00432
Cu5 0.00051 0.00009 0.00361
Cu6 -0.00069 0.00091 0.00370
Cu7 0.00017 -0.00016 0.00377
Cu8 0.00019 -0.00066 0.00387

Ni4 moved by 0.00002 -0.01500 0.00000; energy -149285.056050
O1 -0.00016 -0.01015 0.00440
O2 0.00068 -0.01037 0.00019
O3 0.00036 -0.00061 0.00068
O4 0.00150 -0.00033 -0.00114
O5 0.00030 0.00033 0.00009
O6 -0.00001 -0.00046 0.00043
O7 0.00051 0.00466 -0.00021
O8 0.00101 0.00327 -0.00046
O9 -0.00011 0.00016 0.00054
O10 0.00028 0.00204 0.00036
O11 0.00036 -0.00028 -0.00002
O12 -0.00043 0.00059 0.00039
O13 0.00057 -0.01103 0.00150
O14 -0.02186 -0.04815 0.02941
O15 0.00054 -0.00070 0.00061
O16 0.00001 -0.00216 0.00015
O17 -0.00012 -0.00024 -0.00054
O18 0.00028 -0.00033 0.00027
O19 0.00137 -0.00902 -0.00361
O20 0.02652 -0.05187 -0.02998
O21 0.00007 0.00024 0.00077
O22 -0.00144 -0.00064 0.00140
O23 0.00037 -0.00008 0.00104
O24 -0.00035 0.00046 0.00046
Fe1 -0.03951 -0.00655 -0.01079
Fe2 0.00007 0.00069 -0.00025
Fe3 -0.00051 -0.00008 -0.00075
Fe4 -0.00148 -0.07306 0.00201
Fe5 0.00000 -0.00073 -0.00023
Fe6 -0.00027 -0.00009 -0.00060
Fe7 0.00006 0.00073 -0.00039
Fe8 0.00037 0.00005 0.00022
Ni1 0.00023 0.00864 -0.00026
Ni2 0.00012 0.00008 0.00025
Ni3 0.00003 -0.01052 -0.00026
Ni4 0.00434 0.22506 0.00078
Ni5 -0.00695 -0.00331 -0.01184
Ni6 0.02589 -0.00486 0.00579
Ni7 0.00003 -0.00028 -0.00013
Ni8 0.00702 -0.00233 0.01125
Cu1 0.00011 -0.00053 -0.00025
Cu2 -0.00025 0.00096 -0.00018
Cu3 -0.00028 0.00057 0.00001
Cu4 0.00056 -0.00067 -0.00014
Cu5 0.00071 0.00031 0.00621
Cu6 -0.00076 0.00087 -0.00013
Cu7 0.00002 0.00054 -0.00688
Cu8 0.00016 -0.00064 -0.00016

Ni4 moved by -0.00002 0.01500 0.00000; energy -149285.056045
O1 0.00093 0.01164 -0.00548
O2 -0.00139 0.01114 -0.00120
O3 0.00027 -0.00067 0.00019
O4 -0.00151 0.00018 0.00089
O5 0.00039 0.00005 -0.00031
O6 -0.00003 -0.00007 -0.00006
O7 -0.00044 -0.00488 0.00045
O8 -0.00132 -0.00365 -0.00002
O9 -0.00009 0.00021 0.00010
O10 -0.00008 -0.00227 -0.00053
O11 0.00039 -0.00018 -0.00037
O12 -0.00045 0.00024 -0.00008
O13 -0.00048 0.01168 -0.00131
O14 0.01826 0.04462 -0.02758
O15 0.00060 -0.00055 0.00047
O16 0.00004 0.00226 -0.00035
O17 0.00016 0.00000 0.00053
O18 0.00010 -0.00032 -0.00016
O19 -0.00020 0.00832 0.00253
O20 -0.02970 0.05634 0.03237
O21 0.00006 0.00018 -0.00006
O22 0.00146 0.00048 -0.00166
O23 0.00008 0.00032 -0.00151
O24 -0.00012 0.00047 -0.00004
Fe1 0.03935 0.00603 0.01056
Fe2 0.00012 -0.00038 0.00043
Fe3 0.00044 -0.00005 0.00028
Fe4 0.00072 0.07259 -0.00223
Fe5 -0.00009 0.00073 0.00036
Fe6 0.00018 -0.00012 0.00081
Fe7 -0.00006 -0.00075 0.00015
Fe8 -0.00037 0.00004 0.00016
Ni1 -0.00029 -0.00871 0.00016
Ni2 -0.00028 0.00008 -0.00001
Ni3 -0.00013 0.01046 0.00029
Ni4 0.00000 -0.22571 -0.00382
Ni5 0.00693 0.00308 0.01156
Ni6 -0.02582 0.00493 -0.00600
Ni7 0.00003 0.00035 0.00024
Ni8 -0.00706 0.00245 -0.01141
Cu1 -0.00036 -0.00019 0.00016
Cu2 -0.00025 0.00098 0.00023
Cu3 -0.00039 0.00028 -0.00004
Cu4 0.00055 -0.00069 0.00025
Cu5 0.00015 -0.00029 -0.00632
Cu6 -0.00077 0.00088 0.00024
Cu7 0.00027 -0.00069 0.00686
Cu8 0.00017 -0.00063 0.00028

Ni4 moved by -0.01299 0.00751 0.00000; energy -149285.056093
O1 -0.00983 0.00559 -0.00115
O2 -0.05370 0.00971 -0.02855
O3 0.00025 -0.00064 0.00056
O4 0.00052 0.00147 0.00113
O5 0.00018 0.00006 0.00085
O6 -0.00020 -0.00016 0.00013
O7 0.00327 -0.00223 0.00035
O8 0.00141 -0.00073 -0.00008
O9 -0.00013 0.00021 0.00028
O10 -0.00103 -0.00113 -0.00151
O11 0.00035 -0.00023 -0.00023
O12 -0.00049 0.00032 0.00009
O13 -0.01124 0.00666 -0.00497
O14 -0.00867 0.00644 -0.00213
O15 0.00061 -0.00062 0.00047
O16 -0.00187 0.00114 -0.00018
O17 0.00010 -0.00018 -0.00004
O18 0.00024 -0.00023 0.00002
O19 -0.00940 0.00391 0.00281
O20 -0.03824 0.05088 0.03142
O21 0.00006 0.00023 0.00013
O22 0.00185 -0.00107 -0.00030
O23 0.00024 0.00037 -0.00135
O24 -0.00007 0.00037 0.00015
Fe1 -0.02609 -0.03300 0.01261
Fe2 0.00060 -0.00015 0.00016
Fe3 0.00067 -0.00045 -0.00017
Fe4 0.01378 0.03667 -0.01082
Fe5 -0.00073 0.00040 0.00014
Fe6 -0.00016 -0.00034 0.00055
Fe7 -0.00025 -0.00042 0.00023
Fe8 0.00023 0.00043 -0.00005
Ni1 -0.00625 -0.00428 0.01172
Ni2 -0.00038 0.00025 0.00016
Ni3 -0.00936 0.00520 0.00020
Ni4 0.18809 -0.11280 -0.00144
Ni5 0.00766 -0.00446 0.00008
Ni6 -0.04333 0.02474 -0.00008
Ni7 0.00013 0.00021 -0.00023
Ni8 0.00125 0.00755 -0.01147
Cu1 0.00009 0.00008 -0.00658
Cu2 -0.00027 0.00098 0.00005
Cu3 -0.00033 0.00041 -0.00007
Cu4 0.00055 -0.00069 0.00010
Cu5 0.00043 0.00009 0.00003
Cu6 -0.00076 0.00088 0.00010
Cu7 -0.00004 -0.00066 0.00678
Cu8 0.00017 -0.00064 0.00013

Ni4 moved by 0.01299 -0.00751 0.00000; energy -149285.056095
O1 0.00975 -0.00547 0.00137
O2 0.05801 -0.00849 0.03067
O3 0.00037 -0.00064 0.00033
O4 -0.00051 -0.00161 -0.00138
O5 0.00050 0.00032 -0.00107
O6 0.00016 -0.00037 0.00025
O7 -0.00330 0.00194 -0.00011
O8 -0.00161 0.00042 -0.00041
O9 -0.00007 0.00016 0.00037
O10 0.00123 0.00091 0.00136
O11 0.00039 -0.00024 -0.00016
O12 -0.00038 0.00051 0.00022
O13 0.00969 -0.00605 0.00387
O14 0.00774 -0.00597 0.00102
O15 0.00053 -0.00062 0.00062
O16 0.00190 -0.00104 -0.00001
O17 -0.00006 -0.00006 0.00003
O18 0.00014 -0.00042 0.00009
O19 0.01054 -0.00463 -0.00382
O20 0.03593 -0.04609 -0.02915
O21 0.00007 0.00018 0.00058
O22 -0.00182 0.00091 0.00003
O23 0.00021 -0.00012 0.00089
O24 -0.00041 0.00056 0.00027
Fe1 0.02604 0.03254 -0.01283
Fe2 -0.00042 0.00046 0.00003
Fe3 -0.00074 0.00032 -0.00030
Fe4 -0.01449 -0.03717 0.01047
Fe5 0.00064 -0.00041 -0.00001
Fe6 0.00008 0.00014 -0.00034
Fe7 0.00025 0.00040 -0.00047
Fe8 -0.00023 -0.00034 0.00043
Ni1 0.00623 0.00423 -0.01201
Ni2 0.00021 -0.00010 0.00009
Ni3 0.00924 -0.00528 -0.00018
Ni4 -0.19018 0.10862 -0.00169
Ni5 -0.00764 0.00427 -0.00018
Ni6 0.04341 -0.02465 -0.00009
Ni7 -0.00007 -0.00014 0.00035
Ni8 -0.00120 -0.00739 0.01130
Cu1 -0.00031 -0.00081 0.00652
Cu2 -0.00023 0.00096 -0.00001
Cu3 -0.00034 0.00044 0.00004
Cu4 0.00056 -0.00068 0.00002
Cu5 0.00043 -0.00005 -0.00018
Cu6 -0.00077 0.00087 0.00000
Cu7 0.00031 0.00051 -0.00680
Cu8 0.00016 -0.00064 0.00000

Ni4 moved by 0.00157 0.00000 -0.01492; energy -149285.056443
O1 0.00338 0.00523 -0.02502
O2 -0.02301 0.00464 -0.03748
O3 0.00046 -0.00082 0.00392
O4 -0.00077 0.00112 0.00306
O5 0.00063 0.00020 0.00333
O6 0.00000 -0.00027 0.00359
O7 -0.00039 -0.00030 -0.01310
O8 -0.00041 0.00015 -0.00956
O9 -0.00035 0.00060 0.00368
O10 0.00155 -0.00002 0.00342
O11 0.00036 -0.00026 0.00263
O12 -0.00032 0.00042 0.00366
O13 -0.00314 0.00227 -0.02264
O14 0.01380 0.02597 -0.04139
O15 0.00065 -0.00084 0.00404
O16 0.00002 0.00020 0.00423
O17 -0.00012 -0.00037 0.00361
O18 0.00012 -0.00025 0.00354
O19 0.00433 -0.00155 -0.02156
O20 0.02075 -0.02784 -0.04273
O21 -0.00019 0.00066 0.00395
O22 -0.00080 -0.00113 0.00307
O23 0.00008 0.00036 0.00344
O24 -0.00031 0.00038 0.00372
Fe1 0.01114 -0.01073 0.03690
Fe2 0.00027 -0.00030 -0.00463
Fe3 -0.00027 -0.00028 -0.00414
Fe4 -0.01472 -0.00243 0.03671
Fe5 0.00006 0.00000 -0.00404
Fe6 0.00054 -0.00098 -0.00503
Fe7 0.00036 0.00000 -0.00410
Fe8 -0.00022 0.00026 -0.00372
Ni1 0.01454 -0.00002 -0.01361
Ni2 0.00005 0.00055 -0.00281
Ni3 0.00108 0.00000 -0.00669
Ni4 -0.02128 0.00182 0.17157
Ni5 -0.00724 -0.01125 -0.01179
Ni6 0.00705 0.00322 0.02034
Ni7 -0.00046 0.00019 -0.00281
Ni8 -0.00716 0.01103 -0.01110
Cu1 -0.00367 -0.00036 -0.00629
Cu2 -0.00026 0.00099 -0.00294
Cu3 -0.00028 0.00051 -0.00108
Cu4 0.00057 -0.00070 -0.00294
Cu5 0.00212 0.00301 -0.00742
Cu6 -0.00079 0.00090 -0.00292
Cu7 0.00202 -0.00315 -0.00783
Cu8 0.00018 -0.00066 -0.00297

Ni4 moved by -0.00157 0.00000 0.01492; energy -149285.056452
O1 -0.00275 -0.00382 0.02427
O2 0.02389 -0.00391 0.03683
O3 0.00015 -0.00046 -0.00304
O4 0.00077 -0.00129 -0.00335
O5 0.00004 0.00017 -0.00355
O6 -0.00004 -0.00026 -0.00322
O7 0.00039 0.00008 0.01329
O8 0.00018 -0.00054 0.00917
O9 0.00015 -0.00023 -0.00305
O10 -0.00136 -0.00021 -0.00361
O11 0.00039 -0.00020 -0.00301
O12 -0.00056 0.00041 -0.00337
O13 0.00227 -0.00165 0.02219
O14 -0.01590 -0.02777 0.04115
O15 0.00050 -0.00039 -0.00296
O16 0.00003 -0.00009 -0.00441
O17 0.00016 0.00013 -0.00364
O18 0.00026 -0.00041 -0.00344
O19 -0.00333 0.00099 0.02081
O20 -0.02228 0.03032 0.04270
O21 0.00032 -0.00025 -0.00325
O22 0.00083 0.00098 -0.00336
O23 0.00038 -0.00013 -0.00392
O24 -0.00016 0.00055 -0.00331
Fe1 -0.01130 0.01030 -0.03725
Fe2 -0.00009 0.00061 0.00485
Fe3 0.00020 0.00015 0.00369
Fe4 0.01411 0.00199 -0.03719
Fe5 -0.00015 0.00000 0.00418
Fe6 -0.00062 0.00075 0.00526
Fe7 -0.00036 -0.00002 0.00387
Fe8 0.00023 -0.00017 0.00411
Ni1 -0.01420 -0.00005 0.01317
Ni2 -0.00020 -0.00038 0.00306
Ni3 -0.00118 -0.00005 0.00674
Ni4 0.02185 -0.00229 -0.16971
Ni5 0.00709 0.01077 0.01144
Ni6 -0.00700 -0.00318 -0.02057
Ni7 0.00051 -0.00012 0.00294
Ni8 0.00702 -0.01066 0.01088
Cu1 0.00350 -0.00037 0.00624
Cu2 -0.00024 0.00094 0.00299
Cu3 -0.00039 0.00033 0.00101
Cu4 0.00054 -0.00066 0.00306
Cu5 -0.00130 -0.00305 0.00735
Cu6 -0.00075 0.00085 0.00304
Cu7 -0.00178 0.00309 0.00786
Cu8 0.00015 -0.00061 0.00310

Ni5 moved by 0.00002 -0.01500 0.00000; energy -149285.056255
O1 -0.00065 0.00297 0.00019
O2 0.00186 -0.00014 -0.00255
O3 0.00257 -0.00113 -0.00220
O4 0.00145 -0.01203 -0.00040
O5 0.00031 0.00021 -0.00019
O6 -0.00004 -0.00025 0.00011
O7 -0.00976 -0.02913 0.01231
O8 -0.00266 -0.00056 0.00226
O9 -0.00213 -0.00030 0.00246
O10 0.00934 -0.02900 -0.01226
O11 0.00040 -0.00021 -0.00018
O12 -0.00041 0.00043 0.00017
O13 0.00755 -0.02716 -0.01115
O14 -0.00044 -0.00285 -0.00082
O15 0.00047 -0.00338 0.00069
O16 -0.00887 -0.02825 0.01139
O17 0.00002 -0.00010 -0.00004
O18 0.00019 -0.00030 0.00001
O19 -0.00080 -0.01100 0.00011
O20 -0.00014 0.00298 -0.00048
O21 0.00000 0.00316 0.00077
O22 0.00051 0.00283 -0.00005
O23 0.00023 0.00010 -0.00026
O24 -0.00025 0.00044 0.00018
Fe1 0.00017 0.01515 -0.00108
Fe2 -0.01041 -0.00307 -0.01421
Fe3 -0.00004 -0.00006 -0.00019
Fe4 0.00966 -0.00318 0.01422
Fe5 -0.00004 0.00000 0.00010
Fe6 0.00022 0.01539 0.00053
Fe7 0.00000 -0.00002 -0.00008
Fe8 0.00000 0.00005 0.00023
Ni1 -0.02673 -0.00662 -0.00483
Ni2 -0.00010 -0.01035 0.00042
Ni3 0.02546 -0.00594 0.00496
Ni4 -0.00690 -0.00333 -0.01175
Ni5 0.00268 0.19789 0.00014
Ni6 0.00008 -0.01037 -0.00025
Ni7 0.00711 -0.00278 0.01157
Ni8 0.00022 -0.04997 -0.00011
Cu1 0.00004 -0.00048 0.00014
Cu2 -0.00008 0.00086 0.00029
Cu3 -0.00050 0.00033 -0.00021
Cu4 0.00038 -0.00079 -0.00006
Cu5 0.00042 -0.00018 -0.00005
Cu6 -0.00076 0.00067 0.00014
Cu7 0.00012 0.00009 0.00000
Cu8 0.00022 -0.00045 0.00008

Ni5 moved by -0.00002 0.01500 0.00000; energy -149285.056251
O1 0.00047 -0.00289 -0.00001
O2 -0.00207 0.00089 0.00182
O3 -0.00196 -0.00019 0.00308
O4 -0.00135 0.01191 0.00020
O5 0.00037 0.00017 -0.00003
O6 0.00001 -0.00028 0.00027
O7 0.00836 0.02673 -0.01011
O8 0.00242 0.00012 -0.00273
O9 0.00193 0.00069 -0.00180
O10 -0.00770 0.02660 0.01013
O11 0.00035 -0.00025 -0.00020
O12 -0.00047 0.00040 0.00014
O13 -0.00890 0.02991 0.01334
O14 -0.00069 0.00288 -0.00001
O15 0.00068 0.00214 0.00041
O16 0.01046 0.03052 -0.01359
O17 0.00002 -0.00015 0.00001
O18 0.00019 -0.00035 0.00010
O19 0.00106 0.01165 0.00002
O20 -0.00026 -0.00257 -0.00016
O21 0.00010 -0.00275 -0.00008
O22 -0.00040 -0.00301 -0.00013
O23 0.00022 0.00014 -0.00021
O24 -0.00023 0.00049 0.00023
Fe1 -0.00027 -0.01554 0.00080
Fe2 0.01057 0.00345 0.01430
Fe3 -0.00004 -0.00006 -0.00027
Fe4 -0.01025 0.00281 -0.01455
Fe5 -0.00005 -0.00001 0.00003
Fe6 -0.00036 -0.01559 -0.00032
Fe7 0.00000 0.00000 -0.00016
Fe8 0.00001 0.00004 0.00016
Ni1 0.02674 0.00653 0.00464
Ni2 -0.00006 0.01050 -0.00009
Ni3 -0.02557 0.00589 -0.00499
Ni4 0.00688 0.00306 0.01182
Ni5 -0.00275 -0.19811 -0.00030
Ni6 -0.00004 0.01041 -0.00004
Ni7 -0.00707 0.00280 -0.01155
Ni8 -0.00023 0.05021 0.00004
Cu1 -0.00030 -0.00025 -0.00020
Cu2 -0.00042 0.00107 -0.00024
Cu3 -0.00017 0.00052 0.00016
Cu4 0.00073 -0.00057 0.00017
Cu5 0.00044 0.00023 -0.00006
Cu6 -0.00078 0.00108 -0.00003
Cu7 0.00017 -0.00026 -0.00003
Cu8 0.00011 -0.00082 0.00005

Ni5 moved by -0.01299 0.00751 0.00000; energy -149285.056283
O1 0.00330 -0.00179 -0.00014
O2 0.00044 0.00238 0.00150
O3 0.00106 0.00160 0.00310
O4 -0.02876 0.00615 -0.01169
O5 0.00033 0.00016 -0.00005
O6 -0.00003 -0.00030 0.00026
O7 -0.01020 0.00642 0.00019
O8 0.00275 -0.00190 -0.00054
O9 0.00241 -0.00135 -0.00012
O10 -0.01896 0.02022 0.01013
O11 0.00034 -0.00023 -0.00018
O12 -0.00048 0.00042 0.00017
O13 -0.01855 0.02304 0.01377
O14 -0.00318 0.00151 -0.00034
O15 -0.00191 0.00065 0.00037
O16 -0.00968 0.00701 0.00027
O17 0.00005 -0.00013 0.00000
O18 0.00022 -0.00034 0.00008
O19 -0.02308 0.00503 -0.00928
O20 -0.00176 -0.00150 -0.00197
O21 -0.00140 -0.00129 -0.00181
O22 0.00277 -0.00116 -0.00022
O23 0.00026 0.00013 -0.00027
O24 -0.00019 0.00048 0.00017
Fe1 -0.00783 -0.00842 0.01486
Fe2 0.01388 -0.00757 -0.00038
Fe3 -0.00002 -0.00006 -0.00026
Fe4 0.00288 0.01036 -0.01489
Fe5 -0.00006 -0.00001 0.00005
Fe6 -0.00807 -0.00741 0.01439
Fe7 -0.00003 0.00000 -0.00013
Fe8 0.00003 0.00004 0.00017
Ni1 -0.01934 -0.02023 0.00484
Ni2 -0.00912 0.00530 -0.00002
Ni3 -0.04334 0.02530 0.00020
Ni4 0.00760 -0.00455 0.00007
Ni5 0.16812 -0.09667 -0.00548
Ni6 -0.00913 0.00527 -0.00002
Ni7 0.00116 0.00759 -0.01147
Ni8 0.00790 0.02527 -0.00512
Cu1 -0.00011 -0.00020 -0.00018
Cu2 -0.00025 0.00117 -0.00023
Cu3 -0.00018 0.00036 -0.00001
Cu4 0.00074 -0.00073 0.00006
Cu5 0.00028 0.00011 -0.00008
Cu6 -0.00094 0.00099 -0.00001
Cu7 0.00003 -0.00019 0.00008
Cu8 -0.00001 -0.00073 0.00019

Ni5 moved by 0.01299 -0.00751 0.00000; energy -149285.056285
O1 -0.00336 0.00195 0.00032
O2 -0.00069 -0.00164 -0.00219
O3 -0.00040 -0.00289 -0.00222
O4 0.02626 -0.00654 0.00957
O5 0.00036 0.00021 -0.00018
O6 -0.00001 -0.00023 0.00012
O7 0.01030 -0.00655 -0.00003
O8 -0.00301 0.00146 0.00010
O9 -0.00260 0.00175 0.00074
O10 0.02030 -0.02273 -0.01223
O11 0.00041 -0.00024 -0.00020
O12 -0.00040 0.00041 0.00014
O13 0.01742 -0.01998 -0.01148
O14 0.00207 -0.00147 -0.00049
O15 0.00304 -0.00190 0.00073
O16 0.00962 -0.00701 -0.00041
O17 -0.00001 -0.00012 -0.00003
O18 0.00016 -0.00031 0.00003
O19 0.02603 -0.00427 0.01143
O20 0.00136 0.00191 0.00131
O21 0.00151 0.00172 0.00253
O22 -0.00279 0.00091 0.00003
O23 0.00019 0.00011 -0.00021
O24 -0.00028 0.00045 0.00025
Fe1 0.00774 0.00799 -0.01503
Fe2 -0.01368 0.00792 0.00054
Fe3 -0.00006 -0.00007 -0.00020
Fe4 -0.00358 -0.01079 0.01457
Fe5 -0.00002 0.00000 0.00008
Fe6 0.00793 0.00725 -0.01428
Fe7 0.00003 -0.00002 -0.00010
Fe8 -0.00003 0.00005 0.00021
Ni1 0.01937 0.02015 -0.00501
Ni2 0.00895 -0.00516 0.00033
Ni3 0.04321 -0.02532 -0.00022
Ni4 -0.00765 0.00426 -0.00014
Ni5 -0.16807 0.09647 0.00508
Ni6 0.00919 -0.00522 -0.00026
Ni7 -0.00104 -0.00751 0.01148
Ni8 -0.00791 -0.02510 0.00505
Cu1 -0.00015 -0.00053 0.00012
Cu2 -0.00024 0.00077 0.00028
Cu3 -0.00049 0.00048 -0.00004
Cu4 0.00037 -0.00063 0.00006
Cu5 0.00059 -0.00006 -0.00003
Cu6 -0.00060 0.00077 0.00012
Cu7 0.00027 0.00002 -0.00010
Cu8 0.00034 -0.00054 -0.00007

Ni5 moved by 0.00157 0.00000 -0.01492; energy -149285.056145
O1 -0.00076 -0.00067 -0.01098
O2 -0.00067 0.00082 0.00329
O3 -0.00022 -0.00030 0.00334
O4 -0.01345 -0.00125 -0.02938
O5 0.00036 0.00017 0.00421
O6 -0.00001 -0.00027 0.00444
O7 0.00989 0.01382 -0.02987
O8 -0.00054 -0.00058 0.00276
O9 -0.00066 -0.00025 0.00397
O10 0.00991 -0.01514 -0.03138
O11 0.00038 -0.00023 0.00408
O12 -0.00042 0.00042 0.00446
O13 0.01041 -0.01426 -0.03201
O14 -0.00039 -0.00002 0.00545
O15 0.00077 -0.00036 0.00639
O16 0.01250 0.01740 -0.03310
O17 0.00002 -0.00013 0.00432
O18 0.00018 -0.00034 0.00437
O19 -0.01160 0.00056 -0.02789
O20 0.00071 0.00007 0.00370
O21 0.00100 0.00022 0.00432
O22 -0.00065 0.00065 -0.01113
O23 0.00020 0.00012 0.00409
O24 -0.00027 0.00046 0.00452
Fe1 0.01659 -0.00008 -0.01638
Fe2 -0.00876 -0.01299 -0.01410
Fe3 -0.00008 -0.00006 -0.00508
Fe4 -0.00906 0.01248 -0.01425
Fe5 0.00000 0.00000 -0.00481
Fe6 0.01705 -0.00046 -0.01661
Fe7 0.00005 0.00000 -0.00499
Fe8 -0.00004 0.00006 -0.00466
Ni1 0.00653 -0.00210 0.02373
Ni2 0.00099 -0.00003 -0.00661
Ni3 0.00646 0.00244 0.02464
Ni4 -0.00702 -0.01092 -0.01154
Ni5 -0.02648 -0.00014 0.21081
Ni6 0.00114 -0.00016 -0.00672
Ni7 -0.00704 0.01061 -0.01128
Ni8 -0.00689 0.00004 0.02566
Cu1 -0.00016 -0.00027 -0.00370
Cu2 -0.00030 0.00103 -0.00347
Cu3 -0.00040 0.00034 -0.00356
Cu4 0.00050 -0.00077 -0.00360
Cu5 0.00040 -0.00004 -0.00411
Cu6 -0.00079 0.00094 -0.00399
Cu7 0.00027 -0.00005 -0.00372
Cu8 0.00029 -0.00064 -0.00361

Ni5 moved by -0.00157 0.00000 0.01492; energy -149285.056142
O1 0.00067 0.00075 0.01128
O2 0.00043 -0.00007 -0.00396
O3 0.00086 -0.00102 -0.00252
O4 0.01217 0.00109 0.02854
O5 0.00033 0.00020 -0.00443
O6 -0.00003 -0.00026 -0.00407
O7 -0.01086 -0.01588 0.03120
O8 0.00027 0.00014 -0.00318
O9 0.00050 0.00063 -0.00336
O10 -0.00870 0.01308 0.03011
O11 0.00036 -0.00024 -0.00446
O12 -0.00046 0.00041 -0.00416
O13 -0.01135 0.01674 0.03331
O14 -0.00073 0.00006 -0.00629
O15 0.00037 -0.00087 -0.00527
O16 -0.01139 -0.01542 0.03181
O17 0.00002 -0.00012 -0.00434
O18 0.00020 -0.00031 -0.00427
O19 0.01318 0.00007 0.02865
O20 -0.00112 0.00034 -0.00433
O21 -0.00090 0.00017 -0.00365
O22 0.00067 -0.00083 0.01084
O23 0.00025 0.00012 -0.00457
O24 -0.00021 0.00047 -0.00411
Fe1 -0.01704 -0.00031 0.01632
Fe2 0.00882 0.01309 0.01415
Fe3 0.00001 -0.00007 0.00462
Fe4 0.00857 -0.01314 0.01395
Fe5 -0.00009 -0.00001 0.00494
Fe6 -0.01684 0.00024 0.01659
Fe7 -0.00005 -0.00001 0.00476
Fe8 0.00005 0.00003 0.00504
Ni1 -0.00651 0.00201 -0.02391
Ni2 -0.00115 0.00018 0.00693
Ni3 -0.00657 -0.00249 -0.02468
Ni4 0.00714 0.01093 0.01168
Ni5 0.02647 0.00000 -0.21098
Ni6 -0.00109 0.00020 0.00644
Ni7 0.00697 -0.01033 0.01124
Ni8 0.00688 0.00011 -0.02574
Cu1 -0.00009 -0.00045 0.00363
Cu2 -0.00020 0.00090 0.00353
Cu3 -0.00027 0.00050 0.00350
Cu4 0.00061 -0.00059 0.00372
Cu5 0.00046 0.00009 0.00401
Cu6 -0.00075 0.00082 0.00409
Cu7 0.00002 -0.00013 0.00369
Cu8 0.00004 -0.00063 0.00374

Ni6 moved by 0.00002 -0.01500 0.00000; energy -149285.056040
O1 0.00062 0.00459 -0.00021
O2 0.02600 -0.05033 -0.02911
O3 0.00036 -0.00062 0.00086
O4 0.00005 0.00228 0.00016
O5 0.00050 -0.00002 0.00111
O6 -0.00014 -0.00027 0.00043
O7 -0.00087 -0.01190 0.00564
O8 -0.02119 -0.04776 0.02903
O9 -0.00013 0.00021 0.00038
O10 0.00152 -0.00020 -0.00117
O11 0.00024 -0.00035 -0.00071
O12 -0.00034 0.00040 0.00039
O13 0.00198 -0.01079 -0.00492
O14 0.00052 0.00353 -0.00059
O15 0.00055 -0.00069 0.00075
O16 -0.00159 -0.00033 0.00142
O17 0.00001 -0.00018 0.00017
O18 0.00020 -0.00015 0.00029
O19 0.00117 -0.01130 0.00141
O20 0.00060 -0.01063 0.00029
O21 0.00003 0.00030 0.00060
O22 -0.00004 -0.00217 0.00002
O23 0.00018 0.00027 -0.00004
O24 -0.00023 0.00027 0.00046
Fe1 -0.00102 -0.07290 0.00192
Fe2 0.00039 0.00009 0.00013
Fe3 0.00001 -0.00079 -0.00052
Fe4 -0.03987 -0.00666 -0.01093
Fe5 -0.00053 -0.00003 -0.00045
Fe6 -0.00001 -0.00060 -0.00021
Fe7 0.00039 -0.00001 -0.00010
Fe8 0.00006 0.00078 -0.00008
Ni1 0.00706 -0.00256 0.01118
Ni2 -0.00010 0.00051 -0.00008
Ni3 -0.00702 -0.00321 -0.01159
Ni4 0.02575 -0.00500 0.00590
Ni5 0.00006 -0.01052 -0.00023
Ni6 0.00452 0.22635 0.00054
Ni7 -0.00016 0.00007 -0.00045
Ni8 0.00021 0.00898 -0.00013
Cu1 -0.00026 0.00028 -0.00686
Cu2 -0.00026 0.00097 -0.00020
Cu3 -0.00010 0.00075 0.00625
Cu4 0.00056 -0.00068 -0.00013
Cu5 0.00049 0.00019 -0.00004
Cu6 -0.00077 0.00089 -0.00015
Cu7 0.00037 -0.00029 -0.00025
Cu8 0.00017 -0.00065 -0.00015

Ni6 moved by -0.00002 0.01500 0.00000; energy -149285.056038
O1 -0.00066 -0.00451 0.00049
O2 -0.02891 0.05502 0.03142
O3 0.00027 -0.00067 0.00002
O4 -0.00008 -0.00242 -0.00043
O5 0.00019 0.00039 -0.00134
O6 0.00010 -0.00026 -0.00005
O7 0.00182 0.01314 -0.00680
O8 0.01849 0.04379 -0.02691
O9 -0.00007 0.00016 0.00026
O10 -0.00129 -0.00005 0.00101
O11 0.00051 -0.00011 0.00033
O12 -0.00054 0.00042 -0.00008
O13 -0.00097 0.00999 0.00379
O14 -0.00171 -0.00348 -0.00022
O15 0.00059 -0.00055 0.00033
O16 0.00164 0.00046 -0.00163
O17 0.00003 -0.00007 -0.00020
O18 0.00018 -0.00051 -0.00018
O19 -0.00089 0.01201 -0.00122
O20 -0.00153 0.01109 -0.00125
O21 0.00009 0.00013 0.00011
O22 0.00007 0.00199 -0.00027
O23 0.00027 -0.00003 -0.00043
O24 -0.00025 0.00065 -0.00004
Fe1 0.00072 0.07250 -0.00202
Fe2 -0.00021 0.00023 0.00005
Fe3 -0.00008 0.00067 0.00005
Fe4 0.03923 0.00609 0.01057
Fe5 0.00045 0.00002 0.00058
Fe6 -0.00008 0.00039 0.00042
Fe7 -0.00039 -0.00001 -0.00014
Fe8 -0.00005 -0.00070 0.00046
Ni1 -0.00706 0.00243 -0.01146
Ni2 -0.00007 -0.00036 0.00031
Ni3 0.00691 0.00319 0.01146
Ni4 -0.02574 0.00479 -0.00593
Ni5 -0.00007 0.01025 0.00011
Ni6 -0.00033 -0.22669 -0.00355
Ni7 0.00023 0.00001 0.00056
Ni8 -0.00031 -0.00881 0.00014
Cu1 0.00000 -0.00098 0.00681
Cu2 -0.00024 0.00096 0.00024
Cu3 -0.00058 0.00007 -0.00629
Cu4 0.00055 -0.00068 0.00025
Cu5 0.00038 -0.00015 -0.00006
Cu6 -0.00077 0.00087 0.00025
Cu7 -0.00007 0.00011 0.00020
Cu8 0.00016 -0.00062 0.00027

Ni6 moved by -0.01299 0.00751 0.00000; energy -149285.056080
O1 0.00317 -0.00182 0.00039
O2 -0.03747 0.04962 0.03047
O3 0.00035 -0.00063 0.00019
O4 -0.00107 -0.00131 -0.00155
O5 0.00036 0.00044 -0.00118
O6 0.00015 -0.00036 0.00013
O7 -0.00982 0.00605 -0.00110
O8 -0.00821 0.00631 -0.00210
O9 -0.00007 0.00014 0.00026
O10 0.00078 0.00123 0.00128
O11 0.00047 -0.00029 -0.00022
O12 -0.00039 0.00052 0.00010
O13 -0.01055 0.00537 0.00401
O14 0.00100 -0.00059 -0.00029
O15 0.00052 -0.00062 0.00051
O16 0.00196 -0.00108 -0.00017
O17 0.00000 -0.00011 -0.00006
O18 0.00013 -0.00043 -0.00001
O19 -0.01321 0.00687 -0.00635
O20 -0.05350 0.00955 -0.02808
O21 0.00007 0.00020 0.00048
O22 -0.00179 0.00087 -0.00009
O23 0.00006 0.00000 0.00073
O24 -0.00041 0.00057 0.00015
Fe1 0.01392 0.03645 -0.01066
Fe2 -0.00034 0.00043 0.00015
Fe3 -0.00072 0.00034 -0.00016
Fe4 -0.02648 -0.03314 0.01271
Fe5 0.00066 -0.00039 0.00013
Fe6 0.00006 0.00017 -0.00021
Fe7 0.00023 0.00040 -0.00035
Fe8 -0.00026 -0.00037 0.00055
Ni1 0.00115 0.00751 -0.01151
Ni2 0.00029 -0.00015 0.00016
Ni3 0.00784 -0.00447 0.00006
Ni4 -0.04330 0.02469 -0.00003
Ni5 -0.00918 0.00510 0.00004
Ni6 0.19001 -0.11291 -0.00090
Ni7 -0.00005 -0.00015 0.00042
Ni8 -0.00627 -0.00417 0.01158
Cu1 -0.00031 -0.00095 0.00674
Cu2 -0.00024 0.00096 0.00009
Cu3 -0.00037 0.00048 0.00008
Cu4 0.00056 -0.00067 0.00012
Cu5 0.00045 -0.00001 -0.00009
Cu6 -0.00077 0.00087 0.00010
Cu7 0.00037 0.00033 -0.00657
Cu8 0.00016 -0.00063 0.00009

Ni6 moved by 0.01299 -0.00751 0.00000; energy -149285.056081
O1 -0.00331 0.00183 -0.00012
O2 0.03540 -0.04460 -0.02830
O3 0.00028 -0.00065 0.00069
O4 0.00103 0.00120 0.00130
O5 0.00033 -0.00006 0.00097
O6 -0.00019 -0.00017 0.00025
O7 0.00985 -0.00625 0.00131
O8 0.00814 -0.00629 0.00133
O9 -0.00013 0.00022 0.00038
O10 -0.00052 -0.00147 -0.00144
O11 0.00028 -0.00017 -0.00015
O12 -0.00049 0.00031 0.00021
O13 0.01152 -0.00619 -0.00505
O14 -0.00207 0.00071 -0.00052
O15 0.00062 -0.00063 0.00059
O16 -0.00191 0.00122 -0.00005
O17 0.00004 -0.00014 0.00003
O18 0.00026 -0.00022 0.00012
O19 0.01177 -0.00622 0.00518
O20 0.05757 -0.00865 0.03021
O21 0.00006 0.00022 0.00023
O22 0.00180 -0.00106 -0.00015
O23 0.00039 0.00025 -0.00119
O24 -0.00006 0.00036 0.00027
Fe1 -0.01416 -0.03688 0.01043
Fe2 0.00052 -0.00012 0.00003
Fe3 0.00065 -0.00047 -0.00031
Fe4 0.02595 0.03262 -0.01306
Fe5 -0.00075 0.00038 0.00000
Fe6 -0.00016 -0.00037 0.00043
Fe7 -0.00024 -0.00042 0.00011
Fe8 0.00027 0.00046 -0.00017
Ni1 -0.00107 -0.00758 0.01123
Ni2 -0.00046 0.00030 0.00009
Ni3 -0.00791 0.00450 -0.00002
Ni4 0.04332 -0.02488 0.00004
Ni5 0.00915 -0.00538 -0.00016
Ni6 -0.19198 0.10920 -0.00222
Ni7 0.00012 0.00023 -0.00030
Ni8 0.00622 0.00436 -0.01175
Cu1 0.00003 0.00025 -0.00679
Cu2 -0.00026 0.00098 -0.00005
Cu3 -0.00031 0.00036 -0.00017
Cu4 0.00055 -0.00069 0.00000
Cu5 0.00042 0.00006 -0.00001
Cu6 -0.00076 0.00088 0.00001
Cu7 -0.00004 -0.00050 0.00656
Cu8 0.00018 -0.00064 0.00003

Ni6 moved by 0.00157 0.00000 -0.01492; energy -149285.056431
O1 -0.00055 0.00003 -0.01285
O2 0.02040 -0.02687 -0.04201
O3 0.00047 -0.00088 0.00394
O4 0.00129 0.00029 0.00331
O5 0.00021 0.00041 0.00349
O6 -0.00010 -0.00036 0.00362
O7 0.00440 0.00597 -0.02650
O8 0.01385 0.02527 -0.04084
O9 -0.00033 0.00063 0.00386
O10 -0.00043 0.00064 0.00329
O11 0.00023 -0.00047 0.00339
O12 -0.00051 0.00050 0.00362
O13 0.00455 -0.00230 -0.02253
O14 -0.00064 0.00017 -0.00971
O15 0.00069 -0.00087 0.00380
O16 -0.00092 -0.00075 0.00301
O17 0.00000 -0.00016 0.00277
O18 0.00032 -0.00033 0.00349
O19 -0.00416 0.00204 -0.02403
O20 -0.02275 0.00458 -0.03732
O21 -0.00023 0.00065 0.00389
O22 0.00030 -0.00042 0.00436
O23 0.00051 0.00015 0.00316
O24 -0.00022 0.00046 0.00362
Fe1 -0.01456 -0.00224 0.03647
Fe2 0.00066 0.00016 -0.00506
Fe3 0.00006 -0.00006 -0.00431
Fe4 0.01092 -0.01088 0.03704
Fe5 -0.00026 -0.00021 -0.00379
Fe6 -0.00037 -0.00051 -0.00492
Fe7 -0.00023 0.00021 -0.00397
Fe8 0.00035 0.00004 -0.00373
Ni1 -0.00701 0.01066 -0.01092
Ni2 -0.00023 0.00024 -0.00243
Ni3 -0.00731 -0.01083 -0.01178
Ni4 0.00706 0.00305 0.02043
Ni5 0.00118 -0.00024 -0.00663
Ni6 -0.02106 0.00170 0.17342
Ni7 0.00017 -0.00012 -0.00286
Ni8 0.01426 0.00023 -0.01359
Cu1 0.00171 -0.00335 -0.00781
Cu2 -0.00026 0.00098 -0.00291
Cu3 0.00136 0.00338 -0.00739
Cu4 0.00056 -0.00069 -0.00293
Cu5 0.00050 0.00011 -0.00110
Cu6 -0.00077 0.00089 -0.00287
Cu7 -0.00337 -0.00010 -0.00625
Cu8 0.00018 -0.00065 -0.00291

Ni6 moved by -0.00157 0.00000 0.01492; energy -149285.056437
O1 0.00044 0.00004 0.01307
O2 -0.02168 0.02961 0.04194
O3 0.00015 -0.00040 -0.00306
O4 -0.00134 -0.00042 -0.00360
O5 0.00049 -0.00005 -0.00372
O6 0.00006 -0.00017 -0.00325
O7 -0.00361 -0.00480 0.02570
O8 -0.01506 -0.02749 0.04093
O9 0.00013 -0.00026 -0.00322
O10 0.00067 -0.00091 -0.00349
O11 0.00053 0.00002 -0.00377
O12 -0.00036 0.00032 -0.00332
O13 -0.00370 0.00161 0.02174
O14 -0.00046 -0.00013 0.00898
O15 0.00045 -0.00038 -0.00272
O16 0.00097 0.00089 -0.00326
O17 0.00004 -0.00009 -0.00280
O18 0.00006 -0.00033 -0.00339
O19 0.00342 -0.00135 0.02355
O20 0.02339 -0.00415 0.03671
O21 0.00035 -0.00023 -0.00318
O22 -0.00027 0.00024 -0.00460
O23 -0.00007 0.00010 -0.00363
O24 -0.00026 0.00047 -0.00320
Fe1 0.01442 0.00185 -0.03682
Fe2 -0.00046 0.00017 0.00526
Fe3 -0.00014 -0.00007 0.00385
Fe4 -0.01156 0.01039 -0.03752
Fe5 0.00017 0.00020 0.00393
Fe6 0.00025 0.00031 0.00515
Fe7 0.00023 -0.00023 0.00374
Fe8 -0.00034 0.00004 0.00412
Ni1 0.00690 -0.01054 0.01058
Ni2 0.00006 -0.00009 0.00269
Ni3 0.00707 0.01057 0.01159
Ni4 -0.00707 -0.00328 -0.02048
Ni5 -0.00119 -0.00002 0.00653
Ni6 0.02162 -0.00185 -0.17165
Ni7 -0.00009 0.00018 0.00299
Ni8 -0.01396 -0.00008 0.01326
Cu1 -0.00202 0.00273 0.00780
Cu2 -0.00024 0.00095 0.00297
Cu3 -0.00208 -0.00262 0.00737
Cu4 0.00055 -0.00067 0.00305
Cu5 0.00036 -0.00006 0.00096
Cu6 -0.00077 0.00086 0.00298
Cu7 0.00374 -0.00008 0.00624
Cu8 0.00015 -0.00062 0.00304

Ni7 moved by 0.00002 -0.01500 0.00000; energy -149285.056029
O1 0.00146 -0.00048 -0.00135
O2 -0.00011 0.00033 -0.00053
O3 -0.00065 0.00293 0.00067
O4 -0.00234 -0.01112 0.00453
O5 0.00034 0.00037 -0.00029
O6 0.00000 -0.00032 0.00008
O7 -0.00014 0.00211 -0.00014
O8 -0.00016 -0.00017 -0.00042
O9 0.00134 -0.01127 0.00249
O10 -0.00023 0.00462 0.00020
O11 0.00037 -0.00043 -0.00037
O12 -0.00038 0.00057 -0.00003
O13 0.00006 -0.00187 -0.00014
O14 -0.00052 -0.00004 -0.00041
O15 0.02562 -0.05288 -0.02974
O16 -0.00040 -0.01045 -0.00017
O17 -0.00009 -0.00013 -0.00017
O18 0.00035 -0.00047 0.00067
O19 -0.00134 -0.00001 0.00117
O20 -0.00022 0.00021 -0.00068
O21 -0.02607 -0.05081 0.02941
O22 -0.00134 -0.00793 -0.00237
O23 0.00035 0.00011 -0.00041
O24 -0.00038 0.00027 -0.00097
Fe1 0.00016 -0.00022 0.00052
Fe2 0.00127 -0.07274 -0.00232
Fe3 -0.00045 -0.00006 -0.00033
Fe4 -0.00032 0.00034 0.00008
Fe5 -0.00007 -0.00075 0.00027
Fe6 0.03694 -0.00667 0.00805
Fe7 -0.00005 0.00076 0.00007
Fe8 0.00050 0.00001 0.00064
Ni1 -0.00002 -0.01054 -0.00009
Ni2 -0.02752 -0.00525 -0.00621
Ni3 -0.00027 0.00875 -0.00017
Ni4 0.00002 -0.00043 0.00014
Ni5 0.00711 -0.00290 0.01124
Ni6 -0.00017 0.00005 -0.00028
Ni7 -0.00515 0.22778 -0.00209
Ni8 -0.00679 -0.00265 -0.01159
Cu1 -0.00013 -0.00035 0.00011
Cu2 -0.00033 0.00111 0.00001
Cu3 -0.00033 0.00041 0.00012
Cu4 0.00031 -0.00085 0.00009
Cu5 0.00043 0.00002 0.00007
Cu6 -0.00110 0.00132 -0.00643
Cu7 0.00015 -0.00009 0.00015
Cu8 0.00025 -0.00002 0.00694

Ni7 moved by -0.00002 0.01500 0.00000; energy -149285.056030
O1 -0.00155 0.00059 0.00160
O2 -0.00010 0.00040 -0.00018
O3 0.00134 -0.00419 0.00022
O4 0.00142 0.00953 -0.00345
O5 0.00035 0.00000 0.00006
O6 -0.00004 -0.00021 0.00030
O7 0.00019 -0.00232 0.00038
O8 -0.00009 -0.00024 -0.00006
O9 -0.00099 0.01163 -0.00157
O10 0.00040 -0.00486 -0.00038
O11 0.00038 -0.00004 -0.00002
O12 -0.00049 0.00026 0.00033
O13 0.00008 0.00250 0.00034
O14 -0.00061 0.00007 -0.00040
O15 -0.02182 0.04790 0.02802
O16 0.00052 0.01055 0.00002
O17 0.00013 -0.00012 0.00015
O18 0.00003 -0.00018 -0.00057
O19 0.00166 0.00068 -0.00098
O20 -0.00022 0.00021 0.00001
O21 0.02890 0.05531 -0.03170
O22 0.00058 0.00905 0.00330
O23 0.00011 0.00013 -0.00007
O24 -0.00010 0.00065 0.00137
Fe1 -0.00031 -0.00017 -0.00081
Fe2 -0.00093 0.07306 0.00232
Fe3 0.00038 -0.00006 -0.00013
Fe4 -0.00031 -0.00080 -0.00050
Fe5 -0.00001 0.00074 -0.00014
Fe6 -0.03710 0.00641 -0.00787
Fe7 0.00004 -0.00078 -0.00031
Fe8 -0.00049 0.00008 -0.00025
Ni1 0.00002 0.01045 -0.00016
Ni2 0.02731 0.00538 0.00649
Ni3 0.00024 -0.00878 0.00005
Ni4 -0.00002 0.00020 -0.00018
Ni5 -0.00710 0.00268 -0.01132
Ni6 0.00023 0.00000 0.00006
Ni7 0.00076 -0.22783 0.00538
Ni8 0.00678 0.00277 0.01160
Cu1 -0.00013 -0.00037 -0.00018
Cu2 -0.00016 0.00082 0.00001
Cu3 -0.00033 0.00044 -0.00017
Cu4 0.00078 -0.00051 0.00005
Cu5 0.00044 0.00003 -0.00019
Cu6 -0.00043 0.00041 0.00653
Cu7 0.00014 -0.00008 -0.00017
Cu8 0.00009 -0.00122 -0.00683

Ni7 moved by -0.01299 0.00751 0.00000; energy -149285.056037
O1 0.00039 0.00165 0.00155
O2 -0.00014 0.00036 -0.00018
O3 0.00291 -0.00332 0.00025
O4 -0.00947 0.00453 -0.00001
O5 0.00028 0.00010 0.00005
O6 -0.00006 -0.00022 0.00031
O7 -0.00095 -0.00127 -0.00096
O8 -0.00013 -0.00021 0.00012
O9 -0.06147 0.00273 -0.03143
O10 0.00394 -0.00271 -0.00039
O11 0.00020 -0.00014 -0.00001
O12 -0.00067 0.00039 0.00131
O13 -0.00178 0.00140 0.00027
O14 -0.00056 0.00008 -0.00042
O15 -0.03034 0.04303 0.02811
O16 -0.00859 0.00366 -0.00299
O17 0.00018 -0.00022 0.00016
O18 0.00014 -0.00012 -0.00057
O19 0.00205 -0.00088 0.00027
O20 -0.00022 0.00017 -0.00016
O21 -0.00945 0.00671 -0.00148
O22 -0.00829 0.00419 0.00329
O23 0.00028 0.00023 -0.00007
O24 -0.00008 0.00043 0.00038
Fe1 -0.00043 0.00003 -0.00042
Fe2 0.01304 0.03564 -0.00791
Fe3 0.00061 -0.00048 -0.00042
Fe4 0.00018 -0.00050 -0.00048
Fe5 -0.00070 0.00034 -0.00014
Fe6 -0.06232 0.03684 0.00221
Fe7 -0.00021 -0.00037 -0.00002
Fe8 0.00022 0.00048 -0.00025
Ni1 -0.00908 0.00523 -0.00009
Ni2 -0.01841 -0.02092 0.00651
Ni3 -0.00592 -0.00450 0.01178
Ni4 0.00009 0.00005 -0.00050
Ni5 0.00105 0.00741 -0.01130
Ni6 -0.00006 -0.00016 0.00007
Ni7 0.19576 -0.11442 0.00449
Ni8 0.00750 -0.00459 0.00006
Cu1 -0.00013 -0.00037 -0.00018
Cu2 -0.00016 0.00082 0.00000
Cu3 -0.00035 0.00043 -0.00019
Cu4 0.00112 -0.00092 -0.00680
Cu5 0.00044 0.00002 -0.00019
Cu6 -0.00049 0.00036 0.00653
Cu7 0.00015 -0.00008 -0.00016
Cu8 -0.00010 -0.00073 0.00005

Ni7 moved by 0.01299 -0.00751 0.00000; energy -149285.056038
O1 -0.00050 -0.00155 -0.00129
O2 -0.00007 0.00037 -0.00052
O3 -0.00233 0.00199 0.00064
O4 0.00944 -0.00473 -0.00020
O5 0.00040 0.00028 -0.00028
O6 0.00002 -0.00031 0.00007
O7 0.00099 0.00105 0.00118
O8 -0.00011 -0.00021 -0.00059
O9 0.05640 -0.00266 0.02910
O10 -0.00368 0.00252 0.00021
O11 0.00054 -0.00033 -0.00037
O12 -0.00020 0.00044 -0.00101
O13 0.00193 -0.00075 -0.00006
O14 -0.00057 -0.00005 -0.00039
O15 0.03341 -0.04846 -0.02984
O16 0.01027 -0.00349 0.00407
O17 -0.00014 -0.00002 -0.00018
O18 0.00024 -0.00053 0.00067
O19 -0.00173 0.00156 -0.00007
O20 -0.00022 0.00026 -0.00051
O21 0.00931 -0.00678 0.00246
O22 0.00759 -0.00305 -0.00237
O23 0.00018 0.00001 -0.00041
O24 -0.00040 0.00050 0.00002
Fe1 0.00028 -0.00043 0.00013
Fe2 -0.01278 -0.03531 0.00806
Fe3 -0.00068 0.00035 -0.00004
Fe4 -0.00080 0.00005 0.00006
Fe5 0.00061 -0.00035 0.00027
Fe6 0.06214 -0.03718 -0.00219
Fe7 0.00021 0.00035 -0.00021
Fe8 -0.00021 -0.00040 0.00064
Ni1 0.00912 -0.00530 -0.00015
Ni2 0.01828 0.02111 -0.00624
Ni3 0.00585 0.00443 -0.01173
Ni4 -0.00009 -0.00027 0.00047
Ni5 -0.00113 -0.00767 0.01121
Ni6 0.00011 0.00021 -0.00028
Ni7 -0.19334 0.11830 -0.00117
Ni8 -0.00756 0.00469 -0.00021
Cu1 -0.00012 -0.00036 0.00012
Cu2 -0.00034 0.00111 0.00003
Cu3 -0.00032 0.00042 0.00014
Cu4 -0.00004 -0.00044 0.00691
Cu5 0.00042 0.00003 0.00007
Cu6 -0.00103 0.00138 -0.00642
Cu7 0.00014 -0.00009 0.00013
Cu8 0.00043 -0.00052 0.00010

Ni7 moved by 0.00157 0.00000 -0.01492; energy -149285.056456
O1 -0.00088 0.00127 0.00357
O2 -0.00037 -0.00004 0.00308
O3 0.00024 -0.00105 -0.00911
O4 0.00432 0.00195 -0.02207
O5 0.00048 0.00018 0.00348
O6 -0.00004 -0.00023 0.00305
O7 0.00158 -0.00016 0.00377
O8 0.00008 0.00010 0.00336
O9 -0.02461 -0.00196 -0.03694
O10 -0.00020 -0.00012 -0.01328
O11 0.00039 -0.00023 0.00329
O12 -0.00012 0.00039 0.00367
O13 0.00001 0.00019 0.00441
O14 -0.00045 0.00038 0.00322
O15 0.01867 -0.03011 -0.04136
O16 -0.00152 -0.00149 -0.02086
O17 -0.00005 -0.00023 0.00355
O18 0.00003 -0.00008 0.00375
O19 -0.00066 -0.00100 0.00334
O20 -0.00050 -0.00024 0.00334
O21 0.02131 0.02946 -0.04258
O22 0.00182 -0.00162 -0.02200
O23 0.00015 0.00022 0.00335
O24 -0.00038 0.00021 0.00390
Fe1 0.00045 0.00055 -0.00549
Fe2 -0.01481 0.00294 0.03712
Fe3 -0.00027 -0.00028 -0.00422
Fe4 -0.00015 0.00011 -0.00519
Fe5 0.00005 -0.00001 -0.00414
Fe6 0.00958 0.00849 0.03496
Fe7 0.00036 0.00001 -0.00416
Fe8 -0.00022 0.00027 -0.00378
Ni1 0.00097 0.00007 -0.00701
Ni2 0.00742 -0.00346 0.02160
Ni3 0.01412 -0.00026 -0.01308
Ni4 -0.00044 -0.00029 -0.00290
Ni5 -0.00704 0.01052 -0.01129
Ni6 0.00017 -0.00045 -0.00304
Ni7 -0.02252 -0.00334 0.16912
Ni8 -0.00689 -0.01093 -0.01112
Cu1 -0.00012 -0.00034 -0.00311
Cu2 -0.00018 0.00083 -0.00101
Cu3 -0.00034 0.00039 -0.00306
Cu4 -0.00312 -0.00066 -0.00646
Cu5 0.00041 0.00000 -0.00311
Cu6 0.00103 -0.00222 -0.00768
Cu7 0.00015 -0.00006 -0.00312
Cu8 0.00204 0.00251 -0.00772

Ni7 moved by -0.00157 0.00000 0.01492; energy -149285.056448
O1 0.00077 -0.00115 -0.00328
O2 0.00016 0.00077 -0.00378
O3 0.00037 -0.00021 0.00992
O4 -0.00507 -0.00343 0.02284
O5 0.00021 0.00019 -0.00370
O6 0.00000 -0.00030 -0.00267
O7 -0.00153 -0.00005 -0.00351
O8 -0.00032 -0.00051 -0.00383
O9 0.02333 0.00238 0.03751
O10 0.00044 -0.00012 0.01316
O11 0.00035 -0.00023 -0.00367
O12 -0.00074 0.00044 -0.00336
O13 0.00013 0.00045 -0.00423
O14 -0.00068 -0.00035 -0.00402
O15 -0.01648 0.02695 0.04186
O16 0.00256 0.00158 0.02133
O17 0.00009 -0.00002 -0.00356
O18 0.00034 -0.00056 -0.00364
O19 0.00097 0.00167 -0.00311
O20 0.00006 0.00066 -0.00400
O21 -0.02016 -0.02703 0.04267
O22 -0.00247 0.00264 0.02267
O23 0.00030 0.00003 -0.00382
O24 -0.00010 0.00070 -0.00348
Fe1 -0.00061 -0.00096 0.00519
Fe2 0.01498 -0.00264 -0.03688
Fe3 0.00020 0.00015 0.00375
Fe4 -0.00047 -0.00056 0.00474
Fe5 -0.00014 0.00001 0.00426
Fe6 -0.00966 -0.00871 -0.03468
Fe7 -0.00036 -0.00003 0.00392
Fe8 0.00022 -0.00019 0.00416
Ni1 -0.00096 -0.00015 0.00675
Ni2 -0.00757 0.00355 -0.02130
Ni3 -0.01455 0.00022 0.01331
Ni4 0.00045 0.00007 0.00285
Ni5 0.00715 -0.01098 0.01125
Ni6 -0.00012 0.00051 0.00282
Ni7 0.02202 0.00347 -0.17093
Ni8 0.00701 0.01131 0.01121
Cu1 -0.00014 -0.00039 0.00304
Cu2 -0.00032 0.00110 0.00108
Cu3 -0.00032 0.00045 0.00300
Cu4 0.00414 -0.00070 0.00656
Cu5 0.00046 0.00005 0.00299
Cu6 -0.00252 0.00387 0.00775
Cu7 0.00014 -0.00011 0.00309
Cu8 -0.00165 -0.00367 0.00780

Ni8 moved by 0.00002 -0.01500 0.00000; energy -149285.056491
O1 0.00160 -0.01125 -0.00007
O2 -0.00172 0.00023 0.00126
O3 -0.00168 -0.00067 0.00238
O4 -0.00048 0.00366 0.00007
O5 0.00037 0.00019 -0.00013
O6 0.00000 -0.00027 0.00016
O7 0.00357 -0.01504 -0.00415
O8 0.00170 -0.00028 -0.00241
O9 0.00152 -0.00002 -0.00132
O10 -0.00317 -0.01407 0.00327
O11 0.00035 -0.00023 -0.00027
O12 -0.00046 0.00041 0.00007
O13 -0.00536 -0.01823 0.00743
O14 -0.00057 0.00314 0.00009
O15 0.00053 0.00222 0.00048
O16 0.00495 -0.01899 -0.00817
O17 0.00001 -0.00016 -0.00006
O18 0.00019 -0.00036 0.00002
O19 0.00066 0.00408 0.00009
O20 -0.00036 -0.00261 -0.00009
O21 0.00025 -0.00272 -0.00009
O22 -0.00130 -0.01067 -0.00035
O23 0.00022 0.00015 -0.00029
O24 -0.00023 0.00049 0.00016
Fe1 -0.00028 -0.01554 0.00020
Fe2 0.01019 -0.00229 0.01448
Fe3 -0.00004 -0.00007 -0.00017
Fe4 -0.01086 -0.00308 -0.01474
Fe5 -0.00004 0.00000 0.00012
Fe6 -0.00004 -0.01535 -0.00016
Fe7 0.00001 0.00000 -0.00006
Fe8 0.00000 0.00004 0.00025
Ni1 0.02586 -0.00562 0.00515
Ni2 -0.00027 0.00902 -0.00028
Ni3 -0.02709 -0.00621 -0.00490
Ni4 0.00726 -0.00247 0.01171
Ni5 0.00011 -0.05026 -0.00010
Ni6 0.00030 0.00893 0.00003
Ni7 -0.00690 -0.00265 -0.01189
Ni8 0.00133 0.16612 0.00191
Cu1 -0.00026 -0.00034 -0.00005
Cu2 -0.00038 0.00098 -0.00009
Cu3 -0.00021 0.00043 0.00020
Cu4 0.00068 -0.00067 0.00017
Cu5 0.00047 0.00024 -0.00001
Cu6 -0.00079 0.00107 0.00004
Cu7 0.00016 -0.00028 0.00005
Cu8 0.00014 -0.00083 0.00010

Ni8 moved by -0.00002 0.01500 0.00000; energy -149285.056494
O1 -0.00173 0.01133 0.00031
O2 0.00150 0.00044 -0.00198
O3 0.00231 -0.00055 -0.00150
O4 0.00055 -0.00379 -0.00025
O5 0.00032 0.00019 -0.00009
O6 -0.00004 -0.00026 0.00021
O7 -0.00474 0.01685 0.00602
O8 -0.00195 -0.00008 0.00195
O9 -0.00171 0.00033 0.00198
O10 0.00454 0.01579 -0.00502
O11 0.00039 -0.00023 -0.00011
O12 -0.00042 0.00042 0.00023
O13 0.00420 0.01686 -0.00554
O14 -0.00051 -0.00311 -0.00088
O15 0.00056 -0.00346 0.00059
O16 -0.00361 0.01707 0.00625
O17 0.00003 -0.00009 0.00004
O18 0.00019 -0.00029 0.00009
O19 -0.00041 -0.00337 0.00002
O20 -0.00009 0.00303 -0.00060
O21 -0.00010 0.00314 0.00082
O22 0.00131 0.01056 0.00009
O23 0.00023 0.00009 -0.00018
O24 -0.00024 0.00044 0.00026
Fe1 0.00011 0.01515 -0.00058
Fe2 -0.01004 0.00251 -0.01440
Fe3 -0.00003 -0.00006 -0.00029
Fe4 0.01027 0.00255 0.01445
Fe5 -0.00005 0.00000 0.00001
Fe6 -0.00003 0.01517 0.00046
Fe7 -0.00001 -0.00002 -0.00017
Fe8 0.00000 0.00004 0.00013
Ni1 -0.02583 0.00554 -0.00534
Ni2 0.00003 -0.00886 0.00058
Ni3 0.02700 0.00618 0.00486
Ni4 -0.00723 0.00231 -0.01164
Ni5 -0.00013 0.04993 -0.00008
Ni6 -0.00016 -0.00887 -0.00030
Ni7 0.00697 0.00277 0.01191
Ni8 -0.00129 -0.16589 -0.00201
Cu1 0.00000 -0.00039 -0.00001
Cu2 -0.00012 0.00095 0.00014
Cu3 -0.00046 0.00042 -0.00025
Cu4 0.00043 -0.00070 -0.00006
Cu5 0.00040 -0.00019 -0.00011
Cu6 -0.00075 0.00068 0.00007
Cu7 0.00013 0.00011 -0.00007
Cu8 0.00019 -0.00044 0.00002

Ni8 moved by -0.01299 0.00751 0.00000; energy -149285.056471
O1 -0.01982 0.00614 -0.00547
O2 0.00213 -0.00094 -0.00035
O3 0.00284 -0.00200 0.00047
O4 0.00294 -0.00240 -0.00015
O5 0.00030 0.00021 -0.00005
O6 -0.00006 -0.00025 0.00025
O7 -0.01538 0.01257 0.00587
O8 0.00073 0.00146 0.00229
O9 0.00061 0.00158 0.00196
O10 -0.00975 0.00413 0.00014
O11 0.00036 -0.00026 -0.00009
O12 -0.00047 0.00040 0.00026
O13 -0.00907 0.00575 0.00018
O14 -0.00155 -0.00170 -0.00284
O15 -0.00053 -0.00229 -0.00135
O16 -0.01311 0.01138 0.00619
O17 0.00004 -0.00010 0.00002
O18 0.00021 -0.00031 0.00009
O19 0.00256 -0.00114 0.00015
O20 -0.00250 0.00156 -0.00019
O21 -0.00239 0.00182 0.00087
O22 -0.01854 0.00429 -0.00661
O23 0.00027 0.00010 -0.00018
O24 -0.00020 0.00046 0.00027
Fe1 -0.01304 0.00725 -0.00042
Fe2 0.00316 0.01006 -0.01451
Fe3 -0.00001 -0.00006 -0.00031
Fe4 0.01310 -0.00761 0.00002
Fe5 -0.00006 0.00000 -0.00001
Fe6 -0.01324 0.00756 0.00043
Fe7 -0.00002 -0.00001 -0.00019
Fe8 0.00002 0.00004 0.00011
Ni1 -0.04299 0.02477 -0.00021
Ni2 -0.00597 -0.00461 0.01183
Ni3 -0.01891 -0.02010 0.00470
Ni4 0.00108 0.00718 -0.01147
Ni5 0.00794 0.02514 -0.00523
Ni6 -0.00618 -0.00422 0.01150
Ni7 0.00765 -0.00444 0.00041
Ni8 0.14799 -0.08171 0.00190
Cu1 0.00007 -0.00049 -0.00009
Cu2 -0.00009 0.00085 0.00003
Cu3 -0.00029 0.00056 -0.00024
Cu4 0.00063 -0.00058 -0.00007
Cu5 0.00034 -0.00009 0.00004
Cu6 -0.00082 0.00076 0.00015
Cu7 -0.00006 0.00004 -0.00008
Cu8 -0.00001 -0.00056 0.00000

Ni8 moved by 0.01299 -0.00751 0.00000; energy -149285.056469
O1 0.02205 -0.00585 0.00739
O2 -0.00237 0.00162 -0.00032
O3 -0.00219 0.00077 0.00037
O4 -0.00299 0.00219 -0.00003
O5 0.00039 0.00017 -0.00019
O6 0.00002 -0.00028 0.00013
O7 0.01439 -0.01080 -0.00408
O8 -0.00102 -0.00185 -0.00277
O9 -0.00078 -0.00125 -0.00131
O10 0.00994 -0.00432 -0.00031
O11 0.00039 -0.00021 -0.00030
O12 -0.00041 0.00043 0.00005
O13 0.00925 -0.00512 0.00002
O14 0.00046 0.00170 0.00201
O15 0.00162 0.00106 0.00242
O16 0.01432 -0.01344 -0.00815
O17 -0.00001 -0.00014 -0.00006
O18 0.00017 -0.00034 0.00002
O19 -0.00219 0.00192 -0.00003
O20 0.00206 -0.00112 -0.00049
O21 0.00251 -0.00141 -0.00014
O22 0.01614 -0.00448 0.00464
O23 0.00018 0.00014 -0.00031
O24 -0.00028 0.00047 0.00015
Fe1 0.01291 -0.00761 0.00005
Fe2 -0.00288 -0.00977 0.01459
Fe3 -0.00006 -0.00007 -0.00015
Fe4 -0.01373 0.00711 -0.00041
Fe5 -0.00002 0.00000 0.00014
Fe6 0.01312 -0.00778 -0.00014
Fe7 0.00002 -0.00001 -0.00004
Fe8 -0.00002 0.00004 0.00027
Ni1 0.04303 -0.02488 0.00002
Ni2 0.00576 0.00479 -0.01171
Ni3 0.01879 0.02005 -0.00474
Ni4 -0.00116 -0.00741 0.01156
Ni5 -0.00797 -0.02541 0.00504
Ni6 0.00628 0.00425 -0.01159
Ni7 -0.00756 0.00458 -0.00027
Ni8 -0.14811 0.08185 -0.00174
Cu1 -0.00033 -0.00024 0.00002
Cu2 -0.00041 0.00108 0.00002
Cu3 -0.00038 0.00029 0.00019
Cu4 0.00048 -0.00078 0.00019
Cu5 0.00053 0.00014 -0.00015
Cu6 -0.00072 0.00099 -0.00004
Cu7 0.00035 -0.00021 0.00006
Cu8 0.00034 -0.00071 0.00012

Ni8 moved by 0.00157 0.00000 -0.01492; energy -149285.056382
O1 -0.00867 -0.00120 -0.02512
O2 -0.00110 -0.00089 0.00384
O3 -0.00056 -0.00151 0.00368
O4 -0.00002 -0.00075 -0.01203
O5 0.00036 0.00017 0.00445
O6 0.00000 -0.00027 0.00468
O7 0.00506 -0.00750 -0.02497
O8 -0.00111 0.00078 0.00312
O9 -0.00111 0.00143 0.00446
O10 0.00649 0.00841 -0.02481
O11 0.00038 -0.00022 0.00432
O12 -0.00042 0.00042 0.00471
O13 0.00750 0.00973 -0.02654
O14 0.00088 0.00001 0.00335
O15 0.00193 -0.00053 0.00416
O16 0.00783 -0.01110 -0.02887
O17 0.00001 -0.00014 0.00450
O18 0.00017 -0.00033 0.00455
O19 0.00023 0.00127 -0.01167
O20 0.00014 0.00043 0.00563
O21 0.00041 0.00007 0.00629
O22 -0.00910 0.00002 -0.02501
O23 0.00020 0.00012 0.00440
O24 -0.00027 0.00047 0.00483
Fe1 0.00171 -0.00004 -0.00977
Fe2 -0.00899 0.01299 -0.01330
Fe3 -0.00007 -0.00007 -0.00535
Fe4 -0.00916 -0.01309 -0.01366
Fe5 -0.00001 0.00001 -0.00508
Fe6 0.00182 -0.00036 -0.00913
Fe7 0.00004 0.00000 -0.00526
Fe8 -0.00003 0.00006 -0.00493
Ni1 0.00670 0.00232 0.02476
Ni2 0.01401 -0.00008 -0.01320
Ni3 0.00670 -0.00191 0.02414
Ni4 -0.00707 0.01031 -0.01093
Ni5 -0.00688 -0.00023 0.02561
Ni6 0.01395 -0.00011 -0.01340
Ni7 -0.00705 -0.01091 -0.01119
Ni8 -0.01481 0.00191 0.18016
Cu1 -0.00019 -0.00038 -0.00395
Cu2 -0.00032 0.00095 -0.00369
Cu3 -0.00040 0.00043 -0.00375
Cu4 0.00052 -0.00067 -0.00382
Cu5 0.00050 0.00001 -0.00382
Cu6 -0.00070 0.00091 -0.00368
Cu7 0.00022 -0.00001 -0.00436
Cu8 0.00024 -0.00071 -0.00428

Ni8 moved by -0.00157 0.00000 0.01492; energy -149285.056381
O1 0.00970 0.00130 0.02593
O2 0.00087 0.00157 -0.00451
O3 0.00120 0.00029 -0.00284
O4 0.00001 0.00063 0.01173
O5 0.00032 0.00020 -0.00468
O6 -0.00004 -0.00026 -0.00431
O7 -0.00584 0.00882 0.02615
O8 0.00085 -0.00114 -0.00354
O9 0.00094 -0.00111 -0.00385
O10 -0.00549 -0.00715 0.02371
O11 0.00036 -0.00024 -0.00470
O12 -0.00045 0.00041 -0.00440
O13 -0.00824 -0.01068 0.02771
O14 -0.00196 0.00003 -0.00411
O15 -0.00084 -0.00070 -0.00312
O16 -0.00687 0.00960 0.02769
O17 0.00003 -0.00011 -0.00452
O18 0.00021 -0.00032 -0.00445
O19 0.00010 -0.00057 0.01191
O20 -0.00060 -0.00002 -0.00633
O21 -0.00026 0.00033 -0.00555
O22 0.00802 -0.00014 0.02422
O23 0.00025 0.00013 -0.00488
O24 -0.00021 0.00046 -0.00441
Fe1 -0.00186 -0.00035 0.00935
Fe2 0.00902 -0.01246 0.01337
Fe3 0.00000 -0.00006 0.00489
Fe4 0.00868 0.01287 0.01337
Fe5 -0.00008 -0.00001 0.00521
Fe6 -0.00191 0.00017 0.00947
Fe7 -0.00004 -0.00002 0.00502
Fe8 0.00004 0.00003 0.00531
Ni1 -0.00668 -0.00240 -0.02495
Ni2 -0.01386 0.00022 0.01319
Ni3 -0.00681 0.00188 -0.02418
Ni4 0.00721 -0.01074 0.01106
Ni5 0.00686 -0.00002 -0.02579
Ni6 -0.01421 0.00017 0.01345
Ni7 0.00698 0.01076 0.01115
Ni8 0.01478 -0.00173 -0.18024
Cu1 -0.00007 -0.00035 0.00388
Cu2 -0.00017 0.00098 0.00374
Cu3 -0.00027 0.00043 0.00369
Cu4 0.00059 -0.00069 0.00394
Cu5 0.00037 0.00004 0.00369
Cu6 -0.00084 0.00084 0.00380
Cu7 0.00007 -0.00016 0.00435
Cu8 0.00009 -0.00056 0.00439

Cu1 moved by 0.00002 -0.01500 0.00000; energy -149285.057575
O1 0.00037 -0.00022 0.00085
O2 0.00014 -0.00897 0.00185
O3 0.00031 -0.00065 0.00041
O4 -0.00005 -0.00005 -0.00017
O5 0.00040 -0.00908 0.00050
O6 -0.00010 0.00024 0.00016
O7 0.00037 0.00035 -0.00021
O8 0.00013 -0.00146 0.00025
O9 -0.00010 0.00020 0.00029
O10 0.00012 -0.00018 -0.00015
O11 0.00042 -0.00131 -0.00051
O12 -0.00042 -0.00037 0.00011
O13 0.00006 -0.00016 0.00037
O14 -0.00130 0.00007 -0.00008
O15 0.00058 -0.00061 0.00049
O16 0.00001 0.00013 -0.00013
O17 -0.00062 -0.00016 -0.00027
O18 -0.00041 -0.00083 -0.00102
O19 -0.00025 -0.00012 -0.00056
O20 0.00011 0.00035 -0.00011
O21 0.00005 0.00022 0.00034
O22 0.00005 -0.00009 -0.00015
O23 0.00079 0.00008 -0.00034
O24 0.00041 -0.00019 0.00121
Fe1 -0.00116 -0.00192 0.00350
Fe2 0.00010 0.00014 0.00015
Fe3 -0.00016 -0.00023 -0.00263
Fe4 -0.00051 -0.00042 -0.00051
Fe5 -0.00035 -0.00021 0.00005
Fe6 -0.00004 -0.00011 0.00017
Fe7 0.00010 0.00012 0.00005
Fe8 0.00033 0.00058 0.00265
Ni1 0.00004 -0.00024 0.00001
Ni2 -0.00009 0.00008 0.00015
Ni3 -0.00008 0.00015 0.00004
Ni4 0.00047 -0.00028 0.00004
Ni5 0.00011 -0.00025 0.00001
Ni6 -0.00030 0.00071 -0.00322
Ni7 0.00003 0.00005 0.00009
Ni8 -0.00013 0.00011 -0.00006
Cu1 0.00063 0.02203 -0.00368
Cu2 -0.00026 0.00099 0.00005
Cu3 -0.00050 0.00275 -0.00007
Cu4 0.00055 -0.00075 0.00009
Cu5 0.00202 -0.00018 -0.00002
Cu6 -0.00081 0.00084 0.00021
Cu7 -0.00134 -0.00030 -0.00013
Cu8 0.00021 -0.00068 -0.00003

Cu1 moved by -0.00002 0.01500 0.00000; energy -149285.057564
O1 -0.00049 0.00035 -0.00060
O2 -0.00035 0.00980 -0.00219
O3 0.00032 -0.00063 0.00047
O4 0.00004 -0.00008 -0.00009
O5 0.00033 0.00950 -0.00101
O6 0.00000 -0.00077 0.00022
O7 -0.00030 -0.00056 0.00042
O8 -0.00040 0.00111 -0.00056
O9 -0.00010 0.00017 0.00035
O10 0.00010 -0.00005 -0.00002
O11 0.00035 0.00085 -0.00004
O12 -0.00045 0.00119 0.00019
O13 0.00008 0.00080 -0.00015
O14 0.00022 -0.00004 -0.00062
O15 0.00056 -0.00064 0.00059
O16 0.00002 -0.00002 -0.00008
O17 0.00065 -0.00007 0.00014
O18 0.00081 0.00024 0.00113
O19 0.00056 0.00079 0.00076
O20 -0.00054 0.00007 -0.00046
O21 0.00008 0.00020 0.00037
O22 -0.00003 -0.00009 -0.00011
O23 -0.00034 0.00015 -0.00025
O24 -0.00086 0.00106 -0.00080
Fe1 0.00093 0.00122 -0.00382
Fe2 0.00008 0.00018 0.00005
Fe3 0.00015 -0.00013 0.00220
Fe4 -0.00016 -0.00003 -0.00002
Fe5 0.00005 0.00021 0.00004
Fe6 -0.00005 -0.00010 0.00006
Fe7 -0.00005 -0.00014 -0.00019
Fe8 -0.00027 -0.00026 -0.00225
Ni1 -0.00002 0.00016 -0.00018
Ni2 -0.00008 0.00007 0.00011
Ni3 -0.00003 -0.00019 -0.00007
Ni4 -0.00036 0.00006 -0.00006
Ni5 -0.00013 -0.00002 -0.00020
Ni6 0.00035 -0.00055 0.00296
Ni7 0.00003 0.00003 0.00004
Ni8 0.00012 0.00005 -0.00001
Cu1 -0.00089 -0.02274 0.00357
Cu2 -0.00025 0.00094 0.00000
Cu3 -0.00017 -0.00197 0.00003
Cu4 0.00055 -0.00061 0.00003
Cu5 -0.00117 0.00022 -0.00010
Cu6 -0.00073 0.00092 -0.00010
Cu7 0.00163 0.00013 0.00010
Cu8 0.00013 -0.00059 0.00016

Cu1 moved by -0.01299 0.00751 0.00000; energy -149285.057579
O1 -0.00019 0.00077 -0.00078
O2 -0.00845 0.00508 -0.00055
O3 0.00032 -0.00064 0.00048
O4 0.00007 -0.00011 -0.00011
O5 -0.00773 0.00485 -0.00046
O6 -0.00087 -0.00051 0.00123
O7 -0.00077 -0.00032 0.00114
O8 0.00006 0.00038 -0.00036
O9 -0.00009 0.00017 0.00034
O10 0.00003 -0.00008 -0.00006
O11 0.00063 0.00028 -0.00023
O12 -0.00112 0.00081 0.00017
O13 -0.00028 0.00055 0.00010
O14 -0.00104 -0.00053 -0.00025
O15 0.00057 -0.00062 0.00055
O16 -0.00001 0.00001 -0.00009
O17 -0.00031 -0.00059 -0.00007
O18 0.00067 -0.00056 0.00008
O19 0.00044 0.00015 0.00009
O20 -0.00061 0.00048 -0.00027
O21 0.00008 0.00019 0.00035
O22 0.00004 -0.00005 -0.00012
O23 -0.00066 0.00061 -0.00031
O24 -0.00040 0.00127 -0.00081
Fe1 0.00023 -0.00001 -0.00033
Fe2 0.00007 0.00017 0.00007
Fe3 0.00013 -0.00036 0.00220
Fe4 -0.00029 -0.00023 -0.00021
Fe5 0.00009 0.00008 -0.00235
Fe6 -0.00004 -0.00009 0.00008
Fe7 0.00002 -0.00004 -0.00008
Fe8 -0.00005 0.00018 0.00016
Ni1 -0.00021 0.00007 -0.00010
Ni2 -0.00007 0.00007 0.00012
Ni3 -0.00018 -0.00012 0.00004
Ni4 0.00015 0.00015 -0.00316
Ni5 0.00004 0.00008 -0.00016
Ni6 -0.00009 -0.00037 0.00301
Ni7 0.00003 0.00003 0.00006
Ni8 0.00019 -0.00005 -0.00006
Cu1 0.01799 -0.01089 0.00054
Cu2 -0.00031 0.00095 -0.00011
Cu3 -0.00115 -0.00064 0.00007
Cu4 0.00049 -0.00065 0.00005
Cu5 0.00092 0.00125 -0.00010
Cu6 -0.00074 0.00086 0.00004
Cu7 0.00220 -0.00126 0.00002
Cu8 0.00015 -0.00058 0.00018

Cu1 moved by 0.01299 -0.00751 0.00000; energy -149285.057582
O1 0.00006 -0.00064 0.00104
O2 0.00832 -0.00422 0.00021
O3 0.00031 -0.00064 0.00041
O4 -0.00009 -0.00002 -0.00014
O5 0.00840 -0.00449 -0.00004
O6 0.00077 0.00000 -0.00086
O7 0.00084 0.00010 -0.00092
O8 -0.00034 -0.00077 -0.00001
O9 -0.00011 0.00019 0.00030
O10 0.00020 -0.00015 -0.00010
O11 0.00013 -0.00074 -0.00026
O12 0.00024 0.00001 0.00014
O13 0.00044 0.00011 0.00012
O14 -0.00005 0.00054 -0.00045
O15 0.00057 -0.00063 0.00054
O16 0.00004 0.00010 -0.00012
O17 0.00034 0.00036 -0.00007
O18 -0.00026 -0.00004 0.00004
O19 -0.00013 0.00052 0.00010
O20 0.00016 -0.00006 -0.00023
O21 0.00005 0.00023 0.00036
O22 -0.00002 -0.00012 -0.00014
O23 0.00110 -0.00039 -0.00034
O24 -0.00003 -0.00039 0.00122
Fe1 -0.00051 -0.00063 0.00009
Fe2 0.00012 0.00014 0.00012
Fe3 -0.00002 0.00006 -0.00263
Fe4 -0.00028 -0.00015 -0.00033
Fe5 -0.00041 -0.00002 0.00250
Fe6 -0.00006 -0.00011 0.00014
Fe7 -0.00005 -0.00003 -0.00006
Fe8 0.00016 0.00009 0.00017
Ni1 0.00022 -0.00015 -0.00008
Ni2 -0.00009 0.00008 0.00013
Ni3 0.00007 0.00008 -0.00008
Ni4 -0.00005 -0.00043 0.00307
Ni5 -0.00006 -0.00034 -0.00002
Ni6 0.00005 0.00049 -0.00327
Ni7 0.00004 0.00004 0.00007
Ni8 -0.00020 0.00021 -0.00001
Cu1 -0.01824 0.01017 -0.00067
Cu2 -0.00019 0.00098 0.00016
Cu3 0.00048 0.00147 -0.00012
Cu4 0.00061 -0.00071 0.00007
Cu5 -0.00006 -0.00121 -0.00002
Cu6 -0.00079 0.00089 0.00007
Cu7 -0.00190 0.00109 -0.00004
Cu8 0.00018 -0.00069 -0.00005

Cu1 moved by 0.00157 0.00000 -0.01492; energy -149285.055079
O1 0.00092 -0.00168 0.00444
O2 -0.00013 0.00027 -0.16920
O3 0.00048 -0.00089 0.00413
O4 -0.00012 0.00018 0.00376
O5 0.00117 -0.00022 -0.14714
O6 -0.00214 -0.00026 0.00412
O7 -0.00193 -0.00012 0.00438
O8 0.00040 -0.00145 -0.00493
O9 -0.00039 0.00067 0.00409
O10 0.00019 -0.00032 0.00417
O11 0.00074 -0.00022 -0.00455
O12 -0.00036 0.00039 0.00349
O13 -0.00019 -0.00027 0.00397
O14 -0.00159 0.00002 -0.00510
O15 0.00070 -0.00090 0.00423
O16 -0.00016 0.00029 0.00381
O17 -0.00008 0.00031 -0.00433
O18 0.00128 0.00167 0.00417
O19 0.00091 0.00177 0.00422
O20 -0.00026 0.00006 -0.00493
O21 -0.00023 0.00073 0.00414
O22 0.00016 -0.00028 0.00396
O23 0.00012 -0.00030 -0.00466
O24 0.00085 -0.00151 0.00436
Fe1 0.00775 0.01357 -0.01162
Fe2 0.00034 -0.00033 -0.00533
Fe3 0.00587 -0.01028 -0.00937
Fe4 -0.00035 -0.00040 -0.00092
Fe5 -0.01182 0.00000 -0.00871
Fe6 0.00026 -0.00054 -0.00532
Fe7 0.00001 -0.00002 -0.00035
Fe8 0.00586 0.01018 -0.00907
Ni1 0.00004 -0.00004 -0.00434
Ni2 -0.00015 0.00021 -0.00295
Ni3 0.00006 0.00004 -0.00386
Ni4 -0.00776 -0.00035 -0.00679
Ni5 -0.00010 0.00002 -0.00376
Ni6 0.00394 -0.00682 -0.00779
Ni7 -0.00006 0.00018 -0.00302
Ni8 -0.00010 0.00008 -0.00395
Cu1 -0.00393 -0.00423 0.35636
Cu2 -0.00039 0.00099 -0.00314
Cu3 -0.00012 0.00047 0.00756
Cu4 0.00057 -0.00070 -0.00318
Cu5 0.00025 -0.00003 0.00755
Cu6 -0.00071 0.00102 -0.00313
Cu7 -0.00009 0.00000 0.00769
Cu8 0.00025 -0.00078 -0.00318

Cu1 moved by -0.00157 0.00000 0.01492; energy -149285.055081
O1 -0.00103 0.00175 -0.00418
O2 -0.00022 0.00077 0.15435
O3 0.00015 -0.00039 -0.00324
O4 0.00011 -0.00031 -0.00402
O5 -0.00021 0.00065 0.16049
O6 0.00210 -0.00027 -0.00376
O7 0.00195 -0.00011 -0.00415
O8 -0.00066 0.00106 0.00438
O9 0.00019 -0.00030 -0.00344
O10 0.00003 0.00009 -0.00432
O11 0.00002 -0.00025 0.00424
O12 -0.00052 0.00044 -0.00317
O13 0.00034 0.00092 -0.00375
O14 0.00050 0.00000 0.00420
O15 0.00044 -0.00035 -0.00314
O16 0.00020 -0.00018 -0.00402
O17 0.00011 -0.00055 0.00439
O18 -0.00090 -0.00232 -0.00407
O19 -0.00058 -0.00105 -0.00402
O20 -0.00018 0.00036 0.00417
O21 0.00036 -0.00031 -0.00343
O22 -0.00014 0.00010 -0.00422
O23 0.00032 0.00054 0.00425
O24 -0.00133 0.00243 -0.00395
Fe1 -0.00783 -0.01383 0.01116
Fe2 -0.00015 0.00064 0.00552
Fe3 -0.00600 0.01027 0.00908
Fe4 -0.00026 -0.00005 0.00050
Fe5 0.01185 -0.00001 0.00899
Fe6 -0.00035 0.00034 0.00554
Fe7 -0.00001 0.00000 0.00011
Fe8 -0.00591 -0.01021 0.00962
Ni1 -0.00002 -0.00003 0.00415
Ni2 -0.00002 -0.00006 0.00320
Ni3 -0.00016 -0.00009 0.00382
Ni4 0.00761 0.00012 0.00660
Ni5 0.00007 -0.00028 0.00357
Ni6 -0.00381 0.00674 0.00740
Ni7 0.00012 -0.00011 0.00315
Ni8 0.00008 0.00008 0.00388
Cu1 0.00352 0.00312 -0.35585
Cu2 -0.00011 0.00094 0.00318
Cu3 -0.00055 0.00039 -0.00762
Cu4 0.00054 -0.00066 0.00329
Cu5 0.00062 0.00008 -0.00767
Cu6 -0.00083 0.00073 0.00324
Cu7 0.00038 -0.00018 -0.00771
Cu8 0.00008 -0.00049 0.00330

Cu2 moved by 0.00002 -0.01500 0.00000; energy -149285.057588
O1 0.00000 0.00004 0.00010
O2 -0.00010 0.00035 -0.00038
O3 0.00012 -0.00859 0.00236
O4 -0.00050 -0.00060 -0.00103
O5 0.00031 0.00071 -0.00015
O6 0.00000 -0.00826 0.00118
O7 0.00000 -0.00003 0.00009
O8 -0.00013 -0.00019 -0.00027
O9 0.00006 -0.00042 0.00064
O10 0.00013 -0.00055 0.00012
O11 0.00038 -0.00099 -0.00023
O12 -0.00042 -0.00043 -0.00004
O13 0.00008 0.00024 0.00005
O14 -0.00055 0.00001 -0.00045
O15 -0.00020 -0.00077 0.00067
O16 0.00020 0.00041 -0.00029
O17 -0.00059 -0.00064 -0.00106
O18 -0.00033 -0.00035 -0.00007
O19 0.00012 0.00036 0.00006
O20 -0.00023 0.00022 -0.00035
O21 0.00033 0.00024 0.00066
O22 0.00047 -0.00039 0.00074
O23 0.00086 -0.00047 0.00074
O24 0.00022 0.00046 0.00010
Fe1 -0.00007 -0.00021 -0.00009
Fe2 0.00094 0.00038 0.00041
Fe3 0.00016 0.00024 0.00232
Fe4 -0.00031 -0.00021 -0.00017
Fe5 0.00001 0.00005 0.00017
Fe6 -0.00071 -0.00125 0.00359
Fe7 -0.00016 -0.00010 -0.00010
Fe8 -0.00005 -0.00003 -0.00235
Ni1 0.00002 -0.00024 -0.00002
Ni2 -0.00040 0.00051 -0.00294
Ni3 -0.00007 0.00017 0.00003
Ni4 0.00000 -0.00012 0.00001
Ni5 0.00016 -0.00023 -0.00001
Ni6 0.00002 0.00003 -0.00009
Ni7 -0.00004 0.00018 -0.00006
Ni8 -0.00013 0.00009 -0.00006
Cu1 -0.00013 -0.00034 0.00000
Cu2 0.00031 0.01903 -0.00384
Cu3 -0.00033 0.00036 0.00000
Cu4 0.00042 0.00169 0.00003
Cu5 0.00039 -0.00002 0.00009
Cu6 0.00072 0.00074 0.00008
Cu7 0.00019 -0.00013 -0.00011
Cu8 -0.00121 -0.00080 -0.00005

Cu2 moved by -0.00002 0.01500 0.00000; energy -149285.057617
O1 -0.00009 0.00004 0.00016
O2 -0.00011 0.00037 -0.00032
O3 0.00058 0.00723 -0.00176
O4 0.00050 0.00051 0.00077
O5 0.00044 -0.00034 -0.00010
O6 -0.00006 0.00768 -0.00045
O7 0.00001 -0.00018 0.00014
O8 -0.00012 -0.00022 -0.00020
O9 -0.00020 0.00072 -0.00018
O10 0.00011 0.00031 -0.00030
O11 0.00035 0.00053 -0.00015
O12 -0.00048 0.00125 0.00053
O13 0.00007 0.00039 0.00017
O14 -0.00057 0.00001 -0.00035
O15 0.00132 -0.00045 0.00031
O16 -0.00021 -0.00030 0.00009
O17 0.00061 0.00034 0.00104
O18 0.00072 -0.00031 0.00028
O19 0.00021 0.00034 0.00013
O20 -0.00021 0.00021 -0.00032
O21 -0.00018 0.00013 -0.00005
O22 -0.00043 0.00016 -0.00099
O23 -0.00043 0.00077 -0.00122
O24 -0.00068 0.00048 0.00042
Fe1 -0.00008 -0.00019 -0.00021
Fe2 -0.00100 -0.00007 -0.00025
Fe3 -0.00029 -0.00061 -0.00280
Fe4 -0.00031 -0.00025 -0.00026
Fe5 -0.00016 -0.00006 -0.00013
Fe6 0.00068 0.00134 -0.00331
Fe7 0.00038 0.00008 -0.00009
Fe8 -0.00001 0.00035 0.00271
Ni1 0.00000 0.00016 -0.00017
Ni2 0.00024 -0.00048 0.00323
Ni3 -0.00003 -0.00021 -0.00006
Ni4 -0.00001 -0.00010 -0.00005
Ni5 -0.00018 -0.00002 -0.00017
Ni6 0.00004 0.00002 -0.00013
Ni7 0.00014 -0.00011 0.00024
Ni8 0.00012 0.00006 0.00000
Cu1 -0.00012 -0.00039 -0.00006
Cu2 -0.00081 -0.01711 0.00382
Cu3 -0.00034 0.00049 -0.00005
Cu4 0.00069 -0.00297 0.00009
Cu5 0.00047 0.00006 -0.00021
Cu6 -0.00226 0.00101 0.00002
Cu7 0.00010 -0.00003 0.00008
Cu8 0.00152 -0.00046 0.00017

Cu2 moved by -0.01299 0.00751 0.00000; energy -149285.057613
O1 -0.00002 0.00008 0.00015
O2 -0.00010 0.00036 -0.00031
O3 -0.00667 0.00305 -0.00157
O4 0.00042 -0.00006 0.00006
O5 -0.00035 -0.00009 0.00092
O6 -0.00691 0.00374 -0.00030
O7 -0.00001 -0.00015 0.00014
O8 -0.00011 -0.00021 -0.00021
O9 0.00009 0.00037 -0.00008
O10 -0.00026 0.00010 -0.00030
O11 -0.00028 0.00017 -0.00016
O12 -0.00023 0.00080 0.00037
O13 0.00000 0.00036 0.00015
O14 -0.00057 0.00002 -0.00038
O15 0.00004 -0.00119 0.00033
O16 -0.00071 -0.00008 0.00079
O17 0.00043 -0.00047 0.00000
O18 -0.00009 -0.00078 0.00026
O19 0.00023 0.00031 0.00011
O20 -0.00021 0.00020 -0.00033
O21 -0.00034 0.00057 -0.00011
O22 -0.00001 0.00042 -0.00100
O23 -0.00001 0.00100 -0.00123
O24 -0.00095 0.00093 0.00056
Fe1 -0.00006 -0.00018 -0.00020
Fe2 -0.00140 0.00024 -0.00329
Fe3 -0.00030 -0.00034 -0.00019
Fe4 -0.00032 -0.00024 -0.00024
Fe5 0.00004 0.00007 -0.00012
Fe6 0.00067 0.00071 -0.00022
Fe7 0.00057 -0.00007 -0.00270
Fe8 -0.00024 0.00021 0.00272
Ni1 -0.00016 0.00007 -0.00017
Ni2 0.00020 -0.00047 0.00324
Ni3 -0.00010 -0.00013 0.00002
Ni4 -0.00002 -0.00010 -0.00005
Ni5 -0.00002 0.00007 -0.00017
Ni6 0.00004 0.00001 -0.00013
Ni7 0.00011 -0.00012 0.00023
Ni8 0.00015 -0.00004 -0.00007
Cu1 -0.00018 -0.00038 -0.00018
Cu2 0.01562 -0.00758 0.00349
Cu3 -0.00039 0.00046 -0.00005
Cu4 -0.00028 -0.00173 0.00016
Cu5 0.00045 0.00000 -0.00008
Cu6 -0.00014 0.00223 0.00000
Cu7 0.00013 -0.00002 0.00008
Cu8 0.00216 -0.00194 0.00007

Cu2 moved by 0.01299 -0.00751 0.00000; energy -149285.057592
O1 -0.00007 0.00000 0.00011
O2 -0.00011 0.00037 -0.00040
O3 0.00733 -0.00444 0.00216
O4 -0.00041 -0.00004 -0.00030
O5 0.00110 0.00045 -0.00115
O6 0.00692 -0.00427 0.00102
O7 0.00002 -0.00006 0.00008
O8 -0.00014 -0.00020 -0.00027
O9 -0.00027 -0.00004 0.00061
O10 0.00048 -0.00035 0.00013
O11 0.00103 -0.00062 -0.00022
O12 -0.00066 0.00002 0.00004
O13 0.00015 0.00028 0.00007
O14 -0.00056 0.00000 -0.00042
O15 0.00108 -0.00003 0.00065
O16 0.00071 0.00019 -0.00100
O17 -0.00042 0.00017 -0.00003
O18 0.00047 0.00012 -0.00005
O19 0.00009 0.00040 0.00008
O20 -0.00023 0.00023 -0.00034
O21 0.00050 -0.00023 0.00063
O22 0.00007 -0.00064 0.00075
O23 0.00042 -0.00072 0.00075
O24 0.00049 0.00002 0.00004
Fe1 -0.00009 -0.00022 -0.00010
Fe2 0.00130 0.00017 0.00353
Fe3 0.00012 0.00002 -0.00022
Fe4 -0.00030 -0.00021 -0.00019
Fe5 -0.00010 -0.00002 0.00015
Fe6 -0.00064 -0.00069 0.00041
Fe7 -0.00034 -0.00002 0.00244
Fe8 0.00006 0.00005 -0.00236
Ni1 0.00018 -0.00015 -0.00003
Ni2 -0.00026 0.00055 -0.00294
Ni3 0.00000 0.00009 -0.00005
Ni4 0.00001 -0.00012 0.00000
Ni5 -0.00001 -0.00032 -0.00001
Ni6 0.00002 0.00004 -0.00009
Ni7 -0.00007 0.00017 -0.00005
Ni8 -0.00017 0.00020 0.00001
Cu1 -0.00007 -0.00035 0.00011
Cu2 -0.01612 0.00950 -0.00350
Cu3 -0.00028 0.00039 0.00000
Cu4 0.00138 0.00038 -0.00005
Cu5 0.00041 0.00004 -0.00004
Cu6 -0.00140 -0.00048 0.00011
Cu7 0.00016 -0.00015 -0.00011
Cu8 -0.00189 0.00070 0.00006

Cu2 moved by 0.00157 0.00000 -0.01492; energy -149285.055065
O1 0.00009 0.00012 0.00416
O2 -0.00035 -0.00006 0.00333
O3 0.00097 0.00042 -0.14714
O4 0.00093 0.00134 0.00429
O5 -0.00178 0.00020 0.00380
O6 0.00126 -0.00103 -0.16870
O7 0.00006 0.00008 0.00413
O8 0.00004 0.00015 0.00342
O9 0.00043 -0.00099 -0.00403
O10 0.00033 -0.00048 0.00357
O11 0.00046 -0.00026 0.00303
O12 -0.00010 0.00045 -0.00448
O13 -0.00004 0.00006 0.00409
O14 -0.00042 0.00034 0.00327
O15 0.00036 -0.00016 -0.00376
O16 -0.00156 -0.00005 0.00419
O17 0.00111 0.00188 0.00406
O18 0.00006 0.00004 -0.00449
O19 0.00002 0.00019 0.00391
O20 -0.00052 -0.00019 0.00338
O21 0.00081 -0.00086 -0.00398
O22 0.00093 -0.00169 0.00417
O23 0.00132 -0.00186 0.00387
O24 -0.00040 0.00012 -0.00446
Fe1 0.00018 0.00013 -0.00557
Fe2 -0.01349 0.00018 -0.00932
Fe3 0.00597 0.01030 -0.00974
Fe4 -0.00008 0.00010 -0.00563
Fe5 -0.00006 -0.00002 -0.00009
Fe6 0.00679 0.01186 -0.00986
Fe7 -0.01207 0.00000 -0.00913
Fe8 0.00606 -0.01039 -0.00917
Ni1 -0.00001 0.00000 -0.00421
Ni2 0.00362 -0.00627 -0.00728
Ni3 0.00007 -0.00001 -0.00367
Ni4 -0.00008 -0.00031 -0.00299
Ni5 -0.00016 0.00011 -0.00361
Ni6 -0.00002 -0.00019 -0.00306
Ni7 0.00001 0.00004 -0.00099
Ni8 -0.00008 -0.00002 -0.00375
Cu1 -0.00026 -0.00034 -0.00319
Cu2 -0.00060 -0.00265 0.35845
Cu3 -0.00034 0.00039 -0.00316
Cu4 0.00075 -0.00068 0.00763
Cu5 0.00048 0.00014 -0.00319
Cu6 -0.00095 0.00079 0.00748
Cu7 0.00023 -0.00020 -0.00320
Cu8 -0.00004 -0.00055 0.00763

Cu2 moved by -0.00157 0.00000 0.01492; energy -149285.055070
O1 -0.00018 -0.00004 -0.00390
O2 0.00014 0.00079 -0.00404
O3 0.00008 -0.00207 0.16158
O4 -0.00095 -0.00147 -0.00456
O5 0.00247 0.00018 -0.00401
O6 -0.00150 0.00043 0.15494
O7 -0.00005 -0.00029 -0.00390
O8 -0.00029 -0.00056 -0.00390
O9 -0.00063 0.00134 0.00475
O10 -0.00010 0.00024 -0.00372
O11 0.00029 -0.00021 -0.00343
O12 -0.00079 0.00038 0.00471
O13 0.00019 0.00058 -0.00387
O14 -0.00071 -0.00032 -0.00407
O15 0.00076 -0.00109 0.00492
O16 0.00160 0.00017 -0.00441
O17 -0.00107 -0.00212 -0.00407
O18 0.00033 -0.00069 0.00453
O19 0.00031 0.00052 -0.00372
O20 0.00008 0.00061 -0.00405
O21 -0.00067 0.00127 0.00476
O22 -0.00091 0.00150 -0.00442
O23 -0.00086 0.00210 -0.00433
O24 -0.00007 0.00081 0.00481
Fe1 -0.00032 -0.00052 0.00527
Fe2 0.01380 0.00013 0.00965
Fe3 -0.00598 -0.01031 0.00910
Fe4 -0.00054 -0.00055 0.00520
Fe5 -0.00003 0.00001 0.00023
Fe6 -0.00694 -0.01219 0.01025
Fe7 0.01195 -0.00002 0.00873
Fe8 -0.00600 0.01036 0.00938
Ni1 0.00003 -0.00008 0.00402
Ni2 -0.00385 0.00654 0.00770
Ni3 -0.00018 -0.00003 0.00363
Ni4 0.00008 0.00009 0.00295
Ni5 0.00014 -0.00038 0.00342
Ni6 0.00007 0.00024 0.00284
Ni7 0.00006 0.00003 0.00113
Ni8 0.00006 0.00018 0.00368
Cu1 0.00000 -0.00039 0.00313
Cu2 -0.00013 0.00506 -0.35781
Cu3 -0.00033 0.00045 0.00311
Cu4 0.00036 -0.00069 -0.00751
Cu5 0.00038 -0.00009 0.00307
Cu6 -0.00059 0.00096 -0.00737
Cu7 0.00006 0.00003 0.00317
Cu8 0.00038 -0.00073 -0.00751

Cu3 moved by 0.00002 -0.01500 0.00000; energy -149285.057599
O1 -0.00050 -0.00035 -0.00080
O2 -0.00025 -0.00016 -0.00071
O3 0.00032 -0.00062 0.00048
O4 0.00004 -0.00005 -0.00009
O5 0.00033 -0.00061 0.00008
O6 -0.00002 -0.00101 0.00023
O7 0.00006 -0.00053 -0.00004
O8 -0.00008 -0.00797 -0.00222
O9 -0.00010 0.00017 0.00035
O10 0.00012 -0.00004 -0.00004
O11 0.00045 -0.00811 -0.00127
O12 -0.00041 0.00093 0.00018
O13 -0.00013 0.00067 0.00035
O14 0.00017 -0.00014 -0.00053
O15 0.00056 -0.00062 0.00059
O16 0.00001 -0.00002 -0.00005
O17 0.00052 -0.00015 0.00009
O18 0.00080 -0.00085 0.00111
O19 0.00062 -0.00011 0.00092
O20 -0.00052 0.00026 -0.00062
O21 0.00008 0.00021 0.00037
O22 -0.00003 -0.00010 -0.00010
O23 -0.00022 0.00011 -0.00015
O24 -0.00087 -0.00011 -0.00078
Fe1 0.00059 -0.00128 -0.00369
Fe2 0.00009 0.00017 0.00005
Fe3 0.00002 -0.00013 0.00233
Fe4 -0.00066 0.00005 -0.00023
Fe5 -0.00010 0.00007 -0.00003
Fe6 -0.00005 -0.00011 0.00005
Fe7 0.00012 -0.00013 -0.00013
Fe8 -0.00019 0.00033 -0.00237
Ni1 0.00000 0.00017 -0.00012
Ni2 -0.00007 0.00008 0.00011
Ni3 -0.00008 -0.00022 -0.00010
Ni4 0.00005 0.00003 0.00005
Ni5 -0.00014 -0.00022 -0.00019
Ni6 0.00028 0.00030 0.00291
Ni7 0.00003 0.00003 0.00004
Ni8 0.00016 0.00009 -0.00002
Cu1 0.00002 0.00203 0.00002
Cu2 -0.00025 0.00090 0.00000
Cu3 -0.00113 0.01807 0.00387
Cu4 0.00056 -0.00065 0.00003
Cu5 -0.00112 -0.00007 -0.00007
Cu6 -0.00073 0.00083 -0.00010
Cu7 0.00147 -0.00029 0.00011
Cu8 0.00013 -0.00068 0.00015

Cu3 moved by -0.00002 0.01500 0.00000; energy -149285.057612
O1 0.00039 0.00038 0.00104
O2 -0.00002 0.00083 0.00019
O3 0.00031 -0.00066 0.00041
O4 -0.00005 -0.00007 -0.00017
O5 0.00038 0.00098 -0.00049
O6 0.00000 0.00048 0.00014
O7 -0.00006 0.00032 0.00028
O8 -0.00024 0.00746 0.00200
O9 -0.00010 0.00019 0.00029
O10 0.00011 -0.00020 -0.00012
O11 0.00032 0.00759 0.00053
O12 -0.00053 -0.00010 0.00014
O13 0.00032 -0.00004 -0.00015
O14 -0.00129 0.00019 -0.00017
O15 0.00058 -0.00062 0.00049
O16 0.00003 0.00013 -0.00016
O17 -0.00049 -0.00010 -0.00022
O18 -0.00040 0.00013 -0.00100
O19 -0.00030 0.00085 -0.00073
O20 0.00007 0.00013 0.00006
O21 0.00005 0.00020 0.00034
O22 0.00005 -0.00008 -0.00016
O23 0.00066 0.00014 -0.00043
O24 0.00041 0.00110 0.00119
Fe1 -0.00080 0.00119 0.00336
Fe2 0.00009 0.00014 0.00014
Fe3 -0.00003 0.00024 -0.00276
Fe4 0.00030 -0.00051 -0.00015
Fe5 0.00007 -0.00008 0.00026
Fe6 -0.00004 -0.00009 0.00017
Fe7 -0.00034 0.00011 -0.00016
Fe8 0.00026 -0.00048 0.00277
Ni1 0.00001 -0.00025 -0.00007
Ni2 -0.00009 0.00007 0.00015
Ni3 -0.00003 0.00018 0.00007
Ni4 -0.00009 -0.00026 -0.00014
Ni5 0.00011 -0.00003 0.00000
Ni6 -0.00023 -0.00037 -0.00317
Ni7 0.00004 0.00005 0.00010
Ni8 -0.00017 0.00007 -0.00006
Cu1 -0.00028 -0.00269 -0.00009
Cu2 -0.00025 0.00103 0.00005
Cu3 0.00046 -0.01722 -0.00384
Cu4 0.00055 -0.00071 0.00008
Cu5 0.00199 0.00012 -0.00004
Cu6 -0.00081 0.00092 0.00021
Cu7 -0.00117 0.00012 -0.00013
Cu8 0.00021 -0.00058 -0.00003

Cu3 moved by -0.01299 0.00751 0.00000; energy -149285.057603
O1 0.00029 -0.00019 0.00010
O2 0.00018 0.00062 -0.00020
O3 0.00032 -0.00065 0.00044
O4 0.00002 -0.00003 -0.00015
O5 0.00058 0.00062 -0.00030
O6 -0.00067 0.00010 0.00017
O7 -0.00042 0.00015 0.00009
O8 -0.00722 0.00384 -0.00018
O9 -0.00010 0.00019 0.00034
O10 0.00009 -0.00015 -0.00008
O11 -0.00647 0.00373 -0.00038
O12 -0.00125 0.00017 0.00117
O13 -0.00039 0.00016 0.00079
O14 -0.00185 0.00078 -0.00032
O15 0.00057 -0.00063 0.00051
O16 -0.00004 0.00009 -0.00012
O17 -0.00075 0.00033 -0.00011
O18 0.00004 0.00046 -0.00098
O19 0.00006 0.00088 -0.00059
O20 -0.00028 -0.00017 -0.00034
O21 0.00006 0.00021 0.00034
O22 0.00008 -0.00012 -0.00014
O23 -0.00003 -0.00031 -0.00017
O24 0.00021 0.00024 0.00021
Fe1 -0.00024 0.00067 0.00319
Fe2 0.00008 0.00015 0.00012
Fe3 -0.00015 0.00017 -0.00028
Fe4 -0.00075 -0.00061 -0.00345
Fe5 0.00008 -0.00013 0.00012
Fe6 -0.00002 -0.00011 0.00012
Fe7 0.00004 0.00015 -0.00268
Fe8 0.00012 -0.00033 0.00276
Ni1 -0.00007 -0.00012 -0.00003
Ni2 -0.00008 0.00008 0.00013
Ni3 -0.00021 0.00007 0.00000
Ni4 0.00001 -0.00012 -0.00004
Ni5 0.00013 -0.00023 -0.00010
Ni6 -0.00004 0.00002 -0.00012
Ni7 0.00002 0.00004 0.00007
Ni8 0.00002 0.00018 -0.00009
Cu1 -0.00109 -0.00168 0.00003
Cu2 -0.00030 0.00100 0.00003
Cu3 0.01601 -0.00908 0.00014
Cu4 0.00049 -0.00069 -0.00006
Cu5 0.00266 -0.00126 -0.00009
Cu6 -0.00079 0.00093 0.00019
Cu7 0.00079 0.00141 -0.00012
Cu8 0.00019 -0.00064 0.00007

Cu3 moved by 0.01299 -0.00751 0.00000; energy -149285.057588
O1 -0.00042 0.00023 0.00013
O2 -0.00041 0.00007 -0.00040
O3 0.00031 -0.00063 0.00044
O4 -0.00003 -0.00010 -0.00011
O5 0.00012 -0.00024 -0.00003
O6 0.00062 -0.00063 0.00020
O7 0.00043 -0.00036 0.00015
O8 0.00696 -0.00431 -0.00002
O9 -0.00010 0.00017 0.00030
O10 0.00014 -0.00008 -0.00008
O11 0.00719 -0.00424 -0.00036
O12 0.00032 0.00067 -0.00087
O13 0.00058 0.00046 -0.00057
O14 0.00076 -0.00070 -0.00032
O15 0.00056 -0.00061 0.00057
O16 0.00008 0.00002 -0.00010
O17 0.00078 -0.00059 -0.00009
O18 0.00038 -0.00115 0.00108
O19 0.00024 -0.00014 0.00078
O20 -0.00017 0.00056 -0.00022
O21 0.00007 0.00020 0.00037
O22 -0.00006 -0.00006 -0.00012
O23 0.00048 0.00056 -0.00041
O24 -0.00065 0.00074 0.00022
Fe1 -0.00012 -0.00085 -0.00352
Fe2 0.00010 0.00017 0.00008
Fe3 0.00018 -0.00011 -0.00023
Fe4 0.00041 0.00008 0.00299
Fe5 -0.00020 0.00008 0.00011
Fe6 -0.00007 -0.00009 0.00010
Fe7 -0.00028 -0.00010 0.00247
Fe8 0.00006 0.00025 -0.00235
Ni1 0.00008 0.00004 -0.00016
Ni2 -0.00009 0.00007 0.00013
Ni3 0.00010 -0.00011 -0.00002
Ni4 0.00000 -0.00008 -0.00005
Ni5 -0.00015 -0.00003 -0.00009
Ni6 0.00004 -0.00007 -0.00008
Ni7 0.00005 0.00003 0.00006
Ni8 -0.00003 -0.00003 0.00001
Cu1 0.00084 0.00097 -0.00010
Cu2 -0.00019 0.00093 0.00002
Cu3 -0.01668 0.00993 -0.00009
Cu4 0.00061 -0.00067 0.00018
Cu5 -0.00180 0.00131 -0.00003
Cu6 -0.00075 0.00082 -0.00008
Cu7 -0.00048 -0.00158 0.00009
Cu8 0.00014 -0.00062 0.00006

Cu3 moved by 0.00157 0.00000 -0.01492; energy -149285.055084
O1 0.00100 0.00176 0.00472
O2 0.00046 0.00152 -0.00478
O3 0.00043 -0.00088 0.00406
O4 -0.00013 0.00008 0.00371
O5 0.00070 0.00018 -0.00468
O6 0.00006 -0.00027 0.00343
O7 0.00025 0.00024 0.00380
O8 0.00011 -0.00067 -0.15868
O9 -0.00034 0.00066 0.00402
O10 0.00015 -0.00028 0.00392
O11 0.00141 0.00017 -0.15515
O12 -0.00256 0.00041 0.00406
O13 -0.00152 0.00036 0.00442
O14 -0.00079 -0.00062 -0.00474
O15 0.00069 -0.00082 0.00417
O16 -0.00008 0.00028 0.00390
O17 -0.00015 -0.00048 -0.00450
O18 0.00128 -0.00233 0.00412
O19 0.00104 -0.00107 0.00442
O20 0.00039 0.00124 -0.00477
O21 -0.00023 0.00064 0.00408
O22 0.00012 -0.00017 0.00390
O23 0.00006 0.00048 -0.00485
O24 0.00084 0.00243 0.00431
Fe1 0.00713 -0.01293 -0.01099
Fe2 0.00037 -0.00032 -0.00522
Fe3 0.00595 0.01030 -0.00949
Fe4 -0.01439 -0.00021 -0.01008
Fe5 -0.00006 -0.00003 -0.00010
Fe6 0.00025 -0.00058 -0.00522
Fe7 -0.01194 0.00003 -0.00894
Fe8 0.00596 -0.01019 -0.00912
Ni1 0.00019 -0.00004 -0.00371
Ni2 -0.00015 0.00023 -0.00289
Ni3 -0.00008 0.00003 -0.00419
Ni4 -0.00006 -0.00010 -0.00108
Ni5 -0.00011 -0.00029 -0.00363
Ni6 0.00380 0.00630 -0.00736
Ni7 -0.00007 0.00018 -0.00298
Ni8 -0.00014 0.00029 -0.00376
Cu1 0.00006 -0.00040 0.00756
Cu2 -0.00025 0.00099 -0.00311
Cu3 0.00009 0.00458 0.35583
Cu4 0.00043 -0.00070 -0.00310
Cu5 0.00027 0.00012 0.00731
Cu6 -0.00071 0.00077 -0.00308
Cu7 -0.00006 -0.00019 0.00760
Cu8 0.00025 -0.00052 -0.00312

Cu3 moved by -0.00157 0.00000 0.01492; energy -149285.055080
O1 -0.00110 -0.00168 -0.00447
O2 -0.00067 -0.00081 0.00401
O3 0.00019 -0.00040 -0.00318
O4 0.00012 -0.00020 -0.00397
O5 -0.00001 0.00019 0.00452
O6 -0.00010 -0.00026 -0.00305
O7 -0.00024 -0.00046 -0.00358
O8 -0.00080 -0.00010 0.14480
O9 0.00014 -0.00030 -0.00338
O10 0.00007 0.00005 -0.00409
O11 -0.00041 -0.00069 0.16890
O12 0.00168 0.00042 -0.00377
O13 0.00167 0.00028 -0.00419
O14 -0.00032 0.00065 0.00387
O15 0.00044 -0.00043 -0.00308
O16 0.00011 -0.00017 -0.00412
O17 0.00017 0.00023 0.00454
O18 -0.00091 0.00168 -0.00402
O19 -0.00070 0.00178 -0.00422
O20 -0.00084 -0.00081 0.00404
O21 0.00036 -0.00022 -0.00337
O22 -0.00010 -0.00001 -0.00416
O23 0.00038 -0.00023 0.00444
O24 -0.00132 -0.00151 -0.00391
Fe1 -0.00721 0.01241 0.01052
Fe2 -0.00018 0.00063 0.00541
Fe3 -0.00608 -0.01055 0.00921
Fe4 0.01364 -0.00024 0.00951
Fe5 -0.00003 0.00002 0.00023
Fe6 -0.00034 0.00038 0.00545
Fe7 0.01206 -0.00005 0.00886
Fe8 -0.00602 0.01039 0.00968
Ni1 -0.00017 -0.00004 0.00352
Ni2 -0.00002 -0.00008 0.00315
Ni3 -0.00003 -0.00008 0.00416
Ni4 0.00005 -0.00013 0.00103
Ni5 0.00008 0.00003 0.00344
Ni6 -0.00368 -0.00613 0.00698
Ni7 0.00013 -0.00011 0.00311
Ni8 0.00013 -0.00013 0.00369
Cu1 -0.00032 -0.00033 -0.00762
Cu2 -0.00025 0.00094 0.00316
Cu3 -0.00057 -0.00330 -0.35663
Cu4 0.00068 -0.00066 0.00322
Cu5 0.00060 -0.00007 -0.00744
Cu6 -0.00082 0.00099 0.00319
Cu7 0.00036 0.00002 -0.00763
Cu8 0.00008 -0.00075 0.00325

Cu4 moved by 0.00002 -0.01500 0.00000; energy -149285.057583
O1 -0.00009 0.00004 0.00014
O2 -0.00011 0.00038 -0.00032
O3 0.00007 -0.00177 -0.00002
O4 0.00041 -0.00054 0.00050
O5 0.00033 -0.00057 -0.00007
O6 -0.00007 -0.00132 0.00050
O7 0.00000 -0.00017 0.00017
O8 -0.00012 -0.00022 -0.00021
O9 -0.00025 -0.00901 -0.00149
O10 -0.00022 0.00035 0.00019
O11 0.00046 0.00027 -0.00018
O12 -0.00043 -0.00874 -0.00031
O13 0.00008 0.00039 0.00013
O14 -0.00057 0.00002 -0.00036
O15 0.00130 -0.00060 0.00025
O16 0.00005 -0.00042 -0.00032
O17 0.00061 -0.00061 0.00105
O18 0.00081 -0.00035 0.00034
O19 0.00020 0.00036 0.00013
O20 -0.00021 0.00022 -0.00032
O21 -0.00027 0.00037 0.00014
O22 -0.00039 -0.00035 -0.00085
O23 -0.00042 -0.00054 -0.00124
O24 -0.00079 0.00042 0.00031
Fe1 -0.00008 -0.00020 -0.00020
Fe2 0.00029 -0.00006 0.00037
Fe3 -0.00038 0.00050 -0.00270
Fe4 -0.00031 -0.00024 -0.00026
Fe5 0.00030 -0.00023 0.00011
Fe6 0.00099 -0.00180 -0.00358
Fe7 -0.00010 0.00013 -0.00030
Fe8 0.00009 -0.00020 0.00262
Ni1 0.00001 0.00014 -0.00011
Ni2 0.00015 0.00075 0.00322
Ni3 -0.00008 -0.00021 -0.00011
Ni4 0.00000 -0.00010 -0.00004
Ni5 -0.00013 -0.00024 -0.00019
Ni6 0.00004 0.00002 -0.00012
Ni7 -0.00040 -0.00013 0.00004
Ni8 0.00011 0.00010 -0.00001
Cu1 -0.00013 -0.00043 -0.00006
Cu2 -0.00011 0.00326 0.00004
Cu3 -0.00033 0.00045 -0.00005
Cu4 -0.00018 0.02135 0.00315
Cu5 0.00047 -0.00001 -0.00021
Cu6 -0.00238 0.00070 -0.00001
Cu7 0.00010 -0.00013 0.00008
Cu8 0.00161 -0.00087 0.00017

Cu4 moved by -0.00002 0.01500 0.00000; energy -149285.057562
O1 -0.00001 0.00005 0.00012
O2 -0.00010 0.00035 -0.00038
O3 0.00058 0.00055 0.00074
O4 -0.00041 0.00037 -0.00076
O5 0.00034 0.00094 -0.00015
O6 0.00000 0.00080 0.00004
O7 0.00002 -0.00004 0.00006
O8 -0.00013 -0.00020 -0.00026
O9 0.00005 0.00949 0.00178
O10 0.00039 -0.00059 -0.00034
O11 0.00034 -0.00074 -0.00021
O12 -0.00048 0.00961 0.00090
O13 0.00007 0.00024 0.00009
O14 -0.00055 0.00000 -0.00045
O15 -0.00020 -0.00065 0.00073
O16 -0.00001 0.00054 0.00010
O17 -0.00059 0.00043 -0.00107
O18 -0.00042 -0.00029 -0.00013
O19 0.00012 0.00034 0.00006
O20 -0.00023 0.00020 -0.00034
O21 0.00039 0.00005 0.00046
O22 0.00043 0.00022 0.00060
O23 0.00086 0.00072 0.00077
O24 0.00033 0.00049 0.00021
Fe1 -0.00007 -0.00019 -0.00010
Fe2 -0.00006 0.00038 -0.00007
Fe3 0.00026 -0.00040 0.00221
Fe4 -0.00031 -0.00021 -0.00017
Fe5 -0.00017 0.00023 0.00006
Fe6 -0.00099 0.00128 0.00382
Fe7 0.00005 -0.00015 -0.00003
Fe8 -0.00014 0.00006 -0.00227
Ni1 0.00001 -0.00022 -0.00007
Ni2 -0.00031 -0.00049 -0.00292
Ni3 -0.00003 0.00017 0.00006
Ni4 0.00000 -0.00012 0.00000
Ni5 0.00011 -0.00003 0.00001
Ni6 0.00002 0.00002 -0.00010
Ni7 0.00035 0.00021 0.00007
Ni8 -0.00013 0.00007 -0.00006
Cu1 -0.00013 -0.00030 -0.00001
Cu2 -0.00038 -0.00140 0.00001
Cu3 -0.00034 0.00040 0.00000
Cu4 0.00128 -0.02270 -0.00301
Cu5 0.00039 0.00006 0.00009
Cu6 0.00086 0.00105 0.00012
Cu7 0.00019 -0.00004 -0.00011
Cu8 -0.00128 -0.00040 -0.00004

Cu4 moved by -0.01299 0.00751 0.00000; energy -149285.057560
O1 0.00003 0.00001 0.00012
O2 -0.00009 0.00036 -0.00037
O3 0.00072 0.00002 0.00062
O4 -0.00016 0.00051 -0.00075
O5 -0.00032 0.00056 -0.00014
O6 0.00026 0.00029 0.00000
O7 -0.00007 -0.00008 0.00007
O8 -0.00012 -0.00020 -0.00023
O9 -0.00830 0.00471 0.00164
O10 -0.00039 -0.00034 0.00066
O11 -0.00047 -0.00048 0.00082
O12 -0.00841 0.00505 0.00075
O13 0.00004 0.00029 0.00010
O14 -0.00056 -0.00001 -0.00045
O15 -0.00060 -0.00026 0.00083
O16 -0.00038 0.00033 0.00011
O17 -0.00014 0.00068 -0.00106
O18 -0.00073 0.00018 -0.00008
O19 0.00020 0.00039 0.00007
O20 -0.00022 0.00022 -0.00036
O21 0.00003 -0.00015 0.00045
O22 0.00028 -0.00055 -0.00038
O23 0.00068 -0.00010 -0.00025
O24 -0.00054 -0.00001 0.00022
Fe1 -0.00006 -0.00020 -0.00012
Fe2 -0.00002 0.00040 -0.00006
Fe3 0.00010 -0.00049 0.00220
Fe4 -0.00033 -0.00022 -0.00018
Fe5 0.00005 0.00014 -0.00238
Fe6 -0.00078 0.00137 0.00380
Fe7 0.00011 -0.00012 -0.00004
Fe8 -0.00012 0.00027 0.00018
Ni1 -0.00014 -0.00009 0.00000
Ni2 -0.00038 -0.00010 0.00013
Ni3 -0.00023 0.00005 0.00006
Ni4 -0.00001 -0.00012 0.00000
Ni5 0.00014 -0.00023 -0.00008
Ni6 0.00003 0.00003 -0.00010
Ni7 0.00063 -0.00005 -0.00302
Ni8 0.00007 0.00018 -0.00007
Cu1 -0.00019 -0.00033 -0.00002
Cu2 -0.00121 -0.00033 0.00009
Cu3 -0.00039 0.00042 -0.00013
Cu4 0.01924 -0.01231 -0.00277
Cu5 0.00042 0.00008 0.00008
Cu6 0.00140 -0.00022 0.00007
Cu7 0.00017 -0.00010 0.00000
Cu8 0.00069 0.00074 -0.00001

Cu4 moved by 0.01299 -0.00751 0.00000; energy -149285.057585
O1 -0.00012 0.00008 0.00014
O2 -0.00012 0.00037 -0.00034
O3 -0.00007 -0.00126 0.00016
O4 0.00018 -0.00067 0.00049
O5 0.00101 -0.00018 -0.00008
O6 -0.00031 -0.00082 0.00049
O7 0.00008 -0.00013 0.00016
O8 -0.00013 -0.00021 -0.00024
O9 0.00800 -0.00428 -0.00135
O10 0.00055 0.00012 -0.00081
O11 0.00127 0.00000 -0.00120
O12 0.00752 -0.00416 -0.00016
O13 0.00010 0.00035 0.00012
O14 -0.00057 0.00003 -0.00036
O15 0.00168 -0.00098 0.00010
O16 0.00040 -0.00022 -0.00033
O17 0.00014 -0.00088 0.00104
O18 0.00111 -0.00081 0.00036
O19 0.00013 0.00032 0.00012
O20 -0.00022 0.00020 -0.00031
O21 0.00010 0.00058 0.00015
O22 -0.00023 0.00042 0.00014
O23 -0.00025 0.00029 -0.00024
O24 0.00008 0.00092 0.00030
Fe1 -0.00009 -0.00019 -0.00018
Fe2 0.00017 -0.00013 0.00036
Fe3 -0.00034 0.00053 -0.00269
Fe4 -0.00029 -0.00023 -0.00025
Fe5 0.00009 -0.00021 0.00249
Fe6 0.00091 -0.00181 -0.00357
Fe7 -0.00008 0.00015 -0.00029
Fe8 0.00002 -0.00037 0.00025
Ni1 0.00016 0.00001 -0.00019
Ni2 0.00028 0.00035 0.00010
Ni3 0.00012 -0.00009 -0.00011
Ni4 0.00000 -0.00011 -0.00004
Ni5 -0.00016 -0.00004 -0.00010
Ni6 0.00003 0.00002 -0.00012
Ni7 -0.00066 0.00018 0.00319
Ni8 -0.00009 -0.00002 -0.00001
Cu1 -0.00007 -0.00040 -0.00005
Cu2 0.00071 0.00224 -0.00004
Cu3 -0.00027 0.00043 0.00008
Cu4 -0.01814 0.01096 0.00292
Cu5 0.00045 -0.00003 -0.00020
Cu6 -0.00288 0.00194 0.00004
Cu7 0.00012 -0.00008 -0.00003
Cu8 -0.00036 -0.00201 0.00014

Cu4 moved by 0.00157 0.00000 -0.01492; energy -149285.055095
O1 0.00013 0.00023 0.00424
O2 -0.00040 -0.00007 0.00340
O3 0.00093 0.00059 -0.00407
O4 0.00075 -0.00152 0.00392
O5 0.00041 0.00018 0.00321
O6 0.00034 -0.00030 -0.00424
O7 0.00010 0.00012 0.00437
O8 0.00008 0.00016 0.00349
O9 0.00035 0.00111 -0.15270
O10 -0.00190 -0.00019 0.00416
O11 -0.00174 -0.00023 0.00375
O12 -0.00015 0.00110 -0.16004
O13 -0.00012 0.00003 0.00400
O14 -0.00041 0.00042 0.00333
O15 -0.00069 -0.00063 -0.00398
O16 -0.00023 0.00062 0.00371
O17 0.00112 -0.00212 0.00410
O18 0.00012 -0.00075 -0.00435
O19 0.00002 0.00009 0.00395
O20 -0.00053 -0.00028 0.00344
O21 -0.00001 0.00048 -0.00398
O22 0.00104 0.00174 0.00430
O23 0.00131 0.00208 0.00392
O24 -0.00034 0.00089 -0.00429
Fe1 0.00018 0.00009 -0.00567
Fe2 0.00002 0.00028 -0.00072
Fe3 0.00589 -0.01029 -0.00963
Fe4 -0.00011 0.00009 -0.00574
Fe5 -0.01192 0.00005 -0.00883
Fe6 0.00799 -0.01395 -0.01152
Fe7 0.00000 -0.00005 -0.00036
Fe8 0.00594 0.01040 -0.00915
Ni1 0.00018 -0.00007 -0.00385
Ni2 0.00384 0.00681 -0.00727
Ni3 -0.00005 0.00007 -0.00429
Ni4 -0.00007 -0.00031 -0.00303
Ni5 -0.00008 -0.00022 -0.00375
Ni6 -0.00001 -0.00017 -0.00310
Ni7 -0.00782 0.00007 -0.00682
Ni8 -0.00011 0.00018 -0.00392
Cu1 -0.00012 -0.00034 -0.00327
Cu2 -0.00004 0.00096 0.00760
Cu3 -0.00048 0.00040 -0.00319
Cu4 -0.00315 0.00228 0.35406
Cu5 0.00049 -0.00012 -0.00324
Cu6 -0.00098 0.00094 0.00762
Cu7 0.00023 0.00005 -0.00325
Cu8 -0.00006 -0.00072 0.00771

Cu4 moved by -0.00157 0.00000 0.01492; energy -149285.055092
O1 -0.00023 -0.00015 -0.00398
O2 0.00019 0.00080 -0.00411
O3 -0.00029 -0.00185 0.00503
O4 -0.00077 0.00140 -0.00419
O5 0.00027 0.00020 -0.00346
O6 -0.00039 -0.00023 0.00454
O7 -0.00009 -0.00033 -0.00415
O8 -0.00033 -0.00057 -0.00397
O9 -0.00045 -0.00045 0.16738
O10 0.00213 -0.00005 -0.00432
O11 0.00248 -0.00023 -0.00413
O12 -0.00103 -0.00020 0.14681
O13 0.00027 0.00060 -0.00379
O14 -0.00071 -0.00040 -0.00414
O15 0.00180 -0.00061 0.00515
O16 0.00026 -0.00050 -0.00392
O17 -0.00108 0.00187 -0.00411
O18 0.00027 0.00010 0.00439
O19 0.00030 0.00062 -0.00376
O20 0.00009 0.00070 -0.00412
O21 0.00014 -0.00008 0.00478
O22 -0.00101 -0.00192 -0.00456
O23 -0.00085 -0.00184 -0.00439
O24 -0.00013 0.00004 0.00463
Fe1 -0.00033 -0.00048 0.00538
Fe2 0.00016 0.00004 0.00090
Fe3 -0.00590 0.01004 0.00899
Fe4 -0.00051 -0.00055 0.00532
Fe5 0.01171 -0.00005 0.00881
Fe6 -0.00814 0.01388 0.01192
Fe7 0.00000 0.00002 0.00012
Fe8 -0.00588 -0.01019 0.00936
Ni1 -0.00016 -0.00001 0.00367
Ni2 -0.00407 -0.00679 0.00769
Ni3 -0.00006 -0.00011 0.00426
Ni4 0.00006 0.00008 0.00299
Ni5 0.00007 -0.00003 0.00357
Ni6 0.00007 0.00021 0.00289
Ni7 0.00802 0.00000 0.00710
Ni8 0.00009 -0.00002 0.00385
Cu1 -0.00014 -0.00039 0.00321
Cu2 -0.00046 0.00098 -0.00755
Cu3 -0.00019 0.00045 0.00314
Cu4 0.00447 -0.00404 -0.35446
Cu5 0.00038 0.00016 0.00313
Cu6 -0.00056 0.00082 -0.00751
Cu7 0.00006 -0.00023 0.00323
Cu8 0.00039 -0.00055 -0.00760

Cu5 moved by 0.00002 -0.01500 0.00000; energy -149285.057605
O1 -0.00002 -0.00038 -0.00003
O2 -0.00041 0.00037 -0.00062
O3 0.00033 -0.00063 0.00044
O4 0.00000 0.00002 -0.00011
O5 -0.00008 0.00019 -0.00002
O6 -0.00065 -0.00086 -0.00082
O7 -0.00044 -0.00054 -0.00085
O8 0.00057 -0.00038 -0.00036
O9 -0.00012 0.00020 0.00035
O10 0.00016 -0.00011 -0.00006
O11 0.00088 -0.00024 -0.00008
O12 0.00017 -0.00011 0.00119
O13 0.00051 -0.00012 0.00092
O14 -0.00057 -0.00782 -0.00203
O15 0.00056 -0.00064 0.00056
O16 -0.00003 0.00005 -0.00010
O17 0.00007 -0.00801 -0.00063
O18 0.00023 0.00020 0.00006
O19 -0.00002 0.00071 0.00031
O20 -0.00032 -0.00032 -0.00067
O21 0.00006 0.00023 0.00037
O22 0.00000 -0.00017 -0.00010
O23 0.00018 -0.00069 -0.00005
O24 -0.00023 -0.00027 0.00022
Fe1 -0.00029 0.00010 -0.00011
Fe2 0.00011 0.00015 0.00008
Fe3 -0.00007 -0.00001 -0.00032
Fe4 0.00025 -0.00115 -0.00363
Fe5 0.00004 -0.00005 0.00261
Fe6 -0.00004 -0.00013 0.00009
Fe7 -0.00016 0.00024 -0.00269
Fe8 0.00011 -0.00008 0.00017
Ni1 0.00018 -0.00005 -0.00006
Ni2 -0.00008 0.00009 0.00012
Ni3 -0.00018 -0.00011 -0.00010
Ni4 0.00025 0.00013 0.00303
Ni5 -0.00003 -0.00033 -0.00015
Ni6 0.00007 0.00019 -0.00004
Ni7 0.00003 0.00003 0.00004
Ni8 -0.00002 0.00029 -0.00005
Cu1 0.00118 -0.00056 0.00005
Cu2 -0.00029 0.00093 0.00013
Cu3 -0.00188 0.00033 -0.00009
Cu4 0.00059 -0.00072 -0.00008
Cu5 -0.00033 0.01766 0.00309
Cu6 -0.00077 0.00091 0.00004
Cu7 0.00029 0.00233 -0.00003
Cu8 0.00016 -0.00070 0.00005

Cu5 moved by -0.00002 0.01500 0.00000; energy -149285.057606
O1 -0.00009 0.00046 0.00031
O2 0.00019 0.00032 0.00002
O3 0.00030 -0.00065 0.00044
O4 -0.00001 -0.00015 -0.00014
O5 0.00075 0.00020 -0.00032
O6 0.00063 0.00039 0.00119
O7 0.00044 0.00027 0.00107
O8 -0.00081 -0.00001 -0.00001
O9 -0.00009 0.00017 0.00029
O10 0.00007 -0.00013 -0.00010
O11 -0.00014 -0.00023 -0.00041
O12 -0.00103 0.00088 -0.00088
O13 -0.00038 0.00079 -0.00070
O14 -0.00063 0.00775 0.00147
O15 0.00057 -0.00061 0.00053
O16 0.00006 0.00006 -0.00011
O17 0.00000 0.00772 0.00026
O18 0.00009 -0.00085 0.00006
O19 0.00039 -0.00001 -0.00013
O20 -0.00017 0.00068 0.00019
O21 0.00007 0.00018 0.00034
O22 0.00002 -0.00001 -0.00016
O23 0.00029 0.00093 -0.00061
O24 -0.00023 0.00120 0.00019
Fe1 0.00040 -0.00049 -0.00015
Fe2 0.00007 0.00016 0.00011
Fe3 0.00006 -0.00012 -0.00004
Fe4 -0.00093 0.00101 0.00316
Fe5 -0.00007 0.00029 -0.00246
Fe6 -0.00005 -0.00008 0.00014
Fe7 0.00021 -0.00050 0.00248
Fe8 -0.00032 0.00017 0.00016
Ni1 -0.00015 -0.00004 -0.00013
Ni2 -0.00008 0.00006 0.00014
Ni3 0.00007 0.00008 0.00006
Ni4 -0.00026 -0.00047 -0.00311
Ni5 0.00001 0.00007 -0.00002
Ni6 -0.00005 -0.00015 -0.00023
Ni7 0.00004 0.00004 0.00009
Ni8 0.00000 -0.00013 -0.00003
Cu1 -0.00143 -0.00016 -0.00011
Cu2 -0.00020 0.00101 -0.00008
Cu3 0.00121 0.00052 0.00004
Cu4 0.00052 -0.00065 0.00019
Cu5 0.00119 -0.01762 -0.00312
Cu6 -0.00077 0.00085 0.00007
Cu7 0.00000 -0.00245 0.00000
Cu8 0.00017 -0.00057 0.00008

Cu5 moved by -0.01299 0.00751 0.00000; energy -149285.057590
O1 -0.00046 0.00030 0.00012
O2 -0.00018 -0.00002 -0.00037
O3 0.00031 -0.00064 0.00045
O4 -0.00003 -0.00010 -0.00011
O5 0.00009 -0.00022 -0.00006
O6 0.00044 -0.00048 0.00021
O7 0.00037 -0.00030 0.00013
O8 -0.00138 0.00060 -0.00015
O9 -0.00009 0.00017 0.00031
O10 0.00014 -0.00008 -0.00008
O11 -0.00041 0.00018 -0.00029
O12 -0.00059 0.00119 -0.00087
O13 -0.00003 0.00081 -0.00056
O14 -0.00766 0.00409 -0.00063
O15 0.00058 -0.00062 0.00058
O16 0.00009 0.00002 -0.00009
O17 -0.00686 0.00383 -0.00063
O18 -0.00065 -0.00056 0.00109
O19 -0.00033 0.00022 0.00080
O20 0.00004 0.00047 -0.00020
O21 0.00007 0.00020 0.00037
O22 -0.00005 -0.00006 -0.00012
O23 0.00049 0.00055 -0.00043
O24 -0.00087 0.00083 0.00023
Fe1 -0.00069 -0.00059 -0.00351
Fe2 0.00010 0.00017 0.00007
Fe3 0.00009 -0.00017 -0.00017
Fe4 -0.00038 0.00047 0.00299
Fe5 -0.00018 0.00022 0.00004
Fe6 -0.00007 -0.00009 0.00010
Fe7 0.00010 -0.00033 0.00247
Fe8 0.00007 0.00021 -0.00236
Ni1 0.00003 0.00007 -0.00016
Ni2 -0.00009 0.00007 0.00013
Ni3 0.00008 -0.00012 -0.00004
Ni4 -0.00002 -0.00007 -0.00005
Ni5 -0.00016 -0.00004 -0.00010
Ni6 0.00005 0.00000 -0.00012
Ni7 0.00004 0.00004 0.00006
Ni8 -0.00008 0.00000 0.00001
Cu1 0.00051 0.00112 -0.00010
Cu2 -0.00022 0.00095 0.00002
Cu3 0.00189 -0.00087 0.00002
Cu4 0.00054 -0.00063 0.00017
Cu5 0.01682 -0.00944 0.00076
Cu6 -0.00083 0.00086 -0.00008
Cu7 -0.00083 -0.00141 0.00010
Cu8 0.00011 -0.00061 0.00005

Cu5 moved by 0.01299 -0.00751 0.00000; energy -149285.057601
O1 0.00037 -0.00021 0.00015
O2 -0.00004 0.00071 -0.00023
O3 0.00031 -0.00064 0.00043
O4 0.00002 -0.00003 -0.00015
O5 0.00059 0.00061 -0.00028
O6 -0.00045 0.00000 0.00018
O7 -0.00038 0.00005 0.00007
O8 0.00116 -0.00096 -0.00016
O9 -0.00011 0.00020 0.00033
O10 0.00009 -0.00015 -0.00008
O11 0.00115 -0.00066 -0.00027
O12 -0.00024 -0.00041 0.00117
O13 0.00015 -0.00015 0.00077
O14 0.00651 -0.00413 0.00008
O15 0.00056 -0.00062 0.00051
O16 -0.00005 0.00009 -0.00012
O17 0.00687 -0.00410 0.00026
O18 0.00097 -0.00007 -0.00099
O19 0.00070 0.00047 -0.00061
O20 -0.00050 -0.00007 -0.00036
O21 0.00006 0.00022 0.00034
O22 0.00007 -0.00012 -0.00015
O23 -0.00002 -0.00031 -0.00015
O24 0.00039 0.00009 0.00019
Fe1 0.00082 0.00012 0.00318
Fe2 0.00008 0.00015 0.00012
Fe3 -0.00019 -0.00002 -0.00020
Fe4 -0.00044 -0.00071 -0.00345
Fe5 0.00020 -0.00003 0.00004
Fe6 -0.00002 -0.00012 0.00013
Fe7 0.00007 0.00014 -0.00268
Fe8 -0.00030 -0.00006 0.00276
Ni1 -0.00001 -0.00015 -0.00003
Ni2 -0.00008 0.00008 0.00013
Ni3 -0.00019 0.00008 0.00000
Ni4 -0.00004 -0.00025 0.00002
Ni5 0.00014 -0.00022 -0.00007
Ni6 0.00002 0.00007 -0.00015
Ni7 0.00002 0.00004 0.00007
Ni8 0.00006 0.00016 -0.00009
Cu1 -0.00076 -0.00184 0.00003
Cu2 -0.00027 0.00098 0.00003
Cu3 -0.00256 0.00171 -0.00007
Cu4 0.00057 -0.00073 -0.00006
Cu5 -0.01596 0.00949 -0.00078
Cu6 -0.00072 0.00090 0.00019
Cu7 0.00112 0.00126 -0.00013
Cu8 0.00022 -0.00067 0.00008

Cu5 moved by 0.00157 0.00000 -0.01492; energy -149285.055102
O1 0.00020 0.00034 0.00383
O2 0.00050 0.00137 -0.00478
O3 0.00044 -0.00092 0.00407
O4 -0.00018 0.00012 0.00371
O5 0.00017 0.00056 -0.00471
O6 0.00107 0.00173 0.00425
O7 0.00101 0.00171 0.00471
O8 -0.00025 -0.00089 -0.00456
O9 -0.00038 0.00069 0.00403
O10 0.00020 -0.00033 0.00392
O11 0.00027 -0.00063 -0.00471
O12 0.00065 -0.00158 0.00423
O13 0.00097 -0.00111 0.00441
O14 -0.00059 0.00019 -0.15743
O15 0.00073 -0.00086 0.00417
O16 -0.00006 0.00031 0.00375
O17 0.00104 0.00051 -0.15423
O18 -0.00195 -0.00033 0.00392
O19 -0.00150 0.00048 0.00441
O20 0.00033 0.00129 -0.00474
O21 -0.00023 0.00068 0.00408
O22 0.00011 -0.00022 0.00405
O23 0.00059 0.00005 -0.00484
O24 -0.00015 0.00046 0.00349
Fe1 -0.01419 -0.00020 -0.01000
Fe2 0.00038 -0.00030 -0.00525
Fe3 -0.00006 -0.00009 -0.00036
Fe4 0.00682 -0.01285 -0.01103
Fe5 0.00591 0.01030 -0.00919
Fe6 0.00021 -0.00056 -0.00521
Fe7 0.00599 -0.01031 -0.00937
Fe8 -0.01188 0.00008 -0.00864
Ni1 -0.00008 0.00012 -0.00370
Ni2 -0.00017 0.00022 -0.00288
Ni3 -0.00017 -0.00015 -0.00369
Ni4 0.00374 0.00616 -0.00728
Ni5 -0.00001 -0.00013 -0.00415
Ni6 -0.00001 0.00003 -0.00116
Ni7 -0.00004 0.00017 -0.00299
Ni8 0.00014 0.00012 -0.00378
Cu1 -0.00031 -0.00050 0.00758
Cu2 -0.00019 0.00112 -0.00310
Cu3 -0.00055 0.00057 0.00734
Cu4 0.00063 -0.00083 -0.00312
Cu5 0.00119 0.00340 0.35356
Cu6 -0.00092 0.00089 -0.00305
Cu7 0.00031 -0.00006 0.00757
Cu8 0.00019 -0.00065 -0.00313

Cu5 moved by -0.00157 0.00000 0.01492; energy -149285.055095
O1 -0.00030 -0.00026 -0.00357
O2 -0.00072 -0.00065 0.00401
O3 0.00019 -0.00036 -0.00319
O4 0.00017 -0.00024 -0.00397
O5 0.00050 -0.00019 0.00455
O6 -0.00111 -0.00225 -0.00389
O7 -0.00100 -0.00193 -0.00449
O8 0.00001 0.00048 0.00402
O9 0.00018 -0.00033 -0.00339
O10 0.00003 0.00010 -0.00409
O11 0.00046 0.00017 0.00440
O12 -0.00153 0.00240 -0.00394
O13 -0.00081 0.00175 -0.00419
O14 -0.00100 -0.00045 0.14332
O15 0.00041 -0.00039 -0.00308
O16 0.00010 -0.00020 -0.00397
O17 -0.00075 -0.00083 0.16829
O18 0.00233 -0.00032 -0.00383
O19 0.00182 0.00023 -0.00421
O20 -0.00076 -0.00088 0.00400
O21 0.00036 -0.00026 -0.00337
O22 -0.00009 0.00004 -0.00431
O23 -0.00013 0.00020 0.00443
O24 -0.00032 0.00047 -0.00306
Fe1 0.01392 -0.00019 0.00956
Fe2 -0.00020 0.00061 0.00544
Fe3 -0.00002 -0.00004 -0.00010
Fe4 -0.00738 0.01227 0.01043
Fe5 -0.00606 -0.01042 0.00950
Fe6 -0.00030 0.00036 0.00544
Fe7 -0.00606 0.01041 0.00931
Fe8 0.01201 0.00001 0.00918
Ni1 0.00010 -0.00019 0.00352
Ni2 0.00000 -0.00007 0.00313
Ni3 0.00006 0.00010 0.00366
Ni4 -0.00368 -0.00626 0.00707
Ni5 -0.00001 -0.00014 0.00396
Ni6 0.00007 0.00002 0.00093
Ni7 0.00011 -0.00010 0.00312
Ni8 -0.00015 0.00004 0.00371
Cu1 0.00006 -0.00023 -0.00764
Cu2 -0.00031 0.00081 0.00316
Cu3 -0.00012 0.00028 -0.00740
Cu4 0.00047 -0.00053 0.00324
Cu5 -0.00010 -0.00297 -0.35449
Cu6 -0.00062 0.00086 0.00316
Cu7 -0.00002 -0.00012 -0.00759
Cu8 0.00014 -0.00062 0.00325

Cu6 moved by 0.00002 -0.01500 0.00000; energy -149285.057589
O1 -0.00004 -0.00004 0.00009
O2 -0.00009 0.00038 -0.00039
O3 -0.00045 -0.00078 0.00054
O4 0.00017 0.00030 -0.00029
O5 -0.00027 -0.00034 -0.00115
O6 -0.00054 -0.00029 0.00009
O7 -0.00004 -0.00010 0.00009
O8 -0.00014 -0.00020 -0.00024
O9 0.00017 0.00021 0.00060
O10 0.00057 -0.00045 0.00081
O11 0.00101 -0.00083 0.00081
O12 0.00000 0.00041 0.00005
O13 0.00012 0.00032 0.00010
O14 -0.00056 0.00000 -0.00042
O15 0.00039 -0.00862 0.00206
O16 -0.00046 -0.00046 -0.00098
O17 -0.00002 0.00041 -0.00002
O18 0.00021 -0.00835 0.00069
O19 0.00016 0.00043 0.00009
O20 -0.00021 0.00024 -0.00035
O21 0.00023 -0.00037 0.00062
O22 0.00003 -0.00052 0.00008
O23 0.00023 -0.00064 -0.00026
O24 -0.00021 -0.00038 0.00005
Fe1 -0.00007 -0.00022 -0.00012
Fe2 -0.00050 -0.00086 0.00351
Fe3 -0.00019 -0.00016 -0.00023
Fe4 -0.00032 -0.00022 -0.00020
Fe5 -0.00010 -0.00003 -0.00247
Fe6 0.00073 0.00011 0.00040
Fe7 0.00017 0.00027 0.00243
Fe8 0.00004 0.00007 0.00027
Ni1 0.00018 -0.00014 -0.00002
Ni2 -0.00015 0.00023 0.00001
Ni3 -0.00018 -0.00002 -0.00006
Ni4 0.00000 -0.00012 0.00000
Ni5 0.00000 -0.00034 -0.00003
Ni6 0.00003 0.00004 -0.00010
Ni7 -0.00029 0.00043 -0.00301
Ni8 -0.00003 0.00027 0.00000
Cu1 -0.00017 -0.00040 0.00011
Cu2 0.00124 0.00083 0.00009
Cu3 -0.00029 0.00039 -0.00013
Cu4 -0.00081 -0.00085 -0.00002
Cu5 0.00043 0.00005 -0.00004
Cu6 -0.00023 0.01891 -0.00311
Cu7 0.00015 -0.00015 0.00000
Cu8 0.00004 0.00175 0.00009

Cu6 moved by -0.00002 0.01500 0.00000; energy -149285.057615
O1 -0.00005 0.00012 0.00017
O2 -0.00012 0.00035 -0.00032
O3 0.00106 -0.00047 0.00024
O4 -0.00022 -0.00043 0.00005
O5 0.00094 0.00065 0.00092
O6 0.00051 -0.00025 0.00040
O7 0.00006 -0.00011 0.00014
O8 -0.00011 -0.00022 -0.00023
O9 -0.00036 0.00011 -0.00007
O10 -0.00033 0.00016 -0.00096
O11 -0.00028 0.00042 -0.00119
O12 -0.00087 0.00043 0.00036
O13 0.00003 0.00031 0.00012
O14 -0.00056 0.00003 -0.00038
O15 0.00083 0.00729 -0.00124
O16 0.00050 0.00060 0.00077
O17 0.00012 -0.00065 -0.00001
O18 0.00014 0.00766 -0.00024
O19 0.00017 0.00027 0.00010
O20 -0.00022 0.00019 -0.00032
O21 -0.00004 0.00073 -0.00010
O22 0.00000 0.00033 -0.00035
O23 0.00020 0.00088 -0.00022
O24 -0.00028 0.00130 0.00055
Fe1 -0.00008 -0.00017 -0.00018
Fe2 0.00074 0.00147 -0.00326
Fe3 0.00033 0.00003 -0.00018
Fe4 -0.00030 -0.00023 -0.00023
Fe5 -0.00005 0.00027 0.00257
Fe6 -0.00107 -0.00031 -0.00021
Fe7 -0.00023 -0.00053 -0.00269
Fe8 -0.00009 0.00001 0.00002
Ni1 -0.00016 0.00007 -0.00017
Ni2 0.00002 -0.00008 0.00029
Ni3 0.00007 -0.00003 0.00003
Ni4 -0.00001 -0.00011 -0.00005
Ni5 -0.00002 0.00008 -0.00016
Ni6 0.00003 0.00001 -0.00012
Ni7 0.00036 -0.00048 0.00318
Ni8 0.00002 -0.00011 -0.00007
Cu1 -0.00009 -0.00033 -0.00017
Cu2 -0.00173 0.00110 -0.00004
Cu3 -0.00038 0.00047 0.00008
Cu4 0.00190 -0.00050 0.00014
Cu5 0.00044 -0.00001 -0.00008
Cu6 -0.00131 -0.01716 0.00315
Cu7 0.00014 -0.00002 -0.00003
Cu8 0.00029 -0.00296 0.00004

Cu6 moved by -0.01299 0.00751 0.00000; energy -149285.057619
O1 -0.00012 0.00009 0.00017
O2 -0.00011 0.00037 -0.00033
O3 -0.00020 -0.00121 0.00022
O4 -0.00075 -0.00023 0.00076
O5 0.00075 -0.00016 -0.00011
O6 -0.00030 -0.00072 0.00042
O7 0.00008 -0.00015 0.00013
O8 -0.00011 -0.00022 -0.00023
O9 -0.00051 0.00054 -0.00016
O10 0.00012 0.00041 -0.00095
O11 0.00014 0.00067 -0.00118
O12 -0.00113 0.00086 0.00052
O13 0.00010 0.00035 0.00013
O14 -0.00056 0.00002 -0.00036
O15 -0.00642 0.00311 -0.00141
O16 0.00043 0.00006 0.00008
O17 -0.00068 -0.00041 0.00103
O18 -0.00673 0.00370 -0.00039
O19 0.00014 0.00031 0.00012
O20 -0.00021 0.00020 -0.00030
O21 0.00026 0.00039 -0.00005
O22 -0.00035 0.00012 -0.00035
O23 -0.00042 0.00052 -0.00021
O24 -0.00003 0.00085 0.00041
Fe1 -0.00010 -0.00018 -0.00019
Fe2 0.00080 0.00096 -0.00022
Fe3 0.00058 -0.00011 -0.00279
Fe4 -0.00028 -0.00024 -0.00025
Fe5 -0.00030 0.00014 0.00257
Fe6 -0.00161 0.00000 -0.00330
Fe7 -0.00027 -0.00030 -0.00007
Fe8 0.00010 0.00011 0.00000
Ni1 0.00000 0.00016 -0.00017
Ni2 -0.00001 -0.00009 0.00030
Ni3 0.00010 -0.00014 -0.00005
Ni4 0.00000 -0.00010 -0.00005
Ni5 -0.00018 -0.00002 -0.00017
Ni6 0.00002 0.00002 -0.00012
Ni7 0.00034 -0.00051 0.00319
Ni8 -0.00006 -0.00004 0.00000
Cu1 -0.00011 -0.00038 -0.00005
Cu2 0.00038 0.00232 -0.00002
Cu3 -0.00036 0.00048 0.00007
Cu4 0.00253 -0.00197 0.00005
Cu5 0.00038 0.00001 -0.00021
Cu6 0.01515 -0.00767 0.00343
Cu7 0.00009 -0.00005 -0.00004
Cu8 -0.00067 -0.00170 0.00015

Cu6 moved by 0.01299 -0.00751 0.00000; energy -149285.057586
O1 0.00002 0.00000 0.00009
O2 -0.00010 0.00036 -0.00037
O3 0.00082 -0.00005 0.00056
O4 0.00070 0.00011 -0.00101
O5 -0.00009 0.00049 -0.00014
O6 0.00026 0.00018 0.00006
O7 -0.00006 -0.00006 0.00009
O8 -0.00014 -0.00019 -0.00024
O9 0.00034 -0.00025 0.00062
O10 0.00015 -0.00068 0.00080
O11 0.00057 -0.00109 0.00080
O12 0.00026 -0.00002 -0.00003
O13 0.00005 0.00028 0.00009
O14 -0.00057 0.00000 -0.00045
O15 0.00759 -0.00446 0.00223
O16 -0.00037 0.00008 -0.00028
O17 0.00078 0.00015 -0.00105
O18 0.00716 -0.00436 0.00084
O19 0.00018 0.00040 0.00007
O20 -0.00022 0.00023 -0.00037
O21 -0.00010 0.00000 0.00065
O22 0.00037 -0.00032 0.00008
O23 0.00088 -0.00027 -0.00027
O24 -0.00046 0.00007 0.00011
Fe1 -0.00005 -0.00021 -0.00011
Fe2 -0.00050 -0.00043 0.00038
Fe3 -0.00041 -0.00009 0.00231
Fe4 -0.00033 -0.00022 -0.00018
Fe5 0.00004 0.00003 -0.00246
Fe6 0.00123 -0.00011 0.00357
Fe7 0.00016 0.00009 -0.00011
Fe8 -0.00007 0.00003 0.00029
Ni1 0.00001 -0.00024 -0.00001
Ni2 -0.00018 0.00021 0.00001
Ni3 -0.00021 0.00009 0.00003
Ni4 -0.00001 -0.00012 0.00001
Ni5 0.00016 -0.00024 -0.00003
Ni6 0.00003 0.00003 -0.00010
Ni7 -0.00018 0.00052 -0.00302
Ni8 0.00005 0.00020 -0.00007
Cu1 -0.00015 -0.00035 -0.00001
Cu2 -0.00088 -0.00040 0.00007
Cu3 -0.00032 0.00037 -0.00013
Cu4 -0.00149 0.00065 0.00006
Cu5 0.00049 0.00004 0.00009
Cu6 -0.01668 0.00942 -0.00340
Cu7 0.00020 -0.00012 0.00001
Cu8 0.00100 0.00044 -0.00002

Cu6 moved by 0.00157 0.00000 -0.01492; energy -149285.055080
O1 0.00009 0.00018 0.00432
O2 -0.00039 -0.00010 0.00334
O3 0.00023 -0.00010 -0.00385
O4 -0.00164 -0.00026 0.00416
O5 0.00142 0.00217 0.00397
O6 -0.00012 0.00013 -0.00440
O7 0.00012 0.00012 0.00413
O8 0.00004 0.00019 0.00344
O9 0.00063 -0.00092 -0.00401
O10 0.00098 -0.00181 0.00421
O11 0.00147 -0.00222 0.00388
O12 -0.00061 0.00006 -0.00450
O13 -0.00003 0.00002 0.00394
O14 -0.00038 0.00038 0.00326
O15 0.00103 -0.00001 -0.14567
O16 0.00096 0.00147 0.00431
O17 -0.00212 -0.00011 0.00386
O18 0.00144 -0.00137 -0.16807
O19 -0.00004 0.00015 0.00391
O20 -0.00052 -0.00023 0.00338
O21 0.00057 -0.00086 -0.00397
O22 0.00025 -0.00040 0.00355
O23 0.00031 0.00009 0.00301
O24 0.00012 0.00055 -0.00446
Fe1 0.00013 0.00011 -0.00556
Fe2 0.00685 0.01197 -0.00985
Fe3 -0.01205 -0.00006 -0.00923
Fe4 -0.00006 0.00007 -0.00566
Fe5 0.00598 -0.01038 -0.00927
Fe6 -0.01370 -0.00006 -0.00928
Fe7 0.00606 0.01043 -0.00959
Fe8 -0.00002 0.00002 0.00006
Ni1 -0.00014 0.00018 -0.00370
Ni2 -0.00009 0.00010 -0.00090
Ni3 -0.00010 -0.00008 -0.00366
Ni4 -0.00005 -0.00030 -0.00301
Ni5 -0.00001 -0.00005 -0.00413
Ni6 -0.00003 -0.00018 -0.00304
Ni7 0.00370 -0.00631 -0.00736
Ni8 0.00010 0.00007 -0.00377
Cu1 -0.00005 -0.00021 -0.00321
Cu2 -0.00046 0.00084 0.00745
Cu3 -0.00027 0.00027 -0.00316
Cu4 0.00037 -0.00057 0.00762
Cu5 0.00028 0.00001 -0.00317
Cu6 -0.00083 -0.00206 0.35629
Cu7 0.00016 -0.00007 -0.00320
Cu8 0.00034 -0.00068 0.00763

Cu6 moved by -0.00157 0.00000 0.01492; energy -149285.055088
O1 -0.00018 -0.00009 -0.00406
O2 0.00018 0.00083 -0.00404
O3 0.00038 -0.00118 0.00480
O4 0.00163 0.00014 -0.00442
O5 -0.00074 -0.00180 -0.00419
O6 0.00009 -0.00066 0.00470
O7 -0.00010 -0.00033 -0.00391
O8 -0.00029 -0.00060 -0.00391
O9 -0.00083 0.00128 0.00471
O10 -0.00075 0.00157 -0.00436
O11 -0.00072 0.00176 -0.00425
O12 -0.00026 0.00077 0.00474
O13 0.00018 0.00062 -0.00372
O14 -0.00074 -0.00036 -0.00407
O15 0.00056 -0.00155 0.16021
O16 -0.00094 -0.00136 -0.00453
O17 0.00215 -0.00013 -0.00387
O18 -0.00127 0.00062 0.15410
O19 0.00036 0.00056 -0.00372
O20 0.00008 0.00066 -0.00405
O21 -0.00044 0.00126 0.00475
O22 -0.00023 0.00021 -0.00380
O23 0.00014 0.00015 -0.00351
O24 -0.00060 0.00038 0.00480
Fe1 -0.00028 -0.00050 0.00527
Fe2 -0.00674 -0.01179 0.01021
Fe3 0.01186 -0.00007 0.00861
Fe4 -0.00055 -0.00053 0.00523
Fe5 -0.00601 0.01025 0.00923
Fe6 0.01374 -0.00015 0.00965
Fe7 -0.00600 -0.01033 0.00918
Fe8 0.00002 0.00007 0.00032
Ni1 0.00016 -0.00026 0.00352
Ni2 -0.00008 0.00005 0.00116
Ni3 -0.00001 0.00004 0.00362
Ni4 0.00005 0.00007 0.00296
Ni5 0.00000 -0.00021 0.00395
Ni6 0.00009 0.00022 0.00282
Ni7 -0.00371 0.00651 0.00766
Ni8 -0.00012 0.00009 0.00370
Cu1 -0.00020 -0.00052 0.00315
Cu2 -0.00003 0.00109 -0.00739
Cu3 -0.00040 0.00058 0.00311
Cu4 0.00074 -0.00079 -0.00751
Cu5 0.00059 0.00004 0.00305
Cu6 -0.00097 0.00426 -0.35554
Cu7 0.00013 -0.00010 0.00318
Cu8 -0.00001 -0.00059 -0.00750

Cu7 moved by 0.00002 -0.01500 0.00000; energy -149285.057571
O1 0.00028 0.00050 -0.00017
O2 0.00025 0.00052 -0.00014
O3 0.00030 -0.00064 0.00044
O4 0.00001 -0.00014 -0.00017
O5 0.00089 0.00014 -0.00022
O6 0.00063 -0.00092 0.00120
O7 0.00045 -0.00038 0.00086
O8 -0.00087 -0.00015 0.00009
O9 -0.00009 0.00018 0.00029
O10 0.00007 -0.00010 -0.00010
O11 -0.00027 -0.00026 -0.00048
O12 -0.00104 -0.00006 -0.00090
O13 -0.00036 -0.00014 -0.00053
O14 -0.00035 -0.00127 0.00009
O15 0.00057 -0.00060 0.00053
O16 0.00006 0.00005 -0.00011
O17 0.00009 -0.00120 -0.00033
O18 0.00020 -0.00108 0.00004
O19 0.00014 -0.00013 0.00039
O20 0.00004 -0.00925 0.00174
O21 0.00007 0.00019 0.00034
O22 0.00000 -0.00001 -0.00013
O23 0.00031 -0.00912 0.00000
O24 -0.00032 0.00097 0.00020
Fe1 -0.00027 -0.00039 -0.00042
Fe2 0.00008 0.00016 0.00011
Fe3 -0.00032 -0.00027 -0.00023
Fe4 -0.00129 -0.00181 0.00328
Fe5 -0.00018 -0.00019 -0.00232
Fe6 -0.00005 -0.00008 0.00013
Fe7 0.00029 0.00046 0.00237
Fe8 0.00008 0.00019 0.00036
Ni1 -0.00012 -0.00001 -0.00013
Ni2 -0.00008 0.00006 0.00014
Ni3 0.00007 -0.00014 0.00007
Ni4 -0.00032 0.00056 -0.00321
Ni5 -0.00003 0.00004 -0.00005
Ni6 0.00045 -0.00017 -0.00007
Ni7 0.00004 0.00003 0.00009
Ni8 0.00002 -0.00012 0.00005
Cu1 -0.00162 -0.00058 -0.00010
Cu2 -0.00021 0.00091 -0.00008
Cu3 0.00127 0.00021 0.00004
Cu4 0.00052 -0.00072 0.00020
Cu5 0.00028 0.00239 -0.00004
Cu6 -0.00077 0.00081 0.00007
Cu7 0.00087 0.02232 -0.00321
Cu8 0.00016 -0.00061 0.00008

Cu7 moved by -0.00002 0.01500 0.00000; energy -149285.057568
O1 -0.00033 -0.00042 0.00041
O2 -0.00045 0.00021 -0.00046
O3 0.00033 -0.00064 0.00044
O4 -0.00002 0.00001 -0.00009
O5 -0.00021 0.00022 -0.00012
O6 -0.00066 0.00033 -0.00083
O7 -0.00046 0.00022 -0.00064
O8 0.00065 -0.00027 -0.00046
O9 -0.00012 0.00018 0.00035
O10 0.00016 -0.00013 -0.00006
O11 0.00102 -0.00019 -0.00001
O12 0.00018 0.00095 0.00120
O13 0.00050 0.00073 0.00076
O14 -0.00079 0.00136 -0.00074
O15 0.00057 -0.00064 0.00056
O16 -0.00003 0.00006 -0.00010
O17 -0.00003 0.00096 0.00014
O18 0.00019 0.00043 0.00006
O19 0.00018 0.00085 -0.00019
O20 -0.00047 0.00978 -0.00204
O21 0.00006 0.00022 0.00037
O22 0.00002 -0.00017 -0.00013
O23 0.00018 0.00939 -0.00076
O24 -0.00021 -0.00004 0.00022
Fe1 0.00006 0.00000 0.00002
Fe2 0.00010 0.00015 0.00008
Fe3 0.00004 0.00014 -0.00028
Fe4 0.00059 0.00105 -0.00373
Fe5 0.00015 -0.00004 0.00248
Fe6 -0.00004 -0.00013 0.00009
Fe7 -0.00023 -0.00025 -0.00258
Fe8 -0.00002 -0.00010 0.00012
Ni1 0.00014 -0.00007 -0.00005
Ni2 -0.00009 0.00009 0.00011
Ni3 -0.00018 0.00009 -0.00011
Ni4 0.00031 -0.00067 0.00313
Ni5 0.00001 -0.00030 -0.00013
Ni6 -0.00028 0.00023 -0.00013
Ni7 0.00003 0.00004 0.00004
Ni8 -0.00004 0.00028 -0.00011
Cu1 0.00136 -0.00015 0.00003
Cu2 -0.00029 0.00102 0.00014
Cu3 -0.00195 0.00063 -0.00009
Cu4 0.00059 -0.00063 -0.00008
Cu5 0.00059 -0.00239 -0.00007
Cu6 -0.00077 0.00094 0.00004
Cu7 -0.00058 -0.02248 0.00314
Cu8 0.00017 -0.00066 0.00005

Cu7 moved by -0.01299 0.00751 0.00000; energy -149285.057578
O1 -0.00081 -0.00021 0.00113
O2 -0.00053 0.00061 -0.00026
O3 0.00032 -0.00065 0.00041
O4 -0.00009 -0.00002 -0.00014
O5 -0.00052 0.00068 -0.00019
O6 -0.00018 0.00055 -0.00084
O7 -0.00016 0.00065 -0.00082
O8 -0.00058 -0.00076 -0.00007
O9 -0.00011 0.00019 0.00031
O10 0.00019 -0.00016 -0.00009
O11 0.00004 -0.00071 -0.00023
O12 0.00003 0.00017 0.00015
O13 0.00034 0.00011 0.00008
O14 -0.00035 0.00064 -0.00051
O15 0.00058 -0.00063 0.00054
O16 0.00005 0.00009 -0.00011
O17 0.00026 0.00039 -0.00005
O18 -0.00047 0.00005 0.00004
O19 -0.00019 0.00060 0.00007
O20 -0.00852 0.00505 -0.00027
O21 0.00007 0.00022 0.00037
O22 -0.00002 -0.00013 -0.00013
O23 -0.00780 0.00479 -0.00019
O24 -0.00106 0.00020 0.00123
Fe1 -0.00006 -0.00018 -0.00016
Fe2 0.00011 0.00014 0.00010
Fe3 0.00003 0.00000 -0.00266
Fe4 -0.00009 -0.00013 -0.00033
Fe5 0.00009 -0.00029 0.00249
Fe6 -0.00006 -0.00011 0.00013
Fe7 -0.00005 0.00014 -0.00015
Fe8 0.00003 -0.00001 0.00024
Ni1 0.00020 -0.00016 -0.00010
Ni2 -0.00009 0.00008 0.00013
Ni3 0.00000 0.00018 -0.00008
Ni4 -0.00014 -0.00049 0.00317
Ni5 -0.00013 -0.00024 -0.00002
Ni6 0.00021 0.00029 -0.00321
Ni7 0.00004 0.00004 0.00006
Ni8 -0.00022 0.00019 -0.00003
Cu1 0.00192 -0.00154 -0.00006
Cu2 -0.00027 0.00103 0.00015
Cu3 0.00015 0.00167 -0.00010
Cu4 0.00058 -0.00069 0.00006
Cu5 -0.00039 -0.00106 -0.00001
Cu6 -0.00083 0.00091 0.00006
Cu7 0.01828 -0.01065 -0.00003
Cu8 0.00010 -0.00065 -0.00006

Cu7 moved by 0.01299 -0.00751 0.00000; energy -149285.057583
O1 0.00077 0.00028 -0.00088
O2 0.00031 0.00010 -0.00027
O3 0.00031 -0.00063 0.00047
O4 0.00008 -0.00011 -0.00012
O5 0.00119 -0.00033 -0.00021
O6 0.00018 -0.00112 0.00121
O7 0.00013 -0.00082 0.00104
O8 0.00036 0.00034 -0.00029
O9 -0.00010 0.00017 0.00033
O10 0.00004 -0.00007 -0.00007
O11 0.00070 0.00026 -0.00026
O12 -0.00088 0.00071 0.00017
O13 -0.00022 0.00049 0.00014
O14 -0.00080 -0.00058 -0.00019
O15 0.00056 -0.00061 0.00054
O16 -0.00002 0.00002 -0.00010
O17 -0.00021 -0.00064 -0.00008
O18 0.00085 -0.00071 0.00006
O19 0.00052 0.00013 0.00013
O20 0.00817 -0.00448 -0.00002
O21 0.00006 0.00020 0.00033
O22 0.00004 -0.00005 -0.00013
O23 0.00824 -0.00456 -0.00056
O24 0.00052 0.00074 -0.00081
Fe1 -0.00004 -0.00013 -0.00025
Fe2 0.00007 0.00017 0.00009
Fe3 -0.00034 -0.00007 0.00223
Fe4 -0.00067 -0.00057 -0.00004
Fe5 -0.00001 0.00011 -0.00233
Fe6 -0.00004 -0.00009 0.00010
Fe7 0.00016 0.00003 -0.00013
Fe8 -0.00005 0.00005 0.00025
Ni1 -0.00018 0.00008 -0.00009
Ni2 -0.00007 0.00007 0.00013
Ni3 -0.00011 -0.00023 0.00004
Ni4 0.00003 0.00033 -0.00326
Ni5 0.00011 -0.00002 -0.00017
Ni6 -0.00005 -0.00029 0.00295
Ni7 0.00003 0.00003 0.00007
Ni8 0.00021 -0.00003 -0.00004
Cu1 -0.00218 0.00081 0.00000
Cu2 -0.00023 0.00090 -0.00010
Cu3 -0.00083 -0.00083 0.00005
Cu4 0.00053 -0.00067 0.00005
Cu5 0.00126 0.00109 -0.00010
Cu6 -0.00071 0.00084 0.00005
Cu7 -0.01799 0.01048 -0.00008
Cu8 0.00023 -0.00062 0.00018

Cu7 moved by 0.00157 0.00000 -0.01492; energy -149285.055064
O1 -0.00195 -0.00006 0.00441
O2 -0.00022 0.00021 -0.00496
O3 0.00045 -0.00085 0.00414
O4 -0.00015 0.00011 0.00396
O5 0.00019 -0.00019 -0.00449
O6 0.00108 -0.00225 0.00433
O7 0.00101 -0.00184 0.00442
O8 -0.00119 -0.00018 -0.00494
O9 -0.00038 0.00062 0.00410
O10 0.00020 -0.00023 0.00399
O11 0.00030 0.00018 -0.00453
O12 0.00064 0.00239 0.00432
O13 0.00089 0.00165 0.00425
O14 -0.00002 -0.00113 -0.00511
O15 0.00068 -0.00086 0.00423
O16 -0.00003 0.00021 0.00382
O17 0.00036 -0.00004 -0.00432
O18 0.00027 -0.00034 0.00337
O19 -0.00016 -0.00021 0.00394
O20 0.00008 -0.00024 -0.17068
O21 -0.00019 0.00069 0.00415
O22 0.00003 -0.00020 0.00398
O23 0.00127 -0.00048 -0.14769
O24 -0.00234 0.00047 0.00419
Fe1 -0.00013 -0.00032 -0.00088
Fe2 0.00039 -0.00036 -0.00535
Fe3 -0.01188 -0.00006 -0.00902
Fe4 0.00750 0.01353 -0.01169
Fe5 0.00582 -0.01014 -0.00913
Fe6 0.00023 -0.00057 -0.00529
Fe7 0.00589 0.01018 -0.00937
Fe8 0.00000 0.00004 -0.00008
Ni1 -0.00004 -0.00009 -0.00389
Ni2 -0.00019 0.00023 -0.00294
Ni3 -0.00017 0.00018 -0.00382
Ni4 0.00391 -0.00699 -0.00775
Ni5 0.00012 -0.00012 -0.00380
Ni6 -0.00775 -0.00023 -0.00687
Ni7 -0.00004 0.00020 -0.00305
Ni8 -0.00002 0.00014 -0.00441
Cu1 -0.00032 -0.00032 0.00768
Cu2 -0.00019 0.00087 -0.00317
Cu3 -0.00054 0.00041 0.00759
Cu4 0.00063 -0.00058 -0.00319
Cu5 0.00066 0.00000 0.00753
Cu6 -0.00078 0.00090 -0.00314
Cu7 -0.00406 -0.00349 0.35834
Cu8 0.00005 -0.00065 -0.00316

Cu7 moved by -0.00157 0.00000 0.01492; energy -149285.055066
O1 0.00185 0.00013 -0.00415
O2 0.00001 0.00051 0.00417
O3 0.00018 -0.00043 -0.00325
O4 0.00014 -0.00023 -0.00421
O5 0.00048 0.00056 0.00434
O6 -0.00112 0.00172 -0.00396
O7 -0.00100 0.00162 -0.00419
O8 0.00097 -0.00023 0.00438
O9 0.00018 -0.00026 -0.00345
O10 0.00002 0.00000 -0.00415
O11 0.00044 -0.00064 0.00422
O12 -0.00152 -0.00156 -0.00402
O13 -0.00073 -0.00101 -0.00402
O14 -0.00112 0.00118 0.00422
O15 0.00045 -0.00038 -0.00314
O16 0.00006 -0.00010 -0.00403
O17 -0.00032 -0.00021 0.00438
O18 0.00011 -0.00031 -0.00325
O19 0.00049 0.00092 -0.00375
O20 -0.00063 0.00094 0.15576
O21 0.00032 -0.00027 -0.00343
O22 -0.00001 0.00002 -0.00423
O23 -0.00056 0.00078 0.16083
O24 0.00186 0.00046 -0.00379
Fe1 -0.00002 -0.00007 0.00059
Fe2 -0.00021 0.00067 0.00554
Fe3 0.01193 -0.00007 0.00870
Fe4 -0.00805 -0.01385 0.01109
Fe5 -0.00597 0.01025 0.00943
Fe6 -0.00033 0.00036 0.00551
Fe7 -0.00595 -0.01032 0.00931
Fe8 0.00000 0.00005 0.00046
Ni1 0.00006 0.00001 0.00370
Ni2 0.00002 -0.00008 0.00319
Ni3 0.00005 -0.00023 0.00378
Ni4 -0.00385 0.00664 0.00753
Ni5 -0.00014 -0.00014 0.00361
Ni6 0.00767 0.00028 0.00650
Ni7 0.00011 -0.00012 0.00318
Ni8 0.00001 0.00002 0.00433
Cu1 0.00006 -0.00041 -0.00773
Cu2 -0.00031 0.00106 0.00321
Cu3 -0.00013 0.00045 -0.00764
Cu4 0.00047 -0.00078 0.00330
Cu5 0.00020 0.00005 -0.00765
Cu6 -0.00076 0.00086 0.00325
Cu7 0.00420 0.00296 -0.35772
Cu8 0.00028 -0.00062 0.00329

Cu8 moved by 0.00002 -0.01500 0.00000; energy -149285.057581
O1 -0.00004 0.00012 0.00014
O2 -0.00012 0.00036 -0.00032
O3 0.00106 -0.00062 0.00017
O4 0.00004 -0.00055 -0.00036
O5 0.00094 -0.00029 0.00092
O6 0.00062 -0.00029 0.00047
O7 0.00005 -0.00010 0.00014
O8 -0.00011 -0.00020 -0.00024
O9 -0.00045 0.00033 0.00014
O10 -0.00032 -0.00039 -0.00083
O11 -0.00027 -0.00088 -0.00121
O12 -0.00100 0.00037 0.00024
O13 0.00003 0.00031 0.00011
O14 -0.00056 0.00003 -0.00039
O15 0.00032 -0.00178 0.00012
O16 0.00045 -0.00039 0.00052
O17 0.00001 -0.00089 0.00001
O18 0.00014 -0.00139 0.00033
O19 0.00015 0.00028 0.00013
O20 -0.00022 0.00020 -0.00032
O21 -0.00008 -0.00911 -0.00129
O22 -0.00030 0.00039 0.00013
O23 0.00031 0.00062 -0.00025
O24 -0.00023 -0.00870 -0.00005
Fe1 -0.00007 -0.00017 -0.00017
Fe2 0.00104 -0.00143 -0.00352
Fe3 -0.00012 0.00009 -0.00039
Fe4 -0.00030 -0.00022 -0.00023
Fe5 0.00007 -0.00020 0.00249
Fe6 0.00016 -0.00033 0.00035
Fe7 -0.00034 0.00051 -0.00258
Fe8 0.00033 -0.00017 0.00025
Ni1 -0.00011 -0.00015 -0.00018
Ni2 -0.00049 -0.00010 0.00011
Ni3 0.00007 0.00000 0.00002
Ni4 -0.00001 -0.00012 -0.00005
Ni5 -0.00001 0.00006 -0.00010
Ni6 0.00003 0.00001 -0.00013
Ni7 0.00026 0.00069 0.00321
Ni8 -0.00004 -0.00011 -0.00012
Cu1 -0.00009 -0.00041 -0.00017
Cu2 -0.00187 0.00079 -0.00006
Cu3 -0.00038 0.00037 0.00008
Cu4 0.00201 -0.00092 0.00013
Cu5 0.00043 -0.00004 -0.00008
Cu6 -0.00064 0.00320 0.00002
Cu7 0.00015 -0.00006 -0.00003
Cu8 -0.00055 0.02147 0.00283

Cu8 moved by -0.00002 0.01500 0.00000; energy -149285.057562
O1 -0.00005 -0.00004 0.00012
O2 -0.00009 0.00036 -0.00038
O3 -0.00047 -0.00066 0.00061
O4 -0.00005 0.00043 0.00010
O5 -0.00027 0.00073 -0.00115
O6 -0.00065 -0.00022 0.00001
O7 -0.00003 -0.00012 0.00009
O8 -0.00014 -0.00021 -0.00023
O9 0.00024 0.00003 0.00040
O10 0.00057 0.00022 0.00068
O11 0.00100 0.00036 0.00083
O12 0.00013 0.00044 0.00017
O13 0.00012 0.00033 0.00011
O14 -0.00056 -0.00001 -0.00042
O15 0.00084 0.00059 0.00081
O16 -0.00040 0.00047 -0.00074
O17 0.00002 0.00064 -0.00003
O18 0.00021 0.00074 -0.00005
O19 0.00018 0.00043 0.00007
O20 -0.00022 0.00023 -0.00035
O21 0.00021 0.00964 0.00164
O22 0.00027 -0.00057 -0.00037
O23 0.00019 -0.00038 -0.00024
O24 -0.00028 0.00967 0.00075
Fe1 -0.00008 -0.00022 -0.00013
Fe2 -0.00077 0.00143 0.00372
Fe3 -0.00001 -0.00021 -0.00017
Fe4 -0.00032 -0.00023 -0.00020
Fe5 -0.00021 -0.00004 -0.00239
Fe6 -0.00019 0.00013 -0.00002
Fe7 0.00028 -0.00031 0.00232
Fe8 -0.00011 0.00026 0.00017
Ni1 0.00013 0.00006 0.00000
Ni2 0.00020 0.00025 0.00012
Ni3 -0.00018 -0.00004 -0.00005
Ni4 0.00000 -0.00011 0.00000
Ni5 0.00000 -0.00032 -0.00008
Ni6 0.00003 0.00004 -0.00010
Ni7 -0.00019 -0.00050 -0.00304
Ni8 0.00002 0.00027 0.00004
Cu1 -0.00017 -0.00032 0.00010
Cu2 0.00138 0.00113 0.00011
Cu3 -0.00029 0.00047 -0.00014
Cu4 -0.00090 -0.00044 -0.00001
Cu5 0.00043 0.00009 -0.00004
Cu6 -0.00090 -0.00151 0.00008
Cu7 0.00014 -0.00011 0.00000
Cu8 0.00088 -0.02272 -0.00266

Cu8 moved by -0.01299 0.00751 0.00000; energy -149285.057565
O1 -0.00008 0.00001 0.00012
O2 -0.00010 0.00036 -0.00040
O3 -0.00086 -0.00027 0.00072
O4 -0.00042 0.00022 0.00009
O5 0.00017 0.00099 -0.00116
O6 -0.00097 0.00026 0.00007
O7 0.00004 -0.00008 0.00008
O8 -0.00013 -0.00020 -0.00026
O9 -0.00014 -0.00019 0.00041
O10 0.00040 -0.00060 -0.00033
O11 0.00083 -0.00046 -0.00021
O12 -0.00075 -0.00007 0.00016
O13 0.00015 0.00029 0.00010
O14 -0.00055 0.00000 -0.00042
O15 0.00098 0.00004 0.00072
O16 -0.00016 0.00061 -0.00075
O17 -0.00064 0.00026 -0.00004
O18 0.00047 0.00024 -0.00012
O19 0.00009 0.00038 0.00005
O20 -0.00021 0.00022 -0.00033
O21 -0.00814 0.00479 0.00180
O22 -0.00049 -0.00030 0.00062
O23 -0.00060 -0.00012 0.00077
O24 -0.00821 0.00510 0.00091
Fe1 -0.00009 -0.00021 -0.00011
Fe2 -0.00059 0.00158 0.00375
Fe3 0.00007 -0.00016 -0.00017
Fe4 -0.00030 -0.00022 -0.00019
Fe5 -0.00019 0.00021 0.00006
Fe6 -0.00018 0.00014 -0.00004
Fe7 0.00012 -0.00040 0.00233
Fe8 0.00010 0.00016 -0.00227
Ni1 0.00017 -0.00013 -0.00008
Ni2 0.00050 0.00000 -0.00294
Ni3 0.00002 0.00008 -0.00005
Ni4 0.00001 -0.00011 0.00000
Ni5 -0.00016 -0.00018 0.00000
Ni6 0.00002 0.00003 -0.00010
Ni7 -0.00027 -0.00014 0.00007
Ni8 -0.00019 0.00015 0.00004
Cu1 -0.00014 -0.00030 0.00011
Cu2 0.00193 -0.00014 0.00002
Cu3 -0.00031 0.00041 -0.00001
Cu4 0.00108 0.00070 -0.00004
Cu5 0.00038 0.00005 -0.00004
Cu6 -0.00173 -0.00042 0.00013
Cu7 0.00008 -0.00010 -0.00012
Cu8 0.01891 -0.01229 -0.00295

Cu8 moved by 0.01299 -0.00751 0.00000; energy -149285.057579
O1 -0.00002 0.00007 0.00014
O2 -0.00011 0.00037 -0.00031
O3 0.00143 -0.00100 0.00001
O4 0.00040 -0.00035 -0.00036
O5 0.00047 -0.00057 0.00093
O6 0.00093 -0.00076 0.00047
O7 -0.00003 -0.00014 0.00014
O8 -0.00012 -0.00021 -0.00021
O9 -0.00006 0.00056 0.00013
O10 -0.00014 0.00041 0.00019
O11 -0.00011 -0.00005 -0.00019
O12 -0.00012 0.00088 0.00025
O13 0.00000 0.00035 0.00012
O14 -0.00057 0.00002 -0.00039
O15 0.00018 -0.00126 0.00026
O16 0.00022 -0.00053 0.00053
O17 0.00069 -0.00049 0.00002
O18 -0.00010 -0.00088 0.00033
O19 0.00023 0.00033 0.00014
O20 -0.00023 0.00021 -0.00034
O21 0.00817 -0.00431 -0.00144
O22 0.00045 0.00013 -0.00086
O23 0.00111 0.00035 -0.00125
O24 0.00772 -0.00412 -0.00021
Fe1 -0.00006 -0.00018 -0.00019
Fe2 0.00099 -0.00150 -0.00355
Fe3 -0.00011 0.00008 -0.00039
Fe4 -0.00032 -0.00023 -0.00024
Fe5 -0.00001 -0.00039 0.00011
Fe6 0.00005 -0.00039 0.00037
Fe7 -0.00029 0.00054 -0.00259
Fe8 0.00013 -0.00014 0.00263
Ni1 -0.00015 0.00005 -0.00010
Ni2 -0.00077 0.00020 0.00324
Ni3 -0.00013 -0.00012 0.00001
Ni4 -0.00001 -0.00011 -0.00004
Ni5 0.00014 -0.00008 -0.00019
Ni6 0.00004 0.00002 -0.00013
Ni7 0.00040 0.00032 0.00004
Ni8 0.00017 0.00001 -0.00013
Cu1 -0.00011 -0.00042 -0.00018
Cu2 -0.00238 0.00204 0.00002
Cu3 -0.00036 0.00043 -0.00004
Cu4 0.00003 -0.00205 0.00015
Cu5 0.00049 -0.00001 -0.00008
Cu6 0.00019 0.00216 -0.00002
Cu7 0.00021 -0.00007 0.00009
Cu8 -0.01859 0.01102 0.00312

Cu8 moved by 0.00157 0.00000 -0.01492; energy -149285.055078
O1 0.00000 0.00014 0.00424
O2 -0.00039 -0.00003 0.00340
O3 -0.00092 -0.00063 -0.00410
O4 -0.00031 0.00047 0.00366
O5 0.00143 -0.00179 0.00404
O6 -0.00008 -0.00068 -0.00422
O7 0.00012 0.00003 0.00418
O8 0.00005 0.00012 0.00350
O9 -0.00024 0.00042 -0.00404
O10 0.00116 0.00173 0.00433
O11 0.00146 0.00174 0.00396
O12 -0.00058 0.00080 -0.00430
O13 0.00001 0.00012 0.00402
O14 -0.00043 0.00038 0.00333
O15 0.00116 0.00050 -0.00397
O16 0.00083 -0.00131 0.00397
O17 0.00010 -0.00013 0.00328
O18 0.00054 -0.00041 -0.00433
O19 -0.00001 0.00016 0.00416
O20 -0.00048 -0.00023 0.00345
O21 0.00077 0.00136 -0.15418
O22 -0.00194 -0.00008 0.00413
O23 -0.00187 0.00012 0.00375
O24 0.00034 0.00129 -0.16056
Fe1 0.00016 0.00012 -0.00564
Fe2 0.00808 -0.01367 -0.01157
Fe3 -0.00003 -0.00009 -0.00050
Fe4 -0.00005 0.00013 -0.00575
Fe5 0.00585 0.01027 -0.00932
Fe6 -0.00013 -0.00004 -0.00070
Fe7 0.00596 -0.01028 -0.00952
Fe8 -0.01194 0.00010 -0.00872
Ni1 -0.00007 -0.00017 -0.00383
Ni2 -0.00796 0.00013 -0.00673
Ni3 -0.00013 0.00011 -0.00382
Ni4 -0.00005 -0.00033 -0.00306
Ni5 0.00016 -0.00012 -0.00376
Ni6 -0.00005 -0.00019 -0.00310
Ni7 0.00396 0.00682 -0.00739
Ni8 -0.00003 0.00012 -0.00438
Cu1 -0.00005 -0.00046 -0.00327
Cu2 -0.00047 0.00100 0.00760
Cu3 -0.00027 0.00052 -0.00321
Cu4 0.00037 -0.00073 0.00771
Cu5 0.00042 0.00001 -0.00325
Cu6 -0.00055 0.00092 0.00763
Cu7 0.00002 -0.00007 -0.00324
Cu8 -0.00396 0.00200 0.35619

Cu8 moved by -0.00157 0.00000 0.01492; energy -149285.055076
O1 -0.00010 -0.00006 -0.00398
O2 0.00018 0.00076 -0.00411
O3 0.00152 -0.00065 0.00507
O4 0.00029 -0.00058 -0.00392
O5 -0.00074 0.00217 -0.00426
O6 0.00005 0.00015 0.00452
O7 -0.00011 -0.00024 -0.00396
O8 -0.00030 -0.00053 -0.00398
O9 0.00003 -0.00006 0.00477
O10 -0.00093 -0.00197 -0.00450
O11 -0.00071 -0.00221 -0.00433
O12 -0.00028 0.00002 0.00453
O13 0.00014 0.00052 -0.00380
O14 -0.00070 -0.00036 -0.00414
O15 -0.00001 -0.00172 0.00514
O16 -0.00080 0.00143 -0.00420
O17 -0.00006 -0.00012 -0.00332
O18 -0.00017 -0.00025 0.00437
O19 0.00034 0.00055 -0.00397
O20 0.00005 0.00066 -0.00412
O21 -0.00056 -0.00068 0.16904
O22 0.00196 -0.00012 -0.00439
O23 0.00232 0.00013 -0.00421
O24 -0.00109 -0.00028 0.14739
Fe1 -0.00031 -0.00051 0.00534
Fe2 -0.00796 0.01411 0.01193
Fe3 -0.00004 -0.00004 0.00005
Fe4 -0.00057 -0.00058 0.00533
Fe5 -0.00588 -0.01016 0.00927
Fe6 0.00003 -0.00016 0.00091
Fe7 -0.00590 0.01015 0.00911
Fe8 0.01183 -0.00001 0.00896
Ni1 0.00009 0.00009 0.00365
Ni2 0.00793 0.00002 0.00713
Ni3 0.00002 -0.00015 0.00379
Ni4 0.00005 0.00011 0.00302
Ni5 -0.00019 -0.00014 0.00358
Ni6 0.00011 0.00024 0.00288
Ni7 -0.00397 -0.00688 0.00769
Ni8 0.00001 0.00004 0.00431
Cu1 -0.00020 -0.00027 0.00321
Cu2 -0.00003 0.00093 -0.00754
Cu3 -0.00039 0.00033 0.00316
Cu4 0.00074 -0.00063 -0.00761
Cu5 0.00045 0.00004 0.00313
Cu6 -0.00099 0.00084 -0.00751
Cu7 0.00027 -0.00010 0.00321
Cu8 0.00450 -0.00364 -0.35665
```

The force constants are Φ(iα, jβ) = −ΔF(jβ)/Δu(iα), with the forces at rest taken off. In the first cell the force on O1 changes by -0.14198 eV/Å along its shift, so its spring that way is 0.14198/0.015 = 9.465 eV/Å² from this one sense. The two senses are averaged, and symmetry supplies the other atoms.

An exact Φ is symmetric, and each row sums to zero over the atoms, since moving the whole crystal costs nothing. The raw one is asymmetric by 0.00053 eV/Å² in root mean square and 0.0094 at most, and its sums miss zero by up to 0.00039. Both faults were taken out. That repair, weighted by the masses and applied to a mode's eigenvector, measures the mode's noise, which is taken as no less than the root-mean-square asymmetry divided by the mode's mean mass, weighted by the squared displacements. For the lowest mode its size is 4.61e-05 eV/Å²/amu, which is worth 521.47 × √4.61e-05 = 3.5 cm⁻¹. A mode whose frequency is under its own noise can't be told from zero.

Each site's own block of Φ gives the springs that hold it when all other atoms stand still, and the frequencies at which it would rattle alone:

| Site | Atoms | Principal springs (eV/Å²) | Lone frequencies (cm⁻¹) |
| --- | --- | --- | --- |
| O1 | 1 | 8.55 9.56 11.53 | 381 403 443 |
| O2 | 1 | 11.00 13.46 20.36 | 432 478 588 |
| O3 | 1 | 11.77 13.40 19.96 | 447 477 583 |
| O4 | 1 | 8.62 9.87 11.23 | 383 410 437 |
| O5 | 1 | 10.22 10.25 20.51 | 417 417 590 |
| O6 | 1 | 10.33 10.36 21.08 | 419 420 599 |
| O7 | 1 | 8.22 9.39 11.68 | 374 400 445 |
| O8 | 1 | 11.20 14.29 19.62 | 436 493 578 |
| O9 | 1 | 11.00 13.80 20.33 | 432 484 588 |
| O10 | 1 | 8.30 9.48 11.60 | 376 401 444 |
| O11 | 1 | 10.26 10.40 21.08 | 418 420 599 |
| O12 | 1 | 10.16 10.31 20.48 | 416 419 590 |
| O13 | 1 | 8.67 9.92 11.28 | 384 411 438 |
| O14 | 1 | 11.30 14.24 19.54 | 438 492 576 |
| O15 | 1 | 11.85 13.37 19.89 | 449 477 581 |
| O16 | 1 | 8.48 10.08 11.29 | 380 414 438 |
| O17 | 1 | 10.25 10.33 20.98 | 417 419 597 |
| O18 | 1 | 10.28 10.34 20.98 | 418 419 597 |
| O19 | 1 | 8.73 9.58 11.25 | 385 404 437 |
| O20 | 1 | 11.03 13.43 20.43 | 433 478 589 |
| O21 | 1 | 11.05 13.72 20.40 | 433 483 589 |
| O22 | 1 | 8.47 9.58 11.45 | 379 404 441 |
| O23 | 1 | 10.24 10.31 20.59 | 417 419 592 |
| O24 | 1 | 10.23 10.32 20.57 | 417 419 591 |
| Fe1 | 1 | 12.60 16.98 17.69 | 248 288 293 |
| Fe2 | 1 | 12.88 17.26 17.64 | 250 290 293 |
| Fe3 | 1 | 11.64 18.37 18.71 | 238 299 302 |
| Fe4 | 1 | 12.72 17.01 17.72 | 249 288 294 |
| Fe5 | 1 | 11.57 18.38 18.55 | 237 299 301 |
| Fe6 | 1 | 12.76 17.22 17.64 | 249 290 293 |
| Fe7 | 1 | 11.70 18.52 18.70 | 239 300 302 |
| Fe8 | 1 | 11.64 18.50 18.57 | 238 300 301 |
| Ni1 | 1 | 11.80 12.34 13.44 | 234 239 250 |
| Ni2 | 1 | 11.53 14.90 15.37 | 231 263 267 |
| Ni3 | 1 | 11.69 12.37 13.40 | 233 239 249 |
| Ni4 | 1 | 11.44 14.60 15.10 | 230 260 264 |
| Ni5 | 1 | 12.82 13.29 14.24 | 244 248 257 |
| Ni6 | 1 | 11.57 14.73 15.20 | 232 261 265 |
| Ni7 | 1 | 11.39 14.80 15.29 | 230 262 266 |
| Ni8 | 1 | 11.04 11.40 12.19 | 226 230 238 |
| Cu1 | 1 | 1.40 1.52 23.86 | 77 81 320 |
| Cu2 | 1 | 1.18 1.27 24.02 | 71 74 321 |
| Cu3 | 1 | 1.14 1.26 23.90 | 70 73 320 |
| Cu4 | 1 | 1.39 1.49 23.74 | 77 80 319 |
| Cu5 | 1 | 1.14 1.26 23.75 | 70 73 319 |
| Cu6 | 1 | 1.18 1.27 23.88 | 71 74 320 |
| Cu7 | 1 | 1.40 1.52 23.99 | 77 81 320 |
| Cu8 | 1 | 1.39 1.50 23.88 | 77 80 320 |

#### The modes

Dividing Φ by the square roots of the two masses gives the dynamical matrix, whose eigenvalues are the squared frequencies. Three are the crystal's rigid translations, which leaves 141 optical modes. The matrix was first split by the point group's representations, so that each mode has a label however close two frequencies lie. By symmetry the optical modes are 141A, allowed in both Raman and infrared spectra.

For the highest mode the eigenvalue is 1.9478 eV/Å²/amu, and 521.47 × √1.9478 = 727.8 cm⁻¹. These are transverse frequencies, without the field of a long polar wave. The number of atoms that take part is the inverse of the sum of the squares of their shares of the kinetic energy.

| Mode | cm⁻¹ | THz | Symmetry | Allowed in | Atoms taking part | Kinetic energy and motion |
| --- | --- | --- | --- | --- | --- | --- |
| 1 | 26.1 | 0.78 | A | Raman and infrared | 22.6 | Fe 44%, O 30%, Ni 20% |
| 2 | 26.3 | 0.79 | A | Raman and infrared | 22.5 | Fe 44%, O 30%, Ni 20% |
| 3 | 56.2 | 1.68 | A | Raman and infrared | 6.1 | Cu 95% |
| 4 | 57.0 | 1.71 | A | Raman and infrared | 6.5 | Cu 95% |
| 5 | 57.1 | 1.71 | A | Raman and infrared | 5.7 | Cu 96% |
| 6 | 62.6 | 1.88 | A | Raman and infrared | 4.5 | Cu 92% |
| 7 | 62.8 | 1.88 | A | Raman and infrared | 5.1 | Cu 92% |
| 8 | 63.7 | 1.91 | A | Raman and infrared | 6.1 | Cu 85% |
| 9 | 64.4 | 1.93 | A | Raman and infrared | 8.8 | Cu 84% |
| 10 | 65.3 | 1.96 | A | Raman and infrared | 9.5 | Cu 71% |
| 11 | 73.7 | 2.21 | A | Raman and infrared | 4.6 | Cu 99% |
| 12 | 74.5 | 2.23 | A | Raman and infrared | 4.6 | Cu 99% |
| 13 | 76.3 | 2.29 | A | Raman and infrared | 7.1 | Cu 98% |
| 14 | 76.7 | 2.30 | A | Raman and infrared | 7.0 | Cu 98% |
| 15 | 79.3 | 2.38 | A | Raman and infrared | 3.7 | Cu 97% |
| 16 | 79.8 | 2.39 | A | Raman and infrared | 3.6 | Cu 97% |
| 17 | 93.0 | 2.79 | A | Raman and infrared | 14.7 | Cu 65%, Fe 19% |
| 18 | 93.3 | 2.80 | A | Raman and infrared | 14.7 | Cu 65%, Fe 18% |
| 19 | 97.1 | 2.91 | A | Raman and infrared | 19.5 | Cu 36%, Fe 30%, Ni 20% |
| 20 | 98.6 | 2.96 | A | Raman and infrared | 19.6 | Cu 35%, Fe 27%, Ni 24% |
| 21 | 136.2 | 4.08 | A | Raman and infrared | 12.3 | Fe 41%, Ni 40%, O 16% |
| 22 | 141.6 | 4.25 | A | Raman and infrared | 13.8 | Ni 52%, Fe 30%, O 16% |
| 23 | 146.2 | 4.38 | A | Raman and infrared | 10.3 | Fe 62%, Cu 15% |
| 24 | 147.2 | 4.41 | A | Raman and infrared | 12.0 | Fe 60%, Cu 17% |
| 25 | 148.5 | 4.45 | A | Raman and infrared | 6.8 | Fe 60%, Cu 25% |
| 26 | 149.1 | 4.47 | A | Raman and infrared | 11.9 | Fe 61%, Cu 22% |
| 27 | 152.5 | 4.57 | A | Raman and infrared | 5.7 | Fe 63%, Ni 19% |
| 28 | 159.0 | 4.77 | A | Raman and infrared | 13.8 | Ni 42%, Cu 33% |
| 29 | 159.9 | 4.79 | A | Raman and infrared | 21.9 | Ni 39%, Fe 33%, O 15% |
| 30 | 161.7 | 4.85 | A | Raman and infrared | 12.2 | Ni 56%, Fe 27%, O 16% |
| 31 | 163.1 | 4.89 | A | Raman and infrared | 9.1 | Fe 65% |
| 32 | 165.1 | 4.95 | A | Raman and infrared | 7.3 | Fe 61%, Cu 20% |
| 33 | 166.1 | 4.98 | A | Raman and infrared | 12.5 | Ni 61%, Fe 21%, O 15% |
| 34 | 172.0 | 5.16 | A | Raman and infrared | 12.2 | Ni 46%, Fe 27%, Cu 17% |
| 35 | 173.8 | 5.21 | A | Raman and infrared | 11.6 | Ni 35%, Cu 28%, Fe 25% |
| 36 | 177.9 | 5.33 | A | Raman and infrared | 4.4 | Ni 65%, Fe 17%, O 16% |
| 37 | 179.1 | 5.37 | A | Raman and infrared | 9.0 | Ni 54%, Fe 28% |
| 38 | 182.7 | 5.48 | A | Raman and infrared | 8.9 | Ni 53%, Fe 28% |
| 39 | 183.8 | 5.51 | A | Raman and infrared | 11.5 | Ni 47%, Fe 25%, Cu 18% |
| 40 | 185.6 | 5.56 | A | Raman and infrared | 4.2 | Ni 88% |
| 41 | 187.5 | 5.62 | A | Raman and infrared | 4.2 | Ni 90% |
| 42 | 189.4 | 5.68 | A | Raman and infrared | 4.8 | Ni 85% |
| 43 | 189.9 | 5.69 | A | Raman and infrared | 11.0 | Fe 52%, Ni 24% |
| 44 | 190.1 | 5.70 | A | Raman and infrared | 12.8 | Fe 53%, Ni 25% |
| 45 | 190.5 | 5.71 | A | Raman and infrared | 4.4 | Fe 83% |
| 46 | 191.0 | 5.72 | A | Raman and infrared | 4.5 | Fe 83% |
| 47 | 193.0 | 5.79 | A | Raman and infrared | 13.2 | Ni 44%, Cu 30%, Fe 16% |
| 48 | 199.6 | 5.98 | A | Raman and infrared | 21.4 | Cu 33%, Ni 31%, Fe 25% |
| 49 | 201.3 | 6.03 | A | Raman and infrared | 20.5 | Cu 36%, Ni 31%, Fe 23% |
| 50 | 204.2 | 6.12 | A | Raman and infrared | 12.8 | Ni 36%, Cu 32%, Fe 21% |
| 51 | 206.9 | 6.20 | A | Raman and infrared | 13.6 | Cu 36%, Ni 33%, Fe 21% |
| 52 | 217.1 | 6.51 | A | Raman and infrared | 5.0 | Ni 55%, Cu 28% |
| 53 | 219.9 | 6.59 | A | Raman and infrared | 4.8 | Ni 65%, Cu 24% |
| 54 | 222.8 | 6.68 | A | Raman and infrared | 4.4 | Ni 68%, Cu 20% |
| 55 | 268.2 | 8.04 | A | Raman and infrared | 6.8 | Ni 83% |
| 56 | 270.2 | 8.10 | A | Raman and infrared | 6.5 | Ni 83% |
| 57 | 272.1 | 8.16 | A | Raman and infrared | 6.9 | Ni 85% |
| 58 | 285.4 | 8.56 | A | Raman and infrared | 19.3 | Ni 42%, Fe 36% |
| 59 | 292.1 | 8.76 | A | Raman and infrared | 19.7 | Cu 46%, Fe 26%, Ni 16% |
| 60 | 296.5 | 8.89 | A | Raman and infrared | 4.7 | O 91%; stretches Fe–O |
| 61 | 297.2 | 8.91 | A | Raman and infrared | 6.0 | O 82%; stretches Fe–O |
| 62 | 312.2 | 9.36 | A | Raman and infrared | 13.6 | Ni 46%, O 27%, Fe 18% |
| 63 | 318.7 | 9.55 | A | Raman and infrared | 12.4 | O 47%, Ni 32%, Fe 16% |
| 64 | 319.4 | 9.58 | A | Raman and infrared | 5.6 | O 86% |
| 65 | 326.5 | 9.79 | A | Raman and infrared | 16.2 | O 32%, Fe 32%, Ni 29% |
| 66 | 331.4 | 9.94 | A | Raman and infrared | 14.1 | O 60%, Ni 27% |
| 67 | 331.8 | 9.95 | A | Raman and infrared | 8.4 | O 69%, Ni 21% |
| 68 | 338.2 | 10.14 | A | Raman and infrared | 19.0 | Ni 42%, Fe 31%, Cu 20% |
| 69 | 339.5 | 10.18 | A | Raman and infrared | 24.1 | Ni 38%, Fe 33%, Cu 15% |
| 70 | 343.1 | 10.28 | A | Raman and infrared | 16.9 | O 49%, Ni 34% |
| 71 | 349.4 | 10.47 | A | Raman and infrared | 12.7 | O 60%, Ni 24% |
| 72 | 352.1 | 10.56 | A | Raman and infrared | 14.9 | O 47%, Fe 25%, Ni 25% |
| 73 | 359.1 | 10.77 | A | Raman and infrared | 17.0 | Fe 40%, O 38%, Ni 20% |
| 74 | 361.0 | 10.82 | A | Raman and infrared | 11.2 | O 67%, Fe 33%; stretches Fe–O |
| 75 | 362.2 | 10.86 | A | Raman and infrared | 10.4 | O 68%, Fe 32%; stretches Fe–O |
| 76 | 363.8 | 10.91 | A | Raman and infrared | 7.8 | O 98%; stretches Fe–O |
| 77 | 364.0 | 10.91 | A | Raman and infrared | 6.7 | O 97%; stretches Fe–O |
| 78 | 364.4 | 10.92 | A | Raman and infrared | 6.6 | O 98%; stretches Fe–O |
| 79 | 365.4 | 10.95 | A | Raman and infrared | 7.4 | O 93% |
| 80 | 374.0 | 11.21 | A | Raman and infrared | 9.8 | O 87% |
| 81 | 375.0 | 11.24 | A | Raman and infrared | 10.0 | O 91% |
| 82 | 375.8 | 11.27 | A | Raman and infrared | 14.0 | O 96%; stretches Fe–O |
| 83 | 376.3 | 11.28 | A | Raman and infrared | 11.2 | O 96%; stretches Fe–O |
| 84 | 378.7 | 11.35 | A | Raman and infrared | 10.9 | O 76%, Fe 17% |
| 85 | 380.7 | 11.41 | A | Raman and infrared | 8.1 | O 84% |
| 86 | 385.7 | 11.56 | A | Raman and infrared | 5.7 | Fe 75%, O 16% |
| 87 | 386.4 | 11.58 | A | Raman and infrared | 6.8 | Fe 68%, O 23% |
| 88 | 388.2 | 11.64 | A | Raman and infrared | 5.6 | Fe 77% |
| 89 | 389.7 | 11.68 | A | Raman and infrared | 10.4 | O 79% |
| 90 | 406.9 | 12.20 | A | Raman and infrared | 9.2 | O 92%; stretches Fe–O |
| 91 | 413.9 | 12.41 | A | Raman and infrared | 9.4 | O 91% |
| 92 | 416.0 | 12.47 | A | Raman and infrared | 8.5 | O 86%; stretches Fe–O |
| 93 | 416.6 | 12.49 | A | Raman and infrared | 12.5 | O 86%; stretches Fe–O |
| 94 | 417.6 | 12.52 | A | Raman and infrared | 11.5 | O 86%; stretches Fe–O |
| 95 | 418.8 | 12.56 | A | Raman and infrared | 12.5 | O 90%; stretches Fe–O |
| 96 | 427.8 | 12.83 | A | Raman and infrared | 5.0 | O 81%, Ni 15% |
| 97 | 428.4 | 12.84 | A | Raman and infrared | 5.0 | O 80%, Ni 16% |
| 98 | 440.2 | 13.20 | A | Raman and infrared | 5.8 | O 83% |
| 99 | 442.4 | 13.26 | A | Raman and infrared | 6.6 | O 84% |
| 100 | 444.7 | 13.33 | A | Raman and infrared | 11.9 | O 89% |
| 101 | 449.0 | 13.46 | A | Raman and infrared | 9.3 | O 85% |
| 102 | 454.0 | 13.61 | A | Raman and infrared | 14.1 | O 92% |
| 103 | 455.7 | 13.66 | A | Raman and infrared | 13.6 | O 87% |
| 104 | 458.2 | 13.74 | A | Raman and infrared | 22.8 | O 89% |
| 105 | 458.7 | 13.75 | A | Raman and infrared | 11.2 | O 87%; stretches Fe–O |
| 106 | 458.9 | 13.76 | A | Raman and infrared | 10.6 | O 86%; stretches Fe–O |
| 107 | 459.6 | 13.78 | A | Raman and infrared | 14.3 | O 89%; stretches Fe–O |
| 108 | 462.2 | 13.86 | A | Raman and infrared | 4.4 | O 86%; stretches Fe–O |
| 109 | 477.7 | 14.32 | A | Raman and infrared | 13.3 | O 89%; stretches Fe–O |
| 110 | 479.8 | 14.39 | A | Raman and infrared | 3.8 | O 85%; stretches Fe–O |
| 111 | 480.8 | 14.41 | A | Raman and infrared | 7.8 | O 87%; stretches Fe–O |
| 112 | 487.7 | 14.62 | A | Raman and infrared | 14.9 | O 95% |
| 113 | 490.2 | 14.70 | A | Raman and infrared | 17.1 | O 86%; stretches Fe–O |
| 114 | 493.6 | 14.80 | A | Raman and infrared | 14.1 | O 91% |
| 115 | 496.2 | 14.87 | A | Raman and infrared | 15.4 | O 94% |
| 116 | 504.8 | 15.13 | A | Raman and infrared | 10.9 | O 94%; stretches Fe–O |
| 117 | 505.2 | 15.14 | A | Raman and infrared | 10.3 | O 95%; stretches Fe–O |
| 118 | 505.8 | 15.16 | A | Raman and infrared | 9.4 | O 96%; stretches Fe–O |
| 119 | 532.3 | 15.96 | A | Raman and infrared | 14.2 | O 97% |
| 120 | 541.5 | 16.23 | A | Raman and infrared | 15.9 | O 97% |
| 121 | 555.3 | 16.65 | A | Raman and infrared | 9.3 | O 94%; stretches Fe–O |
| 122 | 561.8 | 16.84 | A | Raman and infrared | 10.0 | O 95% |
| 123 | 562.5 | 16.86 | A | Raman and infrared | 6.0 | O 95%; stretches Fe–O |
| 124 | 566.5 | 16.98 | A | Raman and infrared | 13.2 | O 94% |
| 125 | 570.2 | 17.09 | A | Raman and infrared | 6.2 | O 94%; stretches Fe–O |
| 126 | 586.5 | 17.58 | A | Raman and infrared | 4.9 | O 95%; stretches Cu–O and Fe–O |
| 127 | 587.2 | 17.60 | A | Raman and infrared | 10.4 | O 96%; stretches Cu–O and Fe–O |
| 128 | 589.2 | 17.66 | A | Raman and infrared | 5.6 | O 95%; stretches Cu–O and Fe–O |
| 129 | 590.5 | 17.70 | A | Raman and infrared | 6.1 | O 94%; stretches Cu–O and Fe–O |
| 130 | 601.1 | 18.02 | A | Raman and infrared | 12.6 | O 97%; stretches Fe–O |
| 131 | 604.0 | 18.11 | A | Raman and infrared | 12.8 | O 96%; stretches Fe–O |
| 132 | 629.9 | 18.88 | A | Raman and infrared | 15.8 | O 87%; stretches Cu–O |
| 133 | 630.4 | 18.90 | A | Raman and infrared | 14.7 | O 87%; stretches Cu–O |
| 134 | 632.3 | 18.96 | A | Raman and infrared | 15.7 | O 87%; stretches Cu–O |
| 135 | 638.2 | 19.13 | A | Raman and infrared | 10.4 | O 86%; stretches Cu–O |
| 136 | 639.0 | 19.16 | A | Raman and infrared | 12.3 | O 86%; stretches Cu–O |
| 137 | 640.5 | 19.20 | A | Raman and infrared | 9.7 | O 86%; stretches Cu–O and Fe–O |
| 138 | 669.2 | 20.06 | A | Raman and infrared | 28.2 | O 83%; stretches Cu–O and Fe–O |
| 139 | 672.8 | 20.17 | A | Raman and infrared | 18.6 | O 88%; stretches Fe–O and Cu–O |
| 140 | 678.9 | 20.35 | A | Raman and infrared | 16.0 | O 94%; stretches Cu–O and Fe–O |
| 141 | 727.8 | 21.82 | A | Raman and infrared | 17.9 | O 88%; stretches Cu–O |

The eigenvectors of the lowest and highest modes follow, weighted by mass and of unit length, with one partner of any degenerate set:

| Atom | 26 cm⁻¹ (A) | 26 cm⁻¹ (A) | 56 cm⁻¹ (A) | 679 cm⁻¹ (A) | 728 cm⁻¹ (A) |
| --- | --- | --- | --- | --- | --- |
| O1 | 0.063 0.052 -0.001 | -0.052 0.063 0.000 | -0.002 0.003 0.004 | 0.003 0.004 0.008 | 0.001 0.002 0.009 |
| O2 | 0.062 0.051 0.000 | -0.050 0.061 0.000 | 0.002 0.003 -0.013 | 0.040 0.074 -0.263 | 0.020 0.037 -0.186 |
| O3 | 0.061 0.050 0.000 | -0.050 0.061 0.000 | 0.013 -0.005 0.000 | 0.031 -0.060 0.268 | 0.015 -0.028 0.184 |
| O4 | 0.063 0.052 0.000 | -0.052 0.063 -0.001 | -0.003 -0.001 0.004 | 0.005 -0.008 0.006 | 0.002 -0.003 0.001 |
| O5 | -0.121 -0.099 -0.001 | 0.100 -0.121 -0.001 | 0.002 0.003 -0.022 | -0.002 0.005 0.189 | 0.001 -0.002 -0.265 |
| O6 | -0.121 -0.100 0.000 | 0.100 -0.122 -0.001 | 0.022 -0.003 0.000 | -0.002 -0.006 -0.219 | 0.001 0.002 0.283 |
| O7 | 0.063 0.052 -0.001 | -0.052 0.063 0.000 | 0.006 0.002 0.001 | 0.002 0.005 0.008 | 0.001 0.002 0.009 |
| O8 | 0.061 0.050 -0.001 | -0.050 0.061 0.000 | 0.014 0.001 0.000 | -0.024 -0.049 -0.223 | -0.013 -0.026 -0.176 |
| O9 | 0.061 0.051 0.000 | -0.051 0.062 0.000 | 0.003 -0.002 -0.013 | -0.049 0.085 0.292 | -0.022 0.037 0.185 |
| O10 | 0.063 0.052 0.000 | -0.052 0.063 0.001 | 0.006 -0.003 0.001 | -0.003 0.007 -0.022 | -0.001 0.002 -0.010 |
| O11 | -0.122 -0.100 0.001 | 0.100 -0.121 0.001 | 0.022 -0.002 0.000 | 0.002 -0.005 0.224 | -0.001 0.002 -0.282 |
| O12 | -0.121 -0.100 0.000 | 0.100 -0.121 0.001 | 0.002 0.003 -0.022 | 0.002 0.007 -0.191 | -0.001 -0.002 0.263 |
| O13 | 0.063 0.052 0.001 | -0.052 0.063 0.000 | 0.003 0.002 -0.007 | -0.003 -0.005 -0.016 | -0.002 -0.002 -0.001 |
| O14 | 0.061 0.050 0.000 | -0.050 0.061 0.000 | -0.012 0.013 0.006 | -0.028 -0.046 -0.219 | -0.015 -0.024 -0.174 |
| O15 | 0.061 0.050 0.000 | -0.050 0.061 0.000 | -0.009 -0.011 0.008 | 0.036 -0.057 0.264 | 0.017 -0.027 0.181 |
| O16 | 0.063 0.052 0.000 | -0.052 0.063 -0.001 | 0.003 -0.002 -0.006 | 0.005 -0.009 0.005 | 0.002 -0.003 0.001 |
| O17 | -0.121 -0.100 0.001 | 0.100 -0.121 0.000 | -0.023 0.017 0.007 | -0.003 0.003 0.228 | 0.001 -0.002 -0.280 |
| O18 | -0.121 -0.100 0.000 | 0.100 -0.122 -0.001 | -0.020 -0.016 0.011 | 0.004 0.004 -0.225 | -0.001 -0.002 0.281 |
| O19 | 0.063 0.052 0.001 | -0.052 0.063 0.000 | -0.003 0.000 0.007 | -0.004 -0.003 -0.017 | -0.002 -0.001 -0.002 |
| O20 | 0.062 0.051 0.000 | -0.051 0.062 0.000 | -0.006 -0.002 0.009 | 0.039 0.071 -0.267 | 0.019 0.036 -0.189 |
| O21 | 0.061 0.051 0.000 | -0.051 0.062 0.000 | -0.008 0.003 0.007 | -0.048 0.082 0.296 | -0.021 0.036 0.187 |
| O22 | 0.063 0.052 0.000 | -0.052 0.063 0.001 | -0.002 -0.003 0.006 | -0.004 0.006 -0.022 | -0.001 0.002 -0.010 |
| O23 | -0.121 -0.099 -0.001 | 0.100 -0.121 0.000 | -0.018 -0.014 0.011 | 0.003 -0.003 0.184 | -0.001 0.003 -0.266 |
| O24 | -0.121 -0.100 0.000 | 0.100 -0.121 0.001 | -0.021 0.015 0.007 | -0.004 -0.003 -0.186 | 0.001 0.001 0.264 |
| Fe1 | 0.116 0.095 -0.002 | -0.095 0.115 0.000 | -0.005 0.000 -0.046 | -0.010 -0.016 0.093 | -0.004 -0.007 0.054 |
| Fe2 | 0.116 0.096 0.000 | -0.095 0.115 0.002 | 0.000 -0.009 0.062 | 0.009 -0.017 -0.102 | 0.004 -0.007 -0.054 |
| Fe3 | -0.230 -0.189 0.001 | 0.190 -0.230 0.001 | -0.008 0.001 -0.051 | 0.002 0.000 0.002 | -0.001 0.000 0.000 |
| Fe4 | 0.116 0.095 -0.002 | -0.095 0.115 -0.001 | 0.001 0.014 0.069 | -0.009 -0.017 0.092 | -0.004 -0.008 0.053 |
| Fe5 | -0.230 -0.189 0.001 | 0.190 -0.230 -0.001 | -0.009 0.001 -0.009 | 0.000 0.003 0.001 | 0.000 -0.001 0.000 |
| Fe6 | 0.116 0.096 0.000 | -0.095 0.115 0.002 | -0.002 -0.005 -0.031 | 0.010 -0.015 -0.103 | 0.004 -0.006 -0.055 |
| Fe7 | -0.230 -0.189 0.000 | 0.190 -0.230 0.000 | -0.009 0.001 0.130 | 0.000 -0.003 0.001 | 0.000 0.001 0.000 |
| Fe8 | -0.230 -0.189 -0.001 | 0.190 -0.230 -0.001 | -0.009 0.000 -0.076 | -0.002 0.000 0.000 | 0.001 0.000 0.001 |
| Ni1 | 0.122 0.101 -0.001 | -0.101 0.123 0.000 | -0.007 -0.003 0.003 | -0.002 0.001 0.003 | -0.001 0.000 0.000 |
| Ni2 | 0.120 0.099 0.000 | -0.099 0.120 -0.001 | 0.003 -0.005 -0.028 | -0.002 0.003 -0.060 | -0.001 0.001 -0.033 |
| Ni3 | 0.123 0.101 0.000 | -0.101 0.122 0.001 | -0.008 0.002 0.003 | 0.002 0.000 0.004 | 0.001 0.000 0.000 |
| Ni4 | 0.120 0.099 0.001 | -0.099 0.120 0.001 | -0.006 0.007 -0.001 | 0.002 0.003 0.056 | 0.001 0.001 0.033 |
| Ni5 | 0.122 0.101 0.000 | -0.101 0.123 0.000 | 0.010 -0.001 0.000 | 0.000 0.004 0.003 | 0.000 0.001 0.000 |
| Ni6 | 0.120 0.099 0.001 | -0.099 0.120 0.000 | 0.004 0.004 -0.019 | 0.003 0.002 0.056 | 0.001 0.001 0.033 |
| Ni7 | 0.120 0.099 0.000 | -0.099 0.120 -0.001 | -0.005 -0.005 0.000 | -0.002 0.004 -0.059 | -0.001 0.002 -0.034 |
| Ni8 | 0.122 0.101 0.000 | -0.101 0.122 0.000 | 0.009 0.000 0.004 | 0.000 -0.003 0.003 | 0.000 -0.001 0.000 |
| Cu1 | -0.057 -0.036 -0.003 | 0.061 -0.061 -0.002 | 0.090 0.054 -0.035 | -0.001 -0.002 0.023 | 0.000 -0.001 0.115 |
| Cu2 | -0.057 -0.051 -0.001 | 0.062 -0.081 -0.005 | 0.431 -0.068 -0.002 | -0.001 0.001 -0.013 | 0.000 0.001 -0.119 |
| Cu3 | -0.073 -0.073 0.004 | 0.042 -0.066 0.002 | 0.467 -0.034 -0.002 | 0.001 0.001 -0.001 | 0.001 0.001 0.117 |
| Cu4 | -0.070 -0.054 0.001 | 0.045 -0.049 0.004 | 0.092 0.019 -0.036 | 0.001 -0.002 -0.030 | 0.000 -0.001 -0.113 |
| Cu5 | -0.072 -0.073 0.004 | 0.043 -0.068 0.001 | -0.337 0.312 0.013 | 0.001 0.001 -0.003 | 0.001 0.001 0.115 |
| Cu6 | -0.058 -0.054 0.000 | 0.061 -0.081 -0.004 | -0.257 -0.280 0.019 | -0.001 0.001 -0.010 | -0.001 0.001 -0.118 |
| Cu7 | -0.058 -0.036 -0.003 | 0.061 -0.059 -0.001 | -0.196 -0.193 0.018 | -0.001 -0.002 0.026 | -0.001 -0.001 0.116 |
| Cu8 | -0.070 -0.052 0.000 | 0.045 -0.048 0.004 | -0.235 0.186 0.012 | 0.001 -0.002 -0.033 | 0.001 -0.001 -0.115 |

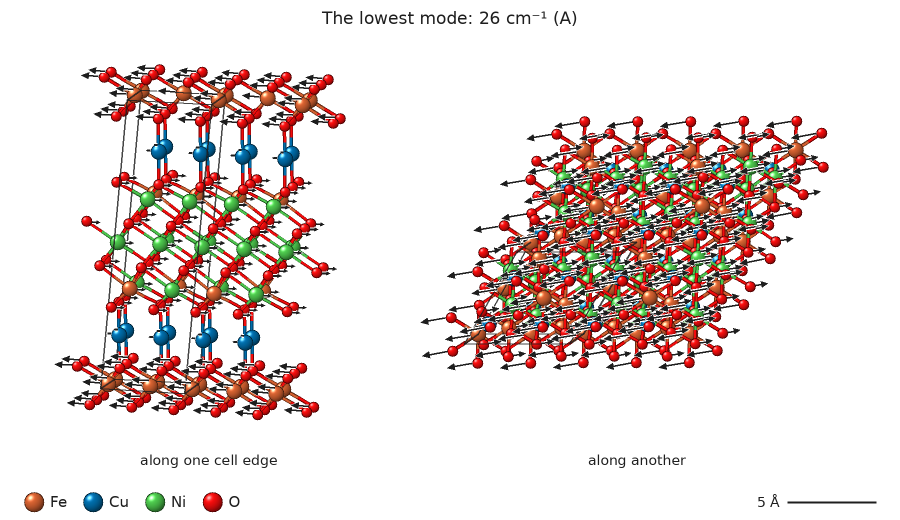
The lowest mode of ordering F1-4 (P1), at 26 cm⁻¹ (A). Its kinetic energy and motion: Fe 44%, O 30%, Ni 20%. The arrows give the atoms' displacements, much enlarged and seen along two edges of the cell. Those under 15% of the largest are left out.

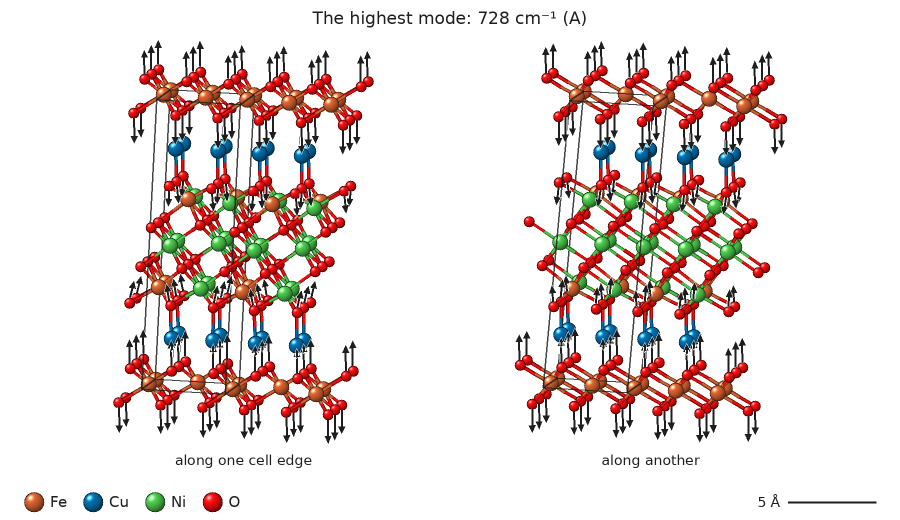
The highest mode of ordering F1-4 (P1), at 728 cm⁻¹ (A). Its kinetic energy and motion: O 88%; stretches Cu–O. The arrows give the atoms' displacements, much enlarged and seen along two edges of the cell. Those under 15% of the largest are left out.

#### Convergence and error bars

To test the settings, a mode was frozen in, by 0.03 Å for the atom that moves most, in both senses. The table has its normal coordinate Q in Å √amu, and the returned forces projected on it, in eV/(Å √amu). The frequency is 521.47 times the root of (F₋ − F₊)/2Q.

| Mode | k-mesh | Cutoff (eV) | Q | F₊ | F₋ | cm⁻¹ |
| --- | --- | --- | --- | --- | --- | --- |
| 361 cm⁻¹ (A) | 5×5×2 | 500 | 0.34264 | -0.164774 | 0.164623 | 361.54 |
| 361 cm⁻¹ (A) | 7×7×2 | 500 | 0.34264 | -0.164778 | 0.164628 | 361.54 |
| 361 cm⁻¹ (A) | 5×5×2 | 650 | 0.34264 | -0.165236 | 0.165072 | 362.04 |
| 728 cm⁻¹ (A) | 5×5×2 | 500 | 0.42429 | -0.838172 | 0.816665 | 728.22 |
| 728 cm⁻¹ (A) | 7×7×2 | 500 | 0.42429 | -0.838174 | 0.816664 | 728.22 |
| 728 cm⁻¹ (A) | 5×5×2 | 650 | 0.42429 | -0.838360 | 0.815708 | 728.05 |

So the mode at 361 cm⁻¹ (A) moves by 0.01 for the finer mesh, 0.50 for the higher cutoff, 0.53 for freezing the mode in place of single atoms and 0.01 for the noise in the force constants, which add in quadrature to ±0.8 cm⁻¹.

So the mode at 728 cm⁻¹ (A) moves by 0.00 for the finer mesh, 0.17 for the higher cutoff, 0.43 for freezing the mode in place of single atoms and 0.01 for the noise in the force constants, which add in quadrature to ±0.5 cm⁻¹.

The error bars are numerical, and rounded up. They leave out the functional's own error, which is usually the larger, and all effects of temperature.

#### Against the learned potential

The search kept no frequencies for this cell, so they can't be compared.

### Ordering F1-1 (P2_1/m)

#### The relaxed cell

A calculation with spin can converge on a state that isn't the lowest. With a U, here 9.79 eV on Cu, 3.96 eV on Fe and 4.46 eV on Ni, several fillings of a partly filled shell can each be self-consistent too. So a single point in r²SCAN+rVV10+U came before the relaxation, on a coarse k-mesh and with scf.lower_state_search set to standard. At that setting our DFT code can try other magnetic orders of the same cell and keep a lower one. It doesn't always try any, and no setting proves that a state is the lowest.

That run ended at an energy of -74642.2613 eV, with a net moment of 10.00 μB in its cell. It left the order that it started from, going from parallel moments on 4 Fe and 4 Ni to opposed moments (3 Fe and 2 Ni up, 1 Fe and 2 Ni down). The relaxed cell has a net moment of 10.00 μB, with opposed moments (3 Fe and 2 Ni up, 1 Fe and 2 Ni down). The table has each atom that was given a starting moment or ended either run with at least 0.3 μB. These moments needn't add up to the cell's.

| Atom | Start (μB) | After the single point (μB) | Relaxed (μB) |
|---|---:|---:|---:|
| O1 | 0.21 | 0.04 | 0.04 |
| O2 | 0.21 | 0.18 | 0.18 |
| O3 | 0.21 | -0.06 | -0.06 |
| O4 | 0.21 | -0.07 | -0.07 |
| O5 | 0.21 | 0.26 | 0.27 |
| O6 | 0.21 | 0.26 | 0.26 |
| O7 | 0.21 | 0.07 | 0.07 |
| O8 | 0.21 | -0.04 | -0.04 |
| O9 | 0.21 | 0.07 | 0.07 |
| O10 | 0.21 | -0.18 | -0.18 |
| O11 | 0.21 | 0.27 | 0.27 |
| O12 | 0.21 | 0.26 | 0.26 |
| Fe1 | 4.08 | 3.95 | 3.93 |
| Fe2 | 4.08 | -3.94 | -3.93 |
| Fe3 | 4.08 | 4.05 | 4.05 |
| Fe4 | 4.08 | 4.05 | 4.06 |
| Ni1 | 1.70 | 1.70 | 1.71 |
| Ni2 | 1.70 | -1.68 | -1.69 |
| Ni3 | 1.70 | 1.69 | 1.69 |
| Ni4 | 1.70 | -1.70 | -1.71 |

Frequencies are curvatures of the energy at its minimum, and a low one moves a lot with a small error in the structure. So the cell and the atoms were relaxed again with the settings that give the forces: r²SCAN+rVV10 with a Hubbard U of 9.79 eV on Cu, 3.96 eV on Fe and 4.46 eV on Ni in our DFT code, with projector-augmented waves up to 500 eV and a mesh of 8×5×2 k-points through Γ. All the runs here are without spin–orbit coupling. Our DFT code's steps follow, between which the energy can also shift slightly as the basis follows the cell. The aim was forces under 0.004 eV/Å and stresses under 0.01 GPa.

| Step | Energy above the lowest (meV/atom) | Largest force component (eV/Å) | Pressure (GPa) |
| --- | --- | --- | --- |
| 1 | 11.409 | 1.1422 | 3.895 |
| 2 | 4.259 | 0.6407 | 2.029 |
| 3 | 0.422 | 0.0941 | 0.123 |
| 4 | 0.342 | 0.0236 | 0.008 |
| 5 | 0.335 | 0.0172 | -0.015 |
| 6 | 0.328 | 0.0165 | -0.015 |
| 7 | 0.323 | 0.0062 | 0.007 |
| 8 | 0.323 | 0.0063 | 0.006 |
| 9 | 0.324 | 0.0017 | -0.006 |
| 10 | 0.323 | 0.0018 | 0.001 |
| 11 | 0.000 | 0.0018 | 0.007 |
| 12 | 0.001 | 0.0006 | 0.000 |
| 13 | 0.000 | 0.0006 | 0.000 |

The volume went from 10.488 to 10.733 Å³ per atom. The total energy at rest is -3110.1057 eV per atom, which compares only with runs of the same build and settings and the same U. The space group is P2_1/m and the point group 2/m. The gap on this mesh is 2.29 eV. The primitive cell that it returned, averaged over that symmetry, has these vectors, as rows in Å. They fix the Cartesian axes x, y and z of every tensor below:

```
  0.0000   -3.0068    0.0000
 -5.2101    0.0000    0.0061
  1.7438    0.0000  -16.4448
```

The conventional cell, to whose axes a, b and c the modes' labels refer, is:

```
 5.2101   0.0000  -0.0061
 0.0000   3.0068   0.0000
-1.7438   0.0000  16.4448
```

| Atom | Fractional coordinates in the primitive cell | Moment (μB) |
| --- | --- | --- |
| O1 | 0.75000 0.61487 0.57156 | 0.04 |
| O2 | 0.25000 0.82341 0.70795 | 0.18 |
| O3 | 0.25000 0.68480 0.29282 | -0.06 |
| O4 | 0.75000 0.90082 0.42725 | -0.07 |
| O5 | 0.25000 0.89437 0.93737 | 0.27 |
| O6 | 0.25000 0.60366 0.06348 | 0.26 |
| O7 | 0.25000 0.09918 0.57275 | 0.07 |
| O8 | 0.25000 0.38513 0.42844 | -0.04 |
| O9 | 0.75000 0.31520 0.70718 | 0.07 |
| O10 | 0.75000 0.17659 0.29205 | -0.18 |
| O11 | 0.75000 0.39634 0.93652 | 0.27 |
| O12 | 0.75000 0.10563 0.06263 | 0.26 |
| Fe1 | 0.75000 0.97130 0.65317 | 3.93 |
| Fe2 | 0.25000 0.02870 0.34683 | -3.93 |
| Fe3 | 0.75000 0.74979 0.00068 | 4.05 |
| Fe4 | 0.25000 0.25021 0.99932 | 4.06 |
| Ni1 | 0.25000 0.74691 0.49927 | 1.71 |
| Ni2 | 0.25000 0.46759 0.64877 | -1.69 |
| Ni3 | 0.75000 0.53241 0.35123 | 1.69 |
| Ni4 | 0.75000 0.25309 0.50073 | -1.71 |
| Cu1 | 0.25000 0.85238 0.82292 | 0.02 |
| Cu2 | 0.25000 0.63897 0.17835 | 0.01 |
| Cu3 | 0.75000 0.36103 0.82165 | 0.02 |
| Cu4 | 0.75000 0.14762 0.17708 | 0.00 |

The spins are collinear and not all parallel, with 10.0 μB in the cell: opposed moments (3 Fe and 2 Ni up, 1 Fe and 2 Ni down), reached from a parallel start; the lowest order of the magnetic calculations needs a larger cell.

The U is the same as in the magnetic calculations, where it is calculated by linear response. A U belongs to its program's projectors, so this one is our DFT code's alone.

The tensors are averaged over the crystal's symmetry without its spins, which this order may break slightly.

#### Displaced cells and force constants

Each atom that symmetry doesn't relate to an earlier one was moved by 0.015 Å, in as many directions as its site's symmetry needs, and in both senses unless symmetry turns one into the other. That takes 96 cells, where there would be 144 without symmetry. Our DFT code returned these energies in eV (at zero smearing) and forces along x, y and z in eV/Å, with the shifts in Å:

```
at rest; energy -74642.537771
O1 -0.00036 0.00000 -0.00105
O2 0.00367 0.00000 0.00191
O3 -0.00556 0.00000 -0.00136
O4 -0.00068 0.00000 -0.00039
O5 0.00022 0.00000 -0.00077
O6 -0.00065 0.00000 0.00124
O7 0.00026 0.00000 -0.00075
O8 0.00039 0.00000 -0.00039
O9 -0.00602 0.00000 -0.00155
O10 0.00423 0.00000 0.00194
O11 -0.00002 0.00000 0.00038
O12 0.00033 0.00000 -0.00034
Fe1 0.00159 0.00000 0.00028
Fe2 0.00224 0.00000 -0.00047
Fe3 -0.00002 0.00000 -0.00113
Fe4 0.00033 0.00000 -0.00113
Ni1 0.00004 0.00000 0.00062
Ni2 0.00010 0.00000 0.00145
Ni3 0.00024 0.00000 0.00141
Ni4 -0.00007 0.00000 0.00041
Cu1 0.00023 0.00000 -0.00049
Cu2 -0.00030 0.00000 -0.00022
Cu3 0.00075 0.00000 0.00069
Cu4 -0.00094 0.00000 -0.00029

O1 moved by -0.01299 -0.00750 0.00002; energy -74642.536782
O1 0.12005 0.05655 -0.01105
O2 0.00986 -0.00655 -0.00945
O3 -0.00405 0.00004 -0.00182
O4 -0.00910 0.00298 0.00886
O5 0.00020 0.00005 -0.00127
O6 -0.00063 0.00001 0.00086
O7 -0.05108 -0.00615 0.00642
O8 0.00678 -0.00276 -0.01154
O9 -0.02082 0.00158 0.00905
O10 0.00266 -0.00004 0.00142
O11 0.00017 0.00001 0.00022
O12 0.00032 0.00000 -0.00075
Fe1 0.00514 -0.00128 0.00156
Fe2 0.00610 -0.00041 -0.00088
Fe3 -0.00021 -0.00001 -0.00062
Fe4 0.00052 0.00000 -0.00075
Ni1 -0.03155 -0.02812 0.01469
Ni2 -0.01576 -0.01160 0.00168
Ni3 -0.00296 0.00006 0.00338
Ni4 -0.01425 -0.00394 -0.01070
Cu1 0.00020 -0.00035 0.00068
Cu2 -0.00021 0.00000 0.00015
Cu3 -0.00029 -0.00010 -0.00015
Cu4 -0.00105 0.00000 0.00003

O1 moved by 0.01299 0.00750 -0.00002; energy -74642.536774
O1 -0.12118 -0.05534 0.00803
O2 -0.00236 0.00631 0.01321
O3 -0.00705 -0.00004 -0.00087
O4 0.00779 -0.00299 -0.00946
O5 0.00024 -0.00005 -0.00027
O6 -0.00067 -0.00001 0.00159
O7 0.05135 0.00602 -0.00781
O8 -0.00617 0.00291 0.01074
O9 0.00872 -0.00163 -0.01226
O10 0.00581 0.00005 0.00244
O11 -0.00020 -0.00001 0.00054
O12 0.00034 0.00000 0.00004
Fe1 -0.00346 0.00136 -0.00206
Fe2 -0.00159 0.00040 -0.00004
Fe3 0.00017 0.00001 -0.00162
Fe4 0.00015 0.00000 -0.00149
Ni1 0.03065 0.02570 -0.01196
Ni2 0.01677 0.01302 0.00020
Ni3 0.00344 -0.00007 -0.00051
Ni4 0.01647 0.00392 0.01288
Cu1 0.00027 0.00034 -0.00165
Cu2 -0.00039 0.00000 -0.00058
Cu3 0.00179 0.00010 0.00152
Cu4 -0.00084 0.00000 -0.00059

O1 moved by 0.00158 0.00000 -0.01492; energy -74642.536365
O1 -0.02552 0.00000 0.18670
O2 -0.01055 0.00000 -0.02258
O3 -0.00751 0.00000 -0.00974
O4 0.01081 0.00000 -0.00922
O5 0.00039 0.00000 -0.00983
O6 -0.00060 0.00000 -0.00780
O7 0.01074 0.00000 0.04129
O8 -0.01312 0.00000 -0.01777
O9 0.00777 0.00000 -0.01064
O10 0.00531 0.00000 -0.00760
O11 -0.00011 0.00000 -0.00857
O12 0.00027 0.00000 -0.00930
Fe1 0.00202 0.00000 -0.04165
Fe2 0.00526 0.00000 0.01160
Fe3 -0.00007 0.00000 0.00909
Fe4 0.00039 0.00000 0.00905
Ni1 0.01611 0.00000 -0.06318
Ni2 0.00674 0.00000 -0.04270
Ni3 -0.00106 0.00000 0.00883
Ni4 -0.00635 0.00000 -0.03787
Cu1 -0.00100 0.00000 0.00820
Cu2 -0.00028 0.00000 0.00753
Cu3 0.00135 0.00000 0.00867
Cu4 -0.00100 0.00000 0.00750

O1 moved by -0.00158 0.00000 0.01492; energy -74642.536334
O1 0.02533 0.00000 -0.18903
O2 0.01769 0.00000 0.02588
O3 -0.00358 0.00000 0.00704
O4 -0.01245 0.00000 0.00861
O5 0.00005 0.00000 0.00830
O6 -0.00069 0.00000 0.01027
O7 -0.01020 0.00000 -0.04266
O8 0.01414 0.00000 0.01723
O9 -0.01951 0.00000 0.00746
O10 0.00315 0.00000 0.01148
O11 0.00007 0.00000 0.00934
O12 0.00039 0.00000 0.00861
Fe1 0.00032 0.00000 0.04144
Fe2 -0.00079 0.00000 -0.01254
Fe3 0.00002 0.00000 -0.01134
Fe4 0.00028 0.00000 -0.01132
Ni1 -0.01784 0.00000 0.06672
Ni2 -0.00525 0.00000 0.04371
Ni3 0.00155 0.00000 -0.00596
Ni4 0.00698 0.00000 0.03927
Cu1 0.00144 0.00000 -0.00917
Cu2 -0.00032 0.00000 -0.00797
Cu3 0.00015 0.00000 -0.00731
Cu4 -0.00089 0.00000 -0.00808

O2 moved by -0.01299 -0.00750 0.00002; energy -74642.536386
O1 0.00569 -0.00640 -0.01267
O2 0.16342 0.08023 -0.02477
O3 -0.00560 0.00000 -0.00066
O4 0.00088 -0.00003 0.00032
O5 0.00352 0.00200 -0.00060
O6 -0.00048 0.00002 0.00163
O7 -0.01336 -0.00168 0.01340
O8 -0.00118 -0.00004 0.00041
O9 -0.05327 -0.00599 -0.00268
O10 0.00431 -0.00001 0.00248
O11 -0.00013 -0.00007 0.00086
O12 0.00028 0.00008 0.00046
Fe1 -0.04840 -0.05892 0.04643
Fe2 0.00212 0.00000 -0.00141
Fe3 0.00037 -0.00011 -0.00193
Fe4 -0.00011 0.00005 -0.00166
Ni1 -0.00385 0.00025 0.00141
Ni2 -0.04992 -0.00401 -0.02398
Ni3 0.00029 -0.00001 0.00093
Ni4 0.00334 -0.00029 -0.00059
Cu1 -0.00623 -0.00495 0.00217
Cu2 -0.00030 0.00000 -0.00073
Cu3 -0.00049 -0.00012 0.00199
Cu4 -0.00094 0.00001 -0.00082

O2 moved by 0.01299 0.00750 -0.00002; energy -74642.536485
O1 -0.00652 0.00647 0.01058
O2 -0.15864 -0.07412 0.02128
O3 -0.00551 0.00000 -0.00201
O4 -0.00224 0.00003 -0.00105
O5 -0.00312 -0.00201 -0.00108
O6 -0.00081 -0.00002 0.00085
O7 0.01378 0.00163 -0.01466
O8 0.00196 0.00004 -0.00122
O9 0.04096 0.00584 -0.00041
O10 0.00417 0.00001 0.00140
O11 0.00009 0.00007 -0.00008
O12 0.00038 -0.00008 -0.00114
Fe1 0.04993 0.05341 -0.04263
Fe2 0.00236 0.00000 0.00045
Fe3 -0.00042 0.00011 -0.00035
Fe4 0.00078 -0.00005 -0.00063
Ni1 0.00390 -0.00026 -0.00017
Ni2 0.05469 0.00360 0.02953
Ni3 0.00020 0.00001 0.00190
Ni4 -0.00346 0.00029 0.00138
Cu1 0.00679 0.00490 -0.00189
Cu2 -0.00030 0.00000 0.00027
Cu3 0.00197 0.00012 -0.00056
Cu4 -0.00095 -0.00001 0.00023

O2 moved by 0.00158 0.00000 -0.01492; energy -74642.535347
O1 -0.01398 0.00000 -0.02509
O2 -0.04120 0.00000 0.32112
O3 -0.00678 0.00000 -0.01006
O4 -0.00057 0.00000 -0.00925
O5 0.00045 0.00000 -0.00353
O6 -0.00030 0.00000 -0.00733
O7 0.01806 0.00000 -0.01747
O8 -0.00004 0.00000 -0.01020
O9 0.00848 0.00000 0.03566
O10 0.00481 0.00000 -0.00661
O11 0.00033 0.00000 -0.00686
O12 0.00001 0.00000 -0.00901
Fe1 0.05159 0.00000 -0.10159
Fe2 0.00379 0.00000 0.01199
Fe3 -0.00168 0.00000 0.00900
Fe4 0.00199 0.00000 0.00787
Ni1 -0.00235 0.00000 0.00989
Ni2 -0.02623 0.00000 -0.04478
Ni3 -0.00031 0.00000 0.00870
Ni4 0.00160 0.00000 0.00707
Cu1 0.00355 0.00000 -0.16517
Cu2 -0.00021 0.00000 0.00726
Cu3 0.00003 0.00000 -0.00869
Cu4 -0.00103 0.00000 0.00709

O2 moved by -0.00158 0.00000 0.01492; energy -74642.535450
O1 0.01358 0.00000 0.02330
O2 0.05012 0.00000 -0.30551
O3 -0.00432 0.00000 0.00734
O4 -0.00079 0.00000 0.00847
O5 -0.00002 0.00000 0.00189
O6 -0.00100 0.00000 0.00977
O7 -0.01806 0.00000 0.01643
O8 0.00081 0.00000 0.00936
O9 -0.02055 0.00000 -0.03864
O10 0.00367 0.00000 0.01046
O11 -0.00036 0.00000 0.00755
O12 0.00065 0.00000 0.00829
Fe1 -0.05088 0.00000 0.10300
Fe2 0.00069 0.00000 -0.01290
Fe3 0.00163 0.00000 -0.01124
Fe4 -0.00132 0.00000 -0.01011
Ni1 0.00243 0.00000 -0.00861
Ni2 0.02740 0.00000 0.04788
Ni3 0.00080 0.00000 -0.00583
Ni4 -0.00173 0.00000 -0.00622
Cu1 -0.00292 0.00000 0.15070
Cu2 -0.00039 0.00000 -0.00768
Cu3 0.00143 0.00000 0.00996
Cu4 -0.00087 0.00000 -0.00764

O3 moved by -0.01299 -0.00750 0.00002; energy -74642.536337
O1 0.00111 0.00004 -0.00262
O2 0.00363 0.00000 0.00081
O3 0.18866 0.06574 0.02448
O4 0.00547 -0.00501 -0.01437
O5 0.00055 0.00003 -0.00206
O6 0.00284 0.00212 0.00029
O7 -0.00125 -0.00005 -0.00185
O8 -0.01448 0.00154 0.00993
O9 -0.00604 0.00000 -0.00274
O10 -0.04304 -0.00596 0.00945
O11 -0.00019 0.00008 -0.00057
O12 0.00025 -0.00010 -0.00145
Fe1 0.00185 0.00001 0.00193
Fe2 -0.08938 -0.00029 -0.04860
Fe3 -0.00025 -0.00012 0.00024
Fe4 0.00046 0.00006 0.00002
Ni1 -0.00348 -0.00001 0.00192
Ni2 -0.00005 0.00000 0.00239
Ni3 -0.04132 -0.05267 0.02341
Ni4 0.00307 -0.00058 -0.00019
Cu1 0.00025 0.00000 0.00050
Cu2 -0.00788 -0.00493 -0.00008
Cu3 0.00075 0.00001 0.00165
Cu4 -0.00153 0.00008 -0.00249

O3 moved by 0.01299 0.00750 -0.00002; energy -74642.536201
O1 -0.00188 -0.00004 0.00047
O2 0.00372 0.00000 0.00295
O3 -0.19481 -0.07114 -0.01864
O4 -0.00663 0.00486 0.01348
O5 -0.00012 -0.00003 0.00052
O6 -0.00417 -0.00215 0.00231
O7 0.00174 0.00004 0.00037
O8 0.01508 -0.00167 -0.01088
O9 -0.00595 0.00000 -0.00034
O10 0.05108 0.00582 -0.00550
O11 0.00016 -0.00008 0.00132
O12 0.00042 0.00010 0.00075
Fe1 0.00134 -0.00001 -0.00135
Fe2 0.08720 0.00122 0.04333
Fe3 0.00019 0.00012 -0.00245
Fe4 0.00021 -0.00006 -0.00226
Ni1 0.00354 0.00001 -0.00067
Ni2 0.00025 0.00000 0.00050
Ni3 0.04390 0.05743 -0.02340
Ni4 -0.00321 0.00058 0.00103
Cu1 0.00021 0.00000 -0.00146
Cu2 0.00739 0.00508 -0.00162
Cu3 0.00074 -0.00001 -0.00026
Cu4 -0.00040 -0.00009 0.00181

O3 moved by 0.00158 0.00000 -0.01492; energy -74642.535488
O1 -0.00112 0.00000 -0.00929
O2 0.00444 0.00000 -0.00657
O3 -0.00461 0.00000 0.30443
O4 -0.01763 0.00000 -0.02565
O5 0.00044 0.00000 -0.00915
O6 -0.00174 0.00000 -0.00170
O7 0.00082 0.00000 -0.01082
O8 0.01460 0.00000 -0.00944
O9 -0.00742 0.00000 -0.01020
O10 0.00882 0.00000 0.03781
O11 -0.00029 0.00000 -0.00828
O12 0.00006 0.00000 -0.00783
Fe1 0.00255 0.00000 0.01278
Fe2 -0.04331 0.00000 -0.06346
Fe3 -0.00155 0.00000 0.00895
Fe4 0.00188 0.00000 0.00783
Ni1 -0.00179 0.00000 0.01027
Ni2 -0.00006 0.00000 0.00838
Ni3 0.04360 0.00000 -0.08403
Ni4 0.00249 0.00000 0.00826
Cu1 0.00022 0.00000 0.00683
Cu2 -0.00127 0.00000 -0.15851
Cu3 0.00076 0.00000 0.00812
Cu4 0.00013 0.00000 -0.00871

O3 moved by -0.00158 0.00000 0.01492; energy -74642.535404
O1 0.00035 0.00000 0.00723
O2 0.00290 0.00000 0.01041
O3 -0.00815 0.00000 -0.31949
O4 0.01605 0.00000 0.02452
O5 0.00000 0.00000 0.00768
O6 0.00050 0.00000 0.00432
O7 -0.00032 0.00000 0.00941
O8 -0.01356 0.00000 0.00850
O9 -0.00457 0.00000 0.00719
O10 -0.00044 0.00000 -0.03412
O11 0.00026 0.00000 0.00911
O12 0.00060 0.00000 0.00724
Fe1 0.00062 0.00000 -0.01230
Fe2 0.04666 0.00000 0.06280
Fe3 0.00150 0.00000 -0.01125
Fe4 -0.00122 0.00000 -0.01015
Ni1 0.00183 0.00000 -0.00910
Ni2 0.00026 0.00000 -0.00556
Ni3 -0.04074 0.00000 0.08550
Ni4 -0.00261 0.00000 -0.00751
Cu1 0.00025 0.00000 -0.00785
Cu2 0.00114 0.00000 0.17197
Cu3 0.00073 0.00000 -0.00680
Cu4 -0.00203 0.00000 0.00825

O4 moved by -0.01299 -0.00750 0.00002; energy -74642.536795
O1 -0.00885 0.00297 0.00809
O2 0.00523 -0.00003 0.00216
O3 0.00042 -0.00485 -0.01536
O4 0.12793 0.04000 -0.00323
O5 0.00026 0.00001 -0.00047
O6 -0.00078 0.00008 0.00118
O7 0.00976 -0.00364 -0.00779
O8 -0.05092 -0.00615 0.00320
O9 -0.00748 -0.00005 -0.00115
O10 -0.00932 -0.00166 0.01631
O11 -0.00005 0.00000 0.00063
O12 0.00048 -0.00002 0.00008
Fe1 -0.00231 0.00028 0.00072
Fe2 -0.01893 -0.00135 0.00423
Fe3 -0.00035 -0.00001 -0.00131
Fe4 0.00064 0.00001 -0.00154
Ni1 -0.01943 -0.01709 0.00834
Ni2 0.00241 -0.00028 -0.00013
Ni3 -0.00187 -0.00309 -0.00101
Ni4 -0.02634 -0.00465 -0.01213
Cu1 0.00034 0.00000 -0.00070
Cu2 0.00024 -0.00054 0.00166
Cu3 0.00067 -0.00001 0.00040
Cu4 -0.00178 0.00005 -0.00219

O4 moved by 0.01299 0.00750 -0.00002; energy -74642.536779
O1 0.00804 -0.00299 -0.01039
O2 0.00211 0.00003 0.00162
O3 -0.01168 0.00502 0.01264
O4 -0.12850 -0.04062 0.00332
O5 0.00018 -0.00001 -0.00105
O6 -0.00051 -0.00008 0.00130
O7 -0.00919 0.00350 0.00637
O8 0.05152 0.00601 -0.00412
O9 -0.00451 0.00004 -0.00189
O10 0.01776 0.00164 -0.01219
O11 0.00002 0.00000 0.00015
O12 0.00018 0.00002 -0.00076
Fe1 0.00552 -0.00027 -0.00020
Fe2 0.02274 0.00006 -0.00403
Fe3 0.00030 0.00001 -0.00096
Fe4 0.00002 -0.00001 -0.00073
Ni1 0.02058 0.01905 -0.00833
Ni2 -0.00223 0.00029 0.00300
Ni3 0.00386 0.00312 0.00472
Ni4 0.02376 0.00468 0.01133
Cu1 0.00012 0.00000 -0.00028
Cu2 -0.00084 0.00056 -0.00209
Cu3 0.00082 0.00001 0.00096
Cu4 -0.00011 -0.00004 0.00159

O4 moved by 0.00158 0.00000 -0.01492; energy -74642.536326
O1 0.01127 0.00000 -0.01004
O2 0.00427 0.00000 -0.00690
O3 -0.02207 0.00000 -0.02621
O4 -0.01958 0.00000 0.19176
O5 0.00021 0.00000 -0.01019
O6 -0.00050 0.00000 -0.00819
O7 -0.00917 0.00000 -0.02192
O8 0.01484 0.00000 0.04195
O9 -0.00716 0.00000 -0.01189
O10 0.02159 0.00000 -0.01467
O11 -0.00004 0.00000 -0.00912
O12 0.00007 0.00000 -0.00954
Fe1 0.00103 0.00000 0.01412
Fe2 0.00776 0.00000 -0.05661
Fe3 -0.00002 0.00000 0.00951
Fe4 0.00034 0.00000 0.00952
Ni1 0.00815 0.00000 -0.04974
Ni2 0.00100 0.00000 0.00848
Ni3 -0.00233 0.00000 -0.03358
Ni4 -0.01022 0.00000 -0.03929
Cu1 0.00019 0.00000 0.00757
Cu2 -0.00090 0.00000 0.00818
Cu3 0.00083 0.00000 0.00900
Cu4 0.00043 0.00000 0.00779

O4 moved by -0.00158 0.00000 0.01492; energy -74642.536313
O1 -0.01180 0.00000 0.00780
O2 0.00309 0.00000 0.01072
O3 0.01145 0.00000 0.02393
O4 0.01873 0.00000 -0.19331
O5 0.00023 0.00000 0.00869
O6 -0.00080 0.00000 0.01069
O7 0.00950 0.00000 0.02011
O8 -0.01403 0.00000 -0.04286
O9 -0.00484 0.00000 0.00886
O10 -0.01375 0.00000 0.01905
O11 0.00000 0.00000 0.00992
O12 0.00060 0.00000 0.00888
Fe1 0.00213 0.00000 -0.01361
Fe2 -0.00484 0.00000 0.05792
Fe3 -0.00003 0.00000 -0.01180
Fe4 0.00032 0.00000 -0.01181
Ni1 -0.00657 0.00000 0.04920
Ni2 -0.00079 0.00000 -0.00564
Ni3 0.00347 0.00000 0.03712
Ni4 0.00903 0.00000 0.03942
Cu1 0.00027 0.00000 -0.00857
Cu2 0.00032 0.00000 -0.00863
Cu3 0.00067 0.00000 -0.00766
Cu4 -0.00236 0.00000 -0.00841

O5 moved by -0.01299 -0.00750 0.00002; energy -74642.536652
O1 -0.00039 0.00005 -0.00090
O2 0.00699 0.00200 0.00254
O3 -0.00523 0.00003 -0.00114
O4 -0.00064 0.00001 -0.00040
O5 0.14039 0.05477 0.00220
O6 -0.02636 -0.00346 0.01973
O7 0.00043 -0.00001 -0.00098
O8 0.00039 0.00000 -0.00046
O9 -0.00615 -0.00008 -0.00179
O10 0.00422 0.00007 0.00161
O11 -0.05039 -0.00643 0.00267
O12 0.00515 -0.00861 -0.01975
Fe1 0.00184 -0.00006 0.00024
Fe2 0.00180 0.00000 -0.00030
Fe3 -0.03269 -0.02976 0.01663
Fe4 -0.03045 -0.00341 -0.02177
Ni1 0.00012 0.00000 0.00062
Ni2 -0.00018 0.00005 0.00178
Ni3 0.00045 -0.00001 0.00133
Ni4 -0.00014 0.00000 0.00046
Cu1 -0.00650 -0.00439 -0.00202
Cu2 -0.00168 -0.00012 -0.00213
Cu3 -0.00044 -0.00005 0.00017
Cu4 -0.00055 -0.00057 0.00171

O5 moved by 0.01299 0.00750 -0.00002; energy -74642.536660
O1 -0.00034 -0.00005 -0.00122
O2 0.00035 -0.00201 0.00143
O3 -0.00590 -0.00003 -0.00161
O4 -0.00072 -0.00001 -0.00041
O5 -0.13731 -0.05869 0.00317
O6 0.02500 0.00346 -0.01743
O7 0.00009 0.00001 -0.00054
O8 0.00039 0.00000 -0.00036
O9 -0.00589 0.00008 -0.00133
O10 0.00424 -0.00007 0.00224
O11 0.05027 0.00646 -0.00182
O12 -0.00436 0.00849 0.01885
Fe1 0.00135 0.00006 0.00036
Fe2 0.00268 0.00000 -0.00061
Fe3 0.03390 0.03323 -0.02146
Fe4 0.02725 0.00389 0.01681
Ni1 -0.00004 0.00000 0.00064
Ni2 0.00037 -0.00005 0.00114
Ni3 0.00004 0.00001 0.00151
Ni4 -0.00001 0.00000 0.00039
Cu1 0.00695 0.00447 -0.00026
Cu2 0.00108 0.00012 0.00170
Cu3 0.00194 0.00005 0.00110
Cu4 -0.00134 0.00057 -0.00227

O5 moved by 0.00158 0.00000 -0.01492; energy -74642.535320
O1 -0.00094 0.00000 -0.01018
O2 0.00356 0.00000 -0.00077
O3 -0.00709 0.00000 -0.00995
O4 -0.00037 0.00000 -0.00978
O5 -0.01768 0.00000 0.32565
O6 0.02438 0.00000 -0.02124
O7 0.00073 0.00000 -0.00991
O8 -0.00008 0.00000 -0.00942
O9 -0.00726 0.00000 -0.00913
O10 0.00510 0.00000 -0.00652
O11 0.00784 0.00000 0.03777
O12 -0.02269 0.00000 -0.03197
Fe1 0.00091 0.00000 0.01291
Fe2 0.00349 0.00000 0.01188
Fe3 0.03128 0.00000 -0.09149
Fe4 -0.02357 0.00000 -0.06081
Ni1 -0.00012 0.00000 0.00947
Ni2 0.00076 0.00000 0.00796
Ni3 -0.00016 0.00000 0.00856
Ni4 -0.00008 0.00000 0.00919
Cu1 0.00148 0.00000 -0.15909
Cu2 0.00113 0.00000 0.00739
Cu3 0.00156 0.00000 -0.00797
Cu4 -0.00221 0.00000 0.00747

O5 moved by -0.00158 0.00000 0.01492; energy -74642.535242
O1 0.00022 0.00000 0.00811
O2 0.00382 0.00000 0.00471
O3 -0.00403 0.00000 0.00725
O4 -0.00100 0.00000 0.00902
O5 0.01648 0.00000 -0.33840
O6 -0.02498 0.00000 0.02324
O7 -0.00020 0.00000 0.00844
O8 0.00087 0.00000 0.00865
O9 -0.00477 0.00000 0.00613
O10 0.00336 0.00000 0.01042
O11 -0.00788 0.00000 -0.03704
O12 0.02285 0.00000 0.03087
Fe1 0.00227 0.00000 -0.01236
Fe2 0.00098 0.00000 -0.01285
Fe3 -0.02893 0.00000 0.08758
Fe4 0.02291 0.00000 0.05816
Ni1 0.00020 0.00000 -0.00825
Ni2 -0.00057 0.00000 -0.00508
Ni3 0.00065 0.00000 -0.00576
Ni4 -0.00007 0.00000 -0.00839
Cu1 -0.00068 0.00000 0.17203
Cu2 -0.00171 0.00000 -0.00784
Cu3 -0.00008 0.00000 0.00942
Cu4 0.00031 0.00000 -0.00806

O6 moved by -0.01299 -0.00750 0.00002; energy -74642.536677
O1 -0.00034 0.00001 -0.00098
O2 0.00384 0.00002 0.00226
O3 -0.00206 0.00214 -0.00202
O4 -0.00082 0.00008 -0.00025
O5 -0.02544 -0.00347 0.01812
O6 0.13486 0.05912 -0.00577
O7 0.00023 0.00000 -0.00076
O8 0.00058 0.00001 -0.00046
O9 -0.00618 0.00008 -0.00182
O10 0.00410 -0.00006 0.00224
O11 0.00542 -0.00818 -0.01767
O12 -0.04989 -0.00644 0.00117
Fe1 0.00204 0.00000 0.00014
Fe2 0.00247 0.00004 -0.00044
Fe3 -0.03406 -0.03344 0.01936
Fe4 -0.02457 -0.00400 -0.01840
Ni1 0.00010 0.00000 0.00059
Ni2 -0.00013 -0.00001 0.00153
Ni3 0.00024 -0.00010 0.00111
Ni4 -0.00011 0.00001 0.00041
Cu1 -0.00131 -0.00012 -0.00242
Cu2 -0.00792 -0.00513 0.00196
Cu3 0.00090 -0.00056 0.00257
Cu4 -0.00192 -0.00001 -0.00048

O6 moved by 0.01299 0.00750 -0.00002; energy -74642.536660
O1 -0.00038 -0.00001 -0.00109
O2 0.00350 -0.00002 0.00160
O3 -0.00908 -0.00214 -0.00083
O4 -0.00055 -0.00008 -0.00050
O5 0.02592 0.00346 -0.01947
O6 -0.13848 -0.05519 0.00146
O7 0.00029 0.00000 -0.00071
O8 0.00021 -0.00001 -0.00031
O9 -0.00585 -0.00008 -0.00124
O10 0.00436 0.00006 0.00167
O11 -0.00558 0.00828 0.01863
O12 0.05065 0.00644 -0.00193
Fe1 0.00114 0.00000 0.00039
Fe2 0.00200 -0.00004 -0.00054
Fe3 0.03270 0.02993 -0.01903
Fe4 0.02889 0.00354 0.01880
Ni1 -0.00002 0.00000 0.00062
Ni2 0.00033 0.00001 0.00135
Ni3 0.00025 0.00010 0.00168
Ni4 -0.00003 -0.00001 0.00038
Cu1 0.00177 0.00012 0.00144
Cu2 0.00735 0.00506 -0.00117
Cu3 0.00060 0.00057 -0.00122
Cu4 0.00004 0.00001 0.00001

O6 moved by 0.00158 0.00000 -0.01492; energy -74642.535279
O1 -0.00079 0.00000 -0.01015
O2 0.00410 0.00000 -0.00663
O3 -0.00715 0.00000 -0.00447
O4 -0.00074 0.00000 -0.00986
O5 0.02431 0.00000 -0.02280
O6 -0.02041 0.00000 0.33250
O7 0.00052 0.00000 -0.01018
O8 0.00018 0.00000 -0.00931
O9 -0.00713 0.00000 -0.01034
O10 0.00475 0.00000 -0.00530
O11 -0.02130 0.00000 -0.03085
O12 0.00900 0.00000 0.03714
Fe1 0.00289 0.00000 0.01282
Fe2 0.00580 0.00000 0.01122
Fe3 0.02929 0.00000 -0.08983
Fe4 -0.02132 0.00000 -0.06054
Ni1 -0.00008 0.00000 0.00955
Ni2 -0.00027 0.00000 0.00855
Ni3 -0.00129 0.00000 0.00871
Ni4 -0.00007 0.00000 0.00926
Cu1 0.00153 0.00000 0.00709
Cu2 0.00007 0.00000 -0.16576
Cu3 -0.00040 0.00000 0.00870
Cu4 -0.00148 0.00000 -0.00956

O6 moved by -0.00158 0.00000 0.01492; energy -74642.535370
O1 0.00007 0.00000 0.00803
O2 0.00325 0.00000 0.01045
O3 -0.00399 0.00000 0.00164
O4 -0.00062 0.00000 0.00905
O5 -0.02456 0.00000 0.02173
O6 0.02040 0.00000 -0.31936
O7 0.00001 0.00000 0.00867
O8 0.00060 0.00000 0.00850
O9 -0.00492 0.00000 0.00723
O10 0.00372 0.00000 0.00910
O11 0.02173 0.00000 0.03205
O12 -0.00834 0.00000 -0.03780
Fe1 0.00030 0.00000 -0.01224
Fe2 -0.00132 0.00000 -0.01216
Fe3 -0.03171 0.00000 0.08918
Fe4 0.02341 0.00000 0.05876
Ni1 0.00015 0.00000 -0.00829
Ni2 0.00046 0.00000 -0.00564
Ni3 0.00177 0.00000 -0.00588
Ni4 -0.00008 0.00000 -0.00842
Cu1 -0.00109 0.00000 -0.00806
Cu2 -0.00074 0.00000 0.15182
Cu3 0.00192 0.00000 -0.00732
Cu4 -0.00044 0.00000 0.00890

O7 moved by -0.01299 -0.00750 0.00002; energy -74642.536784
O1 -0.05152 -0.00601 0.00263
O2 -0.00988 -0.00164 0.01607
O3 -0.00705 -0.00004 -0.00100
O4 0.00876 -0.00350 -0.00750
O5 0.00039 -0.00001 -0.00034
O6 -0.00068 0.00000 0.00146
O7 0.12806 0.04062 -0.00445
O8 -0.00804 0.00299 0.00889
O9 0.00014 -0.00502 -0.01546
O10 0.00580 -0.00003 0.00219
O11 -0.00017 0.00008 0.00033
O12 0.00036 0.00000 -0.00009
Fe1 -0.01888 -0.00005 0.00380
Fe2 -0.00169 0.00027 0.00003
Fe3 0.00030 0.00000 -0.00151
Fe4 0.00001 0.00000 -0.00131
Ni1 -0.02379 -0.00468 -0.01029
Ni2 -0.00350 -0.00313 -0.00185
Ni3 0.00257 -0.00029 -0.00013
Ni4 -0.02061 -0.01905 0.00938
Cu1 -0.00061 0.00004 -0.00241
Cu2 -0.00038 0.00000 -0.00048
Cu3 0.00128 -0.00055 0.00253
Cu4 -0.00084 0.00000 -0.00048

O7 moved by 0.01299 0.00750 -0.00002; energy -74642.536789
O1 0.05092 0.00615 -0.00466
O2 0.01725 0.00166 -0.01254
O3 -0.00406 0.00005 -0.00170
O4 -0.01019 0.00364 0.00671
O5 0.00005 0.00001 -0.00120
O6 -0.00061 0.00000 0.00100
O7 -0.12835 -0.04000 0.00215
O8 0.00885 -0.00297 -0.00954
O9 -0.01198 0.00485 0.01244
O10 0.00267 0.00003 0.00168
O11 0.00013 -0.00008 0.00043
O12 0.00030 0.00000 -0.00062
Fe1 0.02274 0.00135 -0.00440
Fe2 0.00614 -0.00028 -0.00094
Fe3 -0.00035 0.00000 -0.00073
Fe4 0.00066 0.00000 -0.00094
Ni1 0.02631 0.00465 0.01314
Ni2 0.00220 0.00309 0.00385
Ni3 -0.00206 0.00028 0.00297
Ni4 0.01941 0.01709 -0.00733
Cu1 0.00107 -0.00005 0.00145
Cu2 -0.00022 0.00001 0.00005
Cu3 0.00022 0.00053 -0.00117
Cu4 -0.00105 0.00000 -0.00009

O7 moved by 0.00158 0.00000 -0.01492; energy -74642.536329
O1 0.01404 0.00000 0.04138
O2 0.02173 0.00000 -0.01535
O3 -0.00665 0.00000 -0.01165
O4 -0.00990 0.00000 -0.02121
O5 -0.00007 0.00000 -0.01003
O6 -0.00068 0.00000 -0.00823
O7 -0.01920 0.00000 0.19221
O8 0.01177 0.00000 -0.00926
O9 -0.02304 0.00000 -0.02690
O10 0.00478 0.00000 -0.00680
O11 0.00015 0.00000 -0.00915
O12 0.00034 0.00000 -0.00975
Fe1 0.00869 0.00000 -0.05803
Fe2 0.00167 0.00000 0.01334
Fe3 0.00001 0.00000 0.00957
Fe4 0.00033 0.00000 0.00954
Ni1 -0.00906 0.00000 -0.03839
Ni2 -0.00312 0.00000 -0.03423
Ni3 0.00113 0.00000 0.00847
Ni4 0.00655 0.00000 -0.04818
Cu1 0.00164 0.00000 0.00771
Cu2 -0.00021 0.00000 0.00805
Cu3 0.00010 0.00000 0.00917
Cu4 -0.00099 0.00000 0.00772

O7 moved by -0.00158 0.00000 0.01492; energy -74642.536310
O1 -0.01486 0.00000 -0.04342
O2 -0.01375 0.00000 0.01862
O3 -0.00445 0.00000 0.00893
O4 0.00871 0.00000 0.02081
O5 0.00051 0.00000 0.00847
O6 -0.00061 0.00000 0.01067
O7 0.01917 0.00000 -0.19286
O8 -0.01125 0.00000 0.00854
O9 0.01056 0.00000 0.02344
O10 0.00369 0.00000 0.01063
O11 -0.00018 0.00000 0.00988
O12 0.00032 0.00000 0.00903
Fe1 -0.00395 0.00000 0.05633
Fe2 0.00283 0.00000 -0.01424
Fe3 -0.00005 0.00000 -0.01178
Fe4 0.00034 0.00000 -0.01178
Ni1 0.01020 0.00000 0.04032
Ni2 0.00267 0.00000 0.03640
Ni3 -0.00065 0.00000 -0.00559
Ni4 -0.00818 0.00000 0.05078
Cu1 -0.00115 0.00000 -0.00865
Cu2 -0.00039 0.00000 -0.00847
Cu3 0.00138 0.00000 -0.00780
Cu4 -0.00090 0.00000 -0.00827

O8 moved by -0.01299 -0.00750 0.00002; energy -74642.536774
O1 0.00617 -0.00291 -0.01224
O2 0.00210 -0.00005 0.00137
O3 -0.02027 0.00163 0.00944
O4 -0.05179 -0.00602 0.00670
O5 0.00022 0.00000 -0.00116
O6 -0.00046 0.00001 0.00109
O7 -0.00822 0.00299 0.00833
O8 0.12118 0.05535 -0.00952
O9 -0.00450 0.00004 -0.00202
O10 0.01025 -0.00632 -0.00932
O11 0.00000 0.00000 0.00001
O12 0.00031 0.00005 -0.00083
Fe1 0.00543 -0.00040 -0.00012
Fe2 0.00731 -0.00137 0.00183
Fe3 0.00017 0.00000 -0.00076
Fe4 0.00013 0.00000 -0.00064
Ni1 -0.01650 -0.00392 -0.01184
Ni2 -0.00310 0.00007 0.00338
Ni3 -0.01642 -0.01302 0.00266
Ni4 -0.03068 -0.02570 0.01300
Cu1 0.00013 0.00000 -0.00017
Cu2 -0.00134 -0.00009 -0.00110
Cu3 0.00083 0.00000 0.00106
Cu4 -0.00099 -0.00034 0.00085

O8 moved by 0.01299 0.00750 -0.00002; energy -74642.536782
O1 -0.00679 0.00276 0.01010
O2 0.00525 0.00004 0.00243
O3 0.00928 -0.00159 -0.01197
O4 0.05064 0.00614 -0.00751
O5 0.00022 0.00000 -0.00035
O6 -0.00083 -0.00001 0.00139
O7 0.00867 -0.00298 -0.00994
O8 -0.12005 -0.05656 0.00960
O9 -0.00749 -0.00004 -0.00103
O10 -0.00194 0.00656 0.01321
O11 -0.00004 0.00000 0.00078
O12 0.00036 -0.00005 0.00016
Fe1 -0.00227 0.00041 0.00066
Fe2 -0.00133 0.00129 -0.00172
Fe3 -0.00022 0.00000 -0.00151
Fe4 0.00053 0.00000 -0.00164
Ni1 0.01422 0.00394 0.01171
Ni2 0.00330 -0.00006 -0.00054
Ni3 0.01609 0.01160 0.00117
Ni4 0.03152 0.02812 -0.01368
Cu1 0.00033 0.00000 -0.00082
Cu2 0.00074 0.00009 0.00065
Cu3 0.00066 0.00000 0.00029
Cu4 -0.00091 0.00035 -0.00143

O8 moved by 0.00158 0.00000 -0.01492; energy -74642.536355
O1 -0.01411 0.00000 -0.01870
O2 0.00480 0.00000 -0.00773
O3 0.00806 0.00000 -0.01029
O4 0.00978 0.00000 0.04156
O5 0.00015 0.00000 -0.00976
O6 -0.00076 0.00000 -0.00766
O7 0.01198 0.00000 -0.00969
O8 -0.02535 0.00000 0.18760
O9 -0.00803 0.00000 -0.00998
O10 -0.00982 0.00000 -0.02202
O11 0.00005 0.00000 -0.00870
O12 0.00051 0.00000 -0.00937
Fe1 0.00464 0.00000 0.01239
Fe2 0.00349 0.00000 -0.04168
Fe3 0.00005 0.00000 0.00907
Fe4 0.00029 0.00000 0.00907
Ni1 -0.00701 0.00000 -0.03825
Ni2 -0.00120 0.00000 0.00883
Ni3 0.00560 0.00000 -0.04088
Ni4 0.01781 0.00000 -0.06571
Cu1 0.00018 0.00000 0.00736
Cu2 0.00030 0.00000 0.00773
Cu3 0.00076 0.00000 0.00849
Cu4 -0.00217 0.00000 0.00834

O8 moved by -0.00158 0.00000 0.01492; energy -74642.536343
O1 0.01309 0.00000 0.01630
O2 0.00257 0.00000 0.01150
O3 -0.01941 0.00000 0.00772
O4 -0.01119 0.00000 -0.04240
O5 0.00028 0.00000 0.00823
O6 -0.00053 0.00000 0.01013
O7 -0.01121 0.00000 0.00809
O8 0.02554 0.00000 -0.18822
O9 -0.00398 0.00000 0.00694
O10 0.01850 0.00000 0.02636
O11 -0.00008 0.00000 0.00947
O12 0.00015 0.00000 0.00868
Fe1 -0.00145 0.00000 -0.01184
Fe2 0.00184 0.00000 0.04151
Fe3 -0.00010 0.00000 -0.01132
Fe4 0.00038 0.00000 -0.01133
Ni1 0.00633 0.00000 0.03891
Ni2 0.00140 0.00000 -0.00598
Ni3 -0.00640 0.00000 0.04558
Ni4 -0.01615 0.00000 0.06424
Cu1 0.00028 0.00000 -0.00833
Cu2 -0.00090 0.00000 -0.00817
Cu3 0.00074 0.00000 -0.00713
Cu4 0.00030 0.00000 -0.00893

O9 moved by -0.01299 -0.00750 0.00002; energy -74642.536349
O1 -0.01507 0.00166 0.00933
O2 -0.04322 -0.00584 0.00946
O3 -0.00560 0.00000 -0.00257
O4 -0.00216 -0.00004 -0.00153
O5 0.00008 -0.00008 -0.00184
O6 -0.00081 0.00008 0.00027
O7 0.00621 -0.00486 -0.01462
O8 0.00188 0.00004 -0.00199
O9 0.18352 0.07111 0.01592
O10 0.00419 0.00000 0.00084
O11 0.00355 0.00216 -0.00065
O12 0.00067 0.00001 -0.00170
Fe1 -0.08355 -0.00114 -0.04363
Fe2 0.00250 0.00001 0.00121
Fe3 0.00013 0.00005 0.00006
Fe4 0.00008 -0.00009 0.00019
Ni1 0.00317 -0.00058 0.00005
Ni2 -0.04360 -0.05743 0.02627
Ni3 0.00010 0.00000 0.00239
Ni4 -0.00357 -0.00001 0.00175
Cu1 -0.00026 0.00008 -0.00268
Cu2 -0.00029 0.00001 0.00076
Cu3 -0.00700 -0.00512 0.00200
Cu4 -0.00093 0.00000 0.00072

O9 moved by 0.01299 0.00750 -0.00002; energy -74642.536186
O1 0.01447 -0.00154 -0.01132
O2 0.05101 0.00598 -0.00576
O3 -0.00551 0.00000 -0.00010
O4 0.00081 0.00005 0.00079
O5 0.00035 0.00008 0.00033
O6 -0.00048 -0.00008 0.00221
O7 -0.00591 0.00501 0.01330
O8 -0.00111 -0.00004 0.00120
O9 -0.20049 -0.06570 -0.02751
O10 0.00428 0.00000 0.00305
O11 -0.00354 -0.00213 0.00128
O12 -0.00001 -0.00001 0.00102
Fe1 0.09341 0.00020 0.04851
Fe2 0.00198 -0.00001 -0.00219
Fe3 -0.00019 -0.00005 -0.00233
Fe4 0.00060 0.00009 -0.00248
Ni1 -0.00309 0.00057 0.00116
Ni2 0.04170 0.05267 -0.02057
Ni3 0.00039 0.00000 0.00043
Ni4 0.00344 0.00000 -0.00094
Cu1 0.00076 -0.00007 0.00181
Cu2 -0.00031 -0.00001 -0.00121
Cu3 0.00838 0.00497 0.00063
Cu4 -0.00096 0.00000 -0.00131

O9 moved by 0.00158 0.00000 -0.01492; energy -74642.535428
O1 0.01350 0.00000 -0.01001
O2 0.00819 0.00000 0.03806
O3 -0.00694 0.00000 -0.01007
O4 -0.00009 0.00000 -0.01059
O5 -0.00004 0.00000 -0.00834
O6 -0.00097 0.00000 -0.00750
O7 -0.01643 0.00000 -0.02571
O8 -0.00037 0.00000 -0.00877
O9 -0.00326 0.00000 0.31676
O10 0.00497 0.00000 -0.00657
O11 -0.00111 0.00000 -0.00270
O12 0.00053 0.00000 -0.00881
Fe1 -0.04276 0.00000 -0.06289
Fe2 0.00320 0.00000 0.01215
Fe3 0.00156 0.00000 0.00791
Fe4 -0.00119 0.00000 0.00894
Ni1 0.00259 0.00000 0.00860
Ni2 0.04109 0.00000 -0.08279
Ni3 0.00008 0.00000 0.00845
Ni4 -0.00187 0.00000 0.01020
Cu1 0.00136 0.00000 -0.00909
Cu2 -0.00027 0.00000 0.00726
Cu3 -0.00081 0.00000 -0.17157
Cu4 -0.00097 0.00000 0.00707

O9 moved by -0.00158 0.00000 0.01492; energy -74642.535462
O1 -0.01454 0.00000 0.00801
O2 -0.00075 0.00000 -0.03410
O3 -0.00418 0.00000 0.00732
O4 -0.00127 0.00000 0.00979
O5 0.00048 0.00000 0.00670
O6 -0.00032 0.00000 0.00991
O7 0.01714 0.00000 0.02463
O8 0.00114 0.00000 0.00788
O9 -0.00708 0.00000 -0.30745
O10 0.00350 0.00000 0.01039
O11 0.00103 0.00000 0.00332
O12 0.00012 0.00000 0.00806
Fe1 0.04708 0.00000 0.06316
Fe2 0.00129 0.00000 -0.01301
Fe3 -0.00160 0.00000 -0.01011
Fe4 0.00185 0.00000 -0.01116
Ni1 -0.00253 0.00000 -0.00730
Ni2 -0.04326 0.00000 0.08703
Ni3 0.00041 0.00000 -0.00555
Ni4 0.00177 0.00000 -0.00931
Cu1 -0.00089 0.00000 0.00800
Cu2 -0.00032 0.00000 -0.00765
Cu3 0.00184 0.00000 0.15905
Cu4 -0.00092 0.00000 -0.00760

O10 moved by -0.01299 -0.00750 0.00002; energy -74642.536382
O1 -0.00196 -0.00004 -0.00028
O2 0.00374 -0.00001 0.00239
O3 -0.05247 -0.00582 -0.00232
O4 -0.01418 -0.00163 0.01349
O5 0.00021 0.00007 0.00000
O6 -0.00078 -0.00006 0.00166
O7 0.00181 -0.00003 -0.00009
O8 0.00651 -0.00648 -0.01209
O9 -0.00604 0.00000 -0.00089
O10 0.16667 0.07404 -0.01737
O11 0.00018 0.00001 0.00074
O12 0.00368 0.00203 0.00002
Fe1 0.00147 0.00000 -0.00060
Fe2 -0.04625 -0.05333 0.04237
Fe3 -0.00052 0.00005 -0.00159
Fe4 0.00070 -0.00010 -0.00192
Ni1 0.00342 -0.00029 -0.00032
Ni2 0.00014 -0.00001 0.00098
Ni3 -0.05436 -0.00358 -0.02667
Ni4 -0.00393 0.00026 0.00123
Cu1 0.00024 0.00001 -0.00099
Cu2 -0.00149 -0.00012 0.00096
Cu3 0.00075 0.00000 0.00022
Cu4 -0.00753 -0.00494 0.00107

O10 moved by 0.01299 0.00750 -0.00002; energy -74642.536488
O1 0.00119 0.00004 -0.00185
O2 0.00360 0.00001 0.00137
O3 0.04167 0.00597 -0.00034
O4 0.01290 0.00168 -0.01445
O5 0.00023 -0.00007 -0.00154
O6 -0.00052 0.00006 0.00078
O7 -0.00131 0.00003 -0.00139
O8 -0.00567 0.00641 0.01124
O9 -0.00595 0.00000 -0.00219
O10 -0.15563 -0.08014 0.02852
O11 -0.00022 -0.00001 0.00002
O12 -0.00297 -0.00202 -0.00056
Fe1 0.00171 0.00000 0.00117
Fe2 0.05239 0.05883 -0.04656
Fe3 0.00047 -0.00005 -0.00064
Fe4 -0.00003 0.00010 -0.00032
Ni1 -0.00337 0.00029 0.00159
Ni2 0.00005 0.00001 0.00190
Ni3 0.05027 0.00399 0.02683
Ni4 0.00382 -0.00026 -0.00041
Cu1 0.00022 -0.00001 0.00002
Cu2 0.00091 0.00013 -0.00146
Cu3 0.00074 0.00000 0.00116
Cu4 0.00553 0.00499 -0.00290

O10 moved by 0.00158 0.00000 -0.01492; energy -74642.535408
O1 -0.00079 0.00000 -0.01075
O2 0.00427 0.00000 -0.00663
O3 0.00884 0.00000 0.03562
O4 0.01756 0.00000 -0.01741
O5 -0.00015 0.00000 -0.00935
O6 -0.00031 0.00000 -0.00594
O7 0.00033 0.00000 -0.00948
O8 -0.01351 0.00000 -0.02472
O9 -0.00727 0.00000 -0.01021
O10 -0.04214 0.00000 0.30904
O11 0.00034 0.00000 -0.00812
O12 0.00064 0.00000 -0.00291
Fe1 0.00315 0.00000 0.01264
Fe2 0.05477 0.00000 -0.10326
Fe3 0.00162 0.00000 0.00785
Fe4 -0.00129 0.00000 0.00897
Ni1 0.00172 0.00000 0.00717
Ni2 -0.00045 0.00000 0.00864
Ni3 -0.02698 0.00000 -0.04490
Ni4 -0.00246 0.00000 0.00956
Cu1 0.00016 0.00000 0.00686
Cu2 -0.00093 0.00000 -0.00942
Cu3 0.00082 0.00000 0.00814
Cu4 0.00206 0.00000 -0.15139

O10 moved by -0.00158 0.00000 0.01492; energy -74642.535394
O1 0.00002 0.00000 0.00864
O2 0.00307 0.00000 0.01043
O3 -0.01986 0.00000 -0.03838
O4 -0.01842 0.00000 0.01624
O5 0.00059 0.00000 0.00785
O6 -0.00098 0.00000 0.00849
O7 0.00015 0.00000 0.00805
O8 0.01390 0.00000 0.02357
O9 -0.00472 0.00000 0.00717
O10 0.04904 0.00000 -0.31699
O11 -0.00038 0.00000 0.00892
O12 0.00003 0.00000 0.00232
Fe1 0.00004 0.00000 -0.01212
Fe2 -0.04782 0.00000 0.10146
Fe3 -0.00167 0.00000 -0.01012
Fe4 0.00196 0.00000 -0.01125
Ni1 -0.00164 0.00000 -0.00595
Ni2 0.00064 0.00000 -0.00579
Ni3 0.02651 0.00000 0.04752
Ni4 0.00233 0.00000 -0.00878
Cu1 0.00030 0.00000 -0.00786
Cu2 0.00036 0.00000 0.00907
Cu3 0.00067 0.00000 -0.00679
Cu4 -0.00412 0.00000 0.16429

O11 moved by -0.01299 -0.00750 0.00002; energy -74642.536669
O1 -0.00018 0.00000 -0.00111
O2 0.00356 -0.00007 0.00220
O3 -0.00574 0.00008 -0.00162
O4 -0.00072 0.00000 -0.00042
O5 -0.05016 -0.00644 0.00074
O6 0.00492 -0.00828 -0.01698
O7 0.00011 0.00008 -0.00063
O8 0.00041 0.00000 -0.00034
O9 -0.00247 0.00214 -0.00204
O10 0.00443 0.00001 0.00227
O11 0.13781 0.05526 0.00000
O12 -0.02536 -0.00347 0.01841
Fe1 0.00182 0.00005 0.00031
Fe2 0.00268 0.00000 -0.00061
Fe3 -0.02866 -0.00355 -0.02110
Fe4 -0.03227 -0.02997 0.01688
Ni1 0.00000 0.00001 0.00063
Ni2 0.00007 -0.00011 0.00117
Ni3 0.00001 0.00000 0.00150
Ni4 -0.00001 0.00000 0.00040
Cu1 -0.00075 0.00000 -0.00074
Cu2 -0.00013 -0.00056 0.00166
Cu3 -0.00692 -0.00508 0.00166
Cu4 -0.00250 -0.00012 -0.00224

O11 moved by 0.01299 0.00750 -0.00002; energy -74642.536668
O1 -0.00054 0.00000 -0.00101
O2 0.00378 0.00007 0.00161
O3 -0.00539 -0.00008 -0.00113
O4 -0.00065 0.00000 -0.00039
O5 0.05050 0.00644 -0.00221
O6 -0.00609 0.00818 0.01926
O7 0.00041 -0.00008 -0.00090
O8 0.00038 0.00000 -0.00047
O9 -0.00956 -0.00215 -0.00093
O10 0.00403 -0.00001 0.00159
O11 -0.13552 -0.05920 0.00755
O12 0.02598 0.00348 -0.01928
Fe1 0.00138 -0.00005 0.00029
Fe2 0.00181 0.00000 -0.00030
Fe3 0.02496 0.00400 0.01618
Fe4 0.03424 0.03348 -0.02173
Ni1 0.00008 -0.00001 0.00063
Ni2 0.00011 0.00011 0.00175
Ni3 0.00047 0.00000 0.00133
Ni4 -0.00013 0.00000 0.00045
Cu1 0.00119 0.00000 -0.00035
Cu2 -0.00046 0.00056 -0.00208
Cu3 0.00839 0.00515 -0.00153
Cu4 0.00062 0.00012 0.00167

O11 moved by 0.00158 0.00000 -0.01492; energy -74642.535344
O1 -0.00058 0.00000 -0.01001
O2 0.00421 0.00000 -0.00523
O3 -0.00663 0.00000 -0.01013
O4 -0.00041 0.00000 -0.00987
O5 0.00897 0.00000 0.03672
O6 -0.02243 0.00000 -0.03043
O7 0.00021 0.00000 -0.01027
O8 -0.00006 0.00000 -0.00953
O9 -0.00755 0.00000 -0.00454
O10 0.00461 0.00000 -0.00657
O11 -0.02125 0.00000 0.32104
O12 0.02520 0.00000 -0.02287
Fe1 0.00508 0.00000 0.01197
Fe2 0.00353 0.00000 0.01208
Fe3 -0.02308 0.00000 -0.06105
Fe4 0.03201 0.00000 -0.09143
Ni1 0.00005 0.00000 0.00952
Ni2 -0.00146 0.00000 0.00880
Ni3 -0.00011 0.00000 0.00852
Ni4 -0.00019 0.00000 0.00938
Cu1 -0.00037 0.00000 -0.00971
Cu2 -0.00146 0.00000 0.00777
Cu3 0.00134 0.00000 -0.15140
Cu4 0.00037 0.00000 0.00727

O11 moved by -0.00158 0.00000 0.01492; energy -74642.535303
O1 -0.00014 0.00000 0.00793
O2 0.00312 0.00000 0.00915
O3 -0.00448 0.00000 0.00742
O4 -0.00096 0.00000 0.00911
O5 -0.00853 0.00000 -0.03828
O6 0.02067 0.00000 0.03247
O7 0.00031 0.00000 0.00880
O8 0.00085 0.00000 0.00876
O9 -0.00447 0.00000 0.00156
O10 0.00385 0.00000 0.01046
O11 0.01993 0.00000 -0.33095
O12 -0.02386 0.00000 0.02172
Fe1 -0.00188 0.00000 -0.01142
Fe2 0.00094 0.00000 -0.01305
Fe3 0.02160 0.00000 0.05831
Fe4 -0.02896 0.00000 0.08755
Ni1 0.00003 0.00000 -0.00830
Ni2 0.00165 0.00000 -0.00592
Ni3 0.00060 0.00000 -0.00572
Ni4 0.00004 0.00000 -0.00858
Cu1 0.00086 0.00000 0.00882
Cu2 0.00085 0.00000 -0.00823
Cu3 0.00022 0.00000 0.16627
Cu4 -0.00223 0.00000 -0.00786

O12 moved by -0.01299 -0.00750 0.00002; energy -74642.536654
O1 -0.00037 0.00000 -0.00108
O2 0.00362 0.00008 0.00165
O3 -0.00564 -0.00010 -0.00157
O4 -0.00053 -0.00001 -0.00058
O5 0.00491 -0.00849 -0.01995
O6 -0.05088 -0.00645 0.00338
O7 0.00029 0.00000 -0.00072
O8 0.00037 0.00005 -0.00022
O9 -0.00568 0.00001 -0.00131
O10 0.00757 0.00203 0.00249
O11 -0.02566 -0.00348 0.01913
O12 0.13766 0.05870 -0.00443
Fe1 0.00120 0.00001 0.00039
Fe2 0.00249 -0.00006 -0.00061
Fe3 -0.02690 -0.00393 -0.01900
Fe4 -0.03351 -0.03319 0.01919
Ni1 -0.00003 0.00000 0.00063
Ni2 0.00030 0.00000 0.00135
Ni3 -0.00004 0.00005 0.00172
Ni4 0.00000 0.00000 0.00038
Cu1 0.00064 -0.00056 0.00148
Cu2 -0.00152 -0.00004 -0.00059
Cu3 -0.00061 -0.00012 -0.00126
Cu4 -0.00766 -0.00450 -0.00049

O12 moved by 0.01299 0.00750 -0.00002; energy -74642.536661
O1 -0.00035 0.00000 -0.00099
O2 0.00372 -0.00008 0.00221
O3 -0.00548 0.00010 -0.00111
O4 -0.00083 0.00001 -0.00018
O5 -0.00460 0.00861 0.01864
O6 0.04966 0.00643 -0.00099
O7 0.00023 0.00000 -0.00075
O8 0.00042 -0.00005 -0.00055
O9 -0.00635 -0.00001 -0.00176
O10 0.00091 -0.00202 0.00126
O11 0.02569 0.00347 -0.01819
O12 -0.13963 -0.05479 -0.00315
Fe1 0.00199 -0.00001 0.00014
Fe2 0.00199 0.00006 -0.00039
Fe3 0.03072 0.00345 0.01945
Fe4 0.03291 0.02972 -0.01888
Ni1 0.00011 0.00000 0.00058
Ni2 -0.00011 0.00000 0.00153
Ni3 0.00053 -0.00005 0.00108
Ni4 -0.00015 0.00000 0.00042
Cu1 -0.00018 0.00057 -0.00247
Cu2 0.00092 0.00004 0.00025
Cu3 0.00211 0.00012 0.00263
Cu4 0.00578 0.00442 0.00121

O12 moved by 0.00158 0.00000 -0.01492; energy -74642.535260
O1 -0.00082 0.00000 -0.01006
O2 0.00458 0.00000 -0.00661
O3 -0.00684 0.00000 -0.00906
O4 -0.00023 0.00000 -0.00954
O5 -0.02231 0.00000 -0.03198
O6 0.00730 0.00000 0.03864
O7 0.00055 0.00000 -0.01011
O8 -0.00018 0.00000 -0.00951
O9 -0.00763 0.00000 -0.01018
O10 0.00414 0.00000 -0.00076
O11 0.02438 0.00000 -0.02166
O12 -0.01608 0.00000 0.33715
Fe1 0.00288 0.00000 0.01268
Fe2 0.00156 0.00000 0.01220
Fe3 -0.02260 0.00000 -0.06039
Fe4 0.02923 0.00000 -0.08981
Ni1 0.00004 0.00000 0.00936
Ni2 -0.00029 0.00000 0.00859
Ni3 0.00087 0.00000 0.00789
Ni4 -0.00023 0.00000 0.00923
Cu1 -0.00104 0.00000 0.00730
Cu2 0.00047 0.00000 -0.00894
Cu3 0.00215 0.00000 0.00832
Cu4 0.00008 0.00000 -0.17277

O12 moved by -0.00158 0.00000 0.01492; energy -74642.535304
O1 0.00010 0.00000 0.00794
O2 0.00276 0.00000 0.01043
O3 -0.00430 0.00000 0.00624
O4 -0.00114 0.00000 0.00873
O5 0.02324 0.00000 0.03086
O6 -0.00859 0.00000 -0.03614
O7 -0.00003 0.00000 0.00860
O8 0.00096 0.00000 0.00870
O9 -0.00441 0.00000 0.00708
O10 0.00429 0.00000 0.00454
O11 -0.02511 0.00000 0.02289
O12 0.01837 0.00000 -0.32663
Fe1 0.00031 0.00000 -0.01210
Fe2 0.00293 0.00000 -0.01314
Fe3 0.02388 0.00000 0.05852
Fe4 -0.03096 0.00000 0.08921
Ni1 0.00004 0.00000 -0.00811
Ni2 0.00048 0.00000 -0.00569
Ni3 -0.00039 0.00000 -0.00505
Ni4 0.00008 0.00000 -0.00839
Cu1 0.00151 0.00000 -0.00826
Cu2 -0.00106 0.00000 0.00842
Cu3 -0.00068 0.00000 -0.00695
Cu4 -0.00230 0.00000 0.15827

Fe1 moved by -0.01299 -0.00750 0.00002; energy -74642.535870
O1 0.00479 -0.00135 0.00066
O2 -0.04462 -0.05343 0.03986
O3 -0.00530 0.00001 -0.00050
O4 -0.00456 0.00026 -0.00128
O5 0.00046 -0.00007 -0.00137
O6 -0.00019 0.00000 0.00240
O7 -0.02088 -0.00143 0.00318
O8 0.00420 -0.00039 0.00263
O9 -0.09816 -0.00028 -0.05231
O10 0.00412 0.00000 0.00326
O11 0.00022 0.00005 0.00342
O12 -0.00006 0.00001 0.00072
Fe1 0.25322 0.06597 -0.00788
Fe2 0.00123 -0.00001 -0.00144
Fe3 -0.00201 0.00001 -0.00172
Fe4 0.00228 -0.00001 -0.00296
Ni1 0.01578 -0.00254 -0.01371
Ni2 -0.08759 -0.00663 0.01681
Ni3 0.00094 0.00005 0.00005
Ni4 -0.02016 -0.00006 0.01408
Cu1 -0.00100 -0.00024 0.01165
Cu2 -0.00027 0.00000 -0.00115
Cu3 -0.00146 0.00009 -0.01310
Cu4 -0.00096 0.00000 -0.00126

Fe1 moved by 0.01299 0.00750 -0.00002; energy -74642.535920
O1 -0.00382 0.00128 -0.00178
O2 0.05374 0.05892 -0.03932
O3 -0.00582 -0.00001 -0.00222
O4 0.00327 -0.00027 0.00048
O5 -0.00003 0.00006 -0.00022
O6 -0.00110 0.00000 0.00007
O7 0.02071 -0.00002 -0.00356
O8 -0.00348 0.00041 -0.00341
O9 0.07890 0.00106 0.04477
O10 0.00435 0.00000 0.00061
O11 -0.00023 -0.00005 -0.00268
O12 0.00072 -0.00001 -0.00141
Fe1 -0.24533 -0.07093 0.01417
Fe2 0.00325 0.00001 0.00051
Fe3 0.00194 0.00000 -0.00051
Fe4 -0.00159 0.00001 0.00070
Ni1 -0.01594 0.00264 0.01494
Ni2 0.08767 0.00663 -0.01384
Ni3 -0.00045 -0.00005 0.00278
Ni4 0.02020 0.00011 -0.01327
Cu1 0.00146 0.00028 -0.01256
Cu2 -0.00033 0.00000 0.00072
Cu3 0.00285 -0.00009 0.01434
Cu4 -0.00093 0.00000 0.00069

Fe1 moved by 0.00158 0.00000 -0.01492; energy -74642.535824
O1 0.00161 0.00000 -0.04213
O2 0.06205 0.00000 -0.10021
O3 -0.00370 0.00000 0.01126
O4 0.00035 0.00000 0.01364
O5 0.00013 0.00000 0.01192
O6 -0.00083 0.00000 0.01361
O7 0.00654 0.00000 -0.05665
O8 -0.00050 0.00000 0.01133
O9 -0.04885 0.00000 -0.06414
O10 0.00324 0.00000 0.01405
O11 -0.00002 0.00000 0.01168
O12 0.00054 0.00000 0.01193
Fe1 -0.04142 0.00000 0.25601
Fe2 0.00123 0.00000 -0.01874
Fe3 0.00067 0.00000 -0.01545
Fe4 -0.00040 0.00000 -0.01498
Ni1 -0.01744 0.00000 -0.02790
Ni2 0.01765 0.00000 0.07072
Ni3 0.00031 0.00000 -0.00849
Ni4 0.01841 0.00000 -0.02437
Cu1 0.00455 0.00000 -0.02160
Cu2 -0.00040 0.00000 -0.01090
Cu3 -0.00286 0.00000 -0.00980
Cu4 -0.00087 0.00000 -0.01078

Fe1 moved by -0.00158 0.00000 0.01492; energy -74642.535815
O1 -0.00140 0.00000 0.04082
O2 -0.05186 0.00000 0.10317
O3 -0.00742 0.00000 -0.01401
O4 -0.00170 0.00000 -0.01443
O5 0.00030 0.00000 -0.01347
O6 -0.00046 0.00000 -0.01114
O7 -0.00778 0.00000 0.05753
O8 0.00128 0.00000 -0.01206
O9 0.03545 0.00000 0.06132
O10 0.00522 0.00000 -0.01018
O11 -0.00001 0.00000 -0.01097
O12 0.00013 0.00000 -0.01262
Fe1 0.04403 0.00000 -0.25803
Fe2 0.00323 0.00000 0.01781
Fe3 -0.00071 0.00000 0.01320
Fe4 0.00105 0.00000 0.01273
Ni1 0.01780 0.00000 0.02931
Ni2 -0.01750 0.00000 -0.06811
Ni3 0.00019 0.00000 0.01132
Ni4 -0.01889 0.00000 0.02524
Cu1 -0.00404 0.00000 0.02063
Cu2 -0.00021 0.00000 0.01047
Cu3 0.00433 0.00000 0.01127
Cu4 -0.00102 0.00000 0.01021

Fe2 moved by -0.01299 -0.00750 0.00002; energy -74642.535870
O1 0.00350 -0.00041 0.00195
O2 0.00355 0.00000 0.00324
O3 -0.09028 -0.00115 -0.04770
O4 -0.02116 0.00001 0.00241
O5 -0.00022 0.00000 0.00027
O6 -0.00042 0.00004 0.00436
O7 -0.00368 0.00027 -0.00164
O8 0.00387 -0.00129 0.00032
O9 -0.00575 0.00001 -0.00069
O10 -0.04599 -0.05883 0.04321
O11 0.00042 0.00000 0.00154
O12 0.00058 -0.00006 -0.00090
Fe1 0.00058 -0.00001 -0.00069
Fe2 0.24914 0.07091 -0.01439
Fe3 0.00191 0.00000 -0.00301
Fe4 -0.00157 0.00000 -0.00169
Ni1 -0.02023 -0.00011 0.01433
Ni2 0.00079 0.00005 0.00008
Ni3 -0.08734 -0.00663 0.01675
Ni4 0.01590 -0.00265 -0.01390
Cu1 0.00021 0.00000 -0.00146
Cu2 -0.00243 0.00011 -0.01389
Cu3 0.00078 0.00000 -0.00025
Cu4 -0.00215 -0.00026 0.01174

Fe2 moved by 0.01299 0.00750 -0.00002; energy -74642.535920
O1 -0.00416 0.00039 -0.00406
O2 0.00378 0.00000 0.00060
O3 0.08640 0.00037 0.04944
O4 0.02048 0.00144 -0.00429
O5 0.00066 0.00000 -0.00180
O6 -0.00090 -0.00004 -0.00187
O7 0.00414 -0.00026 0.00017
O8 -0.00478 0.00136 -0.00208
O9 -0.00628 -0.00001 -0.00239
O10 0.05268 0.05335 -0.03604
O11 -0.00046 0.00000 -0.00078
O12 0.00009 0.00006 0.00027
Fe1 0.00260 0.00001 0.00123
Fe2 -0.24936 -0.06596 0.00771
Fe3 -0.00197 0.00000 0.00076
Fe4 0.00226 0.00000 -0.00059
Ni1 0.02012 0.00006 -0.01307
Ni2 -0.00060 -0.00005 0.00280
Ni3 0.08794 0.00663 -0.01400
Ni4 -0.01581 0.00255 0.01472
Cu1 0.00025 0.00000 0.00047
Cu2 0.00195 -0.00011 0.01358
Cu3 0.00072 0.00000 0.00161
Cu4 0.00026 0.00022 -0.01238

Fe2 moved by 0.00158 0.00000 -0.01492; energy -74642.535823
O1 -0.00128 0.00000 0.01057
O2 0.00263 0.00000 0.01409
O3 -0.04692 0.00000 -0.06431
O4 0.00740 0.00000 -0.05874
O5 0.00046 0.00000 0.01149
O6 -0.00061 0.00000 0.01258
O7 0.00131 0.00000 0.01323
O8 0.00138 0.00000 -0.04231
O9 -0.00409 0.00000 0.01115
O10 0.05971 0.00000 -0.09940
O11 -0.00023 0.00000 0.01279
O12 0.00019 0.00000 0.01240
Fe1 0.00059 0.00000 -0.01801
Fe2 -0.04022 0.00000 0.25804
Fe3 -0.00076 0.00000 -0.01498
Fe4 0.00103 0.00000 -0.01547
Ni1 0.01886 0.00000 -0.02416
Ni2 0.00014 0.00000 -0.00844
Ni3 0.01782 0.00000 0.07098
Ni4 -0.01784 0.00000 -0.02822
Cu1 0.00030 0.00000 -0.01103
Cu2 -0.00394 0.00000 -0.01081
Cu3 0.00067 0.00000 -0.01005
Cu4 0.00341 0.00000 -0.02139

Fe2 moved by -0.00158 0.00000 0.01492; energy -74642.535814
O1 0.00057 0.00000 -0.01272
O2 0.00471 0.00000 -0.01025
O3 0.03718 0.00000 0.06133
O4 -0.00700 0.00000 0.05559
O5 -0.00003 0.00000 -0.01303
O6 -0.00069 0.00000 -0.01006
O7 -0.00081 0.00000 -0.01471
O8 -0.00153 0.00000 0.04075
O9 -0.00795 0.00000 -0.01422
O10 -0.05410 0.00000 0.10414
O11 0.00020 0.00000 -0.01203
O12 0.00047 0.00000 -0.01307
Fe1 0.00263 0.00000 0.01855
Fe2 0.04528 0.00000 -0.25639
Fe3 0.00072 0.00000 0.01272
Fe4 -0.00038 0.00000 0.01321
Ni1 -0.01845 0.00000 0.02535
Ni2 0.00004 0.00000 0.01133
Ni3 -0.01729 0.00000 -0.06788
Ni4 0.01741 0.00000 0.02887
Cu1 0.00016 0.00000 0.01004
Cu2 0.00337 0.00000 0.01026
Cu3 0.00083 0.00000 0.01141
Cu4 -0.00535 0.00000 0.02081

Fe3 moved by -0.01299 -0.00750 0.00002; energy -74642.535743
O1 -0.00055 -0.00001 -0.00111
O2 0.00407 -0.00010 0.00053
O3 -0.00579 -0.00012 -0.00273
O4 -0.00101 -0.00001 -0.00043
O5 -0.03368 -0.03331 0.02313
O6 -0.03339 -0.02985 0.02325
O7 0.00059 0.00000 -0.00070
O8 0.00059 0.00000 -0.00032
O9 -0.00587 0.00005 -0.00016
O10 0.00375 0.00005 0.00331
O11 -0.02497 -0.00388 -0.02064
O12 -0.03046 -0.00357 -0.02488
Fe1 -0.00037 0.00000 0.00068
Fe2 0.00419 0.00000 -0.00090
Fe3 0.26731 0.07786 -0.02455
Fe4 -0.14478 -0.00734 0.02191
Ni1 -0.00003 0.00000 0.00069
Ni2 0.00098 0.00000 0.00119
Ni3 -0.00067 0.00001 0.00168
Ni4 -0.00001 0.00000 0.00034
Cu1 0.00070 0.00008 0.00981
Cu2 -0.00090 0.00018 0.01023
Cu3 0.00162 -0.00002 -0.00955
Cu4 -0.00130 -0.00002 -0.01079

Fe3 moved by 0.01299 0.00750 -0.00002; energy -74642.535743
O1 -0.00017 0.00001 -0.00098
O2 0.00327 0.00011 0.00334
O3 -0.00535 0.00011 -0.00002
O4 -0.00036 0.00001 -0.00035
O5 0.03290 0.02969 -0.02247
O6 0.03336 0.03352 -0.02302
O7 -0.00007 0.00000 -0.00080
O8 0.00020 0.00000 -0.00047
O9 -0.00618 -0.00005 -0.00293
O10 0.00473 -0.00005 0.00057
O11 0.02866 0.00367 0.02388
O12 0.02718 0.00381 0.02165
Fe1 0.00358 -0.00001 -0.00013
Fe2 0.00031 0.00000 -0.00005
Fe3 -0.26717 -0.07794 0.02236
Fe4 0.14546 0.00735 -0.02413
Ni1 0.00011 0.00000 0.00055
Ni2 -0.00079 0.00000 0.00171
Ni3 0.00115 -0.00001 0.00114
Ni4 -0.00014 0.00000 0.00048
Cu1 -0.00025 -0.00013 -0.01086
Cu2 0.00031 -0.00013 -0.01061
Cu3 -0.00006 0.00002 0.01100
Cu4 -0.00066 0.00002 0.01012

Fe3 moved by 0.00158 0.00000 -0.01492; energy -74642.536016
O1 0.00025 0.00000 0.00924
O2 0.00273 0.00000 0.01211
O3 -0.00397 0.00000 0.00907
O4 -0.00083 0.00000 0.01025
O5 0.02484 0.00000 -0.08990
O6 0.02651 0.00000 -0.08959
O7 -0.00022 0.00000 0.00988
O8 0.00081 0.00000 0.00984
O9 -0.00465 0.00000 0.00746
O10 0.00376 0.00000 0.01069
O11 -0.01767 0.00000 -0.05865
O12 -0.01875 0.00000 -0.05948
Fe1 0.00111 0.00000 -0.01417
Fe2 -0.00019 0.00000 -0.01450
Fe3 -0.05927 0.00000 0.23005
Fe4 0.04459 0.00000 0.10581
Ni1 0.00014 0.00000 -0.00941
Ni2 0.00008 0.00000 -0.00658
Ni3 0.00110 0.00000 -0.00685
Ni4 -0.00003 0.00000 -0.00955
Cu1 0.00303 0.00000 -0.02019
Cu2 0.00265 0.00000 -0.01976
Cu3 -0.00240 0.00000 -0.00758
Cu4 -0.00362 0.00000 -0.00819

Fe3 moved by -0.00158 0.00000 0.01492; energy -74642.535982
O1 -0.00097 0.00000 -0.01133
O2 0.00462 0.00000 -0.00828
O3 -0.00714 0.00000 -0.01179
O4 -0.00053 0.00000 -0.01103
O5 -0.02675 0.00000 0.09009
O6 -0.02544 0.00000 0.09039
O7 0.00074 0.00000 -0.01137
O8 -0.00003 0.00000 -0.01063
O9 -0.00738 0.00000 -0.01052
O10 0.00471 0.00000 -0.00684
O11 0.01869 0.00000 0.05984
O12 0.01846 0.00000 0.05846
Fe1 0.00206 0.00000 0.01474
Fe2 0.00464 0.00000 0.01355
Fe3 0.05915 0.00000 -0.23246
Fe4 -0.04396 0.00000 -0.10812
Ni1 -0.00007 0.00000 0.01065
Ni2 0.00012 0.00000 0.00947
Ni3 -0.00060 0.00000 0.00966
Ni4 -0.00012 0.00000 0.01037
Cu1 -0.00263 0.00000 0.01928
Cu2 -0.00320 0.00000 0.01926
Cu3 0.00393 0.00000 0.00887
Cu4 0.00170 0.00000 0.00770

Fe4 moved by -0.01299 -0.00750 0.00002; energy -74642.535740
O1 -0.00018 0.00000 -0.00099
O2 0.00322 0.00005 0.00330
O3 -0.00543 0.00006 -0.00002
O4 -0.00037 0.00001 -0.00036
O5 -0.02667 -0.00377 -0.02276
O6 -0.02924 -0.00366 -0.02228
O7 -0.00007 0.00000 -0.00080
O8 0.00020 0.00000 -0.00047
O9 -0.00627 -0.00009 -0.00289
O10 0.00459 -0.00011 0.00054
O11 -0.03390 -0.03357 0.02463
O12 -0.03227 -0.02965 0.02137
Fe1 0.00352 -0.00001 -0.00013
Fe2 0.00032 0.00000 -0.00004
Fe3 -0.14516 -0.00735 0.02192
Fe4 0.26734 0.07791 -0.02462
Ni1 0.00011 0.00000 0.00056
Ni2 -0.00079 0.00000 0.00171
Ni3 0.00114 -0.00002 0.00115
Ni4 -0.00014 0.00000 0.00049
Cu1 -0.00009 -0.00004 -0.01092
Cu2 0.00050 -0.00004 -0.01054
Cu3 0.00010 0.00013 0.01109
Cu4 -0.00047 0.00015 0.01007

Fe4 moved by 0.01299 0.00750 -0.00002; energy -74642.535748
O1 -0.00054 0.00000 -0.00111
O2 0.00411 -0.00005 0.00054
O3 -0.00567 -0.00006 -0.00271
O4 -0.00100 -0.00001 -0.00042
O5 0.03105 0.00353 0.02378
O6 0.02424 0.00388 0.02227
O7 0.00059 0.00000 -0.00070
O8 0.00059 0.00000 -0.00032
O9 -0.00575 0.00009 -0.00017
O10 0.00387 0.00010 0.00331
O11 0.03260 0.02990 -0.02164
O12 0.03415 0.03327 -0.02424
Fe1 -0.00035 0.00001 0.00069
Fe2 0.00415 0.00000 -0.00090
Fe3 0.14509 0.00734 -0.02422
Fe4 -0.26686 -0.07783 0.02230
Ni1 -0.00003 0.00000 0.00068
Ni2 0.00099 0.00000 0.00118
Ni3 -0.00065 0.00001 0.00166
Ni4 -0.00001 0.00000 0.00034
Cu1 0.00063 0.00004 0.01003
Cu2 -0.00116 0.00004 0.01002
Cu3 0.00138 -0.00018 -0.00978
Cu4 -0.00141 -0.00010 -0.01059

Fe4 moved by 0.00158 0.00000 -0.01492; energy -74642.536016
O1 0.00006 0.00000 0.00918
O2 0.00314 0.00000 0.01070
O3 -0.00425 0.00000 0.00759
O4 -0.00118 0.00000 0.01022
O5 -0.01799 0.00000 -0.05961
O6 -0.01932 0.00000 -0.05818
O7 0.00010 0.00000 0.00990
O8 0.00100 0.00000 0.00988
O9 -0.00445 0.00000 0.00883
O10 0.00328 0.00000 0.01213
O11 0.02488 0.00000 -0.08874
O12 0.02729 0.00000 -0.09118
Fe1 -0.00075 0.00000 -0.01375
Fe2 0.00183 0.00000 -0.01494
Fe3 0.04421 0.00000 0.10585
Fe4 -0.05882 0.00000 0.23026
Ni1 0.00008 0.00000 -0.00934
Ni2 0.00095 0.00000 -0.00679
Ni3 0.00023 0.00000 -0.00659
Ni4 0.00003 0.00000 -0.00961
Cu1 -0.00235 0.00000 -0.00847
Cu2 -0.00343 0.00000 -0.00843
Cu3 0.00359 0.00000 -0.01881
Cu4 0.00187 0.00000 -0.02008

Fe4 moved by -0.00158 0.00000 0.01492; energy -74642.535982
O1 -0.00077 0.00000 -0.01127
O2 0.00420 0.00000 -0.00683
O3 -0.00687 0.00000 -0.01034
O4 -0.00019 0.00000 -0.01101
O5 0.01937 0.00000 0.05840
O6 0.01697 0.00000 0.06023
O7 0.00042 0.00000 -0.01139
O8 -0.00021 0.00000 -0.01066
O9 -0.00759 0.00000 -0.01192
O10 0.00517 0.00000 -0.00824
O11 -0.02728 0.00000 0.09118
O12 -0.02427 0.00000 0.08877
Fe1 0.00396 0.00000 0.01430
Fe2 0.00267 0.00000 0.01398
Fe3 -0.04423 0.00000 -0.10807
Fe4 0.05957 0.00000 -0.23237
Ni1 -0.00001 0.00000 0.01058
Ni2 -0.00077 0.00000 0.00969
Ni3 0.00025 0.00000 0.00941
Ni4 -0.00018 0.00000 0.01044
Cu1 0.00284 0.00000 0.00740
Cu2 0.00280 0.00000 0.00807
Cu3 -0.00215 0.00000 0.02023
Cu4 -0.00370 0.00000 0.01944

Ni1 moved by -0.01299 -0.00750 0.00002; energy -74642.536455
O1 -0.03105 -0.02571 0.00957
O2 -0.00022 0.00025 -0.00061
O3 -0.00904 0.00000 -0.00332
O4 -0.02125 -0.01906 0.00478
O5 0.00030 0.00000 -0.00090
O6 -0.00059 0.00000 0.00113
O7 -0.02611 -0.00456 -0.01267
O8 -0.01368 -0.00401 -0.00699
O9 -0.00285 -0.00058 0.00102
O10 0.00760 -0.00029 0.00376
O11 -0.00006 0.00001 0.00038
O12 0.00026 0.00000 -0.00036
Fe1 0.01749 -0.00261 -0.01342
Fe2 -0.01792 -0.00006 0.01367
Fe3 -0.00010 0.00000 -0.00103
Fe4 0.00041 0.00000 -0.00107
Ni1 0.16447 0.06586 -0.00157
Ni2 -0.01484 -0.00052 0.01312
Ni3 0.00885 -0.00316 -0.01096
Ni4 -0.06124 -0.00546 0.00557
Cu1 -0.00012 0.00000 -0.00014
Cu2 -0.00050 0.00000 -0.00010
Cu3 0.00087 -0.00007 0.00059
Cu4 -0.00070 -0.00003 -0.00044

Ni1 moved by 0.01299 0.00750 -0.00002; energy -74642.536456
O1 0.03117 0.02811 -0.01354
O2 0.00754 -0.00026 0.00439
O3 -0.00201 0.00001 0.00060
O4 0.01874 0.01709 -0.00394
O5 0.00014 0.00000 -0.00063
O6 -0.00071 0.00000 0.00133
O7 0.02400 0.00477 0.00935
O8 0.01702 0.00384 0.00785
O9 -0.00912 0.00057 -0.00408
O10 0.00080 0.00029 0.00013
O11 0.00002 -0.00001 0.00039
O12 0.00040 -0.00001 -0.00033
Fe1 -0.01420 0.00258 0.01386
Fe2 0.02246 0.00011 -0.01459
Fe3 0.00005 0.00000 -0.00122
Fe4 0.00026 0.00000 -0.00119
Ni1 -0.16421 -0.06635 0.00330
Ni2 0.01499 0.00048 -0.01028
Ni3 -0.00845 0.00320 0.01388
Ni4 0.06117 0.00549 -0.00478
Cu1 0.00058 0.00000 -0.00084
Cu2 -0.00010 0.00000 -0.00033
Cu3 0.00062 0.00006 0.00078
Cu4 -0.00120 0.00003 -0.00014

Ni1 moved by 0.00158 0.00000 -0.01492; energy -74642.536099
O1 0.01968 0.00000 -0.06685
O2 0.00506 0.00000 0.01155
O3 -0.00361 0.00000 0.00872
O4 0.01036 0.00000 -0.04854
O5 0.00021 0.00000 0.00810
O6 -0.00066 0.00000 0.01016
O7 -0.01081 0.00000 -0.04052
O8 -0.01073 0.00000 -0.03923
O9 -0.00704 0.00000 0.00599
O10 0.00270 0.00000 0.00821
O11 0.00000 0.00000 0.00928
O12 0.00038 0.00000 0.00840
Fe1 -0.01695 0.00000 -0.02852
Fe2 0.02023 0.00000 -0.02523
Fe3 0.00006 0.00000 -0.01115
Fe4 0.00024 0.00000 -0.01110
Ni1 -0.02253 0.00000 0.22121
Ni2 0.01475 0.00000 -0.01894
Ni3 -0.01439 0.00000 -0.02041
Ni4 0.01336 0.00000 0.04986
Cu1 0.00043 0.00000 -0.00836
Cu2 -0.00035 0.00000 -0.00824
Cu3 0.00061 0.00000 -0.00688
Cu4 -0.00099 0.00000 -0.00750

Ni1 moved by -0.00158 0.00000 0.01492; energy -74642.536121
O1 -0.01839 0.00000 0.06255
O2 0.00228 0.00000 -0.00774
O3 -0.00745 0.00000 -0.01144
O4 -0.01349 0.00000 0.04948
O5 0.00023 0.00000 -0.00965
O6 -0.00063 0.00000 -0.00769
O7 0.01003 0.00000 0.03840
O8 0.01263 0.00000 0.03893
O9 -0.00503 0.00000 -0.00915
O10 0.00570 0.00000 -0.00425
O11 -0.00003 0.00000 -0.00854
O12 0.00028 0.00000 -0.00908
Fe1 0.01988 0.00000 0.02885
Fe2 -0.01608 0.00000 0.02438
Fe3 -0.00010 0.00000 0.00891
Fe4 0.00043 0.00000 0.00884
Ni1 0.02262 0.00000 -0.21936
Ni2 -0.01427 0.00000 0.02168
Ni3 0.01515 0.00000 0.02356
Ni4 -0.01352 0.00000 -0.04906
Cu1 0.00003 0.00000 0.00738
Cu2 -0.00025 0.00000 0.00781
Cu3 0.00089 0.00000 0.00826
Cu4 -0.00090 0.00000 0.00692

Ni2 moved by -0.01299 -0.00750 0.00002; energy -74642.536104
O1 -0.01703 -0.01299 0.00313
O2 -0.05094 -0.00355 -0.02845
O3 -0.00571 0.00000 -0.00153
O4 0.00161 -0.00030 0.00063
O5 -0.00006 0.00005 -0.00023
O6 -0.00088 -0.00001 0.00088
O7 -0.00180 -0.00315 -0.00292
O8 -0.00281 0.00007 -0.00189
O9 -0.04767 -0.05266 0.02948
O10 0.00427 -0.00001 0.00146
O11 -0.00004 -0.00011 -0.00100
O12 0.00054 0.00000 -0.00067
Fe1 -0.08610 -0.00661 0.00609
Fe2 0.00294 0.00005 -0.00034
Fe3 0.00086 0.00000 -0.00104
Fe4 -0.00056 0.00000 -0.00047
Ni1 -0.01487 -0.00049 0.01170
Ni2 0.20874 0.08278 -0.00607
Ni3 -0.00013 0.00001 0.00203
Ni4 0.00856 -0.00315 -0.01150
Cu1 0.00102 -0.00004 -0.00697
Cu2 -0.00032 0.00000 0.00006
Cu3 0.00130 0.00012 0.00757
Cu4 -0.00094 0.00000 0.00002

Ni2 moved by 0.01299 0.00750 -0.00002; energy -74642.536105
O1 0.01552 0.01163 -0.00393
O2 0.05365 0.00404 0.02941
O3 -0.00541 0.00000 -0.00119
O4 -0.00302 0.00030 -0.00140
O5 0.00050 -0.00005 -0.00131
O6 -0.00042 0.00001 0.00158
O7 0.00392 0.00307 0.00264
O8 0.00361 -0.00006 0.00107
O9 0.03754 0.05742 -0.03527
O10 0.00419 0.00001 0.00241
O11 0.00000 0.00011 0.00173
O12 0.00012 0.00000 -0.00002
Fe1 0.08918 0.00665 -0.00580
Fe2 0.00154 -0.00005 -0.00059
Fe3 -0.00091 0.00000 -0.00121
Fe4 0.00122 0.00000 -0.00179
Ni1 0.01498 0.00052 -0.01044
Ni2 -0.20648 -0.08673 0.01226
Ni3 0.00061 -0.00001 0.00080
Ni4 -0.00877 0.00321 0.01235
Cu1 -0.00059 0.00003 0.00596
Cu2 -0.00028 0.00000 -0.00049
Cu3 0.00022 -0.00012 -0.00618
Cu4 -0.00095 0.00000 -0.00059

Ni2 moved by 0.00158 0.00000 -0.01492; energy -74642.536283
O1 0.00165 0.00000 -0.04361
O2 -0.02118 0.00000 -0.04422
O3 -0.00444 0.00000 0.00574
O4 -0.00277 0.00000 0.00638
O5 0.00064 0.00000 0.00572
O6 -0.00050 0.00000 0.00839
O7 -0.00227 0.00000 -0.03575
O8 0.00305 0.00000 0.00743
O9 0.02715 0.00000 -0.08816
O10 0.00370 0.00000 0.00916
O11 -0.00035 0.00000 0.00787
O12 0.00021 0.00000 0.00683
Fe1 0.02996 0.00000 0.07090
Fe2 0.00060 0.00000 -0.01055
Fe3 -0.00045 0.00000 -0.00920
Fe4 0.00074 0.00000 -0.00943
Ni1 0.01511 0.00000 -0.01954
Ni2 -0.03588 0.00000 0.19396
Ni3 0.00099 0.00000 -0.00461
Ni4 -0.01528 0.00000 -0.02150
Cu1 -0.00373 0.00000 -0.00808
Cu2 -0.00034 0.00000 -0.00641
Cu3 0.00431 0.00000 -0.01488
Cu4 -0.00091 0.00000 -0.00643

Ni2 moved by -0.00158 0.00000 0.01492; energy -74642.536317
O1 -0.00391 0.00000 0.04347
O2 0.02756 0.00000 0.04793
O3 -0.00666 0.00000 -0.00846
O4 0.00138 0.00000 -0.00711
O5 -0.00019 0.00000 -0.00727
O6 -0.00079 0.00000 -0.00591
O7 0.00365 0.00000 0.03488
O8 -0.00224 0.00000 -0.00822
O9 -0.03676 0.00000 0.08384
O10 0.00475 0.00000 -0.00527
O11 0.00029 0.00000 -0.00711
O12 0.00045 0.00000 -0.00750
Fe1 -0.02675 0.00000 -0.07023
Fe2 0.00390 0.00000 0.00959
Fe3 0.00039 0.00000 0.00694
Fe4 -0.00007 0.00000 0.00716
Ni1 -0.01535 0.00000 0.02092
Ni2 0.03530 0.00000 -0.19282
Ni3 -0.00052 0.00000 0.00744
Ni4 0.01540 0.00000 0.02263
Cu1 0.00410 0.00000 0.00713
Cu2 -0.00027 0.00000 0.00596
Cu3 -0.00271 0.00000 0.01616
Cu4 -0.00098 0.00000 0.00584

Ni3 moved by -0.01299 -0.00750 0.00002; energy -74642.536101
O1 -0.00359 0.00006 -0.00252
O2 0.00372 -0.00001 0.00143
O3 -0.04904 -0.05742 0.03240
O4 -0.00436 -0.00307 -0.00376
O5 0.00043 -0.00001 -0.00110
O6 -0.00065 -0.00010 -0.00009
O7 0.00259 -0.00030 0.00027
O8 -0.01551 -0.01163 0.00248
O9 -0.00617 0.00000 -0.00171
O10 -0.04575 -0.00402 -0.02554
O11 -0.00025 0.00000 0.00004
O12 0.00004 0.00005 0.00018
Fe1 0.00229 0.00005 0.00040
Fe2 -0.08536 -0.00665 0.00558
Fe3 -0.00093 0.00001 -0.00048
Fe4 0.00123 -0.00002 -0.00104
Ni1 0.00872 -0.00321 -0.01131
Ni2 -0.00027 0.00001 0.00206
Ni3 0.20681 0.08672 -0.00942
Ni4 -0.01502 -0.00051 0.01147
Cu1 0.00024 0.00000 -0.00018
Cu2 0.00021 0.00009 0.00663
Cu3 0.00073 0.00000 0.00096
Cu4 -0.00011 -0.00003 -0.00675

Ni3 moved by 0.01299 0.00750 -0.00002; energy -74642.536108
O1 0.00283 -0.00007 0.00044
O2 0.00363 0.00001 0.00239
O3 0.03607 0.05267 -0.03236
O4 0.00138 0.00314 0.00180
O5 0.00001 0.00001 -0.00043
O6 -0.00064 0.00010 0.00259
O7 -0.00204 0.00029 -0.00176
O8 0.01704 0.01299 -0.00459
O9 -0.00586 0.00000 -0.00137
O10 0.05886 0.00353 0.03223
O11 0.00021 0.00000 0.00073
O12 0.00061 -0.00005 -0.00085
Fe1 0.00089 -0.00005 0.00013
Fe2 0.08994 0.00661 -0.00627
Fe3 0.00089 -0.00001 -0.00178
Fe4 -0.00056 0.00002 -0.00123
Ni1 -0.00858 0.00315 0.01253
Ni2 0.00047 -0.00001 0.00081
Ni3 -0.20838 -0.08277 0.00895
Ni4 0.01483 0.00049 -0.01068
Cu1 0.00022 0.00000 -0.00080
Cu2 -0.00083 -0.00010 -0.00710
Cu3 0.00077 0.00000 0.00040
Cu4 -0.00175 0.00004 0.00620

Ni3 moved by 0.00158 0.00000 -0.01492; energy -74642.536276
O1 0.00226 0.00000 0.00677
O2 0.00312 0.00000 0.00918
O3 0.02517 0.00000 -0.08659
O4 -0.00409 0.00000 -0.03606
O5 0.00010 0.00000 0.00641
O6 -0.00095 0.00000 0.00866
O7 -0.00178 0.00000 0.00594
O8 0.00394 0.00000 -0.04494
O9 -0.00487 0.00000 0.00559
O10 -0.01966 0.00000 -0.04396
O11 0.00011 0.00000 0.00755
O12 0.00073 0.00000 0.00611
Fe1 -0.00008 0.00000 -0.00980
Fe2 0.03064 0.00000 0.07005
Fe3 0.00039 0.00000 -0.00942
Fe4 -0.00008 0.00000 -0.00917
Ni1 -0.01544 0.00000 -0.02158
Ni2 0.00085 0.00000 -0.00458
Ni3 -0.03497 0.00000 0.19552
Ni4 0.01531 0.00000 -0.01987
Cu1 0.00026 0.00000 -0.00666
Cu2 0.00310 0.00000 -0.01570
Cu3 0.00072 0.00000 -0.00553
Cu4 -0.00478 0.00000 -0.00791

Ni3 moved by -0.00158 0.00000 0.01492; energy -74642.536326
O1 -0.00299 0.00000 -0.00885
O2 0.00423 0.00000 -0.00535
O3 -0.03871 0.00000 0.08510
O4 0.00186 0.00000 0.03466
O5 0.00034 0.00000 -0.00796
O6 -0.00032 0.00000 -0.00619
O7 0.00233 0.00000 -0.00749
O8 -0.00161 0.00000 0.04220
O9 -0.00718 0.00000 -0.00869
O10 0.02908 0.00000 0.04796
O11 -0.00015 0.00000 -0.00679
O12 -0.00009 0.00000 -0.00678
Fe1 0.00325 0.00000 0.01037
Fe2 -0.02618 0.00000 -0.07111
Fe3 -0.00044 0.00000 0.00718
Fe4 0.00075 0.00000 0.00691
Ni1 0.01524 0.00000 0.02251
Ni2 -0.00065 0.00000 0.00747
Ni3 0.03623 0.00000 -0.19095
Ni4 -0.01515 0.00000 0.02055
Cu1 0.00020 0.00000 0.00569
Cu2 -0.00381 0.00000 0.01535
Cu3 0.00077 0.00000 0.00691
Cu4 0.00297 0.00000 0.00731

Ni4 moved by -0.01299 -0.00750 0.00002; energy -74642.536456
O1 -0.01702 -0.00384 -0.00931
O2 0.00711 -0.00029 0.00368
O3 -0.00243 -0.00057 0.00120
O4 -0.02444 -0.00477 -0.01045
O5 0.00015 0.00000 -0.00078
O6 -0.00069 0.00001 0.00123
O7 -0.01918 -0.01709 0.00283
O8 -0.03117 -0.02811 0.01207
O9 -0.00954 -0.00001 -0.00348
O10 0.00037 0.00027 -0.00057
O11 0.00004 0.00000 0.00029
O12 0.00041 0.00000 -0.00048
Fe1 -0.01863 -0.00011 0.01439
Fe2 0.01803 -0.00259 -0.01406
Fe3 0.00005 0.00000 -0.00107
Fe4 0.00027 0.00000 -0.00104
Ni1 -0.06120 -0.00549 0.00580
Ni2 0.00880 -0.00320 -0.01103
Ni3 -0.01465 -0.00048 0.01313
Ni4 0.16418 0.06635 -0.00228
Cu1 0.00048 -0.00003 -0.00064
Cu2 -0.00018 -0.00007 -0.00032
Cu3 0.00054 0.00000 0.00080
Cu4 -0.00130 0.00000 0.00006

Ni4 moved by 0.01299 0.00750 -0.00002; energy -74642.536455
O1 0.01368 0.00401 0.00551
O2 0.00031 0.00029 0.00007
O3 -0.00871 0.00059 -0.00389
O4 0.02568 0.00456 0.01156
O5 0.00028 0.00000 -0.00074
O6 -0.00061 -0.00001 0.00124
O7 0.02082 0.01906 -0.00588
O8 0.03106 0.02571 -0.01105
O9 -0.00252 0.00000 0.00046
O10 0.00813 -0.00025 0.00444
O11 -0.00008 0.00000 0.00049
O12 0.00025 0.00000 -0.00021
Fe1 0.02175 0.00006 -0.01387
Fe2 -0.01366 0.00261 0.01323
Fe3 -0.00009 0.00000 -0.00119
Fe4 0.00040 0.00000 -0.00123
Ni1 0.06121 0.00546 -0.00453
Ni2 -0.00852 0.00316 0.01381
Ni3 0.01519 0.00052 -0.01027
Ni4 -0.16451 -0.06586 0.00260
Cu1 -0.00001 0.00003 -0.00034
Cu2 -0.00042 0.00007 -0.00013
Cu3 0.00095 0.00000 0.00056
Cu4 -0.00059 0.00000 -0.00064

Ni4 moved by 0.00158 0.00000 -0.01492; energy -74642.536105
O1 -0.01262 0.00000 -0.04037
O2 0.00217 0.00000 0.00819
O3 -0.00661 0.00000 0.00618
O4 -0.01047 0.00000 -0.03954
O5 0.00028 0.00000 0.00802
O6 -0.00061 0.00000 0.01009
O7 0.01309 0.00000 -0.05062
O8 0.01844 0.00000 -0.06402
O9 -0.00407 0.00000 0.00861
O10 0.00566 0.00000 0.01153
O11 -0.00005 0.00000 0.00937
O12 0.00031 0.00000 0.00849
Fe1 0.01989 0.00000 -0.02463
Fe2 -0.01602 0.00000 -0.02898
Fe3 -0.00013 0.00000 -0.01111
Fe4 0.00042 0.00000 -0.01116
Ni1 0.01349 0.00000 0.05009
Ni2 -0.01482 0.00000 -0.02072
Ni3 0.01461 0.00000 -0.01880
Ni4 -0.02267 0.00000 0.22041
Cu1 0.00019 0.00000 -0.00776
Cu2 -0.00045 0.00000 -0.00773
Cu3 0.00071 0.00000 -0.00741
Cu4 -0.00073 0.00000 -0.00809

Ni4 moved by -0.00158 0.00000 0.01492; energy -74642.536114
O1 0.01078 0.00000 0.03778
O2 0.00524 0.00000 -0.00444
O3 -0.00448 0.00000 -0.00883
O4 0.01040 0.00000 0.03940
O5 0.00016 0.00000 -0.00956
O6 -0.00068 0.00000 -0.00760
O7 -0.01080 0.00000 0.04741
O8 -0.01967 0.00000 0.06544
O9 -0.00803 0.00000 -0.01170
O10 0.00280 0.00000 -0.00762
O11 0.00001 0.00000 -0.00861
O12 0.00035 0.00000 -0.00916
Fe1 -0.01637 0.00000 0.02510
Fe2 0.02076 0.00000 0.02826
Fe3 0.00008 0.00000 0.00885
Fe4 0.00025 0.00000 0.00889
Ni1 -0.01340 0.00000 -0.04883
Ni2 0.01473 0.00000 0.02329
Ni3 -0.01441 0.00000 0.02177
Ni4 0.02250 0.00000 -0.22019
Cu1 0.00027 0.00000 0.00679
Cu2 -0.00016 0.00000 0.00728
Cu3 0.00079 0.00000 0.00876
Cu4 -0.00115 0.00000 0.00751

Cu1 moved by -0.01299 -0.00750 0.00002; energy -74642.537632
O1 -0.00035 -0.00035 -0.00210
O2 -0.00289 -0.00490 0.00405
O3 -0.00555 0.00000 -0.00138
O4 -0.00058 0.00000 -0.00042
O5 -0.00652 -0.00445 -0.00014
O6 -0.00215 -0.00012 0.00221
O7 -0.00060 0.00004 0.00035
O8 0.00029 0.00000 -0.00045
O9 -0.00662 0.00008 -0.00079
O10 0.00424 0.00001 0.00187
O11 -0.00099 0.00000 -0.00011
O12 0.00070 -0.00056 -0.00142
Fe1 0.00053 -0.00027 0.00392
Fe2 0.00222 0.00000 -0.00041
Fe3 0.00030 0.00011 0.00142
Fe4 0.00012 -0.00003 -0.00349
Ni1 -0.00031 0.00000 0.00076
Ni2 0.00085 -0.00005 -0.00182
Ni3 0.00025 0.00000 0.00144
Ni4 0.00017 -0.00003 0.00041
Cu1 0.01492 0.01076 -0.00406
Cu2 -0.00041 -0.00002 -0.00030
Cu3 0.00329 -0.00019 0.00059
Cu4 -0.00092 -0.00004 -0.00012

Cu1 moved by 0.01299 0.00750 -0.00002; energy -74642.537638
O1 -0.00033 0.00035 0.00002
O2 0.01015 0.00493 -0.00060
O3 -0.00558 0.00000 -0.00134
O4 -0.00079 0.00000 -0.00036
O5 0.00691 0.00441 -0.00095
O6 0.00092 0.00012 0.00027
O7 0.00105 -0.00004 -0.00185
O8 0.00049 0.00000 -0.00034
O9 -0.00555 -0.00007 -0.00259
O10 0.00422 -0.00001 0.00201
O11 0.00096 0.00000 0.00115
O12 -0.00011 0.00056 0.00073
Fe1 0.00301 0.00025 -0.00335
Fe2 0.00226 0.00000 -0.00054
Fe3 -0.00063 -0.00009 -0.00364
Fe4 0.00082 0.00005 0.00110
Ni1 0.00040 0.00000 0.00047
Ni2 -0.00078 0.00002 0.00481
Ni3 0.00024 0.00000 0.00137
Ni4 -0.00032 0.00003 0.00042
Cu1 -0.01451 -0.01077 0.00301
Cu2 -0.00018 0.00002 -0.00014
Cu3 -0.00167 0.00022 0.00078
Cu4 -0.00097 0.00004 -0.00045

Cu1 moved by 0.00158 0.00000 -0.01492; energy -74642.535058
O1 0.00100 0.00000 0.00790
O2 0.00653 0.00000 -0.14922
O3 -0.00443 0.00000 0.00610
O4 -0.00093 0.00000 0.00766
O5 -0.00040 0.00000 -0.17354
O6 -0.00267 0.00000 0.00846
O7 -0.00185 0.00000 0.00707
O8 0.00079 0.00000 0.00750
O9 -0.00857 0.00000 -0.01042
O10 0.00366 0.00000 0.00925
O11 -0.00012 0.00000 -0.00889
O12 0.00255 0.00000 0.00782
Fe1 0.01556 0.00000 -0.01965
Fe2 0.00112 0.00000 -0.01113
Fe3 0.01181 0.00000 -0.02008
Fe4 -0.01171 0.00000 -0.01013
Ni1 0.00047 0.00000 -0.00722
Ni2 -0.00738 0.00000 -0.00647
Ni3 0.00059 0.00000 -0.00473
Ni4 -0.00028 0.00000 -0.00688
Cu1 -0.00487 0.00000 0.36391
Cu2 -0.00048 0.00000 -0.00660
Cu3 0.00035 0.00000 0.01591
Cu4 -0.00076 0.00000 -0.00659

Cu1 moved by -0.00158 0.00000 0.01492; energy -74642.535045
O1 -0.00171 0.00000 -0.01001
O2 0.00064 0.00000 0.16672
O3 -0.00669 0.00000 -0.00882
O4 -0.00044 0.00000 -0.00844
O5 0.00040 0.00000 0.15790
O6 0.00137 0.00000 -0.00598
O7 0.00235 0.00000 -0.00854
O8 0.00000 0.00000 -0.00828
O9 -0.00351 0.00000 0.00745
O10 0.00480 0.00000 -0.00536
O11 0.00011 0.00000 0.00953
O12 -0.00189 0.00000 -0.00847
Fe1 -0.01249 0.00000 0.02052
Fe2 0.00336 0.00000 0.01019
Fe3 -0.01176 0.00000 0.01749
Fe4 0.01228 0.00000 0.00773
Ni1 -0.00040 0.00000 0.00846
Ni2 0.00769 0.00000 0.00952
Ni3 -0.00010 0.00000 0.00755
Ni4 0.00014 0.00000 0.00770
Cu1 0.00596 0.00000 -0.36443
Cu2 -0.00012 0.00000 0.00616
Cu3 0.00114 0.00000 -0.01455
Cu4 -0.00113 0.00000 0.00600

Cu2 moved by -0.01299 -0.00750 0.00002; energy -74642.537611
O1 -0.00027 0.00000 -0.00103
O2 0.00368 0.00000 0.00198
O3 -0.01326 -0.00504 -0.00283
O4 -0.00018 -0.00054 -0.00089
O5 -0.00119 -0.00012 0.00031
O6 -0.00830 -0.00509 0.00075
O7 0.00018 0.00000 -0.00069
O8 -0.00063 -0.00007 0.00002
O9 -0.00601 0.00001 -0.00153
O10 0.00299 -0.00015 0.00140
O11 0.00018 -0.00056 -0.00061
O12 -0.00091 -0.00003 0.00007
Fe1 0.00163 0.00000 0.00021
Fe2 0.00023 0.00012 -0.00394
Fe3 -0.00050 0.00015 0.00137
Fe4 0.00104 -0.00005 -0.00369
Ni1 -0.00016 0.00000 0.00057
Ni2 0.00007 0.00000 0.00142
Ni3 0.00068 0.00012 0.00448
Ni4 0.00005 -0.00007 0.00030
Cu1 0.00011 -0.00002 -0.00065
Cu2 0.01819 0.01158 0.00255
Cu3 0.00074 -0.00004 0.00077
Cu4 0.00162 -0.00019 -0.00037

Cu2 moved by 0.01299 0.00750 -0.00002; energy -74642.537603
O1 -0.00045 0.00000 -0.00107
O2 0.00367 0.00000 0.00185
O3 0.00203 0.00499 0.00056
O4 -0.00125 0.00054 0.00008
O5 0.00156 0.00012 -0.00185
O6 0.00697 0.00510 0.00134
O7 0.00034 0.00000 -0.00081
O8 0.00144 0.00007 -0.00080
O9 -0.00603 -0.00001 -0.00156
O10 0.00541 0.00013 0.00274
O11 -0.00015 0.00056 0.00138
O12 0.00153 0.00004 -0.00102
Fe1 0.00156 0.00000 0.00035
Fe2 0.00458 -0.00010 0.00287
Fe3 0.00073 -0.00016 -0.00363
Fe4 -0.00063 0.00003 0.00155
Ni1 0.00023 0.00000 0.00069
Ni2 0.00012 0.00000 0.00148
Ni3 -0.00035 -0.00007 -0.00168
Ni4 -0.00019 0.00006 0.00051
Cu1 0.00034 0.00002 -0.00032
Cu2 -0.01884 -0.01159 -0.00303
Cu3 0.00076 0.00004 0.00060
Cu4 -0.00339 0.00023 -0.00020

Cu2 moved by 0.00158 0.00000 -0.01492; energy -74642.535068
O1 0.00006 0.00000 0.00675
O2 0.00311 0.00000 0.00932
O3 -0.00427 0.00000 -0.17335
O4 0.00143 0.00000 0.00831
O5 -0.00180 0.00000 0.00649
O6 0.00196 0.00000 -0.15047
O7 -0.00002 0.00000 0.00748
O8 -0.00049 0.00000 0.00741
O9 -0.00488 0.00000 0.00603
O10 0.00575 0.00000 -0.00715
O11 0.00212 0.00000 0.00872
O12 -0.00003 0.00000 -0.00908
Fe1 0.00050 0.00000 -0.01052
Fe2 -0.01333 0.00000 -0.01232
Fe3 0.01194 0.00000 -0.01951
Fe4 -0.01153 0.00000 -0.01024
Ni1 0.00018 0.00000 -0.00739
Ni2 0.00041 0.00000 -0.00470
Ni3 0.00812 0.00000 -0.01382
Ni4 -0.00021 0.00000 -0.00710
Cu1 0.00014 0.00000 -0.00686
Cu2 0.00135 0.00000 0.36295
Cu3 0.00085 0.00000 -0.00581
Cu4 -0.00136 0.00000 0.01488

Cu2 moved by -0.00158 0.00000 0.01492; energy -74642.535064
O1 -0.00078 0.00000 -0.00884
O2 0.00424 0.00000 -0.00548
O3 -0.00749 0.00000 0.15653
O4 -0.00277 0.00000 -0.00908
O5 0.00224 0.00000 -0.00802
O6 -0.00311 0.00000 0.16667
O7 0.00054 0.00000 -0.00896
O8 0.00125 0.00000 -0.00818
O9 -0.00716 0.00000 -0.00912
O10 0.00270 0.00000 0.01090
O11 -0.00216 0.00000 -0.00798
O12 0.00067 0.00000 0.00852
Fe1 0.00269 0.00000 0.01107
Fe2 0.01770 0.00000 0.01126
Fe3 -0.01209 0.00000 0.01759
Fe4 0.01230 0.00000 0.00812
Ni1 -0.00011 0.00000 0.00862
Ni2 -0.00022 0.00000 0.00759
Ni3 -0.00750 0.00000 0.01631
Ni4 0.00006 0.00000 0.00791
Cu1 0.00032 0.00000 0.00588
Cu2 -0.00142 0.00000 -0.36302
Cu3 0.00065 0.00000 0.00718
Cu4 -0.00053 0.00000 -0.01546

Cu3 moved by -0.01299 -0.00750 0.00002; energy -74642.537596
O1 -0.00141 -0.00008 -0.00065
O2 0.00246 -0.00013 0.00107
O3 -0.00556 0.00001 -0.00135
O4 -0.00076 0.00000 -0.00033
O5 -0.00095 -0.00005 -0.00003
O6 -0.00053 -0.00056 0.00023
O7 0.00082 -0.00053 -0.00125
O8 0.00048 0.00000 -0.00038
O9 -0.01367 -0.00503 -0.00357
O10 0.00424 0.00000 0.00200
O11 -0.00765 -0.00512 0.00042
O12 -0.00099 -0.00012 0.00074
Fe1 -0.00072 0.00008 -0.00301
Fe2 0.00227 0.00000 -0.00053
Fe3 0.00095 -0.00001 -0.00384
Fe4 -0.00045 0.00016 0.00133
Ni1 0.00016 -0.00006 0.00052
Ni2 0.00071 0.00009 0.00459
Ni3 0.00022 0.00000 0.00139
Ni4 -0.00027 0.00000 0.00035
Cu1 0.00265 -0.00023 -0.00059
Cu2 -0.00031 -0.00004 -0.00013
Cu3 0.01937 0.01164 0.00348
Cu4 -0.00106 -0.00002 -0.00044

Cu3 moved by 0.01299 0.00750 -0.00002; energy -74642.537616
O1 0.00065 0.00008 -0.00146
O2 0.00494 0.00014 0.00251
O3 -0.00556 -0.00001 -0.00136
O4 -0.00061 0.00001 -0.00044
O5 0.00142 0.00005 -0.00123
O6 -0.00082 0.00057 0.00224
O7 -0.00024 0.00053 -0.00022
O8 0.00031 0.00000 -0.00040
O9 0.00174 0.00508 0.00003
O10 0.00422 0.00000 0.00189
O11 0.00765 0.00511 0.00073
O12 0.00172 0.00012 -0.00142
Fe1 0.00357 -0.00010 0.00369
Fe2 0.00221 0.00000 -0.00042
Fe3 -0.00075 0.00003 0.00147
Fe4 0.00084 -0.00014 -0.00358
Ni1 -0.00009 0.00006 0.00072
Ni2 -0.00036 -0.00014 -0.00167
Ni3 0.00027 0.00000 0.00142
Ni4 0.00013 0.00000 0.00045
Cu1 -0.00231 0.00019 -0.00040
Cu2 -0.00029 0.00004 -0.00032
Cu3 -0.01782 -0.01162 -0.00208
Cu4 -0.00082 0.00002 -0.00014

Cu3 moved by 0.00158 0.00000 -0.01492; energy -74642.535057
O1 -0.00117 0.00000 0.00679
O2 0.00528 0.00000 -0.00710
O3 -0.00446 0.00000 0.00621
O4 -0.00098 0.00000 0.00790
O5 -0.00017 0.00000 -0.00966
O6 0.00152 0.00000 0.00961
O7 0.00232 0.00000 0.00802
O8 0.00083 0.00000 0.00746
O9 -0.00417 0.00000 -0.15950
O10 0.00369 0.00000 0.00934
O11 0.00249 0.00000 -0.16511
O12 -0.00173 0.00000 0.00692
Fe1 -0.01386 0.00000 -0.01146
Fe2 0.00115 0.00000 -0.01130
Fe3 -0.01199 0.00000 -0.01035
Fe4 0.01242 0.00000 -0.01985
Ni1 -0.00010 0.00000 -0.00694
Ni2 0.00784 0.00000 -0.01346
Ni3 0.00056 0.00000 -0.00477
Ni4 0.00008 0.00000 -0.00765
Cu1 -0.00016 0.00000 0.01474
Cu2 -0.00021 0.00000 -0.00672
Cu3 0.00185 0.00000 0.36356
Cu4 -0.00103 0.00000 -0.00666

Cu3 moved by -0.00158 0.00000 0.01492; energy -74642.535073
O1 0.00048 0.00000 -0.00890
O2 0.00207 0.00000 0.01108
O3 -0.00666 0.00000 -0.00894
O4 -0.00038 0.00000 -0.00869
O5 0.00063 0.00000 0.00799
O6 -0.00281 0.00000 -0.00711
O7 -0.00182 0.00000 -0.00952
O8 -0.00005 0.00000 -0.00826
O9 -0.00723 0.00000 0.17051
O10 0.00477 0.00000 -0.00546
O11 -0.00266 0.00000 0.15215
O12 0.00239 0.00000 -0.00761
Fe1 0.01716 0.00000 0.01214
Fe2 0.00333 0.00000 0.01037
Fe3 0.01184 0.00000 0.00796
Fe4 -0.01165 0.00000 0.01726
Ni1 0.00017 0.00000 0.00819
Ni2 -0.00778 0.00000 0.01668
Ni3 -0.00007 0.00000 0.00759
Ni4 -0.00022 0.00000 0.00848
Cu1 0.00063 0.00000 -0.01572
Cu2 -0.00040 0.00000 0.00628
Cu3 -0.00088 0.00000 -0.36256
Cu4 -0.00086 0.00000 0.00608

Cu4 moved by -0.01299 -0.00750 0.00002; energy -74642.537647
O1 -0.00046 0.00000 -0.00111
O2 0.00368 0.00001 0.00184
O3 -0.00609 0.00008 -0.00036
O4 -0.00147 0.00004 0.00072
O5 0.00065 -0.00057 -0.00183
O6 -0.00163 -0.00001 0.00055
O7 0.00037 0.00000 -0.00078
O8 0.00036 -0.00034 -0.00148
O9 -0.00600 0.00000 -0.00157
O10 -0.00226 -0.00497 0.00432
O11 -0.00160 -0.00012 0.00134
O12 -0.00636 -0.00444 -0.00007
Fe1 0.00158 0.00000 0.00035
Fe2 0.00085 -0.00023 0.00322
Fe3 -0.00047 -0.00003 -0.00340
Fe4 0.00094 0.00012 0.00135
Ni1 0.00029 -0.00003 0.00061
Ni2 0.00010 0.00000 0.00149
Ni3 0.00113 -0.00002 -0.00192
Ni4 -0.00044 0.00000 0.00057
Cu1 0.00026 -0.00004 -0.00032
Cu2 0.00215 -0.00023 -0.00033
Cu3 0.00063 -0.00002 0.00061
Cu4 0.01380 0.01080 -0.00379

Cu4 moved by 0.01299 0.00750 -0.00002; energy -74642.537622
O1 -0.00026 0.00000 -0.00098
O2 0.00366 -0.00001 0.00199
O3 -0.00491 -0.00009 -0.00207
O4 0.00017 -0.00004 -0.00149
O5 -0.00014 0.00057 0.00030
O6 0.00033 0.00002 0.00165
O7 0.00015 0.00000 -0.00071
O8 0.00039 0.00035 0.00068
O9 -0.00603 0.00000 -0.00152
O10 0.01081 0.00495 -0.00006
O11 0.00150 0.00012 -0.00058
O12 0.00707 0.00449 -0.00106
Fe1 0.00161 0.00000 0.00020
Fe2 0.00328 0.00025 -0.00419
Fe3 0.00015 0.00001 0.00128
Fe4 0.00001 -0.00014 -0.00364
Ni1 -0.00021 0.00003 0.00062
Ni2 0.00009 0.00000 0.00141
Ni3 -0.00052 0.00005 0.00465
Ni4 0.00028 0.00000 0.00026
Cu1 0.00020 0.00004 -0.00066
Cu2 -0.00287 0.00019 -0.00011
Cu3 0.00086 0.00002 0.00076
Cu4 -0.01565 -0.01079 0.00328

Cu4 moved by 0.00158 0.00000 -0.01492; energy -74642.535056
O1 0.00002 0.00000 0.00678
O2 0.00307 0.00000 0.00923
O3 -0.00795 0.00000 -0.01027
O4 -0.00273 0.00000 0.00733
O5 0.00246 0.00000 0.00735
O6 -0.00083 0.00000 -0.00790
O7 0.00003 0.00000 0.00723
O8 0.00170 0.00000 0.00852
O9 -0.00485 0.00000 0.00592
O10 0.00721 0.00000 -0.16275
O11 -0.00207 0.00000 0.00759
O12 0.00019 0.00000 -0.15898
Fe1 0.00046 0.00000 -0.01035
Fe2 0.01627 0.00000 -0.02071
Fe3 -0.01195 0.00000 -0.00998
Fe4 0.01206 0.00000 -0.01977
Ni1 -0.00018 0.00000 -0.00661
Ni2 0.00044 0.00000 -0.00466
Ni3 -0.00736 0.00000 -0.00667
Ni4 0.00037 0.00000 -0.00737
Cu1 0.00041 0.00000 -0.00678
Cu2 -0.00068 0.00000 0.01495
Cu3 0.00058 0.00000 -0.00570
Cu4 -0.00668 0.00000 0.36358

Cu4 moved by -0.00158 0.00000 0.01492; energy -74642.535048
O1 -0.00074 0.00000 -0.00888
O2 0.00427 0.00000 -0.00540
O3 -0.00313 0.00000 0.00744
O4 0.00138 0.00000 -0.00813
O5 -0.00203 0.00000 -0.00892
O6 -0.00049 0.00000 0.01049
O7 0.00049 0.00000 -0.00873
O8 -0.00093 0.00000 -0.00929
O9 -0.00719 0.00000 -0.00901
O10 0.00143 0.00000 0.15298
O11 0.00203 0.00000 -0.00683
O12 0.00091 0.00000 0.17241
Fe1 0.00273 0.00000 0.01090
Fe2 -0.01167 0.00000 0.01945
Fe3 0.01200 0.00000 0.00788
Fe4 -0.01150 0.00000 0.01785
Ni1 0.00025 0.00000 0.00785
Ni2 -0.00025 0.00000 0.00755
Ni3 0.00772 0.00000 0.00933
Ni4 -0.00051 0.00000 0.00819
Cu1 0.00005 0.00000 0.00581
Cu2 0.00009 0.00000 -0.01539
Cu3 0.00092 0.00000 0.00707
Cu4 0.00416 0.00000 -0.36462
```

The force constants are Φ(iα, jβ) = −ΔF(jβ)/Δu(iα), with the forces at rest taken off. In the first cell the force on O1 changes by -0.13257 eV/Å along its shift, so its spring that way is 0.13257/0.015 = 8.838 eV/Å² from this one sense. The two senses are averaged, and symmetry supplies the other atoms.

An exact Φ is symmetric, and each row sums to zero over the atoms, since moving the whole crystal costs nothing. The raw one is asymmetric by 0.00052 eV/Å² in root mean square and 0.007 at most, and its sums miss zero by up to 0.0019. Both faults were taken out. That repair, weighted by the masses and applied to a mode's eigenvector, measures the mode's noise, which is taken as no less than the root-mean-square asymmetry divided by the mode's mean mass, weighted by the squared displacements. For the lowest mode its size is 3.26e-05 eV/Å²/amu, which is worth 521.47 × √3.26e-05 = 3.0 cm⁻¹. A mode whose frequency is under its own noise can't be told from zero.

Each site's own block of Φ gives the springs that hold it when all other atoms stand still, and the frequencies at which it would rattle alone:

| Site | Atoms | Principal springs (eV/Å²) | Lone frequencies (cm⁻¹) |
| --- | --- | --- | --- |
| O1 | 2 | 7.46 9.13 12.67 | 356 394 464 |
| O2 | 2 | 10.29 12.04 21.17 | 418 452 600 |
| O3 | 2 | 9.13 14.34 21.51 | 394 494 605 |
| O4 | 2 | 5.38 9.85 12.90 | 302 409 468 |
| O5 | 2 | 7.57 10.69 22.26 | 359 426 615 |
| O6 | 2 | 7.62 10.51 21.83 | 360 423 609 |
| Fe1 | 2 | 9.13 16.85 19.48 | 211 286 308 |
| Fe3 | 2 | 10.39 14.76 21.12 | 225 268 321 |
| Ni1 | 2 | 8.82 12.64 14.76 | 202 242 262 |
| Ni2 | 2 | 11.30 12.74 16.13 | 229 243 273 |
| Cu1 | 2 | 1.13 1.44 24.39 | 70 78 323 |
| Cu2 | 2 | 1.42 1.55 24.36 | 78 81 323 |

#### The modes

Dividing Φ by the square roots of the two masses gives the dynamical matrix, whose eigenvalues are the squared frequencies. Three are the crystal's rigid translations, which leaves 69 optical modes. The matrix was first split by the point group's representations, so that each mode has a label however close two frequencies lie. By symmetry the optical modes are 24Ag + 12Bg, allowed in Raman spectra alone; 11Au + 22Bu, allowed in infrared spectra alone.

For the highest mode the eigenvalue is 1.9489 eV/Å²/amu, and 521.47 × √1.9489 = 728.0 cm⁻¹. These are transverse frequencies, without the field of a long polar wave. The number of atoms that take part is the inverse of the sum of the squares of their shares of the kinetic energy.

| Mode | cm⁻¹ | THz | Symmetry | Allowed in | Atoms taking part | Kinetic energy and motion |
| --- | --- | --- | --- | --- | --- | --- |
| 1 | 26.2 | 0.78 | Au | infrared | 11.2 | Fe 45%, O 30%, Ni 20% |
| 2 | 26.2 | 0.79 | Bu | infrared | 11.3 | Fe 44%, O 30%, Ni 20% |
| 3 | 57.2 | 1.72 | Ag | Raman | 3.5 | Cu 96% |
| 4 | 63.6 | 1.91 | Bg | Raman | 7.4 | Cu 64%, Fe 16% |
| 5 | 64.5 | 1.93 | Bu | infrared | 4.0 | Cu 98% |
| 6 | 64.8 | 1.94 | Ag | Raman | 6.5 | Cu 65% |
| 7 | 76.1 | 2.28 | Au | infrared | 4.1 | Cu 98% |
| 8 | 77.2 | 2.31 | Bg | Raman | 3.9 | Cu 98% |
| 9 | 93.0 | 2.79 | Au | infrared | 7.5 | Cu 65%, Fe 19% |
| 10 | 93.4 | 2.80 | Bu | infrared | 7.2 | Cu 66%, Fe 18% |
| 11 | 96.6 | 2.90 | Bg | Raman | 9.6 | Cu 36%, Fe 31%, Ni 20% |
| 12 | 99.0 | 2.97 | Ag | Raman | 9.8 | Cu 35%, Ni 26%, Fe 25% |
| 13 | 136.8 | 4.10 | Au | infrared | 5.7 | Fe 47%, Ni 36%, O 16% |
| 14 | 144.7 | 4.34 | Bu | infrared | 6.7 | Ni 65%, Fe 18%, O 16% |
| 15 | 147.4 | 4.42 | Ag | Raman | 6.3 | Fe 53%, Cu 28% |
| 16 | 159.2 | 4.77 | Bg | Raman | 5.7 | Ni 48%, Fe 35%, O 16% |
| 17 | 159.6 | 4.78 | Ag | Raman | 9.4 | Ni 38%, Cu 32%, O 15% |
| 18 | 161.0 | 4.83 | Bu | infrared | 11.5 | Ni 38%, Fe 30%, O 18% |
| 19 | 165.9 | 4.97 | Au | infrared | 5.6 | Ni 68%, O 15%, Fe 15% |
| 20 | 176.2 | 5.28 | Ag | Raman | 8.2 | Fe 56%, Ni 24% |
| 21 | 177.6 | 5.33 | Bu | infrared | 10.0 | Cu 35%, Ni 30%, Fe 23% |
| 22 | 187.7 | 5.63 | Bg | Raman | 2.5 | Ni 90% |
| 23 | 190.3 | 5.71 | Bg | Raman | 2.7 | Fe 86% |
| 24 | 195.5 | 5.86 | Ag | Raman | 10.7 | Ni 49%, Fe 26%, Cu 18% |
| 25 | 199.1 | 5.97 | Bu | infrared | 10.4 | Cu 36%, Ni 28%, Fe 23% |
| 26 | 220.4 | 6.61 | Ag | Raman | 5.7 | Ni 58%, Cu 25% |
| 27 | 268.1 | 8.04 | Ag | Raman | 3.6 | Ni 80% |
| 28 | 284.3 | 8.52 | Bu | infrared | 9.5 | Ni 43%, Fe 38% |
| 29 | 292.3 | 8.76 | Ag | Raman | 9.5 | Cu 47%, Fe 27%, Ni 16% |
| 30 | 302.6 | 9.07 | Bg | Raman | 3.1 | O 96%; stretches Fe–O |
| 31 | 305.3 | 9.15 | Au | infrared | 2.7 | O 90%; stretches Fe–O |
| 32 | 316.3 | 9.48 | Ag | Raman | 6.0 | O 80%, Ni 16% |
| 33 | 322.9 | 9.68 | Bu | infrared | 8.1 | Ni 36%, Fe 34%, O 17% |
| 34 | 335.7 | 10.06 | Bu | infrared | 15.4 | O 31%, Fe 25%, Ni 24% |
| 35 | 343.2 | 10.29 | Bu | infrared | 12.7 | O 43%, Ni 23%, Fe 20% |
| 36 | 344.8 | 10.34 | Ag | Raman | 9.2 | Ni 48%, Fe 34% |
| 37 | 361.1 | 10.83 | Au | infrared | 3.9 | O 73%, Fe 27%; stretches Fe–O |
| 38 | 361.4 | 10.84 | Bu | infrared | 6.1 | O 66%, Fe 33%; stretches Fe–O |
| 39 | 363.3 | 10.89 | Au | infrared | 6.0 | O 87%; stretches Fe–O |
| 40 | 366.0 | 10.97 | Au | infrared | 6.3 | O 91% |
| 41 | 375.4 | 11.25 | Ag | Raman | 4.2 | O 97%; stretches Fe–O |
| 42 | 375.8 | 11.27 | Bg | Raman | 4.1 | O 100%; stretches Fe–O |
| 43 | 376.6 | 11.29 | Bu | infrared | 5.3 | O 88% |
| 44 | 384.6 | 11.53 | Bg | Raman | 4.1 | O 92% |
| 45 | 386.2 | 11.58 | Ag | Raman | 3.4 | Fe 78% |
| 46 | 414.2 | 12.42 | Ag | Raman | 6.0 | O 92% |
| 47 | 416.9 | 12.50 | Bg | Raman | 5.4 | O 86%; stretches Fe–O |
| 48 | 428.9 | 12.86 | Au | infrared | 4.5 | O 80%, Ni 16% |
| 49 | 429.9 | 12.89 | Bg | Raman | 5.3 | O 80%, Ni 15% |
| 50 | 446.7 | 13.39 | Ag | Raman | 9.8 | O 88% |
| 51 | 450.6 | 13.51 | Bu | infrared | 5.7 | O 81% |
| 52 | 457.8 | 13.72 | Ag | Raman | 8.7 | O 86% |
| 53 | 459.0 | 13.76 | Ag | Raman | 5.3 | O 87%; stretches Fe–O |
| 54 | 460.2 | 13.80 | Au | infrared | 4.1 | O 86%; stretches Fe–O |
| 55 | 461.3 | 13.83 | Bg | Raman | 4.5 | O 86%; stretches Fe–O |
| 56 | 489.2 | 14.67 | Bu | infrared | 7.5 | O 82%; stretches Fe–O |
| 57 | 498.2 | 14.94 | Bu | infrared | 7.2 | O 94% |
| 58 | 504.7 | 15.13 | Bu | infrared | 4.7 | O 96%; stretches Fe–O |
| 59 | 558.9 | 16.76 | Ag | Raman | 6.2 | O 94%; stretches Fe–O |
| 60 | 564.2 | 16.91 | Ag | Raman | 6.1 | O 93% |
| 61 | 565.0 | 16.94 | Bu | infrared | 6.5 | O 95% |
| 62 | 588.3 | 17.64 | Bu | infrared | 9.3 | O 97%; stretches Cu–O and Fe–O |
| 63 | 591.2 | 17.72 | Ag | Raman | 8.7 | O 93%; stretches Cu–O and Fe–O |
| 64 | 629.3 | 18.87 | Bu | infrared | 10.0 | O 86%; stretches Cu–O |
| 65 | 637.9 | 19.13 | Ag | Raman | 8.6 | O 86%; stretches Cu–O |
| 66 | 669.2 | 20.06 | Bu | infrared | 12.6 | O 82%; stretches Cu–O and Fe–O |
| 67 | 673.0 | 20.18 | Bu | infrared | 8.4 | O 90%; stretches Cu–O and Fe–O |
| 68 | 679.1 | 20.36 | Ag | Raman | 8.2 | O 95%; stretches Cu–O and Fe–O |
| 69 | 728.0 | 21.82 | Ag | Raman | 9.0 | O 88%; stretches Cu–O |

The eigenvectors of the lowest and highest modes follow, weighted by mass and of unit length, with one partner of any degenerate set:

| Atom | 26 cm⁻¹ (Au) | 26 cm⁻¹ (Bu) | 57 cm⁻¹ (Ag) | 679 cm⁻¹ (Ag) | 728 cm⁻¹ (Ag) |
| --- | --- | --- | --- | --- | --- |
| O1 | 0.000 0.115 0.000 | 0.115 0.000 -0.001 | 0.001 0.000 -0.007 | 0.011 0.000 -0.013 | -0.005 0.000 0.001 |
| O2 | 0.000 0.112 0.000 | 0.112 0.000 0.001 | -0.029 0.000 0.013 | 0.089 0.000 -0.348 | -0.045 0.000 0.257 |
| O3 | 0.000 0.112 0.000 | 0.113 0.000 0.000 | -0.002 0.000 0.011 | 0.128 0.000 0.389 | -0.061 0.000 -0.264 |
| O4 | 0.000 0.115 0.000 | 0.115 0.000 0.001 | 0.013 0.000 -0.010 | 0.008 0.000 -0.023 | -0.003 0.000 0.014 |
| O5 | 0.000 -0.223 0.000 | -0.223 0.000 -0.002 | -0.032 0.000 0.017 | 0.010 0.000 0.321 | 0.006 0.000 0.397 |
| O6 | 0.000 -0.223 0.000 | -0.222 0.000 0.001 | -0.027 0.000 0.019 | 0.010 0.000 -0.267 | 0.005 0.000 -0.372 |
| O7 | 0.000 0.115 0.000 | 0.115 0.000 0.001 | -0.013 0.000 0.010 | -0.008 0.000 0.023 | 0.003 0.000 -0.014 |
| O8 | 0.000 0.115 0.000 | 0.115 0.000 -0.001 | -0.001 0.000 0.007 | -0.011 0.000 0.013 | 0.005 0.000 -0.001 |
| O9 | 0.000 0.112 0.000 | 0.113 0.000 0.000 | 0.002 0.000 -0.011 | -0.128 0.000 -0.389 | 0.061 0.000 0.264 |
| O10 | 0.000 0.112 0.000 | 0.112 0.000 0.001 | 0.029 0.000 -0.013 | -0.089 0.000 0.348 | 0.045 0.000 -0.257 |
| O11 | 0.000 -0.223 0.000 | -0.222 0.000 0.001 | 0.027 0.000 -0.019 | -0.010 0.000 0.267 | -0.005 0.000 0.372 |
| O12 | 0.000 -0.223 0.000 | -0.223 0.000 -0.002 | 0.032 0.000 -0.017 | -0.010 0.000 -0.321 | -0.006 0.000 -0.397 |
| Fe1 | 0.000 0.212 0.000 | 0.211 0.000 0.002 | -0.026 0.000 0.049 | 0.025 0.000 0.137 | -0.011 0.000 -0.077 |
| Fe2 | 0.000 0.212 0.000 | 0.211 0.000 0.002 | 0.026 0.000 -0.049 | -0.025 0.000 -0.137 | 0.011 0.000 0.077 |
| Fe3 | 0.000 -0.422 0.000 | -0.421 0.000 0.000 | 0.001 0.000 0.111 | 0.005 0.000 -0.001 | 0.002 0.000 0.000 |
| Fe4 | 0.000 -0.422 0.000 | -0.421 0.000 0.000 | -0.001 0.000 -0.111 | -0.005 0.000 0.001 | -0.002 0.000 0.000 |
| Ni1 | 0.000 0.224 0.000 | 0.224 0.000 0.000 | 0.013 0.000 -0.004 | -0.005 0.000 0.001 | 0.002 0.000 0.000 |
| Ni2 | 0.000 0.219 0.000 | 0.219 0.000 -0.002 | -0.018 0.000 -0.052 | -0.006 0.000 0.080 | 0.002 0.000 -0.047 |
| Ni3 | 0.000 0.219 0.000 | 0.219 0.000 -0.002 | 0.018 0.000 0.052 | 0.006 0.000 -0.080 | -0.002 0.000 0.047 |
| Ni4 | 0.000 0.224 0.000 | 0.224 0.000 0.000 | -0.013 0.000 0.004 | 0.005 0.000 -0.001 | -0.002 0.000 0.000 |
| Cu1 | 0.000 -0.110 0.000 | -0.143 0.000 -0.008 | -0.597 0.000 0.026 | -0.002 0.000 0.007 | 0.001 0.000 -0.167 |
| Cu2 | 0.000 -0.125 0.000 | -0.092 0.000 0.007 | -0.346 0.000 0.033 | -0.003 0.000 -0.037 | 0.002 0.000 0.162 |
| Cu3 | 0.000 -0.125 0.000 | -0.092 0.000 0.007 | 0.346 0.000 -0.033 | 0.003 0.000 0.037 | -0.002 0.000 -0.162 |
| Cu4 | 0.000 -0.110 0.000 | -0.143 0.000 -0.008 | 0.597 0.000 -0.026 | 0.002 0.000 -0.007 | -0.001 0.000 0.167 |

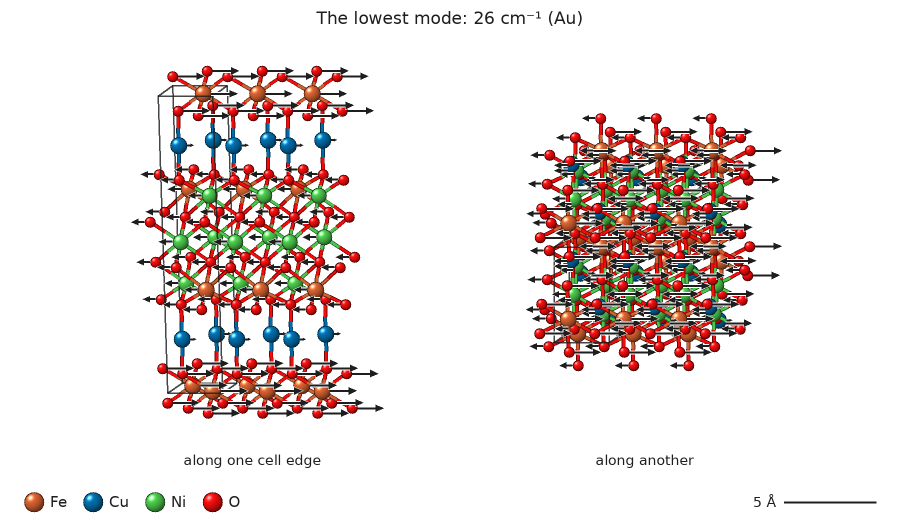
The lowest mode of ordering F1-1 (P2_1/m), at 26 cm⁻¹ (Au). Its kinetic energy and motion: Fe 45%, O 30%, Ni 20%. The arrows give the atoms' displacements, much enlarged and seen along two edges of the cell. Those under 15% of the largest are left out.

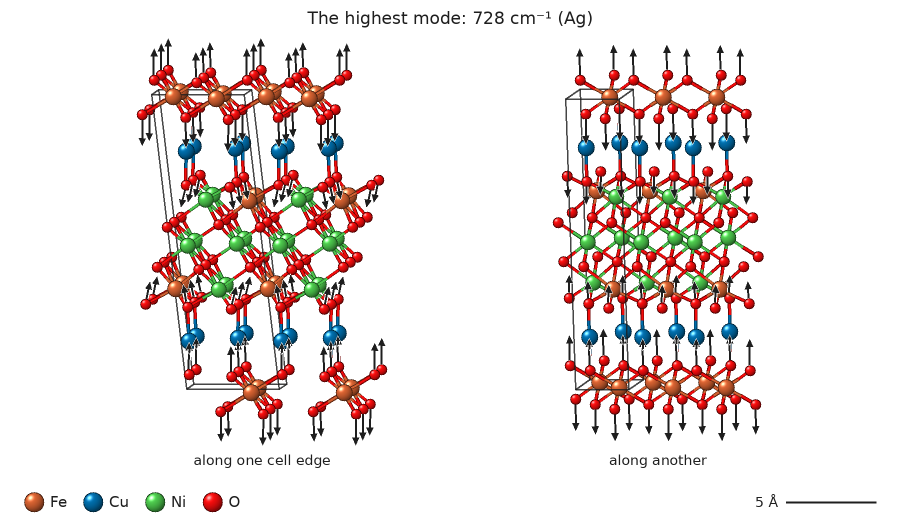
The highest mode of ordering F1-1 (P2_1/m), at 728 cm⁻¹ (Ag). Its kinetic energy and motion: O 88%; stretches Cu–O. The arrows give the atoms' displacements, much enlarged and seen along two edges of the cell. Those under 15% of the largest are left out.

#### Convergence and error bars

To test the settings, a mode was frozen in, by 0.03 Å for the atom that moves most, in both senses. The table has its normal coordinate Q in Å √amu, and the returned forces projected on it, in eV/(Å √amu). The frequency is 521.47 times the root of (F₋ − F₊)/2Q.

| Mode | k-mesh | Cutoff (eV) | Q | F₊ | F₋ | cm⁻¹ |
| --- | --- | --- | --- | --- | --- | --- |
| 361 cm⁻¹ (Bu) | 8×5×2 | 500 | 0.29341 | -0.141571 | 0.141645 | 362.27 |
| 361 cm⁻¹ (Bu) | 11×7×2 | 500 | 0.29341 | -0.141582 | 0.141657 | 362.29 |
| 361 cm⁻¹ (Bu) | 8×5×2 | 650 | 0.29341 | -0.141961 | 0.142034 | 362.77 |
| 728 cm⁻¹ (Ag) | 8×5×2 | 500 | 0.30257 | -0.598218 | 0.582572 | 728.43 |
| 728 cm⁻¹ (Ag) | 11×7×2 | 500 | 0.30257 | -0.598214 | 0.582571 | 728.43 |
| 728 cm⁻¹ (Ag) | 8×5×2 | 650 | 0.30257 | -0.598343 | 0.581901 | 728.27 |

So the mode at 361 cm⁻¹ (Bu) moves by 0.01 for the finer mesh, 0.50 for the higher cutoff, 0.84 for freezing the mode in place of single atoms and 0.01 for the noise in the force constants, which add in quadrature to ±1.0 cm⁻¹.

So the mode at 728 cm⁻¹ (Ag) moves by 0.00 for the finer mesh, 0.17 for the higher cutoff, 0.44 for freezing the mode in place of single atoms and 0.01 for the noise in the force constants, which add in quadrature to ±0.5 cm⁻¹.

The error bars are numerical, and rounded up. They leave out the functional's own error, which is usually the larger, and all effects of temperature.

#### Against the learned potential

The search kept no frequencies for this cell, so they can't be compared.

### Ordering F1-5 (C2/m)

#### The relaxed cell

A calculation with spin can converge on a state that isn't the lowest. With a U, here 9.79 eV on Cu, 3.96 eV on Fe and 4.46 eV on Ni, several fillings of a partly filled shell can each be self-consistent too. So a single point in r²SCAN+rVV10+U came before the relaxation, on a coarse k-mesh and with scf.lower_state_search set to standard. At that setting our DFT code can try other magnetic orders of the same cell and keep a lower one. It doesn't always try any, and no setting proves that a state is the lowest.

That run ended at an energy of -74642.2390 eV, with a net moment of -4.00 μB in its cell. It left the order that it started from, going from parallel moments on 4 Fe and 4 Ni to opposed moments (2 Fe and 1 Ni up, 2 Fe and 3 Ni down). The relaxed cell has a net moment of -4.00 μB, with opposed moments (2 Fe and 1 Ni up, 2 Fe and 3 Ni down). The table has each atom that was given a starting moment or ended either run with at least 0.3 μB. These moments needn't add up to the cell's.

| Atom | Start (μB) | After the single point (μB) | Relaxed (μB) |
|---|---:|---:|---:|
| O1 | 0.21 | 0.06 | 0.07 |
| O2 | 0.21 | 0.06 | 0.07 |
| O3 | 0.21 | 0.06 | 0.07 |
| O4 | 0.21 | 0.04 | 0.04 |
| O5 | 0.21 | -0.26 | -0.26 |
| O6 | 0.21 | -0.26 | -0.26 |
| O7 | 0.21 | 0.18 | 0.18 |
| O8 | 0.21 | 0.18 | 0.18 |
| O9 | 0.21 | -0.26 | -0.26 |
| O10 | 0.21 | -0.26 | -0.26 |
| O11 | 0.21 | 0.04 | 0.04 |
| O12 | 0.21 | 0.06 | 0.07 |
| Fe1 | 4.08 | 3.94 | 3.93 |
| Fe2 | 4.08 | -4.05 | -4.05 |
| Fe3 | 4.08 | 3.94 | 3.93 |
| Fe4 | 4.08 | -4.05 | -4.05 |
| Ni1 | 1.70 | -1.69 | -1.69 |
| Ni2 | 1.70 | -1.70 | -1.71 |
| Ni3 | 1.70 | 1.70 | 1.71 |
| Ni4 | 1.70 | -1.69 | -1.69 |

Frequencies are curvatures of the energy at its minimum, and a low one moves a lot with a small error in the structure. So the cell and the atoms were relaxed again with the settings that give the forces: r²SCAN+rVV10 with a Hubbard U of 9.79 eV on Cu, 3.96 eV on Fe and 4.46 eV on Ni in our DFT code, with projector-augmented waves up to 500 eV and a mesh of 8×5×2 k-points through Γ. All the runs here are without spin–orbit coupling. Our DFT code's steps follow, between which the energy can also shift slightly as the basis follows the cell. The aim was forces under 0.004 eV/Å and stresses under 0.01 GPa.

| Step | Energy above the lowest (meV/atom) | Largest force component (eV/Å) | Pressure (GPa) |
| --- | --- | --- | --- |
| 1 | 11.332 | 1.1425 | 3.982 |
| 2 | 4.244 | 0.6473 | 2.060 |
| 3 | 0.421 | 0.0895 | 0.123 |
| 4 | 0.345 | 0.0287 | 0.011 |
| 5 | 0.333 | 0.0100 | -0.003 |
| 6 | 0.329 | 0.0046 | 0.011 |
| 7 | 0.330 | 0.0016 | -0.012 |
| 8 | 0.329 | 0.0008 | 0.003 |
| 9 | 0.000 | 0.0008 | 0.009 |
| 10 | 0.000 | 0.0003 | 0.000 |
| 11 | 0.000 | 0.0003 | 0.000 |

The volume went from 10.481 to 10.731 Å³ per atom. The total energy at rest is -3110.1047 eV per atom, which compares only with runs of the same build and settings and the same U. The space group is C2/m and the point group 2/m. The gap on this mesh is 2.25 eV. The primitive cell that it returned, averaged over that symmetry, has these vectors, as rows in Å. They fix the Cartesian axes x, y and z of every tensor below:

```
 3.0078   0.0000   0.0006
 0.0001   5.2060  -0.0050
 1.5008   0.8614  16.4465
```

The conventional cell, to whose axes a, b and c the modes' labels refer, is:

```
-0.0061   1.7229  32.8924
-3.0078   0.0000  -0.0006
-0.0001  -5.2060   0.0050
```

| Atom | Fractional coordinates in the primitive cell | Moment (μB) |
| --- | --- | --- |
| O1 | 0.03612 0.18378 0.92776 | 0.07 |
| O2 | 0.60365 0.03954 0.79270 | 0.07 |
| O3 | 0.39635 0.96046 0.20730 | 0.07 |
| O4 | 0.46389 0.32646 0.07223 | 0.04 |
| O5 | 0.71828 0.07205 0.56345 | -0.26 |
| O6 | 0.28172 0.92795 0.43655 | -0.26 |
| O7 | 0.10398 0.52989 0.79205 | 0.18 |
| O8 | 0.89602 0.47011 0.20795 | 0.18 |
| O9 | 0.21867 0.57420 0.56266 | -0.26 |
| O10 | 0.78133 0.42580 0.43734 | -0.26 |
| O11 | 0.53611 0.67354 0.92777 | 0.04 |
| O12 | 0.96388 0.81622 0.07224 | 0.07 |
| Fe1 | 0.57660 0.35583 0.84681 | 3.93 |
| Fe2 | 0.24969 0.24946 0.50061 | -4.05 |
| Fe3 | 0.42340 0.64417 0.15319 | 3.93 |
| Fe4 | 0.75031 0.75054 0.49939 | -4.05 |
| Ni1 | 0.92561 0.14300 0.14878 | -1.69 |
| Ni2 | 0.50000 0.00000 0.00000 | -1.71 |
| Ni3 | 0.00000 0.50000 0.00000 | 1.71 |
| Ni4 | 0.07439 0.85700 0.85122 | -1.69 |
| Cu1 | 0.66085 0.05114 0.67829 | -0.01 |
| Cu2 | 0.33915 0.94886 0.32171 | -0.01 |
| Cu3 | 0.16146 0.55783 0.67708 | 0.00 |
| Cu4 | 0.83854 0.44217 0.32292 | 0.00 |

The spins are collinear and not all parallel, with 4.0 μB in the cell: opposed moments (2 Fe and 1 Ni up, 2 Fe and 3 Ni down), reached from a parallel start; the magnetic calculations found this polymorph's lowest order in another arrangement of its atoms, so it isn't used here.

The U is the same as in the magnetic calculations, where it is calculated by linear response. A U belongs to its program's projectors, so this one is our DFT code's alone.

The tensors are averaged over the crystal's symmetry without its spins, which this order may break slightly.

#### Displaced cells and force constants

Each atom that symmetry doesn't relate to an earlier one was moved by 0.015 Å, in as many directions as its site's symmetry needs, and in both senses unless symmetry turns one into the other. That takes 48 cells, where there would be 144 without symmetry. Our DFT code returned these energies in eV (at zero smearing) and forces along x, y and z in eV/Å, with the shifts in Å:

```
at rest; energy -74642.513365
O1 0.00000 0.00010 0.00016
O2 0.00000 -0.00024 0.00028
O3 0.00000 0.00024 -0.00028
O4 0.00001 0.00011 -0.00002
O5 0.00003 0.00003 0.00004
O6 -0.00003 -0.00003 -0.00004
O7 0.00000 0.00017 -0.00014
O8 0.00000 -0.00017 0.00014
O9 0.00000 -0.00003 0.00007
O10 0.00000 0.00003 -0.00007
O11 -0.00001 -0.00011 0.00002
O12 0.00000 -0.00010 -0.00016
Fe1 0.00001 -0.00003 0.00006
Fe2 0.00000 0.00032 0.00002
Fe3 -0.00001 0.00003 -0.00006
Fe4 0.00000 -0.00032 -0.00002
Ni1 0.00000 0.00007 0.00007
Ni2 0.00000 0.00000 0.00000
Ni3 0.00000 0.00000 0.00000
Ni4 0.00000 -0.00007 -0.00007
Cu1 0.00000 -0.00006 -0.00016
Cu2 0.00000 0.00006 0.00016
Cu3 0.00000 0.00002 -0.00005
Cu4 0.00000 -0.00002 0.00005

O1 moved by 0.00136 0.00078 0.01492; energy -74642.511927
O1 -0.00731 -0.01135 -0.19158
O2 0.00086 0.01489 0.02782
O3 -0.00001 0.00182 0.00862
O4 0.00060 0.01117 0.02103
O5 0.00002 -0.00007 0.00956
O6 -0.00003 0.00002 0.00941
O7 0.00029 -0.01417 0.01333
O8 0.00001 -0.00080 0.01014
O9 0.00000 0.00018 0.00927
O10 -0.00001 0.00000 0.00933
O11 0.00108 -0.00592 -0.04327
O12 -0.00058 -0.00892 0.00686
Fe1 -0.00032 -0.00032 0.05229
Fe2 0.00000 0.00039 -0.01066
Fe3 0.00007 -0.00402 -0.01245
Fe4 0.00000 -0.00042 -0.01065
Ni1 -0.00002 0.00227 -0.00809
Ni2 0.00388 -0.00610 0.05164
Ni3 0.00079 0.01746 0.04410
Ni4 0.00058 0.00456 0.03621
Cu1 0.00010 0.00040 -0.00899
Cu2 0.00000 0.00001 -0.00798
Cu3 -0.00001 -0.00116 -0.00783
Cu4 0.00000 0.00007 -0.00810

O1 moved by -0.00136 -0.00078 -0.01492; energy -74642.511920
O1 0.00721 0.01085 0.19239
O2 -0.00093 -0.01582 -0.02782
O3 0.00001 -0.00134 -0.00920
O4 -0.00054 -0.01072 -0.02065
O5 0.00005 0.00014 -0.00950
O6 -0.00003 -0.00009 -0.00952
O7 -0.00029 0.01496 -0.01392
O8 -0.00001 0.00047 -0.00987
O9 0.00000 -0.00025 -0.00913
O10 0.00000 0.00006 -0.00951
O11 -0.00110 0.00565 0.04336
O12 0.00056 0.00856 -0.00717
Fe1 -0.00004 0.00154 -0.05391
Fe2 0.00000 0.00024 0.01071
Fe3 -0.00008 0.00404 0.01238
Fe4 0.00000 -0.00021 0.01064
Ni1 0.00001 -0.00211 0.00828
Ni2 -0.00334 0.00486 -0.05019
Ni3 -0.00081 -0.01565 -0.04289
Ni4 -0.00058 -0.00589 -0.03743
Cu1 -0.00011 -0.00054 0.00869
Cu2 0.00000 0.00012 0.00831
Cu3 0.00001 0.00122 0.00775
Cu4 0.00000 -0.00011 0.00821

O1 moved by 0.00000 0.01500 -0.00001; energy -74642.512215
O1 -0.00001 -0.15361 -0.00344
O2 0.00000 -0.00762 0.01538
O3 0.00000 -0.00156 -0.00058
O4 0.00000 -0.00959 0.00974
O5 0.00003 0.00018 -0.00011
O6 -0.00003 0.00004 -0.00051
O7 0.00000 0.01540 -0.01578
O8 0.00000 0.00156 -0.00032
O9 0.00000 -0.00021 -0.00060
O10 0.00000 -0.00005 -0.00061
O11 0.00000 0.05895 -0.00383
O12 0.00000 0.01034 -0.00937
Fe1 0.00001 0.02186 -0.00396
Fe2 0.00000 0.00065 0.00047
Fe3 -0.00001 -0.00358 0.00146
Fe4 0.00000 -0.00064 0.00067
Ni1 0.00000 0.00330 -0.00108
Ni2 0.00000 0.02430 -0.01024
Ni3 0.00000 0.03517 0.01836
Ni4 0.00000 0.00476 0.00315
Cu1 0.00000 -0.00066 -0.00206
Cu2 0.00000 -0.00002 0.00053
Cu3 0.00000 0.00100 0.00222
Cu4 0.00000 0.00007 0.00051

O1 moved by 0.00000 -0.01500 0.00001; energy -74642.512220
O1 -0.00001 0.15236 0.00257
O2 0.00000 0.00746 -0.01461
O3 0.00000 0.00204 0.00004
O4 0.00001 0.00962 -0.00987
O5 0.00003 -0.00011 0.00020
O6 -0.00003 -0.00011 0.00042
O7 0.00000 -0.01497 0.01506
O8 0.00000 -0.00190 0.00059
O9 0.00000 0.00015 0.00075
O10 0.00000 0.00011 0.00045
O11 -0.00001 -0.05910 0.00392
O12 0.00000 -0.01055 0.00931
Fe1 0.00001 -0.02148 0.00334
Fe2 0.00000 -0.00002 -0.00043
Fe3 -0.00001 0.00370 -0.00158
Fe4 0.00000 0.00000 -0.00070
Ni1 0.00000 -0.00319 0.00127
Ni2 0.00000 -0.02492 0.01098
Ni3 0.00000 -0.03164 -0.01595
Ni4 0.00000 -0.00705 -0.00457
Cu1 0.00000 0.00055 0.00171
Cu2 0.00000 0.00015 -0.00022
Cu3 0.00000 -0.00096 -0.00230
Cu4 0.00000 -0.00012 -0.00040

O2 moved by 0.00136 0.00078 0.01492; energy -74642.511017
O1 0.00093 0.01473 0.02829
O2 -0.01271 -0.03841 -0.30989
O3 0.00000 0.00150 0.00851
O4 0.00001 0.00098 0.00996
O5 -0.00035 0.00042 0.00319
O6 -0.00005 0.00031 0.00876
O7 0.00109 0.00419 -0.03749
O8 0.00000 -0.00072 0.00876
O9 0.00002 0.00019 0.00780
O10 -0.00001 -0.00028 0.00851
O11 -0.00030 -0.01206 0.00710
O12 -0.00001 -0.00050 0.00882
Fe1 0.00006 0.06377 0.07221
Fe2 0.00002 0.00187 -0.01029
Fe3 0.00000 -0.00160 -0.01269
Fe4 -0.00001 -0.00189 -0.00919
Ni1 0.00000 0.00066 -0.00722
Ni2 0.00000 0.00286 -0.01033
Ni3 0.00011 -0.00330 -0.00728
Ni4 0.01025 -0.03454 0.08005
Cu1 0.00095 0.00262 0.15842
Cu2 0.00000 0.00002 -0.00740
Cu3 -0.00002 -0.00086 0.00878
Cu4 0.00000 0.00003 -0.00739

O2 moved by -0.00136 -0.00078 -0.01492; energy -74642.510949
O1 -0.00086 -0.01437 -0.02742
O2 0.01167 0.03675 0.32278
O3 0.00000 -0.00103 -0.00911
O4 0.00000 -0.00072 -0.01003
O5 0.00044 -0.00036 -0.00324
O6 -0.00001 -0.00037 -0.00889
O7 -0.00110 -0.00377 0.03732
O8 0.00000 0.00039 -0.00853
O9 -0.00001 -0.00026 -0.00776
O10 0.00000 0.00034 -0.00872
O11 0.00028 0.01167 -0.00705
O12 0.00001 0.00029 -0.00921
Fe1 -0.00018 -0.06081 -0.07162
Fe2 -0.00002 -0.00124 0.01036
Fe3 -0.00001 0.00166 0.01265
Fe4 0.00001 0.00125 0.00920
Ni1 0.00000 -0.00052 0.00743
Ni2 0.00000 -0.00279 0.01039
Ni3 -0.00011 0.00325 0.00735
Ni4 -0.00932 0.03257 -0.07941
Cu1 -0.00079 -0.00292 -0.17281
Cu2 0.00000 0.00011 0.00776
Cu3 0.00002 0.00092 -0.00898
Cu4 0.00000 -0.00007 0.00753

O2 moved by 0.00000 0.01500 -0.00001; energy -74642.511675
O1 0.00000 -0.00761 0.01601
O2 0.00001 -0.22659 -0.03035
O3 0.00000 0.00060 0.00099
O4 0.00001 0.00207 0.00103
O5 0.00003 -0.00400 0.00132
O6 -0.00003 0.00018 0.00108
O7 0.00000 0.05492 -0.00899
O8 0.00000 -0.00039 0.00151
O9 0.00000 0.00005 0.00133
O10 0.00000 -0.00037 0.00144
O11 0.00000 0.01745 -0.01203
O12 0.00000 -0.00191 0.00153
Fe1 0.00000 0.10804 0.05699
Fe2 0.00000 0.00064 -0.00160
Fe3 -0.00001 -0.00003 -0.00191
Fe4 0.00000 -0.00053 -0.00136
Ni1 0.00000 0.00004 -0.00095
Ni2 0.00000 0.00398 -0.00167
Ni3 0.00000 -0.00366 0.00070
Ni4 0.00001 0.04773 -0.02507
Cu1 0.00000 0.00868 -0.00052
Cu2 0.00000 0.00007 -0.00095
Cu3 0.00000 0.00072 0.00261
Cu4 0.00000 -0.00005 -0.00112

O2 moved by 0.00000 -0.01500 0.00001; energy -74642.511725
O1 0.00000 0.00745 -0.01561
O2 0.00001 0.21744 0.02150
O3 0.00000 -0.00012 -0.00151
O4 0.00001 -0.00181 -0.00105
O5 0.00003 0.00412 -0.00135
O6 -0.00003 -0.00025 -0.00114
O7 0.00000 -0.05404 0.00859
O8 0.00000 0.00006 -0.00120
O9 0.00000 -0.00012 -0.00116
O10 0.00000 0.00043 -0.00158
O11 -0.00001 -0.01743 0.01226
O12 0.00000 0.00169 -0.00182
Fe1 0.00001 -0.09875 -0.05082
Fe2 0.00000 0.00001 0.00159
Fe3 -0.00001 0.00008 0.00176
Fe4 0.00000 -0.00013 0.00130
Ni1 0.00000 0.00010 0.00110
Ni2 0.00000 -0.00394 0.00166
Ni3 0.00000 0.00365 -0.00074
Ni4 0.00000 -0.04893 0.02688
Cu1 0.00000 -0.00893 0.00145
Cu2 0.00000 0.00005 0.00125
Cu3 0.00000 -0.00062 -0.00258
Cu4 0.00000 0.00001 0.00120

O4 moved by 0.00136 0.00078 0.01492; energy -74642.511976
O1 0.00055 0.00929 0.02088
O2 0.00000 0.00090 0.01026
O3 -0.00030 -0.01100 0.00678
O4 -0.01001 0.00970 -0.18575
O5 0.00003 0.00001 0.00920
O6 -0.00003 0.00008 0.00889
O7 0.00000 -0.00043 0.00818
O8 0.00121 0.01303 0.02675
O9 0.00000 0.00001 0.00909
O10 -0.00002 -0.00017 0.00905
O11 -0.00053 -0.01159 0.00812
O12 0.00110 -0.00092 -0.04379
Fe1 -0.00003 0.00086 -0.01338
Fe2 0.00000 0.00042 -0.01027
Fe3 0.00020 -0.00167 0.04181
Fe4 0.00000 -0.00046 -0.01025
Ni1 0.00273 -0.00506 0.04712
Ni2 0.00074 0.00639 0.03819
Ni3 0.00420 -0.00899 0.05839
Ni4 0.00006 -0.00120 -0.00688
Cu1 0.00000 -0.00017 -0.00813
Cu2 0.00002 -0.00034 -0.00764
Cu3 0.00000 0.00008 -0.00775
Cu4 0.00007 0.00124 -0.00884

O4 moved by -0.00136 -0.00078 -0.01492; energy -74642.511976
O1 -0.00059 -0.00926 -0.02097
O2 0.00000 -0.00139 -0.00971
O3 0.00029 0.01133 -0.00730
O4 0.01018 -0.00979 0.18574
O5 0.00003 0.00005 -0.00910
O6 -0.00003 -0.00015 -0.00897
O7 0.00000 0.00077 -0.00844
O8 -0.00114 -0.01315 -0.02585
O9 0.00001 -0.00007 -0.00892
O10 0.00001 0.00023 -0.00919
O11 0.00054 0.01158 -0.00816
O12 -0.00109 0.00072 0.04336
Fe1 0.00005 -0.00096 0.01347
Fe2 0.00000 0.00021 0.01030
Fe3 -0.00024 0.00297 -0.04080
Fe4 0.00000 -0.00018 0.01021
Ni1 -0.00228 0.00411 -0.04542
Ni2 -0.00073 -0.00778 -0.03923
Ni3 -0.00485 0.01043 -0.06002
Ni4 -0.00006 0.00108 0.00670
Cu1 0.00000 0.00004 0.00781
Cu2 -0.00002 0.00047 0.00797
Cu3 0.00000 -0.00004 0.00763
Cu4 -0.00006 -0.00126 0.00892

O4 moved by 0.00000 0.01500 -0.00001; energy -74642.512365
O1 0.00000 -0.00936 0.01169
O2 0.00000 0.00170 0.00103
O3 0.00000 0.01776 -0.01300
O4 0.00000 -0.13326 0.01722
O5 0.00003 -0.00003 0.00069
O6 -0.00003 -0.00024 0.00034
O7 0.00000 -0.00177 0.00036
O8 0.00000 -0.00702 0.01404
O9 0.00000 0.00002 0.00076
O10 0.00000 0.00006 0.00072
O11 0.00000 0.00852 -0.01221
O12 0.00000 0.05901 -0.00907
Fe1 0.00001 0.00516 -0.00220
Fe2 0.00000 0.00054 -0.00081
Fe3 -0.00001 -0.00590 -0.00133
Fe4 0.00000 -0.00054 -0.00070
Ni1 0.00000 0.02060 -0.00114
Ni2 0.00000 0.01159 0.00898
Ni3 0.00000 0.03515 -0.01479
Ni4 0.00000 -0.00324 0.00119
Cu1 0.00000 0.00001 -0.00069
Cu2 0.00000 0.00128 0.00102
Cu3 0.00000 -0.00010 -0.00062
Cu4 0.00000 0.00004 -0.00149

O4 moved by 0.00000 -0.01500 0.00001; energy -74642.512358
O1 0.00000 0.00983 -0.01127
O2 0.00000 -0.00218 -0.00045
O3 0.00000 -0.01712 0.01269
O4 0.00001 0.13430 -0.01666
O5 0.00003 0.00009 -0.00059
O6 -0.00003 0.00017 -0.00041
O7 0.00000 0.00210 -0.00064
O8 0.00000 0.00640 -0.01385
O9 0.00000 -0.00009 -0.00058
O10 0.00000 0.00001 -0.00086
O11 -0.00001 -0.00887 0.01201
O12 0.00000 -0.05900 0.00865
Fe1 0.00001 -0.00520 0.00225
Fe2 0.00000 0.00010 0.00082
Fe3 -0.00001 0.00793 0.00260
Fe4 0.00000 -0.00010 0.00065
Ni1 0.00000 -0.02103 0.00197
Ni2 0.00000 -0.01462 -0.01071
Ni3 0.00000 -0.03460 0.01402
Ni4 0.00000 0.00307 -0.00137
Cu1 0.00000 -0.00014 0.00036
Cu2 0.00000 -0.00115 -0.00072
Cu3 0.00000 0.00014 0.00050
Cu4 0.00000 -0.00010 0.00159

O5 moved by 0.00136 0.00078 0.01492; energy -74642.510903
O1 -0.00002 -0.00003 0.00970
O2 -0.00040 0.00086 0.00350
O3 -0.00002 0.00137 0.00851
O4 0.00001 0.00075 0.00910
O5 -0.00974 -0.00484 -0.33075
O6 0.00140 0.02032 0.03432
O7 0.00001 -0.00027 0.00706
O8 0.00000 -0.00057 0.00854
O9 0.00119 0.00053 -0.03774
O10 0.00062 -0.01958 0.01867
O11 -0.00001 0.00027 0.00895
O12 0.00000 -0.00055 0.00934
Fe1 0.00000 -0.00369 -0.01176
Fe2 0.00529 -0.02305 0.08560
Fe3 0.00000 -0.00140 -0.01265
Fe4 0.00070 0.02594 0.06267
Ni1 0.00000 0.00047 -0.00698
Ni2 0.00000 0.00025 -0.00926
Ni3 0.00000 -0.00012 -0.00859
Ni4 0.00002 0.00144 -0.00728
Cu1 0.00082 0.00111 0.16509
Cu2 0.00010 0.00116 -0.00815
Cu3 0.00000 0.00064 0.00926
Cu4 0.00002 -0.00101 -0.00713

O5 moved by -0.00136 -0.00078 -0.01492; energy -74642.510954
O1 0.00001 0.00023 -0.00936
O2 0.00038 -0.00136 -0.00283
O3 0.00002 -0.00088 -0.00906
O4 0.00001 -0.00053 -0.00912
O5 0.01093 0.00564 0.32018
O6 -0.00158 -0.02084 -0.03504
O7 -0.00001 0.00059 -0.00724
O8 0.00001 0.00023 -0.00825
O9 -0.00118 -0.00061 0.03788
O10 -0.00063 0.02010 -0.01908
O11 0.00000 -0.00048 -0.00889
O12 0.00001 0.00034 -0.00964
Fe1 0.00001 0.00363 0.01187
Fe2 -0.00620 0.02563 -0.08661
Fe3 -0.00001 0.00146 0.01250
Fe4 -0.00064 -0.02908 -0.06378
Ni1 0.00000 -0.00033 0.00711
Ni2 0.00000 -0.00025 0.00924
Ni3 0.00000 0.00012 0.00857
Ni4 -0.00002 -0.00158 0.00712
Cu1 -0.00097 -0.00139 -0.15193
Cu2 -0.00011 -0.00105 0.00846
Cu3 0.00000 -0.00059 -0.00928
Cu4 -0.00002 0.00099 0.00721

O5 moved by 0.00000 0.01500 -0.00001; energy -74642.512190
O1 0.00000 0.00025 0.00003
O2 0.00000 -0.00429 0.00094
O3 0.00000 0.00045 0.00003
O4 0.00001 0.00005 -0.00006
O5 0.00002 -0.15581 0.00675
O6 -0.00004 -0.00613 0.02091
O7 0.00000 0.00031 -0.00042
O8 0.00000 -0.00038 -0.00022
O9 0.00000 0.05800 -0.00177
O10 0.00000 0.02959 -0.02197
O11 -0.00001 -0.00032 0.00012
O12 0.00000 -0.00003 -0.00012
Fe1 0.00001 -0.00028 -0.00002
Fe2 0.00001 0.03891 -0.02288
Fe3 -0.00001 -0.00048 0.00008
Fe4 0.00000 0.02843 0.01999
Ni1 0.00000 0.00034 -0.00005
Ni2 0.00000 -0.00003 -0.00001
Ni3 0.00000 0.00001 -0.00001
Ni4 0.00000 -0.00008 0.00025
Cu1 0.00000 0.00875 -0.00203
Cu2 0.00000 -0.00015 -0.00203
Cu3 0.00000 0.00113 0.00022
Cu4 0.00000 0.00175 0.00228

O5 moved by 0.00000 -0.01500 0.00001; energy -74642.512166
O1 0.00000 -0.00005 0.00027
O2 0.00000 0.00383 -0.00026
O3 0.00000 0.00002 -0.00061
O4 0.00001 0.00017 -0.00001
O5 0.00002 0.16061 0.00018
O6 -0.00003 0.00635 -0.02105
O7 0.00000 0.00002 0.00013
O8 0.00000 0.00005 0.00048
O9 0.00000 -0.05830 0.00197
O10 -0.00001 -0.02964 0.02149
O11 -0.00001 0.00010 -0.00011
O12 0.00000 -0.00017 -0.00022
Fe1 0.00001 0.00024 0.00017
Fe2 0.00000 -0.03796 0.02121
Fe3 -0.00001 0.00054 -0.00017
Fe4 0.00000 -0.03401 -0.02358
Ni1 0.00000 -0.00020 0.00021
Ni2 0.00000 0.00003 0.00004
Ni3 0.00000 -0.00001 0.00003
Ni4 0.00000 -0.00007 -0.00037
Cu1 0.00000 -0.00895 0.00046
Cu2 0.00000 0.00029 0.00236
Cu3 0.00000 -0.00111 -0.00045
Cu4 0.00000 -0.00179 -0.00217

O7 moved by 0.00136 0.00078 0.01492; energy -74642.511090
O1 0.00028 -0.01462 0.01391
O2 0.00110 -0.00622 -0.03656
O3 0.00000 0.00158 0.00826
O4 0.00001 0.00053 0.00822
O5 0.00004 -0.00022 0.00713
O6 -0.00004 -0.00039 0.00833
O7 -0.01493 0.01622 -0.30251
O8 0.00000 -0.00084 0.00840
O9 -0.00035 -0.00081 0.00254
O10 -0.00002 0.00038 0.00831
O11 0.00121 0.01361 0.02652
O12 0.00001 -0.00045 0.00981
Fe1 0.01104 -0.04397 0.09545
Fe2 -0.00001 -0.00124 -0.00883
Fe3 0.00000 -0.00100 -0.01245
Fe4 0.00002 0.00122 -0.00994
Ni1 0.00000 0.00024 -0.00677
Ni2 0.00006 -0.00234 -0.00675
Ni3 -0.00004 0.00297 -0.00893
Ni4 0.00066 0.03632 0.05093
Cu1 0.00002 0.00076 0.00881
Cu2 0.00000 -0.00003 -0.00714
Cu3 0.00094 -0.00174 0.15038
Cu4 0.00000 0.00006 -0.00712

O7 moved by -0.00136 -0.00078 -0.01492; energy -74642.511036
O1 -0.00029 0.01445 -0.01334
O2 -0.00110 0.00566 0.03721
O3 0.00000 -0.00110 -0.00884
O4 0.00000 -0.00028 -0.00829
O5 0.00002 0.00029 -0.00714
O6 -0.00003 0.00032 -0.00845
O7 0.01350 -0.01634 0.31406
O8 0.00000 0.00051 -0.00815
O9 0.00038 0.00078 -0.00250
O10 0.00001 -0.00031 -0.00850
O11 -0.00114 -0.01348 -0.02604
O12 -0.00001 0.00025 -0.01016
Fe1 -0.00980 0.04198 -0.09515
Fe2 0.00001 0.00187 0.00889
Fe3 -0.00001 0.00106 0.01238
Fe4 -0.00002 -0.00185 0.00993
Ni1 0.00000 -0.00010 0.00696
Ni2 -0.00005 0.00234 0.00678
Ni3 0.00004 -0.00296 0.00897
Ni4 -0.00071 -0.03443 -0.05034
Cu1 -0.00002 -0.00089 -0.00923
Cu2 0.00000 0.00016 0.00748
Cu3 -0.00078 0.00219 -0.16381
Cu4 0.00000 -0.00010 0.00725

O7 moved by 0.00000 0.01500 -0.00001; energy -74642.511968
O1 0.00000 0.01524 -0.01515
O2 0.00000 0.05411 0.00147
O3 0.00000 0.00001 -0.00083
O4 0.00001 -0.00181 -0.00052
O5 0.00003 0.00019 -0.00040
O6 -0.00003 -0.00025 -0.00044
O7 -0.00002 -0.18732 0.02271
O8 0.00000 0.00001 -0.00056
O9 0.00000 -0.00388 -0.00046
O10 0.00000 0.00003 -0.00095
O11 -0.00001 -0.00692 0.01347
O12 0.00000 0.00163 -0.00091
Fe1 0.00002 0.05699 -0.05091
Fe2 0.00000 0.00093 0.00053
Fe3 -0.00001 0.00009 0.00078
Fe4 0.00000 -0.00078 0.00090
Ni1 0.00000 0.00009 0.00061
Ni2 0.00000 -0.00371 0.00113
Ni3 0.00000 0.00445 -0.00090
Ni4 0.00000 0.06203 0.03217
Cu1 0.00000 0.00136 -0.00164
Cu2 0.00000 0.00004 0.00067
Cu3 0.00000 0.00755 -0.00142
Cu4 0.00000 -0.00002 0.00064

O7 moved by 0.00000 -0.01500 0.00001; energy -74642.511991
O1 0.00000 -0.01515 0.01577
O2 0.00000 -0.05480 -0.00084
O3 0.00000 0.00047 0.00028
O4 0.00001 0.00205 0.00050
O5 0.00003 -0.00011 0.00049
O6 -0.00003 0.00018 0.00036
O7 0.00000 0.18209 -0.02994
O8 0.00000 -0.00034 0.00084
O9 0.00000 0.00376 0.00046
O10 0.00000 0.00003 0.00079
O11 0.00000 0.00646 -0.01352
O12 0.00000 -0.00183 0.00058
Fe1 0.00000 -0.05709 0.05293
Fe2 0.00000 -0.00029 -0.00051
Fe3 -0.00001 -0.00004 -0.00089
Fe4 0.00000 0.00014 -0.00093
Ni1 0.00000 0.00006 -0.00045
Ni2 0.00000 0.00376 -0.00116
Ni3 0.00000 -0.00449 0.00091
Ni4 0.00001 -0.05601 -0.02879
Cu1 0.00000 -0.00151 0.00138
Cu2 0.00000 0.00008 -0.00036
Cu3 0.00000 -0.00736 0.00262
Cu4 0.00000 -0.00002 -0.00053

O9 moved by 0.00136 0.00078 0.01492; energy -74642.510852
O1 0.00000 -0.00057 0.00943
O2 0.00002 0.00103 0.00806
O3 -0.00001 0.00174 0.00825
O4 0.00000 0.00079 0.00896
O5 0.00122 0.00116 -0.03782
O6 0.00059 -0.01985 0.01871
O7 -0.00038 -0.00049 0.00241
O8 -0.00001 -0.00103 0.00861
O9 -0.00966 -0.00748 -0.33757
O10 0.00148 0.02156 0.03447
O11 -0.00002 0.00068 0.00910
O12 0.00000 -0.00063 0.00930
Fe1 0.00002 0.00054 -0.01270
Fe2 0.00069 0.02777 0.06269
Fe3 0.00000 -0.00119 -0.01250
Fe4 0.00525 -0.02335 0.08556
Ni1 0.00000 0.00042 -0.00698
Ni2 0.00000 0.00017 -0.00908
Ni3 0.00000 0.00001 -0.00855
Ni4 -0.00001 -0.00064 -0.00657
Cu1 0.00000 -0.00054 0.00864
Cu2 0.00002 -0.00111 -0.00708
Cu3 0.00069 -0.00017 0.17269
Cu4 0.00010 0.00118 -0.00803

O9 moved by -0.00136 -0.00078 -0.01492; energy -74642.510906
O1 0.00000 0.00077 -0.00908
O2 -0.00002 -0.00149 -0.00740
O3 0.00001 -0.00125 -0.00879
O4 0.00001 -0.00057 -0.00898
O5 -0.00115 -0.00111 0.03787
O6 -0.00066 0.02025 -0.01906
O7 0.00035 0.00081 -0.00259
O8 0.00002 0.00070 -0.00833
O9 0.01086 0.00793 0.32640
O10 -0.00161 -0.02197 -0.03525
O11 0.00000 -0.00090 -0.00904
O12 0.00001 0.00043 -0.00959
Fe1 -0.00001 -0.00061 0.01281
Fe2 -0.00063 -0.02957 -0.06361
Fe3 -0.00001 0.00123 0.01236
Fe4 -0.00617 0.02469 -0.08665
Ni1 0.00000 -0.00028 0.00711
Ni2 0.00000 -0.00016 0.00906
Ni3 0.00000 -0.00001 0.00853
Ni4 0.00001 0.00050 0.00641
Cu1 -0.00001 0.00039 -0.00887
Cu2 -0.00002 0.00125 0.00738
Cu3 -0.00086 0.00021 -0.15882
Cu4 -0.00011 -0.00123 0.00813

O9 moved by 0.00000 0.01500 -0.00001; energy -74642.512176
O1 0.00000 -0.00007 0.00036
O2 0.00000 -0.00016 0.00047
O3 0.00000 -0.00016 -0.00059
O4 0.00001 0.00016 0.00000
O5 0.00003 0.05808 -0.00236
O6 -0.00003 0.02952 -0.02172
O7 0.00000 -0.00366 -0.00067
O8 0.00000 -0.00016 0.00046
O9 0.00001 -0.15774 0.00446
O10 -0.00001 -0.00538 0.02203
O11 -0.00001 -0.00009 -0.00020
O12 0.00000 -0.00018 -0.00021
Fe1 0.00001 -0.00028 0.00023
Fe2 0.00000 0.03120 0.02064
Fe3 -0.00001 0.00054 -0.00018
Fe4 0.00000 0.03804 -0.02274
Ni1 0.00000 -0.00017 0.00020
Ni2 0.00000 0.00004 0.00002
Ni3 0.00000 -0.00006 0.00003
Ni4 0.00000 0.00024 -0.00042
Cu1 0.00000 0.00137 0.00023
Cu2 0.00000 0.00168 0.00238
Cu3 0.00000 0.00770 -0.00022
Cu4 0.00000 -0.00044 -0.00220

O9 moved by 0.00000 -0.01500 0.00001; energy -74642.512151
O1 0.00000 0.00028 -0.00007
O2 0.00000 -0.00032 0.00006
O3 0.00000 0.00064 0.00001
O4 0.00001 0.00006 -0.00006
O5 0.00003 -0.05821 0.00251
O6 -0.00004 -0.02971 0.02131
O7 0.00000 0.00399 0.00052
O8 0.00000 -0.00017 -0.00022
O9 0.00001 0.16273 0.00262
O10 0.00000 0.00574 -0.02226
O11 -0.00001 -0.00014 0.00022
O12 0.00000 -0.00002 -0.00013
Fe1 0.00001 0.00022 -0.00007
Fe2 0.00000 -0.03579 -0.02422
Fe3 -0.00001 -0.00048 0.00009
Fe4 -0.00001 -0.03839 0.02104
Ni1 0.00000 0.00031 -0.00004
Ni2 0.00000 -0.00004 0.00000
Ni3 0.00000 0.00006 -0.00001
Ni4 0.00000 -0.00038 0.00029
Cu1 0.00000 -0.00150 -0.00067
Cu2 0.00000 -0.00155 -0.00206
Cu3 0.00000 -0.00770 -0.00120
Cu4 0.00000 0.00042 0.00233

Fe1 moved by 0.00136 0.00078 0.01492; energy -74642.511460
O1 0.00005 -0.00311 0.05426
O2 0.00017 0.05708 0.07212
O3 0.00000 -0.00159 -0.01295
O4 -0.00003 -0.00183 -0.01331
O5 0.00003 -0.00008 -0.01198
O6 -0.00003 0.00005 -0.01270
O7 0.00977 -0.04726 0.09534
O8 0.00000 0.00065 -0.01238
O9 0.00002 0.00009 -0.01266
O10 0.00000 -0.00009 -0.01256
O11 0.00021 -0.00169 0.04189
O12 0.00008 0.00118 -0.01282
Fe1 -0.01197 -0.00329 -0.25451
Fe2 0.00000 0.00070 0.01430
Fe3 -0.00002 0.00255 0.01801
Fe4 0.00000 -0.00065 0.01451
Ni1 0.00000 -0.00097 0.01061
Ni2 0.00001 -0.01541 0.02276
Ni3 0.00050 0.01523 0.03073
Ni4 0.00122 -0.00145 -0.07262
Cu1 -0.00002 0.00403 0.01309
Cu2 0.00000 0.00017 0.01105
Cu3 0.00004 -0.00418 0.01902
Cu4 0.00000 -0.00013 0.01078

Fe1 moved by -0.00136 -0.00078 -0.01492; energy -74642.511469
O1 0.00032 0.00181 -0.05209
O2 -0.00007 -0.06092 -0.07208
O3 0.00000 0.00209 0.01237
O4 0.00005 0.00209 0.01325
O5 0.00004 0.00015 0.01203
O6 -0.00003 -0.00012 0.01261
O7 -0.01108 0.04989 -0.09583
O8 0.00000 -0.00100 0.01264
O9 -0.00001 -0.00016 0.01280
O10 -0.00001 0.00015 0.01241
O11 -0.00024 0.00287 -0.04071
O12 -0.00007 -0.00142 0.01256
Fe1 0.01282 0.00447 0.25233
Fe2 0.00000 -0.00007 -0.01426
Fe3 0.00001 -0.00247 -0.01812
Fe4 0.00000 0.00002 -0.01455
Ni1 0.00000 0.00109 -0.01044
Ni2 -0.00002 0.01516 -0.02282
Ni3 -0.00046 -0.01501 -0.03046
Ni4 -0.00122 0.00127 0.07218
Cu1 0.00003 -0.00422 -0.01336
Cu2 0.00000 -0.00005 -0.01073
Cu3 -0.00005 0.00427 -0.01907
Cu4 0.00000 0.00009 -0.01067

Fe1 moved by 0.00000 0.01500 -0.00001; energy -74642.511240
O1 0.00000 0.02151 -0.00157
O2 -0.00001 0.09823 0.05449
O3 0.00000 0.00019 -0.00190
O4 0.00001 0.00532 0.00059
O5 0.00003 -0.00022 -0.00362
O6 -0.00003 -0.00054 -0.00144
O7 0.00001 0.05736 -0.04753
O8 0.00000 -0.00011 -0.00090
O9 0.00000 -0.00028 0.00065
O10 0.00000 0.00054 -0.00131
O11 -0.00001 -0.00588 -0.00131
O12 0.00000 -0.00380 -0.00397
Fe1 0.00000 -0.28194 0.01437
Fe2 0.00000 -0.00190 0.00224
Fe3 -0.00001 -0.00081 0.00251
Fe4 0.00000 0.00187 0.00069
Ni1 0.00000 0.00065 0.00062
Ni2 0.00000 0.02351 -0.01555
Ni3 0.00000 -0.01843 0.01678
Ni4 0.00001 0.10107 -0.01805
Cu1 0.00000 0.00235 0.01563
Cu2 0.00000 0.00006 0.00132
Cu3 0.00000 0.00124 -0.01386
Cu4 0.00000 0.00001 0.00115

Fe1 moved by 0.00000 -0.01500 0.00001; energy -74642.511199
O1 0.00000 -0.02179 0.00269
O2 0.00001 -0.10866 -0.06006
O3 0.00000 0.00030 0.00133
O4 0.00001 -0.00499 -0.00066
O5 0.00003 0.00032 0.00369
O6 -0.00003 0.00048 0.00135
O7 -0.00001 -0.05675 0.04514
O8 0.00000 -0.00023 0.00117
O9 0.00000 0.00021 -0.00057
O10 0.00000 -0.00048 0.00115
O11 -0.00001 0.00797 0.00266
O12 0.00000 0.00351 0.00366
Fe1 0.00001 0.29020 -0.00808
Fe2 0.00000 0.00256 -0.00221
Fe3 -0.00001 0.00087 -0.00260
Fe4 0.00000 -0.00253 -0.00070
Ni1 0.00000 -0.00051 -0.00046
Ni2 0.00000 -0.02328 0.01560
Ni3 0.00000 0.01805 -0.01681
Ni4 0.00000 -0.10139 0.01802
Cu1 0.00000 -0.00263 -0.01617
Cu2 0.00000 0.00007 -0.00100
Cu3 0.00000 -0.00123 0.01388
Cu4 0.00000 -0.00005 -0.00103

Fe2 moved by 0.00136 0.00078 0.01492; energy -74642.511665
O1 0.00000 0.00055 -0.01054
O2 0.00002 -0.00182 -0.00988
O3 -0.00001 -0.00110 -0.00950
O4 0.00001 -0.00070 -0.01026
O5 0.00624 -0.02077 0.08643
O6 0.00066 0.02219 0.06287
O7 -0.00001 0.00071 -0.00910
O8 0.00002 0.00071 -0.00977
O9 0.00064 0.02509 0.06395
O10 0.00525 -0.01871 0.08528
O11 0.00000 -0.00081 -0.01018
O12 0.00000 0.00056 -0.01085
Fe1 0.00000 0.00209 0.01425
Fe2 -0.01413 0.01031 -0.22720
Fe3 -0.00001 0.00085 0.01441
Fe4 0.00136 -0.01814 -0.11140
Ni1 0.00000 -0.00008 0.00804
Ni2 0.00000 -0.00024 0.01034
Ni3 0.00000 0.00006 0.00966
Ni4 0.00000 -0.00074 0.00805
Cu1 -0.00002 -0.00287 0.01747
Cu2 0.00001 0.00298 0.01027
Cu3 0.00000 0.00279 0.00979
Cu4 -0.00004 -0.00291 0.01788

Fe2 moved by -0.00136 -0.00078 -0.01492; energy -74642.511663
O1 -0.00001 -0.00036 0.01086
O2 -0.00003 0.00134 0.01044
O3 0.00001 0.00158 0.00892
O4 0.00000 0.00092 0.01022
O5 -0.00525 0.01893 -0.08532
O6 -0.00068 -0.02445 -0.06403
O7 0.00000 -0.00038 0.00885
O8 -0.00002 -0.00105 0.01004
O9 -0.00068 -0.02305 -0.06284
O10 -0.00617 0.02069 -0.08649
O11 -0.00001 0.00059 0.01022
O12 0.00000 -0.00076 0.01053
Fe1 0.00001 -0.00213 -0.01413
Fe2 0.01413 -0.00963 0.22740
Fe3 0.00000 -0.00079 -0.01453
Fe4 -0.00137 0.01753 0.11141
Ni1 0.00000 0.00021 -0.00790
Ni2 0.00000 0.00024 -0.01034
Ni3 0.00000 -0.00006 -0.00966
Ni4 0.00000 0.00059 -0.00819
Cu1 0.00004 0.00269 -0.01778
Cu2 -0.00001 -0.00291 -0.00991
Cu3 0.00000 -0.00270 -0.00994
Cu4 0.00002 0.00293 -0.01779

Fe2 moved by 0.00000 0.01500 -0.00001; energy -74642.511051
O1 0.00000 0.00044 0.00022
O2 0.00000 0.00008 0.00185
O3 0.00000 0.00006 -0.00184
O4 0.00001 0.00033 0.00008
O5 0.00004 0.03828 -0.02585
O6 -0.00004 0.02863 0.02424
O7 0.00000 0.00076 -0.00172
O8 0.00000 -0.00062 0.00169
O9 0.00000 0.03617 0.02889
O10 0.00000 0.03842 -0.02696
O11 -0.00001 -0.00033 -0.00010
O12 0.00000 -0.00042 -0.00023
Fe1 0.00001 -0.00227 0.00055
Fe2 -0.00001 -0.30887 0.02632
Fe3 -0.00001 0.00222 -0.00053
Fe4 0.00001 0.16752 -0.02666
Ni1 0.00000 -0.00094 0.00037
Ni2 0.00000 0.00000 0.00000
Ni3 0.00000 0.00000 0.00001
Ni4 0.00000 0.00097 -0.00037
Cu1 0.00000 0.00049 -0.01220
Cu2 0.00000 -0.00081 0.01195
Cu3 0.00000 0.00032 0.01209
Cu4 0.00000 -0.00043 -0.01182

Fe2 moved by 0.00000 -0.01500 0.00001; energy -74642.511043
O1 0.00000 -0.00023 0.00009
O2 0.00000 -0.00054 -0.00125
O3 0.00000 0.00045 0.00127
O4 0.00001 -0.00011 -0.00012
O5 0.00003 -0.03859 0.02728
O6 -0.00003 -0.03382 -0.02777
O7 0.00000 -0.00045 0.00145
O8 0.00000 0.00029 -0.00146
O9 0.00001 -0.03083 -0.02522
O10 -0.00001 -0.03801 0.02550
O11 -0.00001 0.00010 0.00013
O12 0.00000 0.00023 -0.00009
Fe1 0.00001 0.00219 -0.00043
Fe2 0.00001 0.30924 -0.02636
Fe3 -0.00001 -0.00218 0.00041
Fe4 -0.00001 -0.16818 0.02658
Ni1 0.00000 0.00109 -0.00023
Ni2 0.00000 0.00000 0.00000
Ni3 0.00000 0.00000 -0.00001
Ni4 0.00000 -0.00109 0.00022
Cu1 0.00000 -0.00062 0.01178
Cu2 0.00000 0.00085 -0.01177
Cu3 0.00000 -0.00018 -0.01205
Cu4 0.00000 0.00039 0.01203

Ni1 moved by 0.00136 0.00078 0.01492; energy -74642.511913
O1 -0.00002 -0.00093 -0.00785
O2 0.00000 -0.00126 -0.00696
O3 0.01026 -0.02395 0.07921
O4 0.00228 0.00040 0.04523
O5 0.00003 -0.00009 -0.00698
O6 -0.00001 0.00027 -0.00717
O7 0.00000 0.00068 -0.00702
O8 0.00065 0.03427 0.05124
O9 0.00001 0.00007 -0.00696
O10 -0.00001 -0.00032 -0.00658
O11 0.00006 0.00101 -0.00692
O12 0.00059 0.00338 0.03620
Fe1 0.00000 0.00056 0.01050
Fe2 0.00000 0.00057 0.00797
Fe3 0.00122 -0.01271 -0.07193
Fe4 0.00000 -0.00055 0.00808
Ni1 -0.01566 -0.00253 -0.19280
Ni2 0.00054 0.01309 0.02419
Ni3 0.00009 -0.01200 0.01796
Ni4 -0.00001 -0.00011 0.00556
Cu1 0.00000 -0.00001 0.00594
Cu2 -0.00001 -0.00351 0.01439
Cu3 0.00000 -0.00002 0.00594
Cu4 0.00000 0.00369 0.00879

Ni1 moved by -0.00136 -0.00078 -0.01492; energy -74642.511902
O1 0.00001 0.00109 0.00817
O2 0.00000 0.00079 0.00752
O3 -0.00932 0.02258 -0.07913
O4 -0.00272 0.00122 -0.04689
O5 0.00003 0.00015 0.00706
O6 -0.00005 -0.00033 0.00710
O7 -0.00001 -0.00036 0.00675
O8 -0.00071 -0.03251 -0.05030
O9 0.00000 -0.00013 0.00710
O10 0.00000 0.00036 0.00643
O11 -0.00007 -0.00120 0.00689
O12 -0.00057 -0.00498 -0.03753
Fe1 0.00001 -0.00059 -0.01038
Fe2 0.00000 0.00007 -0.00793
Fe3 -0.00122 0.01276 0.07168
Fe4 0.00000 -0.00008 -0.00811
Ni1 0.01524 0.00250 0.19482
Ni2 -0.00058 -0.01337 -0.02458
Ni3 -0.00008 0.01224 -0.01800
Ni4 0.00001 -0.00005 -0.00569
Cu1 0.00000 -0.00011 -0.00625
Cu2 0.00003 0.00352 -0.01402
Cu3 0.00000 0.00006 -0.00604
Cu4 -0.00001 -0.00363 -0.00868

Ni1 moved by 0.00000 0.01500 -0.00001; energy -74642.511545
O1 0.00000 0.00334 0.00222
O2 0.00000 -0.00026 0.00088
O3 0.00001 0.04821 -0.03574
O4 0.00001 0.02116 -0.00623
O5 0.00003 0.00030 0.00044
O6 -0.00003 -0.00003 0.00150
O7 0.00000 0.00018 0.00004
O8 0.00000 0.06202 0.03453
O9 0.00000 -0.00027 0.00045
O10 0.00000 0.00034 -0.00066
O11 -0.00001 -0.00325 -0.00097
O12 0.00000 0.00472 0.00392
Fe1 0.00001 0.00055 -0.00102
Fe2 0.00000 -0.00070 -0.00009
Fe3 0.00000 0.10130 -0.00651
Fe4 0.00000 0.00072 -0.00075
Ni1 -0.00001 -0.24335 0.00870
Ni2 0.00000 -0.01019 0.01348
Ni3 0.00000 0.01729 -0.01300
Ni4 0.00000 -0.00061 -0.00009
Cu1 0.00000 -0.00006 -0.00050
Cu2 0.00000 -0.00051 -0.00774
Cu3 0.00000 0.00000 -0.00036
Cu4 0.00000 -0.00089 0.00751

Ni1 moved by 0.00000 -0.01500 0.00001; energy -74642.511563
O1 0.00000 -0.00316 -0.00186
O2 0.00000 -0.00021 -0.00032
O3 -0.00001 -0.04840 0.03700
O4 0.00000 -0.02047 0.00523
O5 0.00003 -0.00023 -0.00035
O6 -0.00003 -0.00003 -0.00156
O7 0.00000 0.00015 -0.00031
O8 0.00001 -0.05604 -0.03047
O9 0.00000 0.00020 -0.00029
O10 0.00000 -0.00028 0.00051
O11 -0.00001 0.00305 0.00099
O12 0.00000 -0.00710 -0.00591
Fe1 0.00001 -0.00061 0.00112
Fe2 0.00000 0.00133 0.00011
Fe3 -0.00001 -0.10117 0.00669
Fe4 0.00000 -0.00134 0.00071
Ni1 0.00000 0.23945 -0.01178
Ni2 0.00000 0.01027 -0.01345
Ni3 0.00000 -0.01733 0.01292
Ni4 0.00000 0.00046 -0.00008
Cu1 0.00000 -0.00007 0.00018
Cu2 0.00000 0.00061 0.00802
Cu3 0.00000 0.00004 0.00025
Cu4 0.00000 0.00088 -0.00737

Ni2 moved by 0.00136 0.00078 0.01492; energy -74642.511833
O1 0.00333 -0.00835 0.05056
O2 0.00000 -0.00173 -0.00985
O3 0.00000 -0.00118 -0.01041
O4 0.00072 0.01146 0.03900
O5 0.00003 0.00000 -0.00920
O6 -0.00003 -0.00007 -0.00928
O7 0.00005 0.00114 -0.00712
O8 0.00006 0.00074 -0.00676
O9 0.00000 -0.00003 -0.00899
O10 0.00000 0.00004 -0.00913
O11 0.00074 0.00952 0.03807
O12 0.00389 -0.01011 0.05166
Fe1 0.00003 -0.01414 0.02281
Fe2 0.00000 0.00033 0.01034
Fe3 0.00000 -0.01436 0.02267
Fe4 0.00000 -0.00031 0.01031
Ni1 0.00058 0.01310 0.02468
Ni2 -0.01095 0.00285 -0.20456
Ni3 0.00101 -0.00170 -0.05047
Ni4 0.00054 0.01267 0.02412
Cu1 0.00000 0.00003 0.00810
Cu2 0.00000 0.00016 0.00843
Cu3 0.00000 -0.00001 0.00746
Cu4 0.00000 -0.00005 0.00756

Ni2 moved by 0.00000 0.01500 -0.00001; energy -74642.512070
O1 0.00000 0.02503 -0.00725
O2 0.00000 0.00370 0.00296
O3 0.00000 0.00426 0.00236
O4 0.00001 0.01478 0.00743
O5 0.00003 0.00000 0.00030
O6 -0.00003 -0.00007 0.00022
O7 0.00000 -0.00353 -0.00232
O8 0.00000 -0.00394 -0.00202
O9 0.00000 0.00001 0.00025
O10 0.00000 0.00008 0.00010
O11 -0.00001 0.01139 0.00539
O12 0.00000 0.02417 -0.00643
Fe1 0.00001 0.02333 -0.01660
Fe2 0.00000 0.00032 -0.00024
Fe3 0.00000 0.02347 -0.01664
Fe4 0.00000 -0.00032 -0.00027
Ni1 0.00000 -0.01021 0.01391
Ni2 -0.00001 -0.17259 0.01205
Ni3 0.00000 0.07050 -0.00649
Ni4 0.00000 -0.01024 0.01373
Cu1 0.00000 0.00015 -0.00045
Cu2 0.00000 0.00028 -0.00013
Cu3 0.00000 -0.00026 0.00002
Cu4 0.00000 -0.00030 0.00012

Ni3 moved by 0.00136 0.00078 0.01492; energy -74642.511602
O1 0.00082 0.01784 0.04297
O2 0.00011 0.00027 -0.00727
O3 0.00011 0.00076 -0.00776
O4 0.00486 -0.01320 0.06010
O5 0.00003 0.00001 -0.00854
O6 -0.00003 -0.00006 -0.00862
O7 -0.00005 -0.00052 -0.00891
O8 -0.00004 -0.00083 -0.00861
O9 0.00001 -0.00002 -0.00846
O10 0.00000 0.00004 -0.00861
O11 0.00419 -0.01172 0.05859
O12 0.00078 0.01981 0.04378
Fe1 0.00047 0.01562 0.03046
Fe2 0.00000 0.00033 0.00968
Fe3 0.00049 0.01594 0.03067
Fe4 0.00000 -0.00030 0.00965
Ni1 0.00008 -0.01202 0.01809
Ni2 0.00101 -0.00283 -0.05041
Ni3 -0.01294 -0.01717 -0.23424
Ni4 0.00009 -0.01192 0.01786
Cu1 0.00001 0.00007 0.00713
Cu2 0.00001 0.00019 0.00744
Cu3 0.00000 -0.00014 0.00746
Cu4 0.00000 -0.00017 0.00757

Ni3 moved by 0.00000 0.01500 -0.00001; energy -74642.511810
O1 0.00000 0.03164 0.01369
O2 0.00000 -0.00386 -0.00280
O3 0.00000 -0.00342 -0.00336
O4 0.00001 0.03478 -0.01110
O5 0.00003 0.00005 -0.00007
O6 -0.00003 -0.00002 -0.00015
O7 0.00000 0.00463 0.00261
O8 0.00000 0.00433 0.00286
O9 0.00000 -0.00009 0.00010
O10 0.00000 -0.00002 -0.00005
O11 0.00000 0.03494 -0.01220
O12 0.00000 0.03515 0.01607
Fe1 0.00000 -0.01819 0.01614
Fe2 0.00000 0.00032 0.00007
Fe3 -0.00001 -0.01829 0.01611
Fe4 0.00000 -0.00032 0.00004
Ni1 0.00000 0.01739 -0.01300
Ni2 0.00000 0.07050 -0.00535
Ni3 0.00000 -0.20728 -0.00624
Ni4 0.00000 0.01722 -0.01323
Cu1 0.00000 -0.00020 0.00006
Cu2 0.00000 -0.00008 0.00038
Cu3 0.00000 0.00043 -0.00035
Cu4 0.00000 0.00039 -0.00025

Cu1 moved by 0.00136 0.00078 0.01492; energy -74642.510643
O1 0.00010 -0.00183 -0.00856
O2 0.00076 -0.00048 0.17318
O3 0.00000 -0.00086 -0.00781
O4 0.00001 -0.00041 -0.00797
O5 0.00103 -0.00050 0.15181
O6 0.00007 -0.00224 -0.00816
O7 0.00002 -0.00124 0.00908
O8 0.00000 0.00034 -0.00720
O9 0.00001 0.00049 0.00871
O10 0.00002 0.00232 -0.00749
O11 0.00001 0.00083 -0.00786
O12 0.00000 0.00026 -0.00833
Fe1 -0.00002 0.01599 0.01274
Fe2 -0.00003 -0.01150 0.01797
Fe3 -0.00001 0.00119 0.01078
Fe4 0.00001 0.01139 0.00953
Ni1 0.00000 -0.00027 0.00619
Ni2 0.00000 -0.00027 0.00829
Ni3 0.00001 0.00022 0.00729
Ni4 -0.00002 -0.00800 0.01452
Cu1 -0.00202 -0.00552 -0.36448
Cu2 0.00001 -0.00002 0.00659
Cu3 0.00004 0.00003 -0.01521
Cu4 0.00000 0.00007 0.00640

Cu1 moved by -0.00136 -0.00078 -0.01492; energy -74642.510651
O1 -0.00010 0.00200 0.00887
O2 -0.00099 0.00024 -0.15838
O3 0.00000 0.00134 0.00724
O4 0.00000 0.00064 0.00792
O5 -0.00076 0.00076 -0.16541
O6 -0.00014 0.00217 0.00810
O7 -0.00002 0.00160 -0.00921
O8 0.00000 -0.00067 0.00747
O9 0.00000 -0.00056 -0.00869
O10 -0.00003 -0.00226 0.00733
O11 -0.00002 -0.00102 0.00789
O12 0.00000 -0.00046 0.00801
Fe1 0.00003 -0.01591 -0.01248
Fe2 0.00003 0.01226 -0.01824
Fe3 0.00000 -0.00114 -0.01089
Fe4 -0.00001 -0.01214 -0.00973
Ni1 0.00000 0.00041 -0.00604
Ni2 0.00000 0.00027 -0.00828
Ni3 -0.00001 -0.00022 -0.00728
Ni4 0.00003 0.00772 -0.01435
Cu1 0.00204 0.00493 0.36359
Cu2 -0.00001 0.00014 -0.00628
Cu3 -0.00004 0.00002 0.01511
Cu4 0.00000 -0.00011 -0.00629

Cu1 moved by 0.00000 0.01500 -0.00001; energy -74642.513203
O1 0.00000 -0.00048 0.00069
O2 0.00000 0.00862 0.00224
O3 0.00000 0.00025 -0.00031
O4 0.00001 0.00018 -0.00012
O5 0.00003 0.00892 0.00086
O6 -0.00003 -0.00029 0.00109
O7 0.00000 0.00164 0.00046
O8 0.00000 -0.00019 0.00005
O9 0.00000 0.00142 -0.00034
O10 0.00000 0.00168 -0.00133
O11 -0.00001 0.00107 -0.00046
O12 0.00000 -0.00019 -0.00020
Fe1 0.00001 0.00227 0.00413
Fe2 0.00000 0.00072 -0.00281
Fe3 -0.00001 0.00002 0.00004
Fe4 0.00000 -0.00101 0.00290
Ni1 0.00000 0.00008 0.00012
Ni2 0.00000 0.00022 0.00007
Ni3 0.00000 -0.00015 0.00013
Ni4 0.00000 -0.00052 -0.00359
Cu1 0.00000 -0.02148 -0.00392
Cu2 0.00000 0.00007 0.00007
Cu3 0.00000 -0.00297 -0.00001
Cu4 0.00000 0.00012 0.00025

Cu1 moved by 0.00000 -0.01500 0.00001; energy -74642.513205
O1 0.00000 0.00074 -0.00034
O2 0.00000 -0.00901 -0.00211
O3 0.00000 0.00023 -0.00024
O4 0.00001 0.00004 0.00009
O5 0.00003 -0.00878 -0.00042
O6 -0.00003 0.00014 -0.00118
O7 0.00000 -0.00123 -0.00100
O8 0.00000 -0.00014 0.00023
O9 0.00000 -0.00145 0.00077
O10 0.00000 -0.00154 0.00120
O11 -0.00001 -0.00133 0.00048
O12 0.00000 -0.00002 -0.00011
Fe1 0.00001 -0.00270 -0.00388
Fe2 0.00000 -0.00041 0.00287
Fe3 -0.00001 0.00004 -0.00016
Fe4 0.00000 0.00066 -0.00308
Ni1 0.00000 0.00006 0.00002
Ni2 0.00000 -0.00021 -0.00009
Ni3 0.00000 0.00013 -0.00013
Ni4 0.00000 0.00059 0.00345
Cu1 0.00000 0.02139 0.00363
Cu2 0.00000 0.00005 0.00024
Cu3 0.00000 0.00290 -0.00009
Cu4 0.00000 -0.00015 -0.00015

Cu3 moved by 0.00136 0.00078 0.01492; energy -74642.510658
O1 -0.00001 0.00238 -0.00780
O2 -0.00002 0.00238 0.00904
O3 0.00000 -0.00092 -0.00767
O4 0.00001 -0.00046 -0.00768
O5 0.00003 0.00044 0.00927
O6 -0.00001 0.00226 -0.00738
O7 0.00075 -0.00158 0.16368
O8 0.00000 0.00041 -0.00707
O9 0.00089 0.00102 0.15869
O10 0.00010 -0.00225 -0.00796
O11 0.00006 -0.00164 -0.00872
O12 0.00000 0.00035 -0.00833
Fe1 0.00006 -0.01381 0.01974
Fe2 0.00000 0.01228 0.00931
Fe3 -0.00001 0.00112 0.01060
Fe4 -0.00003 -0.01212 0.01813
Ni1 0.00000 -0.00023 0.00607
Ni2 0.00000 0.00006 0.00750
Ni3 0.00000 -0.00027 0.00752
Ni4 0.00000 0.00736 0.00855
Cu1 0.00004 -0.00019 -0.01531
Cu2 0.00000 0.00027 0.00650
Cu3 -0.00189 0.00336 -0.36294
Cu4 0.00001 -0.00022 0.00626

Cu3 moved by -0.00136 -0.00078 -0.01492; energy -74642.510656
O1 0.00000 -0.00220 0.00814
O2 0.00002 -0.00288 -0.00837
O3 0.00000 0.00140 0.00712
O4 0.00001 0.00069 0.00764
O5 0.00003 -0.00036 -0.00931
O6 -0.00006 -0.00233 0.00730
O7 -0.00097 0.00138 -0.15045
O8 0.00000 -0.00074 0.00735
O9 -0.00066 -0.00107 -0.17270
O10 -0.00011 0.00232 0.00784
O11 -0.00007 0.00144 0.00874
O12 0.00000 -0.00055 0.00801
Fe1 -0.00003 0.01362 -0.01934
Fe2 0.00000 -0.01177 -0.00945
Fe3 0.00000 -0.00107 -0.01072
Fe4 0.00002 0.01160 -0.01848
Ni1 0.00000 0.00037 -0.00593
Ni2 0.00000 -0.00005 -0.00751
Ni3 0.00000 0.00027 -0.00753
Ni4 -0.00001 -0.00737 -0.00852
Cu1 -0.00004 0.00006 0.01499
Cu2 0.00000 -0.00015 -0.00618
Cu3 0.00187 -0.00278 0.36351
Cu4 -0.00001 0.00018 -0.00616

Cu3 moved by 0.00000 0.01500 -0.00001; energy -74642.513239
O1 0.00000 0.00103 -0.00107
O2 0.00000 0.00039 -0.00078
O3 0.00000 0.00021 -0.00022
O4 0.00001 -0.00001 0.00005
O5 0.00003 0.00116 0.00074
O6 -0.00003 0.00177 -0.00113
O7 0.00000 0.00756 -0.00285
O8 0.00000 -0.00016 0.00023
O9 0.00000 0.00764 -0.00047
O10 0.00000 -0.00044 0.00116
O11 -0.00001 -0.00004 0.00127
O12 0.00000 -0.00001 -0.00006
Fe1 0.00001 0.00142 -0.00428
Fe2 0.00000 0.00071 0.00268
Fe3 -0.00001 0.00006 -0.00018
Fe4 0.00000 -0.00089 -0.00292
Ni1 0.00000 0.00005 0.00003
Ni2 0.00000 -0.00029 -0.00001
Ni3 0.00000 0.00041 -0.00019
Ni4 0.00000 -0.00102 0.00370
Cu1 0.00000 -0.00295 0.00001
Cu2 0.00000 0.00020 0.00023
Cu3 0.00000 -0.01676 0.00421
Cu4 0.00000 -0.00005 -0.00015

Cu3 moved by 0.00000 -0.01500 0.00001; energy -74642.513239
O1 0.00000 -0.00090 0.00138
O2 0.00000 -0.00100 0.00103
O3 0.00000 0.00027 -0.00034
O4 0.00001 0.00023 -0.00010
O5 0.00003 -0.00108 -0.00036
O6 -0.00003 -0.00177 0.00105
O7 0.00000 -0.00735 0.00224
O8 0.00000 -0.00016 0.00005
O9 0.00000 -0.00774 0.00104
O10 0.00000 0.00042 -0.00133
O11 -0.00001 -0.00013 -0.00122
O12 0.00000 -0.00020 -0.00025
Fe1 0.00001 -0.00106 0.00439
Fe2 0.00000 0.00023 -0.00280
Fe3 -0.00001 0.00000 0.00007
Fe4 0.00000 -0.00009 0.00294
Ni1 0.00000 0.00008 0.00012
Ni2 0.00000 0.00028 0.00003
Ni3 0.00000 -0.00041 0.00018
Ni4 0.00000 0.00075 -0.00374
Cu1 0.00000 0.00293 -0.00033
Cu2 0.00000 -0.00007 0.00008
Cu3 0.00000 0.01678 -0.00439
Cu4 0.00000 0.00000 0.00026
```

The force constants are Φ(iα, jβ) = −ΔF(jβ)/Δu(iα), with the forces at rest taken off. In the first cell the force on O1 changes by -0.19194 eV/Å along its shift, so its spring that way is 0.19194/0.015 = 12.796 eV/Å² from this one sense. The two senses are averaged, and symmetry supplies the other atoms.

An exact Φ is symmetric, and each row sums to zero over the atoms, since moving the whole crystal costs nothing. The raw one is asymmetric by 0.0006 eV/Å² in root mean square and 0.0083 at most, and its sums miss zero by up to 0.001. Both faults were taken out. That repair, weighted by the masses and applied to a mode's eigenvector, measures the mode's noise, which is taken as no less than the root-mean-square asymmetry divided by the mode's mean mass, weighted by the squared displacements. For the lowest mode its size is 2.51e-05 eV/Å²/amu, which is worth 521.47 × √2.51e-05 = 2.6 cm⁻¹. A mode whose frequency is under its own noise can't be told from zero.

Each site's own block of Φ gives the springs that hold it when all other atoms stand still, and the frequencies at which it would rattle alone:

| Site | Atoms | Principal springs (eV/Å²) | Lone frequencies (cm⁻¹) |
| --- | --- | --- | --- |
| O1 | 2 | 5.35 10.18 12.88 | 302 416 468 |
| O2 | 2 | 8.98 14.35 21.57 | 391 494 605 |
| O4 | 2 | 7.43 8.60 12.83 | 355 382 467 |
| O5 | 2 | 7.62 10.54 21.83 | 360 423 609 |
| O7 | 2 | 10.46 11.97 21.10 | 422 451 599 |
| O9 | 2 | 7.57 10.68 22.26 | 359 426 615 |
| Fe1 | 2 | 9.12 16.79 19.31 | 211 286 307 |
| Fe2 | 2 | 10.39 14.80 21.13 | 225 268 321 |
| Ni1 | 2 | 11.35 12.89 16.23 | 229 244 274 |
| Ni2 | 1 | 8.06 11.25 14.00 | 193 228 255 |
| Ni3 | 1 | 9.52 13.72 15.77 | 210 252 270 |
| Cu1 | 2 | 1.43 1.54 24.39 | 78 81 323 |
| Cu3 | 2 | 1.11 1.43 24.37 | 69 78 323 |

#### The modes

Dividing Φ by the square roots of the two masses gives the dynamical matrix, whose eigenvalues are the squared frequencies. Three are the crystal's rigid translations, which leaves 69 optical modes. The matrix was first split by the point group's representations, so that each mode has a label however close two frequencies lie. By symmetry the optical modes are 22Ag + 11Bg, allowed in Raman spectra alone; 12Au + 24Bu, allowed in infrared spectra alone.

For the highest mode the eigenvalue is 1.9479 eV/Å²/amu, and 521.47 × √1.9479 = 727.8 cm⁻¹. These are transverse frequencies, without the field of a long polar wave. The number of atoms that take part is the inverse of the sum of the squares of their shares of the kinetic energy.

| Mode | cm⁻¹ | THz | Symmetry | Allowed in | Atoms taking part | Kinetic energy and motion |
| --- | --- | --- | --- | --- | --- | --- |
| 1 | 25.7 | 0.77 | Au | infrared | 11.2 | Fe 45%, O 30%, Ni 20% |
| 2 | 26.2 | 0.78 | Bu | infrared | 11.3 | Fe 44%, O 30%, Ni 20% |
| 3 | 57.1 | 1.71 | Ag | Raman | 3.4 | Cu 96% |
| 4 | 63.3 | 1.90 | Bg | Raman | 7.2 | Cu 64%, Fe 17% |
| 5 | 63.9 | 1.92 | Bu | infrared | 4.0 | Cu 97% |
| 6 | 65.0 | 1.95 | Ag | Raman | 6.3 | Cu 65% |
| 7 | 75.7 | 2.27 | Au | infrared | 4.1 | Cu 98% |
| 8 | 76.9 | 2.31 | Bg | Raman | 3.8 | Cu 98% |
| 9 | 92.7 | 2.78 | Au | infrared | 7.4 | Cu 65%, Fe 19% |
| 10 | 93.3 | 2.80 | Bu | infrared | 7.2 | Cu 66%, Fe 18% |
| 11 | 96.1 | 2.88 | Bg | Raman | 9.3 | Cu 36%, Fe 33%, Ni 18% |
| 12 | 99.2 | 2.97 | Ag | Raman | 9.8 | Cu 34%, Ni 26%, Fe 26% |
| 13 | 132.0 | 3.96 | Au | infrared | 5.2 | Fe 47%, Ni 34%, O 16% |
| 14 | 143.9 | 4.32 | Bu | infrared | 6.6 | Ni 62%, Fe 20%, O 16% |
| 15 | 148.6 | 4.45 | Ag | Raman | 5.1 | Fe 60%, Cu 26% |
| 16 | 158.8 | 4.76 | Bg | Raman | 5.6 | Ni 48%, Fe 34%, O 17% |
| 17 | 160.3 | 4.81 | Bu | infrared | 11.3 | Ni 44%, Fe 24%, O 17% |
| 18 | 160.5 | 4.81 | Ag | Raman | 9.8 | Cu 36%, Ni 34%, O 17% |
| 19 | 168.0 | 5.04 | Au | infrared | 5.6 | Ni 71%, O 15% |
| 20 | 168.2 | 5.04 | Bu | infrared | 11.4 | Ni 32%, Fe 29%, Cu 27% |
| 21 | 184.8 | 5.54 | Ag | Raman | 7.9 | Fe 51%, Ni 27% |
| 22 | 188.4 | 5.65 | Au | infrared | 2.3 | Ni 90% |
| 23 | 190.5 | 5.71 | Bg | Raman | 2.7 | Fe 86% |
| 24 | 194.4 | 5.83 | Bu | infrared | 10.6 | Ni 48%, Cu 23%, Fe 19% |
| 25 | 202.4 | 6.07 | Ag | Raman | 12.5 | Cu 36%, Fe 34%, Ni 17% |
| 26 | 219.4 | 6.58 | Bu | infrared | 4.4 | Ni 68%, Cu 23% |
| 27 | 265.6 | 7.96 | Bu | infrared | 3.1 | Ni 84% |
| 28 | 286.3 | 8.58 | Bu | infrared | 8.9 | Ni 43%, Fe 38% |
| 29 | 289.4 | 8.67 | Bg | Raman | 2.2 | O 97%; stretches Fe–O |
| 30 | 291.8 | 8.75 | Ag | Raman | 10.2 | Cu 46%, Fe 24%, Ni 17% |
| 31 | 297.3 | 8.91 | Ag | Raman | 5.1 | O 81%; stretches Fe–O |
| 32 | 326.2 | 9.78 | Ag | Raman | 6.9 | Ni 45%, Fe 31%, O 18% |
| 33 | 331.9 | 9.95 | Au | infrared | 3.4 | O 78%, Ni 22%; stretches Fe–O |
| 34 | 338.1 | 10.14 | Bu | infrared | 12.9 | Fe 37%, Cu 33%, Ni 22% |
| 35 | 341.4 | 10.24 | Bu | infrared | 8.6 | Ni 51%, O 23%, Fe 21% |
| 36 | 345.4 | 10.35 | Bg | Raman | 2.3 | O 99% |
| 37 | 350.3 | 10.50 | Bu | infrared | 7.1 | O 50%, Ni 32%, Fe 15% |
| 38 | 361.2 | 10.83 | Au | infrared | 4.4 | O 70%, Fe 30%; stretches Fe–O |
| 39 | 361.9 | 10.85 | Bu | infrared | 6.1 | O 66%, Fe 34%; stretches Fe–O |
| 40 | 364.3 | 10.92 | Au | infrared | 3.5 | O 96%; stretches Fe–O |
| 41 | 374.3 | 11.22 | Ag | Raman | 9.6 | O 91% |
| 42 | 375.6 | 11.26 | Bg | Raman | 4.1 | O 100%; stretches Fe–O |
| 43 | 377.5 | 11.32 | Ag | Raman | 9.0 | O 96% |
| 44 | 387.6 | 11.62 | Ag | Raman | 3.6 | Fe 75%, O 17% |
| 45 | 387.6 | 11.62 | Au | infrared | 3.7 | O 89% |
| 46 | 414.5 | 12.43 | Bu | infrared | 6.2 | O 92% |
| 47 | 416.6 | 12.49 | Bg | Raman | 5.7 | O 86%; stretches Fe–O |
| 48 | 427.1 | 12.81 | Bg | Raman | 4.6 | O 80%, Ni 16% |
| 49 | 428.0 | 12.83 | Au | infrared | 4.9 | O 80%, Ni 17% |
| 50 | 442.8 | 13.28 | Bu | infrared | 9.9 | O 89% |
| 51 | 451.0 | 13.52 | Ag | Raman | 5.8 | O 79% |
| 52 | 458.8 | 13.75 | Bu | infrared | 8.8 | O 87% |
| 53 | 458.9 | 13.76 | Ag | Raman | 5.2 | O 87%; stretches Fe–O |
| 54 | 463.0 | 13.88 | Bg | Raman | 3.7 | O 86%; stretches Fe–O |
| 55 | 464.1 | 13.91 | Au | infrared | 4.0 | O 86%; stretches Fe–O |
| 56 | 492.3 | 14.76 | Bu | infrared | 8.0 | O 80% |
| 57 | 497.0 | 14.90 | Ag | Raman | 6.7 | O 96% |
| 58 | 505.4 | 15.15 | Bu | infrared | 4.7 | O 95%; stretches Fe–O |
| 59 | 558.5 | 16.74 | Ag | Raman | 7.5 | O 93%; stretches Fe–O |
| 60 | 560.7 | 16.81 | Bu | infrared | 5.1 | O 95% |
| 61 | 568.8 | 17.05 | Ag | Raman | 7.5 | O 94% |
| 62 | 588.2 | 17.63 | Bu | infrared | 9.1 | O 96%; stretches Fe–O and Cu–O |
| 63 | 591.0 | 17.72 | Ag | Raman | 8.8 | O 94%; stretches Cu–O and Fe–O |
| 64 | 629.2 | 18.86 | Bu | infrared | 10.0 | O 86%; stretches Cu–O |
| 65 | 637.9 | 19.12 | Ag | Raman | 8.5 | O 86%; stretches Cu–O |
| 66 | 669.3 | 20.07 | Bu | infrared | 12.9 | O 82%; stretches Cu–O and Fe–O |
| 67 | 673.2 | 20.18 | Bu | infrared | 8.5 | O 89%; stretches Cu–O and Fe–O |
| 68 | 679.3 | 20.37 | Ag | Raman | 8.2 | O 94%; stretches Cu–O and Fe–O |
| 69 | 727.8 | 21.82 | Ag | Raman | 9.0 | O 88%; stretches Cu–O |

The eigenvectors of the lowest and highest modes follow, weighted by mass and of unit length, with one partner of any degenerate set:

| Atom | 26 cm⁻¹ (Au) | 26 cm⁻¹ (Bu) | 57 cm⁻¹ (Ag) | 679 cm⁻¹ (Ag) | 728 cm⁻¹ (Ag) |
| --- | --- | --- | --- | --- | --- |
| O1 | -0.115 0.000 0.000 | 0.000 0.115 0.001 | 0.000 -0.011 0.008 | 0.000 0.011 -0.021 | 0.000 0.004 -0.014 |
| O2 | -0.113 0.000 0.000 | 0.000 0.113 0.000 | 0.000 0.001 -0.009 | 0.000 0.132 0.391 | 0.000 0.062 0.265 |
| O3 | -0.113 0.000 0.000 | 0.000 0.113 0.000 | 0.000 -0.001 0.009 | 0.000 -0.132 -0.391 | 0.000 -0.062 -0.265 |
| O4 | -0.115 0.000 0.000 | 0.000 0.116 -0.001 | 0.000 0.004 0.005 | 0.000 0.014 -0.016 | 0.000 0.005 -0.002 |
| O5 | 0.223 0.000 0.000 | 0.000 -0.221 0.001 | 0.000 0.027 -0.018 | 0.000 0.009 -0.266 | 0.000 -0.004 0.373 |
| O6 | 0.223 0.000 0.000 | 0.000 -0.221 0.001 | 0.000 -0.027 0.018 | 0.000 -0.009 0.266 | 0.000 0.004 -0.373 |
| O7 | -0.112 0.000 0.000 | 0.000 0.112 0.001 | 0.000 -0.028 0.012 | 0.000 -0.089 0.345 | 0.000 -0.045 0.255 |
| O8 | -0.112 0.000 0.000 | 0.000 0.112 0.001 | 0.000 0.028 -0.012 | 0.000 0.089 -0.345 | 0.000 0.045 -0.255 |
| O9 | 0.223 0.000 0.000 | 0.000 -0.222 -0.002 | 0.000 -0.032 0.017 | 0.000 -0.009 -0.320 | 0.000 0.005 0.397 |
| O10 | 0.223 0.000 0.000 | 0.000 -0.222 -0.002 | 0.000 0.032 -0.017 | 0.000 0.009 0.320 | 0.000 -0.005 -0.397 |
| O11 | -0.115 0.000 0.000 | 0.000 0.116 -0.001 | 0.000 -0.004 -0.005 | 0.000 -0.014 0.016 | 0.000 -0.005 0.002 |
| O12 | -0.115 0.000 0.000 | 0.000 0.115 0.001 | 0.000 0.011 -0.008 | 0.000 -0.011 0.021 | 0.000 -0.004 0.014 |
| Fe1 | -0.212 0.000 0.000 | 0.000 0.211 0.003 | 0.000 -0.023 0.045 | 0.000 -0.027 -0.138 | 0.000 -0.011 -0.077 |
| Fe2 | 0.422 0.000 0.000 | 0.000 -0.421 0.000 | 0.000 -0.001 -0.110 | 0.000 0.005 -0.001 | 0.000 -0.002 0.000 |
| Fe3 | -0.212 0.000 0.000 | 0.000 0.211 0.003 | 0.000 0.023 -0.045 | 0.000 0.027 0.138 | 0.000 0.011 0.077 |
| Fe4 | 0.422 0.000 0.000 | 0.000 -0.421 0.000 | 0.000 0.001 0.110 | 0.000 -0.005 0.001 | 0.000 0.002 0.000 |
| Ni1 | -0.220 0.000 0.000 | 0.000 0.220 -0.002 | 0.000 0.019 0.046 | 0.000 -0.006 0.080 | 0.000 -0.002 0.047 |
| Ni2 | -0.224 0.000 0.000 | 0.000 0.224 0.002 | 0.000 0.000 0.000 | 0.000 0.000 0.000 | 0.000 0.000 0.000 |
| Ni3 | -0.223 0.000 0.000 | 0.000 0.225 -0.001 | 0.000 0.000 0.000 | 0.000 0.000 0.000 | 0.000 0.000 0.000 |
| Ni4 | -0.220 0.000 0.000 | 0.000 0.220 -0.002 | 0.000 -0.019 -0.046 | 0.000 0.006 -0.080 | 0.000 0.002 -0.047 |
| Cu1 | 0.125 0.000 0.000 | 0.000 -0.091 0.006 | 0.000 0.341 -0.031 | 0.000 -0.003 -0.038 | 0.000 -0.002 -0.162 |
| Cu2 | 0.125 0.000 0.000 | 0.000 -0.091 0.006 | 0.000 -0.341 0.031 | 0.000 0.003 0.038 | 0.000 0.002 0.162 |
| Cu3 | 0.109 0.000 0.000 | 0.000 -0.145 -0.007 | 0.000 -0.601 0.023 | 0.000 0.002 -0.006 | 0.000 0.002 -0.166 |
| Cu4 | 0.109 0.000 0.000 | 0.000 -0.145 -0.007 | 0.000 0.601 -0.023 | 0.000 -0.002 0.006 | 0.000 -0.002 0.166 |

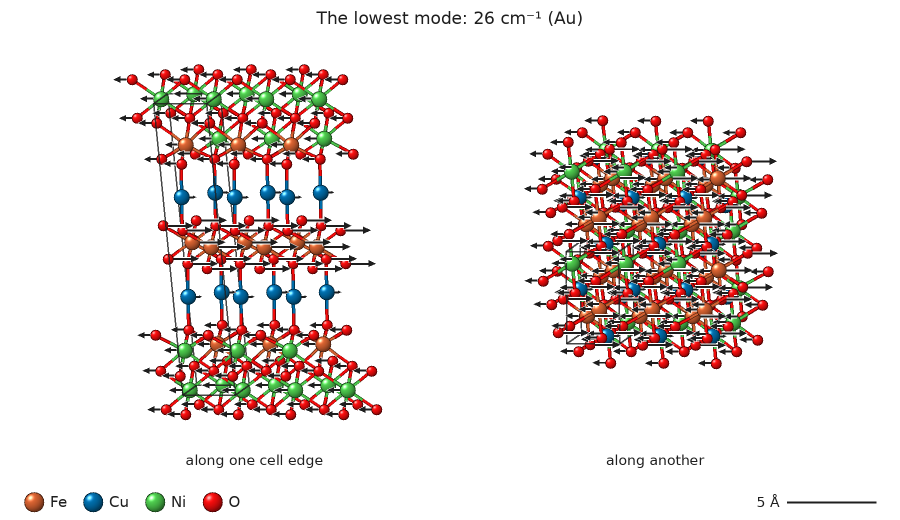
The lowest mode of ordering F1-5 (C2/m), at 26 cm⁻¹ (Au). Its kinetic energy and motion: Fe 45%, O 30%, Ni 20%. The arrows give the atoms' displacements, much enlarged and seen along two edges of the cell. Those under 15% of the largest are left out.

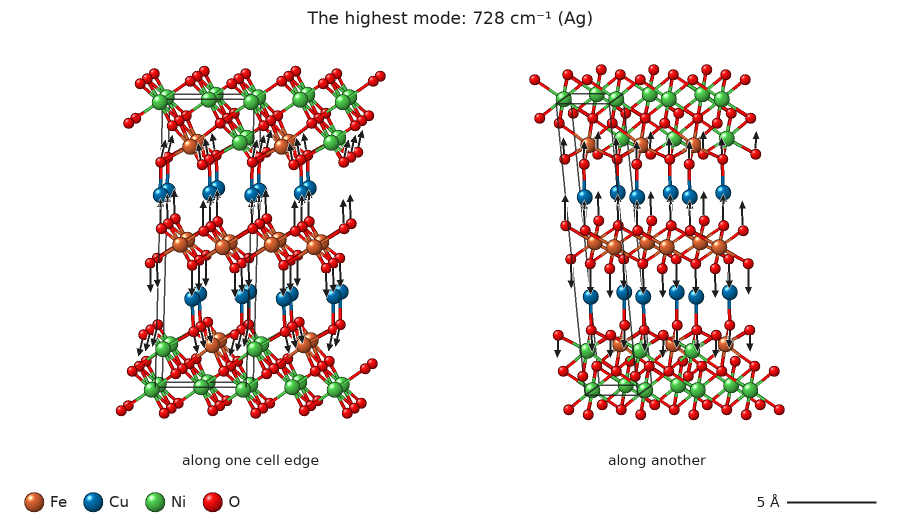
The highest mode of ordering F1-5 (C2/m), at 728 cm⁻¹ (Ag). Its kinetic energy and motion: O 88%; stretches Cu–O. The arrows give the atoms' displacements, much enlarged and seen along two edges of the cell. Those under 15% of the largest are left out.

#### Convergence and error bars

To test the settings, a mode was frozen in, by 0.03 Å for the atom that moves most, in both senses. The table has its normal coordinate Q in Å √amu, and the returned forces projected on it, in eV/(Å √amu). The frequency is 521.47 times the root of (F₋ − F₊)/2Q.

| Mode | k-mesh | Cutoff (eV) | Q | F₊ | F₋ | cm⁻¹ |
| --- | --- | --- | --- | --- | --- | --- |
| 362 cm⁻¹ (Bu) | 8×5×2 | 500 | 0.29420 | -0.142370 | 0.142370 | 362.76 |
| 362 cm⁻¹ (Bu) | 11×7×2 | 500 | 0.29420 | -0.142382 | 0.142382 | 362.77 |
| 362 cm⁻¹ (Bu) | 8×5×2 | 650 | 0.29420 | -0.142758 | 0.142758 | 363.25 |
| 728 cm⁻¹ (Ag) | 8×5×2 | 500 | 0.30254 | -0.597778 | 0.582266 | 728.23 |
| 728 cm⁻¹ (Ag) | 11×7×2 | 500 | 0.30254 | -0.597773 | 0.582265 | 728.23 |
| 728 cm⁻¹ (Ag) | 8×5×2 | 650 | 0.30254 | -0.597900 | 0.581586 | 728.06 |

So the mode at 362 cm⁻¹ (Bu) moves by 0.02 for the finer mesh, 0.49 for the higher cutoff, 0.85 for freezing the mode in place of single atoms and 0.06 for the noise in the force constants, which add in quadrature to ±1.0 cm⁻¹.

So the mode at 728 cm⁻¹ (Ag) moves by 0.00 for the finer mesh, 0.17 for the higher cutoff, 0.44 for freezing the mode in place of single atoms and 0.02 for the noise in the force constants, which add in quadrature to ±0.5 cm⁻¹.

The error bars are numerical, and rounded up. They leave out the functional's own error, which is usually the larger, and all effects of temperature.

#### Against the learned potential

The search for structures calculated the same modes in its learned interatomic potential, which is neither PET-MAD nor PET-OMat, and returned the frequencies in the last column.

| Place | DFT (cm⁻¹) | Potential (cm⁻¹) |
| --- | --- | --- |
| 1 | 26 | 37 |
| 2 | 26 | 37 |
| 3 | 57 | 67 |
| 4 | 63 | 71 |
| 5 | 64 | 89 |
| 6 | 65 | 97 |
| 7 | 76 | 97 |
| 8 | 77 | 99 |
| 9 | 93 | 117 |
| 10 | 93 | 118 |
| 11 | 96 | 119 |
| 12 | 99 | 120 |
| 13 | 132 | 132 |
| 14 | 144 | 145 |
| 15 | 149 | 147 |
| 16 | 159 | 155 |
| 17 | 160 | 162 |
| 18 | 160 | 164 |
| 19 | 168 | 166 |
| 20 | 168 | 167 |
| 21 | 185 | 178 |
| 22 | 188 | 179 |
| 23 | 190 | 183 |
| 24 | 194 | 192 |
| 25 | 202 | 200 |
| 26 | 219 | 215 |
| 27 | 266 | 258 |
| 28 | 286 | 280 |
| 29 | 289 | 288 |
| 30 | 292 | 292 |
| 31 | 297 | 296 |
| 32 | 326 | 312 |
| 33 | 332 | 323 |
| 34 | 338 | 329 |
| 35 | 341 | 332 |
| 36 | 345 | 337 |
| 37 | 350 | 342 |
| 38 | 361 | 343 |
| 39 | 362 | 348 |
| 40 | 364 | 357 |
| 41 | 374 | 367 |
| 42 | 376 | 368 |
| 43 | 377 | 372 |
| 44 | 388 | 373 |
| 45 | 388 | 377 |
| 46 | 414 | 400 |
| 47 | 417 | 416 |
| 48 | 427 | 433 |
| 49 | 428 | 434 |
| 50 | 443 | 438 |
| 51 | 451 | 443 |
| 52 | 459 | 448 |
| 53 | 459 | 452 |
| 54 | 463 | 464 |
| 55 | 464 | 464 |
| 56 | 492 | 468 |
| 57 | 497 | 492 |
| 58 | 505 | 515 |
| 59 | 559 | 556 |
| 60 | 561 | 556 |
| 61 | 569 | 564 |
| 62 | 588 | 618 |
| 63 | 591 | 624 |
| 64 | 629 | 661 |
| 65 | 638 | 668 |
| 66 | 669 | 674 |
| 67 | 673 | 692 |
| 68 | 679 | 693 |
| 69 | 728 | 741 |

Paired in order of frequency, the learned potential's 69 optical modes differ from DFT's by 14 cm⁻¹ in root mean square, and by 33 at most. Above 100 cm⁻¹ the potential is 1.1% lower at the median. Its lowest is 37 cm⁻¹ and its highest 741. Each method is on its own relaxed cell.

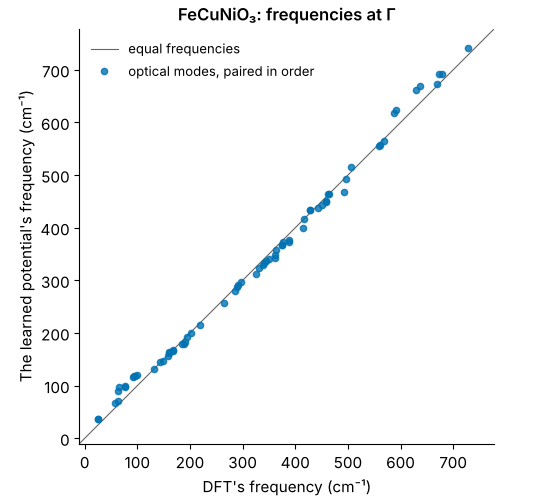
The optical frequencies at Γ of ordering F1-5 (C2/m), in the learned potential against DFT, paired in order of frequency and not by symmetry. An imaginary frequency is drawn as negative.

```
Our DFT code, r²SCAN+rVV10+U with spin, the search for a lower electronic state: 48 atoms (P1 at rest), 3×4×1 k-points, 500 eV, 41 s on one NVIDIA GB200 GPU
Our DFT code, r²SCAN+rVV10+U with spin, a relaxation of the cell and the atoms: 48 atoms (P1 at rest), 5×5×2 k-points, 500 eV, 3.1 min on one NVIDIA GB200 GPU
Our DFT code, r²SCAN+rVV10+U with spin, the forces and stress at rest: 48 atoms (P1 at rest), 5×5×2 k-points, 500 eV, 20 s on one NVIDIA GB200 GPU
Our DFT code, r²SCAN+rVV10+U with spin, the forces of a displaced cell: 48 atoms (P1 at rest), 5×5×2 k-points, 500 eV, 18 s (median of 288 runs) on one NVIDIA GB200 GPU
Our DFT code, r²SCAN+rVV10+U with spin, the forces of a frozen mode: 48 atoms (P1 at rest), 5×5×2 k-points, 500 eV, 21 s (median of 4 runs) on one NVIDIA GB200 GPU
Our DFT code, r²SCAN+rVV10+U with spin, the forces of a frozen mode: 48 atoms (P1 at rest), 7×7×2 k-points, 500 eV, 35 s (median of 4 runs) on one NVIDIA GB200 GPU
Our DFT code, r²SCAN+rVV10+U with spin, the forces of a frozen mode: 48 atoms (P1 at rest), 5×5×2 k-points, 650 eV, 27 s (median of 4 runs) on one NVIDIA GB200 GPU
Our DFT code, r²SCAN+rVV10+U with spin, the search for a lower electronic state: 24 atoms (P2_1/m at rest), 6×4×1 k-points, 500 eV, 22 s on one NVIDIA GB200 GPU
Our DFT code, r²SCAN+rVV10+U with spin, a relaxation of the cell and the atoms: 24 atoms (P2_1/m at rest), 8×5×2 k-points, 500 eV, 70 s on one NVIDIA GB200 GPU
Our DFT code, r²SCAN+rVV10+U with spin, the forces and stress at rest: 24 atoms (P2_1/m at rest), 8×5×2 k-points, 500 eV, 8 s on one NVIDIA GB200 GPU
Our DFT code, r²SCAN+rVV10+U with spin, the forces of a displaced cell: 24 atoms (P2_1/m at rest), 8×5×2 k-points, 500 eV, 9 s (median of 96 runs) on one NVIDIA GB200 GPU
Our DFT code, r²SCAN+rVV10+U with spin, the forces of a frozen mode: 24 atoms (P2_1/m at rest), 8×5×2 k-points, 500 eV, 9 s (median of 4 runs) on one NVIDIA GB200 GPU
Our DFT code, r²SCAN+rVV10+U with spin, the forces of a frozen mode: 24 atoms (P2_1/m at rest), 11×7×2 k-points, 500 eV, 12 s (median of 4 runs) on one NVIDIA GB200 GPU
Our DFT code, r²SCAN+rVV10+U with spin, the forces of a frozen mode: 24 atoms (P2_1/m at rest), 8×5×2 k-points, 650 eV, 10 s (median of 4 runs) on one NVIDIA GB200 GPU
Our DFT code, r²SCAN+rVV10+U with spin, the search for a lower electronic state: 24 atoms (C2/m at rest), 6×4×1 k-points, 500 eV, 20 s on one NVIDIA GB200 GPU
Our DFT code, r²SCAN+rVV10+U with spin, a relaxation of the cell and the atoms: 24 atoms (C2/m at rest), 8×5×2 k-points, 500 eV, 60 s on one NVIDIA GB200 GPU
Our DFT code, r²SCAN+rVV10+U with spin, the forces and stress at rest: 24 atoms (C2/m at rest), 8×5×2 k-points, 500 eV, 8 s on one NVIDIA GB200 GPU
Our DFT code, r²SCAN+rVV10+U with spin, the forces of a displaced cell: 24 atoms (C2/m at rest), 8×5×2 k-points, 500 eV, 10 s (median of 48 runs) on one NVIDIA GB200 GPU
Our DFT code, r²SCAN+rVV10+U with spin, the forces of a frozen mode: 24 atoms (C2/m at rest), 8×5×2 k-points, 500 eV, 9 s (median of 4 runs) on one NVIDIA GB200 GPU
Our DFT code, r²SCAN+rVV10+U with spin, the forces of a frozen mode: 24 atoms (C2/m at rest), 11×7×2 k-points, 500 eV, 15 s (median of 4 runs) on one NVIDIA GB200 GPU
Our DFT code, r²SCAN+rVV10+U with spin, the forces of a frozen mode: 24 atoms (C2/m at rest), 8×5×2 k-points, 650 eV, 11 s (median of 4 runs) on one NVIDIA GB200 GPU
```

### Limits

Only Γ was calculated, so these modes say nothing of distortions that enlarge the cell. They are harmonic, at 0 K.

## Permittivity and Born charges: polymorph F1 of FeCuNiO3

Polymorph F1 of FeCuNiO3 has several orderings, and each that is calculated stands for those nearest to it. At 300 K, ordering F1-4 (P1) stands for 65%, ordering F1-1 (P2_1/m) stands for 25% and ordering F1-5 (C2/m) stands for 10% of the polymorph.

### Ordering F1-4 (P1)

#### The electrons' response

A steady field polarises the electrons while the nuclei stay where they are. Density-functional perturbation theory gives that response, local fields included, here in HSE06 in our DFT code, starting from a mesh of 4×4×2 k-points. The cell is the one that was relaxed for the vibrations, in r²SCAN+rVV10 with a Hubbard U of 9.79 eV on Cu, 3.96 eV on Fe and 4.46 eV on Ni, and the axes are its Cartesian ones. The gap in this run is 1.94 eV.

It printed the following, with the sites numbered from 0 in the order O1, O2, O3, O4, O5, O6, O7, O8, O9, O10, O11, O12, O13, O14, O15, O16, O17, O18, O19, O20, O21, O22, O23, O24, Fe1, Fe2, Fe3, Fe4, Fe5, Fe6, Fe7, Fe8, Ni1, Ni2, Ni3, Ni4, Ni5, Ni6, Ni7, Ni8, Cu1, Cu2, Cu3, Cu4, Cu5, Cu6, Cu7, Cu8.

```
  ε∞ (high-frequency dielectric tensor):
        6.045390    -0.020924    -0.025168
       -0.020922     6.085717     0.000333
       -0.025163     0.000324     5.295193
  Born effective charges Z* (e; rows j = field, columns β = displacement):
    site 0:
        -2.46974    0.09185   -0.03975
         0.10009   -2.35394   -0.09611
        -0.08528   -0.08959   -2.35523
    site 1:
        -1.87158   -0.21135    0.07794
        -0.26167   -2.14165    0.14209
         0.12617    0.18890   -2.04338
    site 2:
        -2.47288   -0.28396   -0.08562
        -0.28721   -2.15902    0.16812
        -0.05520    0.09312   -1.98728
    site 3:
        -2.34809    0.10658    0.06127
         0.10568   -2.46241   -0.09255
         0.08266   -0.11626   -2.22407
    site 4:
        -2.37498    0.00583   -0.01131
         0.00673   -2.37581   -0.03632
        -0.00208    0.00571   -2.01166
    site 5:
        -2.39567    0.00712    0.03324
         0.00701   -2.39798   -0.04415
        -0.00148    0.00442   -1.96779
    site 6:
        -2.48649    0.08715   -0.04998
         0.09669   -2.35756   -0.08352
        -0.07251   -0.12394   -2.35038
    site 7:
        -2.45412    0.24960   -0.05099
         0.31164   -2.21644   -0.20994
        -0.07945   -0.15715   -2.03101
    site 8:
        -1.86240    0.26305    0.12310
         0.26100   -2.15624   -0.18980
         0.11925   -0.20883   -2.01964
    site 9:
        -2.49368   -0.11107   -0.03294
        -0.11081   -2.35686    0.07093
        -0.05428    0.11957   -2.33466
    site 10:
        -2.39938   -0.00726    0.03211
        -0.00725   -2.40272    0.03932
         0.00201   -0.00301   -1.97503
    site 11:
        -2.38077   -0.00450   -0.01517
        -0.00463   -2.38147    0.04137
        -0.00098   -0.00089   -2.00345
    site 12:
        -2.34241   -0.08254    0.07993
        -0.09073   -2.45137    0.08597
         0.07991    0.16515   -2.22135
    site 13:
        -2.45885    0.24009   -0.05417
         0.30074   -2.20530   -0.20637
        -0.06339   -0.16254   -2.03007
    site 14:
        -2.47822   -0.27537   -0.08846
        -0.27005   -2.14388    0.16697
        -0.04971    0.09201   -1.98437
    site 15:
        -2.34155    0.09503    0.05856
         0.09440   -2.45442   -0.07745
         0.06034   -0.12856   -2.22640
    site 16:
        -2.39902   -0.00223    0.03173
        -0.00314   -2.40720    0.04059
        -0.00439    0.00639   -1.97443
    site 17:
        -2.39565    0.00191    0.03689
         0.00198   -2.40403   -0.04360
        -0.00088    0.00231   -1.96747
    site 18:
        -2.35901   -0.09179    0.07598
        -0.10183   -2.46342    0.10631
         0.10376    0.14137   -2.21887
    site 19:
        -1.87405   -0.20936    0.07760
        -0.25844   -2.14215    0.14178
         0.13491    0.19776   -2.05626
    site 20:
        -1.85882    0.25659    0.11793
         0.25590   -2.15667   -0.19172
         0.12552   -0.21101   -2.03081
    site 21:
        -2.48566   -0.11554   -0.02774
        -0.11437   -2.36070    0.07721
        -0.06651    0.09851   -2.34092
    site 22:
        -2.37986    0.00082   -0.01001
         0.00120   -2.37375   -0.03850
         0.00226   -0.00297   -2.01222
    site 23:
        -2.38047    0.00018   -0.01209
         0.00036   -2.37537    0.04072
         0.00250    0.00119   -2.00581
    site 24:
         4.17816   -0.11480   -0.12571
        -0.13473    4.06535   -0.11175
        -0.11678   -0.14682    3.26085
    site 25:
         4.16862    0.14229   -0.14264
         0.14592    3.98857    0.24440
        -0.13619    0.24520    3.19457
    site 26:
         4.17536    0.00818   -0.01064
         0.00885    4.16987    0.00826
        -0.00012   -0.00050    2.46436
    site 27:
         4.19128   -0.09755   -0.11493
        -0.12401    4.05694   -0.14055
        -0.11000   -0.16540    3.27432
    site 28:
         4.17200   -0.00298   -0.00677
        -0.00325    4.18725    0.00014
         0.00194   -0.00470    2.46068
    site 29:
         4.16848    0.15124   -0.15493
         0.14906    3.99899    0.21018
        -0.14201    0.22433    3.18022
    site 30:
         4.16881    0.00037   -0.01742
        -0.00023    4.16115   -0.00038
        -0.00119   -0.00207    2.46672
    site 31:
         4.17549   -0.01110   -0.01194
        -0.01093    4.17439   -0.00884
         0.00137   -0.00578    2.46476
    site 32:
         2.17051    0.05924   -0.00065
         0.05683    2.19219   -0.03277
         0.00516   -0.01256    2.11309
    site 33:
         2.20584   -0.09434    0.07996
        -0.09481    2.30050   -0.14788
         0.03991   -0.07327    1.74043
    site 34:
         2.20319   -0.09345    0.00366
        -0.09186    2.21594   -0.01081
         0.01870   -0.04638    2.15331
    site 35:
         2.17623    0.08309    0.05459
         0.09389    2.27836    0.19738
         0.02457    0.10406    1.72065
    site 36:
         2.11839   -0.01435    0.01852
        -0.01236    2.04638   -0.02424
         0.01132   -0.02360    2.06607
    site 37:
         2.17450    0.09093    0.05737
         0.10477    2.26701    0.19416
         0.02143    0.10665    1.69847
    site 38:
         2.20534   -0.08393    0.07676
        -0.08377    2.31156   -0.15104
         0.04254   -0.07158    1.75722
    site 39:
         2.24544   -0.02173   -0.00258
        -0.02225    2.36466   -0.01930
         0.02518   -0.03608    2.19609
    site 40:
         0.57031   -0.03686   -0.00237
        -0.04382    0.53967   -0.01211
         0.00328   -0.00989    1.57119
    site 41:
         0.63129   -0.03755    0.00064
        -0.03755    0.67459   -0.01823
         0.00152   -0.00827    1.47273
    site 42:
         0.64068    0.03957   -0.00713
         0.04448    0.69174    0.01667
         0.00161    0.01080    1.48913
    site 43:
         0.58769    0.02907   -0.00815
         0.02936    0.55671    0.00480
        -0.00039    0.00556    1.54279
    site 44:
         0.64620    0.03907   -0.00134
         0.04461    0.69255    0.00950
         0.00586    0.00282    1.49175
    site 45:
         0.63312   -0.03600    0.00298
        -0.03612    0.67849   -0.01392
         0.00473   -0.00294    1.47544
    site 46:
         0.57497   -0.03717   -0.00472
        -0.04319    0.53775   -0.00553
        -0.00214   -0.00200    1.57253
    site 47:
         0.58144    0.02795   -0.01061
         0.02781    0.54975    0.00053
        -0.00346    0.00076    1.54521
  Z* charge neutrality: 3.581e-4 e pre-enforcement
```

The principal values of the electronic permittivity ε∞ are 5.294, 6.037 and 6.095, with a mean of 5.809. Their square roots, 2.301, 2.457 and 2.469, are the refractive indices well below the gap and above the vibrations.

The log of the vibrations tells of the spins and the U.

With spin, this code has no perturbation theory for an electric field in r²SCAN, so that is in the hybrid HSE06, without a U, on the same structure and in the same spin order.

#### Born charges

A Born charge Z*(αβ) is the dipole along α that appears for each Å that the atom moves along β, which is also the force along β in a field along α. The charges have to sum to zero over the cell. Our DFT code's raw ones missed that by 0.00036 e, which it took off itself. The printed tensors come to the following in e, for one atom of each site:

| Site | Atoms | Mean | Principal values of the symmetric part |
| --- | --- | --- | --- |
| O1 | 1 | -2.393 | -2.52 -2.44 -2.21 |
| O2 | 1 | -2.019 | -2.39 -1.93 -1.73 |
| O3 | 1 | -2.206 | -2.64 -2.14 -1.84 |
| O4 | 1 | -2.345 | -2.57 -2.29 -2.18 |
| O5 | 1 | -2.254 | -2.38 -2.37 -2.01 |
| O6 | 1 | -2.254 | -2.41 -2.39 -1.97 |
| O7 | 1 | -2.398 | -2.53 -2.45 -2.21 |
| O8 | 1 | -2.234 | -2.64 -2.22 -1.84 |
| O9 | 1 | -2.013 | -2.44 -1.89 -1.71 |
| O10 | 1 | -2.395 | -2.56 -2.42 -2.21 |
| O11 | 1 | -2.259 | -2.41 -2.39 -1.97 |
| O12 | 1 | -2.255 | -2.39 -2.38 -2.00 |
| O13 | 1 | -2.338 | -2.56 -2.30 -2.16 |
| O14 | 1 | -2.231 | -2.64 -2.22 -1.84 |
| O15 | 1 | -2.202 | -2.63 -2.13 -1.84 |
| O16 | 1 | -2.341 | -2.55 -2.29 -2.18 |
| O17 | 1 | -2.260 | -2.41 -2.40 -1.97 |
| O18 | 1 | -2.256 | -2.41 -2.40 -1.97 |
| O19 | 1 | -2.347 | -2.58 -2.30 -2.15 |
| O20 | 1 | -2.024 | -2.40 -1.94 -1.74 |
| O21 | 1 | -2.015 | -2.44 -1.90 -1.71 |
| O22 | 1 | -2.396 | -2.55 -2.42 -2.21 |
| O23 | 1 | -2.255 | -2.38 -2.37 -2.01 |
| O24 | 1 | -2.254 | -2.38 -2.38 -2.00 |
| Fe1 | 1 | 3.835 | 3.22 4.02 4.26 |
| Fe2 | 1 | 3.784 | 3.10 4.01 4.25 |
| Fe3 | 1 | 3.603 | 2.46 4.16 4.18 |
| Fe4 | 1 | 3.841 | 3.23 4.04 4.25 |
| Fe5 | 1 | 3.607 | 2.46 4.17 4.19 |
| Fe6 | 1 | 3.783 | 3.10 4.00 4.26 |
| Fe7 | 1 | 3.599 | 2.47 4.16 4.17 |
| Fe8 | 1 | 3.605 | 2.46 4.16 4.19 |
| Ni1 | 1 | 2.159 | 2.10 2.13 2.24 |
| Ni2 | 1 | 2.082 | 1.72 2.15 2.38 |
| Ni3 | 1 | 2.191 | 2.11 2.15 2.31 |
| Ni4 | 1 | 2.058 | 1.68 2.13 2.36 |
| Ni5 | 1 | 2.077 | 2.03 2.07 2.13 |
| Ni6 | 1 | 2.047 | 1.66 2.12 2.36 |
| Ni7 | 1 | 2.091 | 1.73 2.16 2.38 |
| Ni8 | 1 | 2.269 | 2.19 2.24 2.37 |
| Cu1 | 1 | 0.894 | 0.51 0.60 1.57 |
| Cu2 | 1 | 0.926 | 0.61 0.70 1.47 |
| Cu3 | 1 | 0.941 | 0.62 0.72 1.49 |
| Cu4 | 1 | 0.896 | 0.54 0.61 1.54 |
| Cu5 | 1 | 0.943 | 0.62 0.72 1.49 |
| Cu6 | 1 | 0.929 | 0.61 0.70 1.48 |
| Cu7 | 1 | 0.895 | 0.51 0.60 1.57 |
| Cu8 | 1 | 0.892 | 0.53 0.60 1.55 |

The mean Born charges are -2.25 on O (nominally -2), +3.71 on Fe (nominally +2), +2.12 on Ni (nominally +2) and +0.91 on Cu (nominally +2). A Born charge differs from the ion's own charge because electrons shift along the bonds as their lengths change. The nominal charges are only those assumed for the formula, and needn't be the ions' own.

#### The lattice's part

In a slow field the ions move too, along the modes that were calculated for the vibrations at Γ. A mode with the mass-weighted eigenvector e has the dipole p(α) = Σ Z*(αβ) e(β)/√m, summed over the atoms, and adds 4π(e²/4πε₀) p(α) p(β)/(V ω²) to the permittivity, where e²/4πε₀ = 14.400 eV Å.

For the mode that adds most, at 361 cm⁻¹ (A), |p|² is 3.80620 e²/amu, ω² is 0.47927 eV/Å²/amu and V is 515.10 Å³. So it adds 4π × 14.400 × 3.80620/(515.10 × 0.47927) = 2.790 to the trace, or 0.930 to the mean. All the real modes that carry a dipole follow.

| cm⁻¹ | Symmetry | Dipole p (e/√amu) | Δε xx | yy | zz | yz | xz | xy | Mean |
| --- | --- | --- | --- | --- | --- | --- | --- | --- | --- |
| 26.1 | A | -0.0065 -0.0072 -0.0004 | 0.006 | 0.007 | 0.000 | 0.000 | 0.000 | 0.007 | 0.004 |
| 26.3 | A | 0.0065 -0.0102 0.0001 | 0.006 | 0.014 | 0.000 | 0.000 | 0.000 | -0.009 | 0.007 |
| 56.2 | A | 0.0046 0.0008 0.0054 | 0.001 | 0.000 | 0.001 | 0.000 | 0.001 | 0.000 | 0.001 |
| 57.0 | A | 0.0024 0.0220 0.0022 | 0.000 | 0.014 | 0.000 | 0.001 | 0.000 | 0.002 | 0.005 |
| 57.1 | A | 0.0087 0.0022 0.0093 | 0.002 | 0.000 | 0.003 | 0.001 | 0.002 | 0.001 | 0.002 |
| 62.6 | A | -0.0012 -0.0022 0.0076 | 0.000 | 0.000 | 0.001 | 0.000 | 0.000 | 0.000 | 0.001 |
| 62.8 | A | -0.0001 0.0102 0.0020 | 0.000 | 0.003 | 0.000 | 0.000 | 0.000 | 0.000 | 0.001 |
| 63.7 | A | 0.0028 -0.0149 0.0003 | 0.000 | 0.005 | 0.000 | 0.000 | 0.000 | -0.001 | 0.002 |
| 64.4 | A | 0.0055 -0.0270 0.0029 | 0.001 | 0.017 | 0.000 | -0.002 | 0.000 | -0.003 | 0.006 |
| 65.3 | A | -0.0265 -0.0128 -0.0141 | 0.016 | 0.004 | 0.004 | 0.004 | 0.008 | 0.008 | 0.008 |
| 73.7 | A | 0.0055 0.0002 0.0009 | 0.001 | 0.000 | 0.000 | 0.000 | 0.000 | 0.000 | 0.000 |
| 74.5 | A | -0.0046 0.0010 -0.0001 | 0.000 | 0.000 | 0.000 | 0.000 | 0.000 | 0.000 | 0.000 |
| 76.3 | A | 0.0696 0.0093 -0.0030 | 0.079 | 0.001 | 0.000 | 0.000 | -0.003 | 0.011 | 0.027 |
| 76.7 | A | -0.0211 0.0325 0.0025 | 0.007 | 0.017 | 0.000 | 0.001 | -0.001 | -0.011 | 0.008 |
| 79.3 | A | -0.0022 -0.0013 -0.0009 | 0.000 | 0.000 | 0.000 | 0.000 | 0.000 | 0.000 | 0.000 |
| 79.8 | A | -0.0009 0.0023 -0.0005 | 0.000 | 0.000 | 0.000 | 0.000 | 0.000 | 0.000 | 0.000 |
| 93.0 | A | -0.1426 -0.0366 0.0038 | 0.225 | 0.015 | 0.000 | -0.002 | -0.006 | 0.058 | 0.080 |
| 93.3 | A | 0.0436 -0.1458 -0.0028 | 0.021 | 0.233 | 0.000 | 0.005 | -0.001 | -0.070 | 0.085 |
| 97.1 | A | -0.0034 -0.0433 -0.0018 | 0.000 | 0.019 | 0.000 | 0.001 | 0.000 | 0.001 | 0.006 |
| 98.6 | A | 0.0459 0.0044 0.0058 | 0.021 | 0.000 | 0.000 | 0.000 | 0.003 | 0.002 | 0.007 |
| 136.2 | A | 0.5047 -0.0274 -0.0338 | 1.312 | 0.004 | 0.006 | 0.005 | -0.088 | -0.071 | 0.441 |
| 141.6 | A | -0.0697 -0.3924 -0.0275 | 0.023 | 0.733 | 0.004 | 0.051 | 0.009 | 0.130 | 0.253 |
| 146.2 | A | 0.0467 0.0499 0.0028 | 0.010 | 0.011 | 0.000 | 0.001 | 0.001 | 0.010 | 0.007 |
| 147.2 | A | -0.0091 -0.0451 -0.0004 | 0.000 | 0.009 | 0.000 | 0.000 | 0.000 | 0.002 | 0.003 |
| 148.5 | A | 0.0053 0.0081 -0.0071 | 0.000 | 0.000 | 0.000 | 0.000 | 0.000 | 0.000 | 0.000 |
| 149.1 | A | 0.0131 0.0239 0.0030 | 0.001 | 0.002 | 0.000 | 0.000 | 0.000 | 0.001 | 0.001 |
| 152.5 | A | 0.0224 -0.0230 -0.0014 | 0.002 | 0.002 | 0.000 | 0.000 | 0.000 | -0.002 | 0.001 |
| 159.0 | A | -0.0005 -0.0109 -0.0045 | 0.000 | 0.000 | 0.000 | 0.000 | 0.000 | 0.000 | 0.000 |
| 159.9 | A | 0.0061 0.0050 0.0348 | 0.000 | 0.000 | 0.005 | 0.001 | 0.001 | 0.000 | 0.002 |
| 161.7 | A | -0.0051 -0.0599 0.0036 | 0.000 | 0.013 | 0.000 | -0.001 | 0.000 | 0.001 | 0.004 |
| 163.1 | A | 0.0298 -0.0056 0.0517 | 0.003 | 0.000 | 0.010 | -0.001 | 0.006 | -0.001 | 0.004 |
| 165.1 | A | -0.0332 0.0236 -0.0057 | 0.004 | 0.002 | 0.000 | 0.000 | 0.001 | -0.003 | 0.002 |
| 166.1 | A | 0.1284 -0.0051 0.0064 | 0.057 | 0.000 | 0.000 | 0.000 | 0.003 | -0.002 | 0.019 |
| 172.0 | A | 0.0182 0.0003 0.0811 | 0.001 | 0.000 | 0.021 | 0.000 | 0.005 | 0.000 | 0.007 |
| 173.8 | A | 0.0121 0.0043 -0.0148 | 0.000 | 0.000 | 0.001 | 0.000 | -0.001 | 0.000 | 0.000 |
| 177.9 | A | -0.0086 0.0035 0.0209 | 0.000 | 0.000 | 0.001 | 0.000 | -0.001 | 0.000 | 0.001 |
| 179.1 | A | 0.0029 0.0014 -0.0724 | 0.000 | 0.000 | 0.016 | 0.000 | -0.001 | 0.000 | 0.005 |
| 182.7 | A | 0.0110 -0.0097 -0.0740 | 0.000 | 0.000 | 0.016 | 0.002 | -0.002 | 0.000 | 0.005 |
| 183.8 | A | -0.0106 0.0238 -0.0099 | 0.000 | 0.002 | 0.000 | -0.001 | 0.000 | -0.001 | 0.001 |
| 185.6 | A | -0.0042 -0.0297 -0.0004 | 0.000 | 0.002 | 0.000 | 0.000 | 0.000 | 0.000 | 0.001 |
| 187.5 | A | -0.0454 0.0021 -0.0090 | 0.006 | 0.000 | 0.000 | 0.000 | 0.001 | 0.000 | 0.002 |
| 189.4 | A | -0.0156 -0.0085 0.0159 | 0.001 | 0.000 | 0.001 | 0.000 | -0.001 | 0.000 | 0.001 |
| 189.9 | A | -0.0317 0.0272 0.0589 | 0.003 | 0.002 | 0.009 | 0.004 | -0.005 | -0.002 | 0.005 |
| 190.1 | A | 0.0284 -0.0220 -0.0581 | 0.002 | 0.001 | 0.009 | 0.003 | -0.004 | -0.002 | 0.004 |
| 190.5 | A | -0.0094 0.0037 0.0165 | 0.000 | 0.000 | 0.001 | 0.000 | 0.000 | 0.000 | 0.000 |
| 191.0 | A | -0.0012 0.0006 0.0010 | 0.000 | 0.000 | 0.000 | 0.000 | 0.000 | 0.000 | 0.000 |
| 193.0 | A | -0.0143 -0.0576 0.0394 | 0.001 | 0.009 | 0.004 | -0.006 | -0.001 | 0.002 | 0.004 |
| 199.6 | A | -0.0499 0.0526 0.0829 | 0.006 | 0.007 | 0.016 | 0.010 | -0.010 | -0.006 | 0.010 |
| 201.3 | A | -0.0383 -0.0769 0.0630 | 0.003 | 0.014 | 0.009 | -0.011 | -0.006 | 0.007 | 0.009 |
| 204.2 | A | 0.0450 -0.0462 -0.0444 | 0.005 | 0.005 | 0.005 | 0.005 | -0.005 | -0.005 | 0.005 |
| 206.9 | A | 0.0326 0.0840 -0.0328 | 0.002 | 0.016 | 0.002 | -0.006 | -0.002 | 0.006 | 0.007 |
| 217.1 | A | -0.0488 -0.0141 0.0552 | 0.005 | 0.000 | 0.006 | -0.002 | -0.005 | 0.001 | 0.004 |
| 219.9 | A | 0.0088 0.0871 0.0080 | 0.000 | 0.015 | 0.000 | 0.001 | 0.000 | 0.002 | 0.005 |
| 222.8 | A | -0.0324 -0.0040 0.0337 | 0.002 | 0.000 | 0.002 | 0.000 | -0.002 | 0.000 | 0.001 |
| 268.2 | A | -0.1790 0.1754 0.0613 | 0.043 | 0.041 | 0.005 | 0.014 | -0.015 | -0.042 | 0.029 |
| 270.2 | A | -0.0970 -0.3194 0.0363 | 0.012 | 0.133 | 0.002 | -0.015 | -0.005 | 0.041 | 0.049 |
| 272.1 | A | -0.0294 -0.0375 -0.0040 | 0.001 | 0.002 | 0.000 | 0.000 | 0.000 | 0.001 | 0.001 |
| 285.4 | A | -0.0936 0.0413 -0.0017 | 0.010 | 0.002 | 0.000 | 0.000 | 0.000 | -0.005 | 0.004 |
| 292.1 | A | 0.0315 0.0153 -0.0019 | 0.001 | 0.000 | 0.000 | 0.000 | 0.000 | 0.001 | 0.000 |
| 296.5 | A | -0.2430 -0.2508 -0.0098 | 0.064 | 0.068 | 0.000 | 0.003 | 0.003 | 0.066 | 0.044 |
| 297.2 | A | 0.2244 -0.1292 0.0068 | 0.054 | 0.018 | 0.000 | -0.001 | 0.002 | -0.031 | 0.024 |
| 312.2 | A | -0.0721 -0.2167 -0.0085 | 0.005 | 0.046 | 0.000 | 0.002 | 0.001 | 0.015 | 0.017 |
| 318.7 | A | -0.6173 -0.0067 0.0649 | 0.358 | 0.000 | 0.004 | 0.000 | -0.038 | 0.004 | 0.121 |
| 319.4 | A | 0.4781 0.0161 -0.0216 | 0.214 | 0.000 | 0.000 | 0.000 | -0.010 | 0.007 | 0.072 |
| 326.5 | A | 0.1060 0.2296 0.0292 | 0.010 | 0.047 | 0.001 | 0.006 | 0.003 | 0.022 | 0.019 |
| 331.4 | A | -0.8246 0.3280 0.0626 | 0.591 | 0.094 | 0.003 | 0.018 | -0.045 | -0.235 | 0.229 |
| 331.8 | A | -0.2468 -0.7505 -0.0608 | 0.053 | 0.489 | 0.003 | 0.040 | 0.013 | 0.161 | 0.182 |
| 338.2 | A | 0.1761 0.1288 0.3707 | 0.026 | 0.014 | 0.115 | 0.040 | 0.055 | 0.019 | 0.052 |
| 339.5 | A | 0.1494 -0.3279 -0.2970 | 0.019 | 0.089 | 0.073 | 0.081 | -0.037 | -0.041 | 0.060 |
| 343.1 | A | -0.0378 -1.1457 0.1001 | 0.001 | 1.065 | 0.008 | -0.093 | -0.003 | 0.035 | 0.358 |
| 349.4 | A | 1.0386 -0.3960 0.0502 | 0.844 | 0.123 | 0.002 | -0.016 | 0.041 | -0.322 | 0.323 |
| 352.1 | A | -0.5067 -0.7766 -0.0126 | 0.198 | 0.465 | 0.000 | 0.008 | 0.005 | 0.303 | 0.221 |
| 359.1 | A | -0.3524 0.0569 -0.0183 | 0.092 | 0.002 | 0.000 | -0.001 | 0.005 | -0.015 | 0.032 |
| 361.0 | A | 1.4175 -1.3405 0.0079 | 1.473 | 1.317 | 0.000 | -0.008 | 0.008 | -1.393 | 0.930 |
| 362.2 | A | 1.2996 1.3800 -0.0015 | 1.230 | 1.387 | 0.000 | -0.001 | -0.001 | 1.306 | 0.872 |
| 363.8 | A | 0.1264 -0.2761 0.0099 | 0.012 | 0.055 | 0.000 | -0.002 | 0.001 | -0.025 | 0.022 |
| 364.0 | A | 0.3554 0.3163 0.0009 | 0.091 | 0.072 | 0.000 | 0.000 | 0.000 | 0.081 | 0.054 |
| 364.4 | A | 0.3195 0.0423 -0.0036 | 0.073 | 0.001 | 0.000 | 0.000 | -0.001 | 0.010 | 0.025 |
| 365.4 | A | 0.1467 0.2070 -0.0101 | 0.015 | 0.031 | 0.000 | -0.001 | -0.001 | 0.022 | 0.015 |
| 374.0 | A | -0.0745 0.0536 0.0540 | 0.004 | 0.002 | 0.002 | 0.002 | -0.003 | -0.003 | 0.003 |
| 375.0 | A | 0.1222 -0.2062 -0.0024 | 0.010 | 0.029 | 0.000 | 0.000 | 0.000 | -0.017 | 0.013 |
| 375.8 | A | -0.0896 0.1274 0.0256 | 0.005 | 0.011 | 0.000 | 0.002 | -0.002 | -0.008 | 0.006 |
| 376.3 | A | 0.0110 -0.0518 -0.0209 | 0.000 | 0.002 | 0.000 | 0.001 | 0.000 | 0.000 | 0.001 |
| 378.7 | A | 0.1854 0.2149 -0.0241 | 0.023 | 0.031 | 0.000 | -0.003 | -0.003 | 0.027 | 0.018 |
| 380.7 | A | 0.4221 0.1046 0.0275 | 0.117 | 0.007 | 0.000 | 0.002 | 0.008 | 0.029 | 0.042 |
| 385.7 | A | -0.0269 0.0074 0.0321 | 0.000 | 0.000 | 0.001 | 0.000 | -0.001 | 0.000 | 0.000 |
| 386.4 | A | 0.0291 0.1838 0.0022 | 0.001 | 0.022 | 0.000 | 0.000 | 0.000 | 0.003 | 0.007 |
| 388.2 | A | 0.1116 0.0454 -0.0199 | 0.008 | 0.001 | 0.000 | -0.001 | -0.001 | 0.003 | 0.003 |
| 389.7 | A | -0.0528 -0.0453 -0.0056 | 0.002 | 0.001 | 0.000 | 0.000 | 0.000 | 0.002 | 0.001 |
| 406.9 | A | 0.1248 0.0808 0.1474 | 0.009 | 0.004 | 0.013 | 0.007 | 0.011 | 0.006 | 0.008 |
| 413.9 | A | 0.1492 0.1641 0.0290 | 0.012 | 0.015 | 0.000 | 0.003 | 0.002 | 0.014 | 0.009 |
| 416.0 | A | 0.0841 -0.0509 -0.0010 | 0.004 | 0.001 | 0.000 | 0.000 | 0.000 | -0.002 | 0.002 |
| 416.6 | A | 0.1402 0.0200 0.0089 | 0.011 | 0.000 | 0.000 | 0.000 | 0.001 | 0.002 | 0.004 |
| 417.6 | A | -0.0499 0.0808 0.0361 | 0.001 | 0.004 | 0.001 | 0.002 | -0.001 | -0.002 | 0.002 |
| 418.8 | A | 0.0602 0.1070 -0.0311 | 0.002 | 0.006 | 0.001 | -0.002 | -0.001 | 0.004 | 0.003 |
| 427.8 | A | 1.1485 -0.1059 -0.1322 | 0.688 | 0.006 | 0.009 | 0.007 | -0.079 | -0.063 | 0.234 |
| 428.4 | A | 1.0079 0.6050 -0.0031 | 0.529 | 0.190 | 0.000 | -0.001 | -0.002 | 0.317 | 0.240 |
| 440.2 | A | 0.1227 0.6105 -0.0039 | 0.007 | 0.184 | 0.000 | -0.001 | 0.000 | 0.037 | 0.064 |
| 442.4 | A | -0.1273 -0.7278 0.2417 | 0.008 | 0.259 | 0.029 | -0.086 | -0.015 | 0.045 | 0.098 |
| 444.7 | A | 0.2286 -0.6813 -0.2568 | 0.025 | 0.224 | 0.032 | 0.085 | -0.028 | -0.075 | 0.094 |
| 449.0 | A | 0.0752 0.5103 0.2529 | 0.003 | 0.123 | 0.030 | 0.061 | 0.009 | 0.018 | 0.052 |
| 454.0 | A | -0.5163 0.0685 -0.0822 | 0.124 | 0.002 | 0.003 | -0.003 | 0.020 | -0.016 | 0.043 |
| 455.7 | A | 0.3936 -0.9592 -0.0160 | 0.071 | 0.423 | 0.000 | 0.007 | -0.003 | -0.174 | 0.165 |
| 458.2 | A | 0.0388 0.2210 0.2643 | 0.001 | 0.022 | 0.032 | 0.027 | 0.005 | 0.004 | 0.018 |
| 458.7 | A | 0.0473 0.0374 0.1183 | 0.001 | 0.001 | 0.006 | 0.002 | 0.003 | 0.001 | 0.003 |
| 458.9 | A | 0.0473 -0.0819 0.0430 | 0.001 | 0.003 | 0.001 | -0.002 | 0.001 | -0.002 | 0.002 |
| 459.6 | A | -0.0199 0.0181 0.1483 | 0.000 | 0.000 | 0.010 | 0.001 | -0.001 | 0.000 | 0.003 |
| 462.2 | A | -0.5174 -0.3002 -0.0245 | 0.120 | 0.040 | 0.000 | 0.003 | 0.006 | 0.069 | 0.053 |
| 477.7 | A | -0.1619 0.1059 -0.2023 | 0.011 | 0.005 | 0.017 | -0.009 | 0.014 | -0.007 | 0.011 |
| 479.8 | A | -0.6708 0.5134 0.2021 | 0.187 | 0.109 | 0.017 | 0.043 | -0.056 | -0.143 | 0.104 |
| 480.8 | A | 0.0380 -0.0776 0.4005 | 0.001 | 0.002 | 0.066 | -0.013 | 0.006 | -0.001 | 0.023 |
| 487.7 | A | 0.0394 0.0401 -0.5707 | 0.001 | 0.001 | 0.131 | -0.009 | -0.009 | 0.001 | 0.044 |
| 490.2 | A | 0.0560 -0.1052 1.8278 | 0.001 | 0.004 | 1.328 | -0.076 | 0.041 | -0.002 | 0.445 |
| 493.6 | A | 0.0895 -0.0354 1.2574 | 0.003 | 0.000 | 0.620 | -0.017 | 0.044 | -0.001 | 0.208 |
| 496.2 | A | -0.0569 0.0527 -0.8484 | 0.001 | 0.001 | 0.279 | -0.017 | 0.019 | -0.001 | 0.094 |
| 504.8 | A | 0.0806 -0.1582 -0.0294 | 0.002 | 0.009 | 0.000 | 0.002 | -0.001 | -0.005 | 0.004 |
| 505.2 | A | 0.0608 0.0142 -0.0424 | 0.001 | 0.000 | 0.001 | 0.000 | -0.001 | 0.000 | 0.001 |
| 505.8 | A | 0.0485 0.1400 -0.0670 | 0.001 | 0.007 | 0.002 | -0.004 | -0.001 | 0.003 | 0.003 |
| 532.3 | A | 0.0538 0.0041 -0.0711 | 0.001 | 0.000 | 0.002 | 0.000 | -0.001 | 0.000 | 0.001 |
| 541.5 | A | -0.0058 -0.0747 0.0154 | 0.000 | 0.002 | 0.000 | 0.000 | 0.000 | 0.000 | 0.001 |
| 555.3 | A | -0.1229 -0.3443 0.1183 | 0.005 | 0.037 | 0.004 | -0.013 | -0.005 | 0.013 | 0.015 |
| 561.8 | A | 0.2231 -0.1424 -0.1647 | 0.015 | 0.006 | 0.008 | 0.007 | -0.011 | -0.010 | 0.010 |
| 562.5 | A | -0.0447 0.0429 0.0211 | 0.001 | 0.001 | 0.000 | 0.000 | 0.000 | -0.001 | 0.000 |
| 566.5 | A | -0.0344 0.2231 0.0104 | 0.000 | 0.015 | 0.000 | 0.001 | 0.000 | -0.002 | 0.005 |
| 570.2 | A | -0.0169 0.0177 0.0061 | 0.000 | 0.000 | 0.000 | 0.000 | 0.000 | 0.000 | 0.000 |
| 586.5 | A | 0.0806 0.0298 -0.0015 | 0.002 | 0.000 | 0.000 | 0.000 | 0.000 | 0.001 | 0.001 |
| 587.2 | A | 0.0862 0.2177 -0.0128 | 0.002 | 0.013 | 0.000 | -0.001 | 0.000 | 0.005 | 0.005 |
| 589.2 | A | -0.0663 0.2406 -0.0057 | 0.001 | 0.016 | 0.000 | 0.000 | 0.000 | -0.004 | 0.006 |
| 590.5 | A | -0.1253 0.1099 0.0156 | 0.004 | 0.003 | 0.000 | 0.000 | -0.001 | -0.004 | 0.003 |
| 601.1 | A | -0.0015 -0.0567 0.0049 | 0.000 | 0.001 | 0.000 | 0.000 | 0.000 | 0.000 | 0.000 |
| 604.0 | A | 0.0289 -0.0160 -0.0110 | 0.000 | 0.000 | 0.000 | 0.000 | 0.000 | 0.000 | 0.000 |
| 629.9 | A | 0.0279 0.1083 -0.0089 | 0.000 | 0.003 | 0.000 | 0.000 | 0.000 | 0.001 | 0.001 |
| 630.4 | A | 0.0623 -0.0653 -0.0292 | 0.001 | 0.001 | 0.000 | 0.000 | 0.000 | -0.001 | 0.001 |
| 632.3 | A | 0.0181 -0.0418 -0.0139 | 0.000 | 0.000 | 0.000 | 0.000 | 0.000 | 0.000 | 0.000 |
| 638.2 | A | 0.0233 0.0164 -0.0488 | 0.000 | 0.000 | 0.001 | 0.000 | 0.000 | 0.000 | 0.000 |
| 639.0 | A | 0.0176 -0.0596 -0.0330 | 0.000 | 0.001 | 0.000 | 0.000 | 0.000 | 0.000 | 0.000 |
| 640.5 | A | -0.0175 -0.0005 0.0414 | 0.000 | 0.000 | 0.000 | 0.000 | 0.000 | 0.000 | 0.000 |
| 669.2 | A | -0.0318 -0.0049 1.3063 | 0.000 | 0.000 | 0.364 | -0.001 | -0.009 | 0.000 | 0.121 |
| 672.8 | A | 0.0612 -0.0032 -0.1256 | 0.001 | 0.000 | 0.003 | 0.000 | -0.002 | 0.000 | 0.001 |
| 678.9 | A | 0.0060 -0.1055 -0.0544 | 0.000 | 0.002 | 0.001 | 0.001 | 0.000 | 0.000 | 0.001 |
| 727.8 | A | 0.0022 -0.0445 0.0058 | 0.000 | 0.000 | 0.000 | 0.000 | 0.000 | 0.000 | 0.000 |

With ε∞, the static permittivity is:

```
15.403   0.085  -0.200
 0.085  14.705   0.144
-0.200   0.144   8.683
```

Its principal values are 8.67, 14.70 and 15.42, with a mean of 12.93, of which the lattice gives 55%. It is the value at fixed cell shape, harmonic and at 0 K.

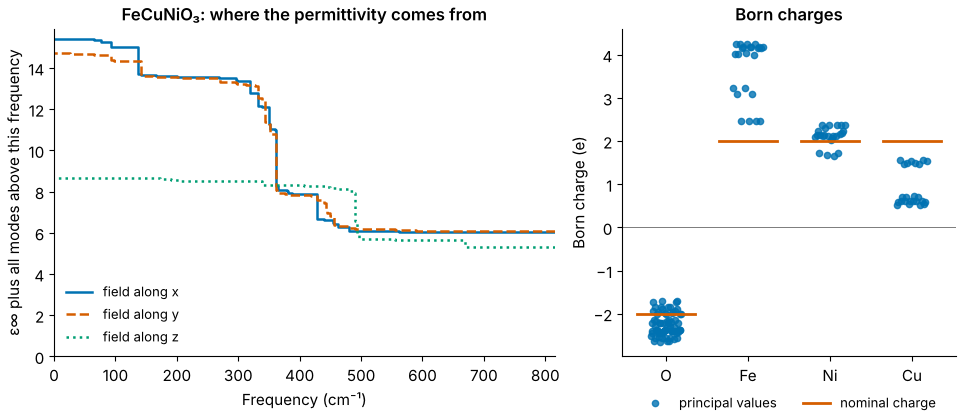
Left: the diagonal entries of the permittivity of ordering F1-4 (P1), as ε∞ plus what each real polar mode adds, summed from the highest mode down, so that they reach the static values at zero frequency. Right: the three principal values of the Born charge of each site, by element.

#### Longitudinal modes

A long longitudinal wave of polarisation carries its own field, which stiffens it. For a wave along the unit vector q, the dynamical matrix gains 4π(e²/4πε₀) (q·p)(q·p)′/(V q·ε∞·q) between any two polar modes. The table has the polar modes' frequencies in cm⁻¹, in order, without that field and for waves along each axis. A row needn't be one mode throughout, since the field mixes them.

| No field | q along x | q along y | q along z |
| --- | --- | --- | --- |
| 26.1 | 26.1 | 26.1 | 26.1 |
| 26.3 | 26.3 | 26.3 | 26.3 |
| 56.2 | 56.2 | 56.2 | 56.2 |
| 57.0 | 57.0 | 57.0 | 57.0 |
| 57.1 | 57.1 | 57.1 | 57.1 |
| 62.6 | 62.6 | 62.6 | 62.6 |
| 62.8 | 62.8 | 62.8 | 62.8 |
| 63.7 | 63.7 | 63.8 | 63.7 |
| 64.4 | 64.4 | 64.4 | 64.4 |
| 65.3 | 65.3 | 65.3 | 65.3 |
| 73.7 | 73.7 | 73.7 | 73.7 |
| 74.5 | 74.5 | 74.5 | 74.5 |
| 76.3 | 76.5 | 76.3 | 76.3 |
| 76.7 | 76.7 | 76.7 | 76.7 |
| 79.3 | 79.3 | 79.3 | 79.3 |
| 79.8 | 79.8 | 79.8 | 79.8 |
| 93.0 | 93.3 | 93.0 | 93.0 |
| 93.3 | 93.7 | 94.0 | 93.3 |
| 97.1 | 97.1 | 97.2 | 97.1 |
| 98.6 | 98.7 | 98.6 | 98.6 |
| 136.2 | 141.1 | 136.2 | 136.2 |
| 141.6 | 142.6 | 144.9 | 141.7 |
| 146.2 | 146.3 | 146.4 | 146.2 |
| 147.2 | 147.3 | 147.4 | 147.2 |
| 148.5 | 148.5 | 148.5 | 148.5 |
| 149.1 | 149.1 | 149.1 | 149.1 |
| 152.5 | 152.5 | 152.5 | 152.5 |
| 159.0 | 159.0 | 159.0 | 159.0 |
| 159.9 | 159.9 | 159.9 | 160.0 |
| 161.7 | 161.7 | 161.8 | 161.7 |
| 163.1 | 163.1 | 163.1 | 163.2 |
| 165.1 | 165.1 | 165.1 | 165.1 |
| 166.1 | 166.5 | 166.1 | 166.1 |
| 172.0 | 172.0 | 172.0 | 172.2 |
| 173.8 | 173.8 | 173.8 | 173.8 |
| 177.9 | 177.9 | 177.9 | 177.9 |
| 179.1 | 179.1 | 179.1 | 179.2 |
| 182.7 | 182.7 | 182.7 | 182.8 |
| 183.8 | 183.8 | 183.8 | 183.8 |
| 185.6 | 185.6 | 185.6 | 185.6 |
| 187.5 | 187.5 | 187.5 | 187.5 |
| 189.4 | 189.4 | 189.4 | 189.4 |
| 189.9 | 189.9 | 189.9 | 190.0 |
| 190.1 | 190.2 | 190.2 | 190.3 |
| 190.5 | 190.5 | 190.5 | 190.5 |
| 191.0 | 191.0 | 191.0 | 191.0 |
| 193.0 | 193.0 | 193.1 | 193.1 |
| 199.6 | 199.7 | 199.7 | 199.8 |
| 201.3 | 201.3 | 201.4 | 201.4 |
| 204.2 | 204.2 | 204.2 | 204.3 |
| 206.9 | 206.9 | 207.0 | 206.9 |
| 217.1 | 217.1 | 217.1 | 217.1 |
| 219.9 | 219.9 | 220.0 | 219.9 |
| 222.8 | 222.8 | 222.8 | 222.8 |
| 268.2 | 268.4 | 268.3 | 268.2 |
| 270.2 | 270.3 | 271.1 | 270.2 |
| 272.1 | 272.1 | 272.1 | 272.1 |
| 285.4 | 285.5 | 285.4 | 285.4 |
| 292.1 | 292.1 | 292.1 | 292.1 |
| 296.5 | 296.7 | 296.8 | 296.5 |
| 297.2 | 297.6 | 297.4 | 297.2 |
| 312.2 | 312.2 | 312.4 | 312.2 |
| 318.7 | 319.1 | 318.7 | 318.7 |
| 319.4 | 321.2 | 319.4 | 319.4 |
| 326.5 | 326.5 | 326.6 | 326.5 |
| 331.4 | 331.7 | 331.5 | 331.4 |
| 331.8 | 334.2 | 333.5 | 331.8 |
| 338.2 | 338.4 | 338.3 | 338.8 |
| 339.5 | 339.6 | 339.6 | 341.5 |
| 343.1 | 343.1 | 346.3 | 343.4 |
| 349.4 | 351.1 | 349.8 | 349.4 |
| 352.1 | 353.2 | 353.8 | 352.1 |
| 359.1 | 359.2 | 359.1 | 359.1 |
| 361.0 | 361.6 | 361.6 | 361.0 |
| 362.2 | 363.8 | 363.8 | 362.2 |
| 363.8 | 363.9 | 363.9 | 363.8 |
| 364.0 | 364.3 | 364.4 | 364.0 |
| 364.4 | 365.4 | 365.3 | 364.4 |
| 365.4 | 374.0 | 374.0 | 365.4 |
| 374.0 | 374.9 | 374.8 | 374.0 |
| 375.0 | 375.8 | 375.8 | 375.0 |
| 375.8 | 376.3 | 376.3 | 375.8 |
| 376.3 | 378.5 | 378.5 | 376.3 |
| 378.7 | 380.0 | 380.7 | 378.7 |
| 380.7 | 385.7 | 385.7 | 380.7 |
| 385.7 | 386.4 | 386.2 | 385.7 |
| 386.4 | 388.1 | 388.1 | 386.4 |
| 388.2 | 389.7 | 389.7 | 388.2 |
| 389.7 | 402.7 | 406.3 | 389.7 |
| 406.9 | 407.3 | 408.7 | 407.1 |
| 413.9 | 414.1 | 414.6 | 413.9 |
| 416.0 | 416.0 | 416.1 | 416.0 |
| 416.6 | 416.8 | 416.6 | 416.6 |
| 417.6 | 417.6 | 417.7 | 417.6 |
| 418.8 | 418.8 | 419.0 | 418.8 |
| 427.8 | 428.2 | 427.9 | 428.0 |
| 428.4 | 440.1 | 431.3 | 428.4 |
| 440.2 | 442.3 | 440.9 | 440.2 |
| 442.4 | 444.3 | 443.6 | 442.6 |
| 444.7 | 448.9 | 447.8 | 445.0 |
| 449.0 | 450.7 | 452.0 | 449.3 |
| 454.0 | 455.2 | 454.0 | 454.0 |
| 455.7 | 458.2 | 458.1 | 455.7 |
| 458.2 | 458.7 | 458.7 | 458.4 |
| 458.7 | 458.9 | 458.9 | 458.8 |
| 458.9 | 459.6 | 459.6 | 458.9 |
| 459.6 | 460.5 | 461.9 | 459.7 |
| 462.2 | 475.2 | 477.1 | 462.2 |
| 477.7 | 477.9 | 478.0 | 477.7 |
| 479.8 | 480.8 | 480.8 | 479.9 |
| 480.8 | 487.7 | 487.7 | 481.1 |
| 487.7 | 490.2 | 490.1 | 487.9 |
| 490.2 | 493.6 | 493.6 | 492.5 |
| 493.6 | 496.1 | 496.1 | 495.7 |
| 496.2 | 504.6 | 504.2 | 504.8 |
| 504.8 | 505.1 | 505.2 | 505.1 |
| 505.2 | 505.8 | 505.6 | 505.8 |
| 505.8 | 532.2 | 532.3 | 532.3 |
| 532.3 | 541.5 | 540.8 | 541.5 |
| 541.5 | 553.1 | 545.8 | 554.9 |
| 555.3 | 558.2 | 560.6 | 560.8 |
| 561.8 | 562.5 | 562.5 | 562.5 |
| 562.5 | 566.4 | 564.3 | 566.5 |
| 566.5 | 570.1 | 570.2 | 570.2 |
| 570.2 | 578.2 | 576.9 | 580.3 |
| 586.5 | 586.7 | 586.5 | 586.5 |
| 587.2 | 588.0 | 588.0 | 587.2 |
| 589.2 | 589.5 | 590.3 | 589.2 |
| 590.5 | 594.6 | 599.9 | 590.5 |
| 601.1 | 601.1 | 603.1 | 601.1 |
| 604.0 | 604.1 | 604.2 | 604.0 |
| 629.9 | 629.9 | 630.2 | 629.9 |
| 630.4 | 630.6 | 630.9 | 630.4 |
| 632.3 | 632.3 | 632.4 | 632.3 |
| 638.2 | 638.2 | 638.2 | 638.2 |
| 639.0 | 639.0 | 639.2 | 639.0 |
| 640.5 | 640.5 | 640.5 | 640.5 |
| 669.2 | 669.3 | 669.2 | 672.8 |
| 672.8 | 672.9 | 672.8 | 678.9 |
| 678.9 | 678.9 | 679.2 | 711.3 |
| 727.8 | 727.8 | 727.8 | 727.8 |

The Lyddane–Sachs–Teller relation checks the bookkeeping: the product of the squared frequencies with the field, over that without it, has to equal ε(0)/ε∞ along q. Along x the product is 2.548, and 15.403/6.045 = 2.548. Along y the product is 2.416, and 14.705/6.086 = 2.416. Along z the product is 1.640, and 8.683/5.295 = 1.640.

Over all directions the highest polar vibration reaches 728 cm⁻¹, against 728 without the field.

#### Error bars

The response was calculated again on the same structure on a mesh of 3×3×1, to see how much rests on the k-points. That run printed:

```
  ε∞ (high-frequency dielectric tensor):
        5.984832    -0.022017    -0.013235
       -0.022015     6.042787     0.000080
       -0.013230     0.000072     5.263745
  Born effective charges Z* (e; rows j = field, columns β = displacement):
    site 0:
        -2.46998    0.09185   -0.04032
         0.10017   -2.35433   -0.09568
        -0.08487   -0.08961   -2.35417
    site 1:
        -1.87211   -0.21104    0.07787
        -0.26139   -2.14197    0.14201
         0.12631    0.18884   -2.04447
    site 2:
        -2.47225   -0.28337   -0.08523
        -0.28690   -2.15909    0.16772
        -0.05512    0.09254   -1.98746
    site 3:
        -2.34836    0.10644    0.06065
         0.10557   -2.46255   -0.09218
         0.08246   -0.11603   -2.22316
    site 4:
        -2.37593    0.00588   -0.01048
         0.00669   -2.37665   -0.03598
        -0.00211    0.00568   -2.01403
    site 5:
        -2.39625    0.00720    0.03386
         0.00697   -2.39886   -0.04387
        -0.00153    0.00441   -1.97038
    site 6:
        -2.48690    0.08697   -0.05049
         0.09673   -2.35800   -0.08305
        -0.07223   -0.12325   -2.34965
    site 7:
        -2.45388    0.24912   -0.05098
         0.31124   -2.21653   -0.20982
        -0.07950   -0.15719   -2.03212
    site 8:
        -1.86306    0.26265    0.12334
         0.26086   -2.15664   -0.18998
         0.11937   -0.20840   -2.02036
    site 9:
        -2.49392   -0.11035   -0.03365
        -0.11030   -2.35752    0.07141
        -0.05422    0.11937   -2.33407
    site 10:
        -2.40012   -0.00735    0.03255
        -0.00721   -2.40361    0.03907
         0.00176   -0.00297   -1.97731
    site 11:
        -2.38167   -0.00459   -0.01436
        -0.00464   -2.38239    0.04112
        -0.00106   -0.00077   -2.00625
    site 12:
        -2.34253   -0.08223    0.07917
        -0.09071   -2.45145    0.08619
         0.07983    0.16450   -2.22056
    site 13:
        -2.45821    0.23946   -0.05423
         0.30042   -2.20537   -0.20634
        -0.06358   -0.16249   -2.03124
    site 14:
        -2.47744   -0.27475   -0.08805
        -0.26978   -2.14386    0.16656
        -0.04952    0.09150   -1.98466
    site 15:
        -2.34183    0.09470    0.05796
         0.09421   -2.45444   -0.07715
         0.06026   -0.12827   -2.22559
    site 16:
        -2.39967   -0.00216    0.03231
        -0.00313   -2.40814    0.04016
        -0.00440    0.00624   -1.97690
    site 17:
        -2.39635    0.00198    0.03744
         0.00194   -2.40480   -0.04328
        -0.00096    0.00229   -1.97021
    site 18:
        -2.35944   -0.09162    0.07505
        -0.10172   -2.46375    0.10658
         0.10329    0.14131   -2.21816
    site 19:
        -1.87442   -0.20894    0.07728
        -0.25814   -2.14250    0.14178
         0.13499    0.19758   -2.05703
    site 20:
        -1.85957    0.25628    0.11821
         0.25578   -2.15714   -0.19183
         0.12559   -0.21065   -2.03140
    site 21:
        -2.48576   -0.11508   -0.02848
        -0.11403   -2.36121    0.07772
        -0.06640    0.09843   -2.34041
    site 22:
        -2.38067    0.00083   -0.00925
         0.00123   -2.37478   -0.03798
         0.00220   -0.00276   -2.01460
    site 23:
        -2.38133    0.00010   -0.01132
         0.00039   -2.37637    0.04044
         0.00239    0.00131   -2.00836
    site 24:
         4.17786   -0.11466   -0.12482
        -0.13471    4.06568   -0.11183
        -0.11652   -0.14664    3.25983
    site 25:
         4.16821    0.14155   -0.14190
         0.14535    3.98925    0.24401
        -0.13603    0.24506    3.19315
    site 26:
         4.17696    0.00803   -0.01127
         0.00868    4.17175    0.00818
         0.00012   -0.00040    2.46790
    site 27:
         4.19099   -0.09745   -0.11377
        -0.12395    4.05743   -0.14073
        -0.10967   -0.16515    3.27306
    site 28:
         4.17376   -0.00297   -0.00742
        -0.00323    4.18887    0.00012
         0.00216   -0.00467    2.46434
    site 29:
         4.16794    0.15060   -0.15409
         0.14861    3.99959    0.20990
        -0.14180    0.22437    3.17872
    site 30:
         4.17053    0.00033   -0.01805
        -0.00022    4.16332   -0.00039
        -0.00103   -0.00213    2.47008
    site 31:
         4.17708   -0.01089   -0.01255
        -0.01076    4.17627   -0.00881
         0.00155   -0.00593    2.46826
    site 32:
         2.17107    0.05929   -0.00012
         0.05680    2.19235   -0.03302
         0.00494   -0.01261    2.11236
    site 33:
         2.20654   -0.09438    0.07997
        -0.09483    2.30120   -0.14791
         0.03971   -0.07315    1.74069
    site 34:
         2.20376   -0.09343    0.00421
        -0.09178    2.21610   -0.01102
         0.01845   -0.04625    2.15252
    site 35:
         2.17676    0.08295    0.05489
         0.09376    2.27896    0.19713
         0.02448    0.10395    1.72071
    site 36:
         2.11916   -0.01433    0.01885
        -0.01235    2.04663   -0.02450
         0.01097   -0.02359    2.06560
    site 37:
         2.17526    0.09081    0.05763
         0.10468    2.26778    0.19381
         0.02135    0.10657    1.69907
    site 38:
         2.20596   -0.08391    0.07690
        -0.08376    2.31211   -0.15112
         0.04239   -0.07137    1.75745
    site 39:
         2.24585   -0.02172   -0.00190
        -0.02220    2.36469   -0.01952
         0.02488   -0.03602    2.19516
    site 40:
         0.57031   -0.03672   -0.00301
        -0.04370    0.53959   -0.01233
         0.00315   -0.00995    1.57273
    site 41:
         0.63076   -0.03741    0.00007
        -0.03744    0.67433   -0.01826
         0.00158   -0.00834    1.47424
    site 42:
         0.64041    0.03948   -0.00753
         0.04440    0.69147    0.01674
         0.00163    0.01078    1.49087
    site 43:
         0.58760    0.02897   -0.00902
         0.02932    0.55657    0.00515
        -0.00040    0.00547    1.54434
    site 44:
         0.64575    0.03896   -0.00163
         0.04451    0.69234    0.00953
         0.00595    0.00292    1.49360
    site 45:
         0.63269   -0.03596    0.00248
        -0.03608    0.67802   -0.01393
         0.00479   -0.00299    1.47697
    site 46:
         0.57493   -0.03705   -0.00528
        -0.04310    0.53781   -0.00566
        -0.00209   -0.00222    1.57419
    site 47:
         0.58153    0.02789   -0.01147
         0.02776    0.54980    0.00083
        -0.00348    0.00068    1.54670
  Z* charge neutrality: 4.309e-4 e pre-enforcement
```

Its mean ε∞ is 5.7638, and its Born charges differ from the first run's by at most 0.004 e. Our DFT code warns that this run's mesh is coarse for a field.

The mean of ε∞ is 5.81 ± 0.05. Worked out again, it changes by 0.045 with the field's response from the other k-mesh.

The mean static permittivity is 12.93 ± 0.06. Worked out again, it changes by 0.032 with every frequency raised by 0.20%, as the tests moved the first frozen mode, with its noise added in quadrature; by 0.043 with the field's response from the other k-mesh. In quadrature those give 0.053.

The error bars are numerical, and rounded up. They leave out the functional's own error, which is usually the larger, and all effects of temperature.

### Ordering F1-1 (P2_1/m)

#### The electrons' response

A steady field polarises the electrons while the nuclei stay where they are. Density-functional perturbation theory gives that response, local fields included, here in HSE06 in our DFT code, starting from a mesh of 7×4×2 k-points. The cell is the one that was relaxed for the vibrations, in r²SCAN+rVV10 with a Hubbard U of 9.79 eV on Cu, 3.96 eV on Fe and 4.46 eV on Ni, and the axes are its Cartesian ones. The gap in this run is 1.89 eV. Our DFT code warns that this mesh is coarse for a field, which can put ε∞ off by several percent.

It printed the following, with the sites numbered from 0 in the order O1, O2, O3, O4, O5, O6, O7, O8, O9, O10, O11, O12, Fe1, Fe2, Fe3, Fe4, Ni1, Ni2, Ni3, Ni4, Cu1, Cu2, Cu3, Cu4.

```
  ε∞ (high-frequency dielectric tensor):
        6.107106     0.000000     0.052095
        0.000000     6.035614     0.000000
        0.052083     0.000000     5.300309
  Born effective charges Z* (e; rows j = field, columns β = displacement):
    site 0:
        -2.51316    0.00000   -0.13128
        -0.00000   -2.28326    0.00000
        -0.12263    0.00000   -2.23083
    site 1:
        -1.99645    0.00000    0.18741
         0.00000   -2.64142    0.00000
         0.11580    0.00000   -2.00547
    site 2:
        -2.31009    0.00000   -0.25590
         0.00000   -1.71186    0.00000
        -0.24451    0.00000   -2.02817
    site 3:
        -2.29273    0.00000    0.06565
        -0.00000   -2.56775    0.00000
         0.10821    0.00000   -2.33638
    site 4:
        -2.41554    0.00000   -0.08479
        -0.00000   -2.39269    0.00000
        -0.00240    0.00000   -1.98234
    site 5:
        -2.36964    0.00000    0.04044
        -0.00000   -2.38496    0.00000
         0.00244    0.00000   -2.00690
    site 6:
        -2.29369    0.00000    0.06763
        -0.00000   -2.56989    0.00000
         0.10448    0.00000   -2.33639
    site 7:
        -2.51284    0.00000   -0.12947
        -0.00000   -2.28309    0.00000
        -0.12604    0.00000   -2.22873
    site 8:
        -2.31393    0.00000   -0.25639
         0.00000   -1.70958    0.00000
        -0.25373    0.00000   -2.03922
    site 9:
        -1.99478   -0.00000    0.19128
        -0.00000   -2.63290    0.00000
         0.11002    0.00000   -1.99348
    site 10:
        -2.37280    0.00000    0.04501
         0.00000   -2.38808    0.00000
         0.00629    0.00000   -2.02118
    site 11:
        -2.41493    0.00000   -0.08005
         0.00000   -2.39081    0.00000
         0.00008    0.00000   -1.97046
    site 12:
         3.91697   -0.00000    0.28670
        -0.00000    4.26854   -0.00000
         0.26924   -0.00000    3.19249
    site 13:
         3.91303    0.00000    0.28432
        -0.00000    4.25891   -0.00000
         0.26567   -0.00000    3.18152
    site 14:
         4.16799   -0.00000    0.02286
         0.00000    4.17528   -0.00000
        -0.00223   -0.00000    2.47156
    site 15:
         4.18526    0.00000    0.01784
        -0.00000    4.17519   -0.00000
        -0.00381   -0.00000    2.46985
    site 16:
         2.21343    0.00000   -0.00448
        -0.00000    2.17516   -0.00000
        -0.02988   -0.00000    2.13405
    site 17:
         2.35521    0.00000   -0.14659
         0.00000    2.15168   -0.00000
        -0.08148   -0.00000    1.76352
    site 18:
         2.35443   -0.00000   -0.14679
         0.00000    2.15313   -0.00000
        -0.08249   -0.00000    1.75828
    site 19:
         2.21483    0.00000   -0.00471
        -0.00000    2.17581   -0.00000
        -0.02868   -0.00000    2.13380
    site 20:
         0.70223    0.00000   -0.00152
         0.00000    0.61292   -0.00000
        -0.00390   -0.00000    1.49136
    site 21:
         0.54076    0.00000    0.01973
        -0.00000    0.59964   -0.00000
         0.00487   -0.00000    1.54587
    site 22:
         0.54031   -0.00000    0.01837
        -0.00000    0.60020   -0.00000
         0.00101   -0.00000    1.55716
    site 23:
         0.69611   -0.00000   -0.00528
        -0.00000    0.60983   -0.00000
        -0.00634   -0.00000    1.48008
  Z* charge neutrality: 2.223e-4 e pre-enforcement
```

The principal values of the electronic permittivity ε∞ are 5.297, 6.036 and 6.110, with a mean of 5.814. Their square roots, 2.302, 2.457 and 2.472, are the refractive indices well below the gap and above the vibrations.

The log of the vibrations tells of the spins and the U.

With spin, this code has no perturbation theory for an electric field in r²SCAN, so that is in the hybrid HSE06, without a U, on the same structure and in the same spin order.

#### Born charges

A Born charge Z*(αβ) is the dipole along α that appears for each Å that the atom moves along β, which is also the force along β in a field along α. The charges have to sum to zero over the cell. Our DFT code's raw ones missed that by 0.00022 e, which it took off itself. Averaged over the symmetry, they are as follows in e, for one atom of each site:

| Site | Atoms | xx | xy | xz | yx | yy | yz | zx | zy | zz | Mean | Principal values of the symmetric part |
| --- | --- | --- | --- | --- | --- | --- | --- | --- | --- | --- | --- | --- |
| O1 | 2 | -2.513 | 0.000 | -0.130 | 0.000 | -2.283 | 0.000 | -0.124 | 0.000 | -2.230 | -2.342 | -2.56 -2.28 -2.18 |
| O2 | 2 | -1.996 | 0.000 | 0.189 | 0.000 | -2.637 | 0.000 | 0.113 | 0.000 | -1.999 | -2.211 | -2.64 -2.15 -1.85 |
| O3 | 2 | -2.312 | 0.000 | -0.256 | 0.000 | -1.711 | 0.000 | -0.249 | 0.000 | -2.034 | -2.019 | -2.46 -1.88 -1.71 |
| O4 | 2 | -2.293 | 0.000 | 0.067 | 0.000 | -2.569 | 0.000 | 0.106 | 0.000 | -2.336 | -2.399 | -2.57 -2.40 -2.23 |
| O5 | 2 | -2.415 | 0.000 | -0.082 | 0.000 | -2.392 | 0.000 | -0.001 | 0.000 | -1.976 | -2.261 | -2.42 -2.39 -1.97 |
| O6 | 2 | -2.371 | 0.000 | 0.043 | 0.000 | -2.387 | 0.000 | 0.004 | 0.000 | -2.014 | -2.257 | -2.39 -2.37 -2.01 |
| Fe1 | 2 | 3.915 | 0.000 | 0.286 | 0.000 | 4.264 | 0.000 | 0.267 | 0.000 | 3.187 | 3.789 | 3.09 4.01 4.26 |
| Fe3 | 2 | 4.177 | 0.000 | 0.020 | 0.000 | 4.175 | 0.000 | -0.003 | 0.000 | 2.471 | 3.608 | 2.47 4.18 4.18 |
| Ni1 | 2 | 2.214 | 0.000 | -0.005 | 0.000 | 2.175 | 0.000 | -0.029 | 0.000 | 2.134 | 2.175 | 2.13 2.18 2.22 |
| Ni2 | 2 | 2.355 | 0.000 | -0.147 | 0.000 | 2.152 | 0.000 | -0.082 | 0.000 | 1.761 | 2.089 | 1.74 2.15 2.38 |
| Cu1 | 2 | 0.699 | 0.000 | -0.003 | 0.000 | 0.611 | 0.000 | -0.005 | 0.000 | 1.486 | 0.932 | 0.61 0.70 1.49 |
| Cu2 | 2 | 0.541 | 0.000 | 0.019 | 0.000 | 0.600 | 0.000 | 0.003 | 0.000 | 1.552 | 0.897 | 0.54 0.60 1.55 |

The mean Born charges are -2.25 on O (nominally -2), +3.70 on Fe (nominally +2), +2.13 on Ni (nominally +2) and +0.91 on Cu (nominally +2). A Born charge differs from the ion's own charge because electrons shift along the bonds as their lengths change. The nominal charges are only those assumed for the formula, and needn't be the ions' own.

#### The lattice's part

In a slow field the ions move too, along the modes that were calculated for the vibrations at Γ. A mode with the mass-weighted eigenvector e has the dipole p(α) = Σ Z*(αβ) e(β)/√m, summed over the atoms, and adds 4π(e²/4πε₀) p(α) p(β)/(V ω²) to the permittivity, where e²/4πε₀ = 14.400 eV Å.

For the mode that adds most, at 361 cm⁻¹ (Bu), |p|² is 2.03520 e²/amu, ω² is 0.48040 eV/Å²/amu and V is 257.58 Å³. So it adds 4π × 14.400 × 2.03520/(257.58 × 0.48040) = 2.976 to the trace, or 0.992 to the mean. All the real modes that carry a dipole follow.

| cm⁻¹ | Symmetry | Dipole p (e/√amu) | Δε xx | yy | zz | yz | xz | xy | Mean |
| --- | --- | --- | --- | --- | --- | --- | --- | --- | --- |
| 26.2 | Au | 0.0000 -0.0053 0.0000 | 0.000 | 0.008 | 0.000 | 0.000 | 0.000 | 0.000 | 0.003 |
| 26.2 | Bu | -0.0092 0.0000 -0.0001 | 0.023 | 0.000 | 0.000 | 0.000 | 0.000 | 0.000 | 0.008 |
| 64.5 | Bu | -0.0184 0.0000 0.0118 | 0.015 | 0.000 | 0.006 | 0.000 | -0.010 | 0.000 | 0.007 |
| 76.1 | Au | 0.0000 -0.0553 0.0000 | 0.000 | 0.101 | 0.000 | 0.000 | 0.000 | 0.000 | 0.034 |
| 93.0 | Au | 0.0000 0.1027 0.0000 | 0.000 | 0.233 | 0.000 | 0.000 | 0.000 | 0.000 | 0.078 |
| 93.4 | Bu | -0.1113 0.0000 -0.0061 | 0.271 | 0.000 | 0.001 | 0.000 | 0.015 | 0.000 | 0.091 |
| 136.8 | Au | 0.0000 -0.4001 0.0000 | 0.000 | 1.634 | 0.000 | 0.000 | 0.000 | 0.000 | 0.545 |
| 144.7 | Bu | 0.2425 0.0000 0.0474 | 0.536 | 0.000 | 0.021 | 0.000 | 0.105 | 0.000 | 0.186 |
| 161.0 | Bu | 0.0178 0.0000 -0.0050 | 0.002 | 0.000 | 0.000 | 0.000 | -0.001 | 0.000 | 0.001 |
| 165.9 | Au | 0.0000 -0.1177 0.0000 | 0.000 | 0.096 | 0.000 | 0.000 | 0.000 | 0.000 | 0.032 |
| 177.6 | Bu | 0.0169 0.0000 0.0813 | 0.002 | 0.000 | 0.040 | 0.000 | 0.008 | 0.000 | 0.014 |
| 199.1 | Bu | 0.1503 0.0000 0.1145 | 0.109 | 0.000 | 0.063 | 0.000 | 0.083 | 0.000 | 0.057 |
| 284.3 | Bu | -0.1283 0.0000 0.0071 | 0.039 | 0.000 | 0.000 | 0.000 | -0.002 | 0.000 | 0.013 |
| 305.3 | Au | 0.0000 0.8571 0.0000 | 0.000 | 1.505 | 0.000 | 0.000 | 0.000 | 0.000 | 0.502 |
| 322.9 | Bu | 0.2906 0.0000 0.1074 | 0.155 | 0.000 | 0.021 | 0.000 | 0.057 | 0.000 | 0.059 |
| 335.7 | Bu | -0.7305 0.0000 -0.2355 | 0.905 | 0.000 | 0.094 | 0.000 | 0.292 | 0.000 | 0.333 |
| 343.2 | Bu | -0.9150 0.0000 0.2392 | 1.358 | 0.000 | 0.093 | 0.000 | -0.355 | 0.000 | 0.484 |
| 361.1 | Au | 0.0000 -1.0180 0.0000 | 0.000 | 1.518 | 0.000 | 0.000 | 0.000 | 0.000 | 0.506 |
| 361.4 | Bu | -1.4266 0.0000 0.0030 | 2.976 | 0.000 | 0.000 | 0.000 | -0.006 | 0.000 | 0.992 |
| 363.3 | Au | 0.0000 -1.3071 0.0000 | 0.000 | 2.473 | 0.000 | 0.000 | 0.000 | 0.000 | 0.824 |
| 366.0 | Au | 0.0000 0.4930 0.0000 | 0.000 | 0.347 | 0.000 | 0.000 | 0.000 | 0.000 | 0.116 |
| 376.6 | Bu | 0.3095 0.0000 0.0691 | 0.129 | 0.000 | 0.006 | 0.000 | 0.029 | 0.000 | 0.045 |
| 428.9 | Au | 0.0000 1.2214 0.0000 | 0.000 | 1.549 | 0.000 | 0.000 | 0.000 | 0.000 | 0.516 |
| 450.6 | Bu | -1.2618 0.0000 -0.2125 | 1.498 | 0.000 | 0.042 | 0.000 | 0.252 | 0.000 | 0.514 |
| 460.2 | Au | 0.0000 -0.5954 0.0000 | 0.000 | 0.320 | 0.000 | 0.000 | 0.000 | 0.000 | 0.107 |
| 489.2 | Bu | 0.1190 0.0000 -1.6973 | 0.011 | 0.000 | 2.299 | 0.000 | -0.161 | 0.000 | 0.770 |
| 498.2 | Bu | -0.1294 0.0000 0.5924 | 0.013 | 0.000 | 0.270 | 0.000 | -0.059 | 0.000 | 0.094 |
| 504.7 | Bu | -0.2457 0.0000 -0.1242 | 0.045 | 0.000 | 0.012 | 0.000 | 0.023 | 0.000 | 0.019 |
| 565.0 | Bu | 0.3648 0.0000 0.1061 | 0.080 | 0.000 | 0.007 | 0.000 | 0.023 | 0.000 | 0.029 |
| 588.3 | Bu | 0.2733 0.0000 0.0170 | 0.041 | 0.000 | 0.000 | 0.000 | 0.003 | 0.000 | 0.014 |
| 629.3 | Bu | 0.1432 0.0000 0.0438 | 0.010 | 0.000 | 0.001 | 0.000 | 0.003 | 0.000 | 0.004 |
| 669.2 | Bu | -0.0317 0.0000 -0.9029 | 0.000 | 0.000 | 0.348 | 0.000 | 0.012 | 0.000 | 0.116 |
| 673.0 | Bu | -0.0942 0.0000 -0.2191 | 0.004 | 0.000 | 0.020 | 0.000 | 0.009 | 0.000 | 0.008 |

With ε∞, the static permittivity is:

```
14.330   0.000   0.372
 0.000  15.819   0.000
 0.372   0.000   8.645
```

Its principal values are 8.62, 14.35 and 15.82, with a mean of 12.93, of which the lattice gives 55%. It is the value at fixed cell shape, harmonic and at 0 K.

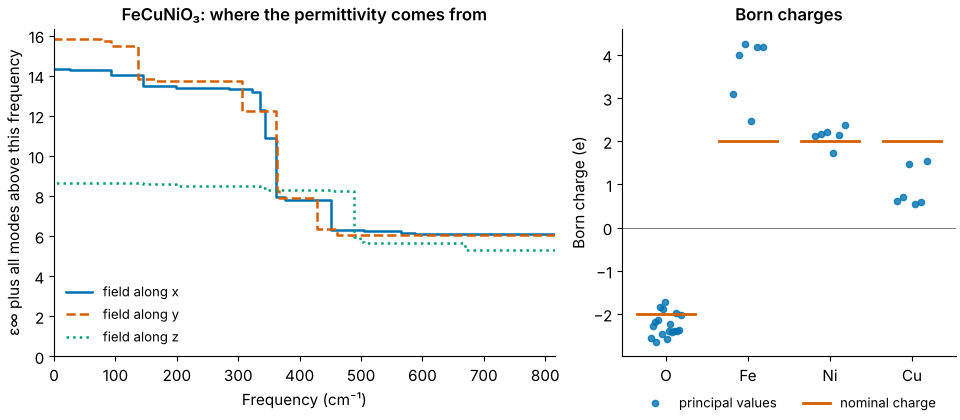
Left: the diagonal entries of the permittivity of ordering F1-1 (P2_1/m), as ε∞ plus what each real polar mode adds, summed from the highest mode down, so that they reach the static values at zero frequency. Right: the three principal values of the Born charge of each site, by element.

#### Longitudinal modes

A long longitudinal wave of polarisation carries its own field, which stiffens it. For a wave along the unit vector q, the dynamical matrix gains 4π(e²/4πε₀) (q·p)(q·p)′/(V q·ε∞·q) between any two polar modes. The table has the polar modes' frequencies in cm⁻¹, in order, without that field and for waves along each axis. A row needn't be one mode throughout, since the field mixes them.

| No field | q along x | q along y | q along z |
| --- | --- | --- | --- |
| 26.2 | 26.2 | 26.2 | 26.2 |
| 26.2 | 26.3 | 26.2 | 26.2 |
| 64.5 | 64.6 | 64.5 | 64.5 |
| 76.1 | 76.1 | 76.3 | 76.1 |
| 93.0 | 93.0 | 93.4 | 93.0 |
| 93.4 | 94.2 | 93.6 | 93.4 |
| 136.8 | 136.8 | 143.9 | 136.8 |
| 144.7 | 147.3 | 144.7 | 144.9 |
| 161.0 | 161.0 | 161.0 | 161.0 |
| 165.9 | 165.9 | 166.5 | 165.9 |
| 177.6 | 177.7 | 177.6 | 178.0 |
| 199.1 | 199.8 | 199.1 | 199.8 |
| 284.3 | 284.5 | 284.3 | 284.3 |
| 305.3 | 305.3 | 313.8 | 305.3 |
| 322.9 | 323.4 | 322.9 | 323.2 |
| 335.7 | 337.7 | 335.7 | 336.9 |
| 343.2 | 348.8 | 343.2 | 344.9 |
| 361.1 | 361.1 | 361.4 | 361.1 |
| 361.4 | 363.3 | 361.9 | 361.4 |
| 363.3 | 366.0 | 365.7 | 363.3 |
| 366.0 | 375.9 | 376.6 | 366.0 |
| 376.6 | 412.2 | 403.2 | 376.7 |
| 428.9 | 428.9 | 450.6 | 428.9 |
| 450.6 | 460.2 | 455.3 | 451.0 |
| 460.2 | 488.8 | 489.2 | 460.2 |
| 489.2 | 497.5 | 498.2 | 497.2 |
| 498.2 | 502.7 | 504.7 | 504.6 |
| 504.7 | 545.6 | 565.0 | 563.8 |
| 565.0 | 578.7 | 576.3 | 579.9 |
| 588.3 | 604.2 | 588.3 | 588.4 |
| 629.3 | 631.7 | 629.3 | 629.4 |
| 669.2 | 669.3 | 669.2 | 672.8 |
| 673.0 | 673.6 | 673.0 | 711.4 |

The Lyddane–Sachs–Teller relation checks the bookkeeping: the product of the squared frequencies with the field, over that without it, has to equal ε(0)/ε∞ along q. Along x the product is 2.346, and 14.330/6.107 = 2.346. Along y the product is 2.621, and 15.819/6.036 = 2.621. Along z the product is 1.631, and 8.645/5.300 = 1.631.

Over all directions the highest polar vibration reaches 711 cm⁻¹, against 673 without the field.

#### Error bars

The response was calculated again on the same structure on a mesh of 5×3×1, to see how much rests on the k-points. That run printed:

```
  ε∞ (high-frequency dielectric tensor):
        6.050741     0.000000     0.060493
        0.000000     5.978859     0.000000
        0.060481     0.000000     5.264663
  Born effective charges Z* (e; rows j = field, columns β = displacement):
    site 0:
        -2.51391   -0.00000   -0.13162
         0.00000   -2.28360    0.00000
        -0.12198    0.00000   -2.22800
    site 1:
        -1.99692   -0.00000    0.18837
         0.00000   -2.64010    0.00000
         0.11696    0.00000   -2.00462
    site 2:
        -2.31080   -0.00000   -0.25652
        -0.00000   -1.71232    0.00000
        -0.24407    0.00000   -2.02769
    site 3:
        -2.29392    0.00000    0.06595
        -0.00000   -2.56719    0.00000
         0.10968    0.00000   -2.33487
    site 4:
        -2.41686   -0.00000   -0.08382
         0.00000   -2.39296    0.00000
        -0.00088    0.00000   -1.98760
    site 5:
        -2.37134    0.00000    0.04083
         0.00000   -2.38528    0.00000
         0.00434    0.00000   -2.01297
    site 6:
        -2.29469    0.00000    0.06788
        -0.00000   -2.56943    0.00000
         0.10592    0.00000   -2.33480
    site 7:
        -2.51345   -0.00000   -0.12974
        -0.00000   -2.28344    0.00000
        -0.12536    0.00000   -2.22588
    site 8:
        -2.31468   -0.00000   -0.25740
        -0.00000   -1.71001    0.00000
        -0.25334    0.00000   -2.03935
    site 9:
        -1.99564    0.00000    0.19244
         0.00000   -2.63159    0.00000
         0.11123    0.00000   -1.99188
    site 10:
        -2.37458   -0.00000    0.04550
        -0.00000   -2.38838    0.00000
         0.00792    0.00000   -2.02639
    site 11:
        -2.41636    0.00000   -0.07915
        -0.00000   -2.39098    0.00000
         0.00135    0.00000   -1.97653
    site 12:
         3.91936    0.00000    0.28570
         0.00000    4.26742   -0.00000
         0.26633   -0.00000    3.19026
    site 13:
         3.91547    0.00000    0.28284
        -0.00000    4.25789   -0.00000
         0.26266   -0.00000    3.17863
    site 14:
         4.17121   -0.00000    0.02153
        -0.00000    4.17646   -0.00000
        -0.00508   -0.00000    2.47702
    site 15:
         4.18840    0.00000    0.01634
         0.00000    4.17618   -0.00000
        -0.00642   -0.00000    2.47546
    site 16:
         2.21406   -0.00000   -0.00403
        -0.00000    2.17533   -0.00000
        -0.03027   -0.00000    2.13106
    site 17:
         2.35554   -0.00000   -0.14646
        -0.00000    2.15212   -0.00000
        -0.08153   -0.00000    1.76247
    site 18:
         2.35493   -0.00000   -0.14667
         0.00000    2.15362   -0.00000
        -0.08243   -0.00000    1.75717
    site 19:
         2.21553   -0.00000   -0.00424
        -0.00000    2.17605   -0.00000
        -0.02899   -0.00000    2.13070
    site 20:
         0.70143    0.00000   -0.00194
        -0.00000    0.61261   -0.00000
        -0.00422   -0.00000    1.49469
    site 21:
         0.54107   -0.00000    0.02044
        -0.00000    0.59871   -0.00000
         0.00431   -0.00000    1.54925
    site 22:
         0.54063   -0.00000    0.01928
        -0.00000    0.59947   -0.00000
         0.00062   -0.00000    1.56017
    site 23:
         0.69552    0.00000   -0.00551
        -0.00000    0.60941   -0.00000
        -0.00676   -0.00000    1.48371
  Z* charge neutrality: 2.236e-4 e pre-enforcement
```

Its mean ε∞ is 5.7648, and its Born charges differ from the first run's by at most 0.006 e. Our DFT code warns that this run's mesh is coarse for a field.

The mean of ε∞ is 5.81 ± 0.05. Worked out again, it changes by 0.050 with the field's response from the other k-mesh.

The mean static permittivity is 12.93 ± 0.07. Worked out again, it changes by 0.040 with every frequency raised by 0.27%, as the tests moved the first frozen mode, with its noise added in quadrature; by 0.048 with the field's response from the other k-mesh. In quadrature those give 0.062.

By our DFT code's own warning the response is unsettled on its k-mesh, so the true error from the mesh may be several times these bars.

The error bars are numerical, and rounded up. They leave out the functional's own error, which is usually the larger, and all effects of temperature.

### Ordering F1-5 (C2/m)

#### The electrons' response

A steady field polarises the electrons while the nuclei stay where they are. Density-functional perturbation theory gives that response, local fields included, here in HSE06 in our DFT code, starting from a mesh of 7×4×2 k-points. The cell is the one that was relaxed for the vibrations, in r²SCAN+rVV10 with a Hubbard U of 9.79 eV on Cu, 3.96 eV on Fe and 4.46 eV on Ni, and the axes are its Cartesian ones. The gap in this run is 1.94 eV. Our DFT code warns that this mesh is coarse for a field, which can put ε∞ off by several percent.

It printed the following, with the sites numbered from 0 in the order O1, O2, O3, O4, O5, O6, O7, O8, O9, O10, O11, O12, Fe1, Fe2, Fe3, Fe4, Ni1, Ni2, Ni3, Ni4, Cu1, Cu2, Cu3, Cu4.

```
  ε∞ (high-frequency dielectric tensor):
        6.032504    -0.000008    -0.001032
       -0.000007     6.116705     0.060357
       -0.001032     0.060347     5.315954
  Born effective charges Z* (e; rows j = field, columns β = displacement):
    site 0:
        -2.54221   -0.00003   -0.00002
        -0.00001   -2.29368    0.05203
        -0.00003    0.13969   -2.34552
    site 1:
        -1.70883    0.00003    0.00008
         0.00004   -2.31522   -0.24648
         0.00004   -0.24972   -2.02994
    site 2:
        -1.70883    0.00003    0.00008
         0.00004   -2.31522   -0.24648
         0.00004   -0.24972   -2.02994
    site 3:
        -2.29431    0.00005   -0.00000
         0.00002   -2.52188   -0.11721
        -0.00003   -0.16188   -2.23111
    site 4:
        -2.38308    0.00000   -0.00013
        -0.00001   -2.37147    0.02705
        -0.00007   -0.00311   -2.01485
    site 5:
        -2.38308    0.00000   -0.00013
        -0.00001   -2.37147    0.02705
        -0.00007   -0.00311   -2.01485
    site 6:
        -2.64598   -0.00001   -0.00011
        -0.00002   -1.98571    0.17294
        -0.00010    0.10458   -1.98697
    site 7:
        -2.64598   -0.00001   -0.00011
        -0.00002   -1.98571    0.17294
        -0.00010    0.10458   -1.98697
    site 8:
        -2.39029   -0.00000   -0.00014
         0.00001   -2.40833   -0.07533
        -0.00007    0.00361   -1.97648
    site 9:
        -2.39029   -0.00000   -0.00014
         0.00001   -2.40833   -0.07533
        -0.00007    0.00361   -1.97648
    site 10:
        -2.29431    0.00005   -0.00000
         0.00002   -2.52188   -0.11721
        -0.00003   -0.16188   -2.23111
    site 11:
        -2.54221   -0.00003   -0.00002
        -0.00001   -2.29368    0.05203
        -0.00003    0.13969   -2.34552
    site 12:
         4.25202   -0.00008    0.00015
        -0.00006    3.93111    0.30981
         0.00018    0.28579    3.20631
    site 13:
         4.17172    0.00000    0.00038
        -0.00000    4.17077    0.02625
         0.00031   -0.00037    2.47235
    site 14:
         4.25202   -0.00008    0.00015
        -0.00006    3.93111    0.30981
         0.00018    0.28579    3.20631
    site 15:
         4.17172    0.00000    0.00038
        -0.00000    4.17077    0.02625
         0.00031   -0.00037    2.47235
    site 16:
         2.15566    0.00002    0.00007
         0.00003    2.34743   -0.15908
         0.00009   -0.08095    1.74680
    site 17:
         2.20939    0.00002   -0.00002
         0.00000    2.42786    0.00603
         0.00001   -0.06029    2.21819
    site 18:
         2.14174   -0.00001    0.00002
         0.00000    1.98657   -0.02597
         0.00004   -0.01007    2.04675
    site 19:
         2.15566    0.00002    0.00007
         0.00003    2.34743   -0.15908
         0.00009   -0.08095    1.74680
    site 20:
         0.59865   -0.00001   -0.00015
        -0.00001    0.53735    0.02381
        -0.00017    0.00713    1.54792
    site 21:
         0.59865   -0.00001   -0.00015
        -0.00001    0.53735    0.02381
        -0.00017    0.00713    1.54792
    site 22:
         0.61110    0.00000   -0.00011
         0.00000    0.70241   -0.00382
        -0.00017   -0.00960    1.47901
    site 23:
         0.61110    0.00000   -0.00011
         0.00000    0.70241   -0.00382
        -0.00017   -0.00960    1.47901
  Z* charge neutrality: 2.000e-4 e pre-enforcement
```

The electronic permittivity ε∞, averaged over the crystal's symmetry, is:

```
6.0325  0.0000  0.0001
0.0000  6.1167  0.0604
0.0001  0.0604  5.3160
```

The principal values of the electronic permittivity ε∞ are 5.311, 6.033 and 6.121, with a mean of 5.822. Their square roots, 2.305, 2.456 and 2.474, are the refractive indices well below the gap and above the vibrations.

The log of the vibrations tells of the spins and the U.

With spin, this code has no perturbation theory for an electric field in r²SCAN, so that is in the hybrid HSE06, without a U, on the same structure and in the same spin order.

#### Born charges

A Born charge Z*(αβ) is the dipole along α that appears for each Å that the atom moves along β, which is also the force along β in a field along α. The charges have to sum to zero over the cell. Our DFT code's raw ones missed that by 0.0002 e, which it took off itself. The printed tensors come to the following in e, for one atom of each site:

| Site | Atoms | Mean | Principal values of the symmetric part |
| --- | --- | --- | --- |
| O1 | 2 | -2.394 | -2.54 -2.42 -2.22 |
| O2 | 2 | -2.018 | -2.46 -1.89 -1.71 |
| O4 | 2 | -2.349 | -2.58 -2.29 -2.17 |
| O5 | 2 | -2.256 | -2.38 -2.37 -2.01 |
| O7 | 2 | -2.206 | -2.65 -2.13 -1.85 |
| O9 | 2 | -2.258 | -2.41 -2.39 -1.97 |
| Fe1 | 2 | 3.796 | 3.10 4.04 4.25 |
| Fe2 | 2 | 3.605 | 2.47 4.17 4.17 |
| Ni1 | 2 | 2.083 | 1.72 2.16 2.37 |
| Ni2 | 1 | 2.285 | 2.21 2.21 2.43 |
| Ni3 | 1 | 2.058 | 1.98 2.05 2.14 |
| Cu1 | 2 | 0.895 | 0.54 0.60 1.55 |
| Cu3 | 2 | 0.931 | 0.61 0.70 1.48 |

The mean Born charges are -2.25 on O (nominally -2), +3.70 on Fe (nominally +2), +2.13 on Ni (nominally +2) and +0.91 on Cu (nominally +2). A Born charge differs from the ion's own charge because electrons shift along the bonds as their lengths change. The nominal charges are only those assumed for the formula, and needn't be the ions' own.

#### The lattice's part

In a slow field the ions move too, along the modes that were calculated for the vibrations at Γ. A mode with the mass-weighted eigenvector e has the dipole p(α) = Σ Z*(αβ) e(β)/√m, summed over the atoms, and adds 4π(e²/4πε₀) p(α) p(β)/(V ω²) to the permittivity, where e²/4πε₀ = 14.400 eV Å.

For the mode that adds most, at 362 cm⁻¹ (Bu), |p|² is 1.88660 e²/amu, ω² is 0.48166 eV/Å²/amu and V is 257.54 Å³. So it adds 4π × 14.400 × 1.88660/(257.54 × 0.48166) = 2.752 to the trace, or 0.917 to the mean. All the real modes that carry a dipole follow.

| cm⁻¹ | Symmetry | Dipole p (e/√amu) | Δε xx | yy | zz | yz | xz | xy | Mean |
| --- | --- | --- | --- | --- | --- | --- | --- | --- | --- |
| 25.7 | Au | 0.0053 0.0000 0.0000 | 0.008 | 0.000 | 0.000 | 0.000 | 0.000 | 0.000 | 0.003 |
| 26.2 | Bu | 0.0000 -0.0098 0.0004 | 0.000 | 0.027 | 0.000 | -0.001 | 0.000 | 0.000 | 0.009 |
| 63.9 | Bu | 0.0000 0.0228 -0.0147 | 0.000 | 0.024 | 0.010 | -0.016 | 0.000 | 0.000 | 0.011 |
| 75.7 | Au | -0.0616 0.0000 0.0000 | 0.126 | 0.000 | 0.000 | 0.000 | 0.000 | 0.000 | 0.042 |
| 92.7 | Au | -0.1072 0.0000 0.0000 | 0.256 | 0.000 | 0.000 | 0.000 | 0.000 | 0.000 | 0.085 |
| 93.3 | Bu | 0.0000 -0.1124 -0.0061 | 0.000 | 0.277 | 0.001 | 0.015 | 0.000 | 0.000 | 0.093 |
| 132.0 | Au | 0.3990 0.0000 0.0001 | 1.746 | 0.000 | 0.000 | 0.000 | 0.000 | 0.000 | 0.582 |
| 143.9 | Bu | 0.0000 -0.2483 -0.0448 | 0.000 | 0.568 | 0.019 | 0.103 | 0.000 | 0.000 | 0.196 |
| 160.3 | Bu | 0.0000 -0.0006 0.0187 | 0.000 | 0.000 | 0.003 | 0.000 | 0.000 | 0.000 | 0.001 |
| 168.0 | Au | -0.1154 0.0000 0.0000 | 0.090 | 0.000 | 0.000 | 0.000 | 0.000 | 0.000 | 0.030 |
| 168.2 | Bu | 0.0000 -0.0284 0.0931 | 0.000 | 0.005 | 0.059 | -0.018 | 0.000 | 0.000 | 0.021 |
| 188.4 | Au | -0.0601 0.0000 0.0000 | 0.019 | 0.000 | 0.000 | 0.000 | 0.000 | 0.000 | 0.006 |
| 194.4 | Bu | 0.0000 -0.0873 -0.0955 | 0.000 | 0.039 | 0.046 | 0.042 | 0.000 | 0.000 | 0.028 |
| 219.4 | Bu | 0.0000 -0.0925 -0.0671 | 0.000 | 0.034 | 0.018 | 0.025 | 0.000 | 0.000 | 0.017 |
| 265.6 | Bu | 0.0000 0.3829 0.0694 | 0.000 | 0.397 | 0.013 | 0.072 | 0.000 | 0.000 | 0.137 |
| 286.3 | Bu | 0.0000 0.1836 0.0033 | 0.000 | 0.079 | 0.000 | 0.001 | 0.000 | 0.000 | 0.026 |
| 331.9 | Au | 1.2348 0.0000 0.0002 | 2.645 | 0.000 | 0.000 | 0.000 | 0.000 | 0.000 | 0.882 |
| 338.1 | Bu | -0.0001 0.3750 0.3385 | 0.000 | 0.235 | 0.191 | 0.212 | 0.000 | 0.000 | 0.142 |
| 341.4 | Bu | 0.0000 0.6392 -0.0893 | 0.000 | 0.670 | 0.013 | -0.094 | 0.000 | 0.000 | 0.228 |
| 350.3 | Bu | 0.0000 -1.0032 0.0664 | 0.000 | 1.567 | 0.007 | -0.104 | 0.000 | 0.000 | 0.525 |
| 361.2 | Au | -1.2902 0.0000 -0.0002 | 2.438 | 0.000 | 0.000 | 0.000 | 0.000 | 0.000 | 0.813 |
| 361.9 | Bu | 0.0000 1.3735 -0.0072 | 0.000 | 2.752 | 0.000 | -0.014 | 0.000 | 0.000 | 0.917 |
| 364.3 | Au | -0.4936 0.0000 -0.0001 | 0.351 | 0.000 | 0.000 | 0.000 | 0.000 | 0.000 | 0.117 |
| 387.6 | Au | -0.4288 0.0000 -0.0001 | 0.234 | 0.000 | 0.000 | 0.000 | 0.000 | 0.000 | 0.078 |
| 414.5 | Bu | 0.0000 0.0948 -0.1208 | 0.000 | 0.010 | 0.016 | -0.013 | 0.000 | 0.000 | 0.009 |
| 428.0 | Au | -1.2349 0.0000 -0.0002 | 1.590 | 0.000 | 0.000 | 0.000 | 0.000 | 0.000 | 0.530 |
| 442.8 | Bu | 0.0001 -0.7601 -0.4386 | 0.000 | 0.563 | 0.187 | 0.325 | 0.000 | 0.000 | 0.250 |
| 458.8 | Bu | 0.0001 1.0042 -0.2046 | 0.000 | 0.915 | 0.038 | -0.186 | 0.000 | 0.000 | 0.318 |
| 464.1 | Au | 0.6407 0.0000 0.0001 | 0.364 | 0.000 | 0.000 | 0.000 | 0.000 | 0.000 | 0.121 |
| 492.3 | Bu | -0.0003 -0.0690 1.7400 | 0.000 | 0.004 | 2.387 | -0.095 | 0.000 | 0.000 | 0.797 |
| 505.4 | Bu | 0.0000 0.2311 0.0592 | 0.000 | 0.040 | 0.003 | 0.010 | 0.000 | 0.000 | 0.014 |
| 560.7 | Bu | 0.0000 -0.3611 -0.1429 | 0.000 | 0.079 | 0.012 | 0.031 | 0.000 | 0.000 | 0.031 |
| 588.2 | Bu | 0.0000 -0.2942 0.0045 | 0.000 | 0.048 | 0.000 | -0.001 | 0.000 | 0.000 | 0.016 |
| 629.2 | Bu | 0.0000 -0.1494 -0.0262 | 0.000 | 0.011 | 0.000 | 0.002 | 0.000 | 0.000 | 0.004 |
| 669.3 | Bu | 0.0002 -0.0409 -0.9082 | 0.000 | 0.001 | 0.352 | 0.016 | 0.000 | 0.000 | 0.117 |
| 673.2 | Bu | 0.0000 -0.1008 -0.2012 | 0.000 | 0.004 | 0.017 | 0.009 | 0.000 | 0.000 | 0.007 |

With ε∞, the static permittivity is:

```
15.900   0.000   0.001
 0.000  14.466   0.382
 0.001   0.382   8.708
```

Its principal values are 8.68, 14.49 and 15.90, with a mean of 13.02, of which the lattice gives 55%. It is the value at fixed cell shape, harmonic and at 0 K.

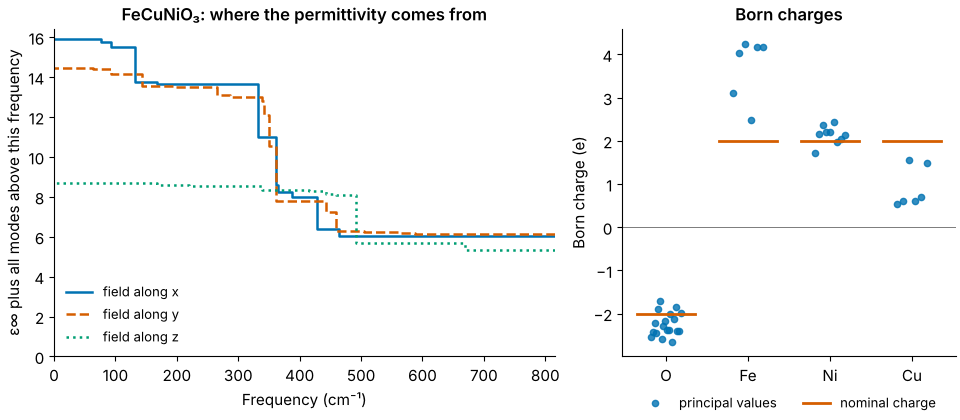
Left: the diagonal entries of the permittivity of ordering F1-5 (C2/m), as ε∞ plus what each real polar mode adds, summed from the highest mode down, so that they reach the static values at zero frequency. Right: the three principal values of the Born charge of each site, by element.

#### Longitudinal modes

A long longitudinal wave of polarisation carries its own field, which stiffens it. For a wave along the unit vector q, the dynamical matrix gains 4π(e²/4πε₀) (q·p)(q·p)′/(V q·ε∞·q) between any two polar modes. The table has the polar modes' frequencies in cm⁻¹, in order, without that field and for waves along each axis. A row needn't be one mode throughout, since the field mixes them.

| No field | q along x | q along y | q along z |
| --- | --- | --- | --- |
| 25.7 | 25.7 | 25.7 | 25.7 |
| 26.2 | 26.2 | 26.2 | 26.2 |
| 63.9 | 63.9 | 63.9 | 63.9 |
| 75.7 | 76.0 | 75.7 | 75.7 |
| 92.7 | 93.3 | 92.7 | 92.7 |
| 93.3 | 93.4 | 94.2 | 93.3 |
| 132.0 | 139.4 | 132.0 | 132.0 |
| 143.9 | 143.9 | 146.7 | 144.1 |
| 160.3 | 160.3 | 160.3 | 160.4 |
| 168.0 | 168.2 | 168.0 | 168.0 |
| 168.2 | 168.6 | 168.2 | 168.7 |
| 188.4 | 188.5 | 188.4 | 188.4 |
| 194.4 | 194.4 | 194.6 | 194.9 |
| 219.4 | 219.4 | 219.6 | 219.6 |
| 265.6 | 265.6 | 268.1 | 265.7 |
| 286.3 | 286.3 | 286.8 | 286.3 |
| 331.9 | 338.1 | 331.9 | 331.9 |
| 338.1 | 341.4 | 338.5 | 340.5 |
| 341.4 | 342.8 | 343.1 | 342.1 |
| 350.3 | 350.3 | 354.4 | 350.4 |
| 361.2 | 361.9 | 361.2 | 361.2 |
| 361.9 | 363.9 | 364.3 | 361.9 |
| 364.3 | 384.4 | 387.6 | 364.3 |
| 387.6 | 401.9 | 411.4 | 387.6 |
| 414.5 | 414.5 | 415.7 | 414.7 |
| 428.0 | 442.8 | 428.0 | 428.0 |
| 442.8 | 457.8 | 449.2 | 445.0 |
| 458.8 | 458.8 | 464.1 | 459.2 |
| 464.1 | 492.3 | 492.2 | 464.1 |
| 492.3 | 505.4 | 503.5 | 505.4 |
| 505.4 | 560.7 | 543.3 | 559.1 |
| 560.7 | 577.0 | 576.0 | 580.1 |
| 588.2 | 588.2 | 604.3 | 588.2 |
| 629.2 | 629.2 | 631.7 | 629.2 |
| 669.3 | 669.3 | 669.4 | 673.0 |
| 673.2 | 673.2 | 673.9 | 711.3 |

The Lyddane–Sachs–Teller relation checks the bookkeeping: the product of the squared frequencies with the field, over that without it, has to equal ε(0)/ε∞ along q. Along x the product is 2.636, and 15.900/6.033 = 2.636. Along y the product is 2.365, and 14.466/6.117 = 2.365. Along z the product is 1.638, and 8.708/5.316 = 1.638.

Over all directions the highest polar vibration reaches 711 cm⁻¹, against 673 without the field.

#### Error bars

The response was calculated again on the same structure on a mesh of 5×3×1, to see how much rests on the k-points. That run printed:

```
  ε∞ (high-frequency dielectric tensor):
        5.957146     0.000462    -0.014006
        0.000462     6.064945     0.048860
       -0.014006     0.048852     5.270086
  Born effective charges Z* (e; rows j = field, columns β = displacement):
    site 0:
        -2.54169   -0.00012   -0.00013
         0.00003   -2.29525    0.05309
        -0.00021    0.14018   -2.34505
    site 1:
        -1.70966    0.00011    0.00001
         0.00008   -2.31598   -0.24717
        -0.00024   -0.24934   -2.02960
    site 2:
        -1.70966    0.00011    0.00001
         0.00008   -2.31598   -0.24717
        -0.00024   -0.24934   -2.02960
    site 3:
        -2.29517    0.00021   -0.00012
         0.00006   -2.52252   -0.11696
        -0.00026   -0.16096   -2.23040
    site 4:
        -2.38344    0.00004   -0.00062
         0.00004   -2.37302    0.02624
        -0.00006   -0.00126   -2.02046
    site 5:
        -2.38344    0.00004   -0.00062
         0.00004   -2.37302    0.02624
        -0.00006   -0.00126   -2.02046
    site 6:
        -2.64407   -0.00001   -0.00023
         0.00008   -1.98628    0.17394
         0.00024    0.10516   -1.98576
    site 7:
        -2.64407   -0.00001   -0.00023
         0.00008   -1.98628    0.17394
         0.00024    0.10516   -1.98576
    site 8:
        -2.39024   -0.00010   -0.00083
         0.00006   -2.41000   -0.07611
        -0.00000    0.00497   -1.98164
    site 9:
        -2.39024   -0.00010   -0.00083
         0.00006   -2.41000   -0.07611
        -0.00000    0.00497   -1.98164
    site 10:
        -2.29517    0.00021   -0.00012
         0.00006   -2.52252   -0.11696
        -0.00026   -0.16096   -2.23040
    site 11:
        -2.54169   -0.00012   -0.00013
         0.00003   -2.29525    0.05309
        -0.00021    0.14018   -2.34505
    site 12:
         4.25033   -0.00027   -0.00012
        -0.00015    3.93349    0.30768
        -0.00017    0.28364    3.20373
    site 13:
         4.17270    0.00014    0.00088
        -0.00001    4.17408    0.02627
         0.00015   -0.00318    2.47724
    site 14:
         4.25033   -0.00027   -0.00012
        -0.00015    3.93349    0.30768
        -0.00017    0.28364    3.20373
    site 15:
         4.17270    0.00014    0.00088
        -0.00001    4.17408    0.02627
         0.00015   -0.00318    2.47724
    site 16:
         2.15644    0.00005    0.00023
        -0.00003    2.34805   -0.15925
         0.00030   -0.08072    1.74678
    site 17:
         2.21008    0.00014   -0.00005
        -0.00003    2.42848    0.00585
         0.00043   -0.05992    2.21675
    site 18:
         2.14274   -0.00001    0.00037
         0.00001    1.98759   -0.02631
         0.00054   -0.01006    2.04582
    site 19:
         2.15644    0.00005    0.00023
        -0.00003    2.34805   -0.15925
         0.00030   -0.08072    1.74678
    site 20:
         0.59806   -0.00004    0.00025
        -0.00004    0.53740    0.02551
        -0.00003    0.00663    1.55143
    site 21:
         0.59806   -0.00004    0.00025
        -0.00004    0.53740    0.02551
        -0.00003    0.00663    1.55143
    site 22:
         0.61034   -0.00007    0.00052
        -0.00011    0.70199   -0.00300
        -0.00021   -0.01013    1.48245
    site 23:
         0.61034   -0.00007    0.00052
        -0.00011    0.70199   -0.00300
        -0.00021   -0.01013    1.48245
  Z* charge neutrality: 2.068e-4 e pre-enforcement
```

Its mean ε∞ is 5.7641, and its Born charges differ from the first run's by at most 0.006 e. Our DFT code warns that this run's mesh is coarse for a field.

The mean of ε∞ is 5.82 ± 0.06. Worked out again, it changes by 0.058 with the field's response from the other k-mesh.

The mean static permittivity is 13.02 ± 0.07. Worked out again, it changes by 0.041 with every frequency raised by 0.27%, as the tests moved the first frozen mode, with its noise added in quadrature; by 0.055 with the field's response from the other k-mesh. In quadrature those give 0.069.

By our DFT code's own warning the response is unsettled on its k-mesh, so the true error from the mesh may be several times these bars.

The error bars are numerical, and rounded up. They leave out the functional's own error, which is usually the larger, and all effects of temperature.

Weighted over these orderings, which stand for 100% of the polymorph, the mean of ε∞ is 5.81 ± 0.05, with a spread among them of 0.00, and that of the static permittivity is 12.9 ± 0.1, with a spread among them of 0.0.

```
Our DFT code, HSE06 with spin, ε∞ and the Born charges: 48 atoms (P1 at rest), 3×3×1 k-points, 500 eV, 4.9 min on one NVIDIA GB200 GPU
Our DFT code, HSE06 with spin, ε∞ and the Born charges on the finer mesh: 48 atoms (P1 at rest), 4×4×2 k-points, 500 eV, 8.6 min on one NVIDIA GB200 GPU
Our DFT code, HSE06 with spin, ε∞ and the Born charges: 24 atoms (P2_1/m at rest), 5×3×1 k-points, 500 eV, 110 s on one NVIDIA GB200 GPU
Our DFT code, HSE06 with spin, ε∞ and the Born charges on the finer mesh: 24 atoms (P2_1/m at rest), 7×4×2 k-points, 500 eV, 4.9 min on one NVIDIA GB200 GPU
Our DFT code, HSE06 with spin, ε∞ and the Born charges: 24 atoms (C2/m at rest), 5×3×1 k-points, 500 eV, 122 s on one NVIDIA GB200 GPU
Our DFT code, HSE06 with spin, ε∞ and the Born charges on the finer mesh: 24 atoms (C2/m at rest), 7×4×2 k-points, 500 eV, 5.7 min on one NVIDIA GB200 GPU
```

### Limits

The static value is harmonic, at 0 K and fixed cell shape, and leaves out any conduction by ions or electrons.
